# Simulated properties of Ca3Sc2Cr2S3F18, polymorph F1 (part 1 of 3)

The nominal charges in Ca3Sc2Cr2S3F18 are Ca +2, Sc +3, Cr +6, S -2 and F -1. A structure search gave the polymorphs and their orderings their names. “The learned potential” is the interatomic potential of that search. PET-MAD and PET-OMat are open learned potentials, and are named wherever they're used. Our DFT code, like VASP, is a plane-wave DFT code. These logs supplement a report on the compound, whose other calculations supply the inputs that aren't derived here.

F1-1, one ordering of polymorph F1, as partly relaxed in r²SCAN+rVV10 with no U, in fractional coordinates:
P1; a 6.422, b 11.183, c 11.784, α 75.2, β 82.0, γ 86.2
Ca 0.876 0.521 0.082
Ca 0.082 0.080 0.165
Ca 0.636 0.206 0.004
Ca 0.600 0.350 0.703
Ca 0.112 0.746 0.289
Ca 0.193 0.461 0.529
Sc 0.380 0.030 0.857
Sc 0.607 0.932 0.295
Sc 0.398 0.354 0.219
Sc 0.669 0.566 0.368
Cr 0.878 0.887 0.003
Cr 0.461 0.131 0.516
Cr 0.116 0.338 0.872
Cr 0.963 0.251 0.446
S 0.172 0.726 0.552
S 0.634 0.600 0.813
S 0.871 0.803 0.583
S 0.335 0.685 0.814
S 0.338 0.802 0.652
S 0.814 0.756 0.760
F 0.346 0.215 0.154
F 0.703 0.094 0.196
F 0.034 0.486 0.913
F 0.511 0.991 0.446
F 0.505 0.227 0.357
F 0.678 0.866 0.144
F 0.776 0.384 0.384
F 0.185 0.367 0.376
F 0.091 0.858 0.106
F 0.875 0.721 0.998
F 0.927 0.321 0.583
F 0.932 0.586 0.445
F 0.001 0.196 0.307
F 0.312 0.924 0.266
F 0.544 0.504 0.539
F 0.190 0.464 0.139
F 0.233 0.424 0.717
F 0.621 0.748 0.372
F 0.346 0.597 0.362
F 0.838 0.335 0.833
F 0.915 0.913 0.316
F 0.402 0.342 0.901
F 0.573 0.503 0.226
F 0.191 0.186 0.823
F 0.118 0.926 0.878
F 0.604 0.158 0.816
F 0.165 0.127 0.512
F 0.641 0.370 0.088
F 0.634 0.920 0.913
F 0.754 0.135 0.524
F 0.889 0.054 0.003
F 0.431 0.037 0.679
F 0.360 0.065 0.017
F 0.004 0.257 0.029
F 0.896 0.625 0.230
F 0.420 0.277 0.572
Ca has 6 to 9 S/F at 2.19–3.12 Å (uncounted ones from 3.17); Sc has 6 or 7 F at 1.93–2.17 Å; Cr has 6 F at 1.86–1.97 Å; S–S contacts of 2.00–2.09 Å.
By those neighbours, the Ca polyhedra share corners, edges and faces with one another and form a three-dimensional network; the Sc polyhedra share corners with one another and form isolated groups; the Cr polyhedra share corners with one another and form isolated groups and chains. All the bonds between cations and anions together form isolated groups and a three-dimensional network.

A calculation below may use another cell or other axes, or relax the structure again.

## Magnetism of Ca3Sc2Cr2S3F18, polymorph F1

The report has this polymorph's magnetic study, which fixed its Hubbard U as follows.

Our DFT code, linear response in r²SCAN+U, polymorph F1, in a first state, with U in = Cr 4.0 eV, cell repeated 1×1×1
Crystal: 56 atoms, lattice volume = 809.987 Å³
Cr (atom 52 and its equivalents): n₀ = 3.9389, χ₀ = -0.1611 eV⁻¹, χ = -0.1074 eV⁻¹, U = 3.102 eV
Cr (atom 53 and its equivalents): n₀ = 3.9338, χ₀ = -0.1587 eV⁻¹, χ = -0.1063 eV⁻¹, U = 3.105 eV
Cr (atom 54 and its equivalents): n₀ = 3.9624, χ₀ = -0.1602 eV⁻¹, χ = -0.1070 eV⁻¹, U = 3.104 eV
Cr (atom 55 and its equivalents): n₀ = 3.9569, χ₀ = -0.1616 eV⁻¹, χ = -0.1073 eV⁻¹, U = 3.135 eV

Our DFT code, linear response in r²SCAN+U, polymorph F1, in the lowest state of that study, with U in = Cr 3.11 eV, cell repeated 1×1×1
Crystal: 56 atoms, lattice volume = 809.987 Å³
Cr (atom 52 and its equivalents): n₀ = 3.9634, χ₀ = -0.1654 eV⁻¹, χ = -0.1099 eV⁻¹, U = 3.058 eV
Cr (atom 53 and its equivalents): n₀ = 3.9580, χ₀ = -0.1631 eV⁻¹, χ = -0.1087 eV⁻¹, U = 3.068 eV
Cr (atom 54 and its equivalents): n₀ = 3.9867, χ₀ = -0.1643 eV⁻¹, χ = -0.1093 eV⁻¹, U = 3.060 eV
Cr (atom 55 and its equivalents): n₀ = 3.9814, χ₀ = -0.1660 eV⁻¹, χ = -0.1096 eV⁻¹, U = 3.096 eV

U by element, polymorph F1. The U used comes from the state before the last search, as the mean over that element's sites, and the last column is how far it moves when recalculated in that search's lowest state
element  U used (eV)  from             change (eV)
Cr       3.11         linear response  -0.04

## Charges and bonding of Ca3Sc2Cr2S3F18 in polymorph F1

Values are for ordering F1-1 (P1) alone. It stands for 99% of this polymorph's weight at 300 K, which includes any orderings that have no DFT of their own.

Bader's analysis divides space at the surfaces across which the electron density has no gradient, so that each nucleus has a basin. The basins were found in the density of all electrons, rebuilt from the projector-augmented waves, with the weights of Yu and Trinkle in critic2. The smooth valence density was then added up in them, since a grid can't resolve the cusps at the nuclei.

The cell has 56 atoms, and these vectors in Å, which fix the axes x, y and z and all fractional coordinates: a₁ = (6.4223, -0.0091, 0.0001); a₂ = (0.7583, 11.1574, 0.0107); a₃ = (1.6376, 2.8942, 11.3056). The density is that of r²SCAN+rVV10 in VASP at 600 eV, on a 3×2×2 mesh of k-points, and is tabulated on a grid of 96×160×180 points. A Hubbard U − J of 2.5 eV on the d shell of Cr is added, as calculated in VASP for this composition, chosen within the range tried to match HSE06's moment, and the structure is kept as it was relaxed, without a U and with the relaxation's own spins. The spins are in the lowest collinear order that was found for a cell of 56 atoms, with all parallel.

```
       N       E                     dE             d eps       ncg     rms          rms(c)
DAV:   1     0.120040262500E+05    0.12004E+05   -0.20830E+05  9680   0.200E+03
DAV:   2     0.234363589195E+04   -0.96604E+04   -0.93245E+04 12760   0.115E+03
DAV:   3    -0.178034453068E+03   -0.25217E+04   -0.23650E+04 17440   0.615E+02
DAV:   4    -0.681756052727E+03   -0.50372E+03   -0.48960E+03 17920   0.332E+02
DAV:   5    -0.758041381974E+03   -0.76285E+02   -0.75240E+02 17920   0.161E+02
DAV:   6    -0.772258485718E+03   -0.14217E+02   -0.13913E+02 17920   0.698E+01    0.661E+01
DAV:   7    -0.543146996257E+03    0.22911E+03   -0.14298E+02 15968   0.805E+01    0.502E+01
DAV:   8    -0.540731297403E+03    0.24157E+01   -0.18440E+02 17416   0.701E+01    0.459E+01
DAV:   9    -0.526425823475E+03    0.14305E+02   -0.53604E+01 17592   0.328E+01    0.286E+01
DAV:  10    -0.525595085663E+03    0.83074E+00   -0.21015E+01 17608   0.241E+01    0.221E+01
DAV:  11    -0.526458841010E+03   -0.86376E+00   -0.90681E+00 17488   0.162E+01    0.162E+01
DAV:  12    -0.526865060191E+03   -0.40622E+00   -0.30500E+00 17072   0.139E+01    0.646E+00
DAV:  13    -0.527094609267E+03   -0.22955E+00   -0.15291E+00 17352   0.699E+00    0.214E+00
DAV:  14    -0.527078934792E+03    0.15674E-01   -0.28264E-01 16864   0.510E+00    0.101E+00
DAV:  15    -0.527067808090E+03    0.11127E-01   -0.10024E-01 17320   0.204E+00    0.753E-01
DAV:  16    -0.527063236582E+03    0.45715E-02   -0.38967E-02 17056   0.177E+00    0.372E-01
DAV:  17    -0.527061245123E+03    0.19915E-02   -0.13290E-02 16744   0.861E-01    0.225E-01
DAV:  18    -0.527059843553E+03    0.14016E-02   -0.93512E-03 16480   0.706E-01    0.165E-01
DAV:  19    -0.527059576066E+03    0.26749E-03   -0.45414E-03 17360   0.429E-01    0.120E-01
DAV:  20    -0.527059247770E+03    0.32830E-03   -0.12698E-03 17128   0.224E-01    0.877E-02
DAV:  21    -0.527059149125E+03    0.98645E-04   -0.65395E-04 16568   0.177E-01    0.540E-02
DAV:  22    -0.527059070854E+03    0.78271E-04   -0.19331E-04 12048   0.115E-01    0.337E-02
DAV:  23    -0.527059036914E+03    0.33939E-04   -0.12408E-04 10712   0.967E-02    0.185E-02
DAV:  24    -0.527059032382E+03    0.45325E-05   -0.85078E-05  9896   0.650E-02
   1 F= -.52705903E+03 E0= -.52705903E+03  d E =-.250805E-20  mag=    11.9999
```

This is critic2's table, with the atoms in order of atomic number. Volumes are in bohr³, each of 0.14818 Å³. The last column has the valence electrons in each basin, and the columns cp, ncp and mult, which label the sites, aren't used. Nor are Pop and Lap, the sums of the whole density and its Laplacian, which the cusps spoil.

```
* Integrated atomic properties
# Integrable properties 1 to 4
# Id   cp   ncp   Name  Z   mult     Volume            Pop             Lap          electrons
  1    1    1      F    9   --   8.82699223E+01  9.76482717E+00  3.35354170E-01  7.77741579E+00
  2    2    2      F    9   --   9.02931814E+01  9.76088632E+00 -1.19095001E-01  7.77900751E+00
  3    3    3      F    9   --   9.49009618E+01  9.73598116E+00  3.40219992E+00  7.75557663E+00
  4    4    4      F    9   --   1.00921546E+02  9.73901241E+00 -1.46956748E+00  7.75680714E+00
  5    5    5      F    9   --   8.83048646E+01  9.69158655E+00  9.06527915E-01  7.74091644E+00
  6    6    6      F    9   --   1.04467235E+02  9.74405936E+00 -5.49880273E-01  7.75576071E+00
  7    7    7      F    9   --   8.87764502E+01  9.68715384E+00 -3.29094857E-01  7.75288039E+00
  8    8    8      F    9   --   8.41698969E+01  9.74203595E+00  3.86536837E-01  7.77674686E+00
  9    9    9      F    9   --   1.11417610E+02  9.75753519E+00  2.34006285E-01  7.77243241E+00
  10   10   10     F    9   --   1.09524330E+02  9.78766451E+00 -1.58521655E+00  7.76527719E+00
  11   11   11     F    9   --   1.05130079E+02  9.79556676E+00 -3.93163865E-01  7.78444592E+00
  12   12   12     F    9   --   9.34542066E+01  9.78978137E+00  4.19719077E-01  7.80766133E+00
  13   13   13     F    9   --   1.10269901E+02  9.71338789E+00 -4.15620060E-01  7.75506086E+00
  14   14   14     F    9   --   1.04534079E+02  9.98453173E+00 -1.41142664E-01  7.79563444E+00
  15   15   15     F    9   --   9.73081813E+01  9.76533261E+00 -1.43082703E-01  7.79784436E+00
  16   16   16     F    9   --   1.26731597E+02  9.85796509E+00 -6.83077815E-02  7.76361391E+00
  17   17   17     F    9   --   9.47920221E+01  9.80264380E+00  9.11212397E-01  7.78174777E+00
  18   18   18     F    9   --   9.50849708E+01  9.73837327E+00 -2.43416342E-01  7.77793800E+00
  19   19   19     F    9   --   9.44854903E+01  9.77244392E+00 -2.53988417E-01  7.80587609E+00
  20   20   20     F    9   --   9.36370634E+01  9.71908516E+00  2.34547371E+00  7.78418358E+00
  21   21   21     F    9   --   9.54338811E+01  9.91602763E+00  1.06097349E-01  7.79623218E+00
  22   22   22     F    9   --   9.18754757E+01  9.76563406E+00  1.14342289E+00  7.78029641E+00
  23   23   23     F    9   --   1.06843897E+02  9.76937054E+00  9.43663144E-02  7.79363671E+00
  24   24   24     F    9   --   1.00069294E+02  9.76303198E+00 -1.58196345E+00  7.75113440E+00
  25   25   25     F    9   --   1.13689986E+02  9.80076890E+00  1.07997231E-01  7.75905685E+00
  26   26   26     F    9   --   1.02698345E+02  9.89029438E+00  1.52780108E+00  7.78506153E+00
  27   27   27     F    9   --   1.10659167E+02  9.70845870E+00  2.01168125E-01  7.71913936E+00
  28   28   28     F    9   --   1.00311984E+02  9.75867819E+00  5.85083132E-01  7.79102921E+00
  29   29   29     F    9   --   1.12520379E+02  9.77323498E+00  3.59221323E-02  7.76369502E+00
  30   30   30     F    9   --   1.03749091E+02  9.63970942E+00  1.39399119E+00  7.71297817E+00
  31   31   31     F    9   --   8.41477642E+01  9.70891933E+00 -1.01207122E+00  7.76492208E+00
  32   32   32     F    9   --   1.01955827E+02  9.75099056E+00  1.82846522E-01  7.75141663E+00
  33   33   33     F    9   --   9.22214793E+01  9.73949457E+00  1.10460792E+00  7.78866626E+00
  34   34   34     F    9   --   8.82335361E+01  9.74520893E+00  4.30641935E-01  7.77032515E+00
  35   35   35     F    9   --   9.54024845E+01  9.82914463E+00 -1.84030106E-02  7.79240251E+00
  36   36   36     F    9   --   8.99432767E+01  9.76117624E+00  2.02913113E+00  7.77093091E+00
  37   37   37     S    16  --   1.57224823E+02  1.58233480E+01 -1.54469845E-01  6.14878068E+00
  38   38   38     S    16  --   1.81781103E+02  1.67813653E+01 -5.09447838E-01  6.07025971E+00
  39   39   39     S    16  --   1.71496541E+02  1.55671306E+01  4.51519431E-01  5.94746488E+00
  40   40   40     S    16  --   1.75987624E+02  1.56568144E+01 -6.19623532E-02  5.93141387E+00
  41   41   41     S    16  --   1.49843934E+02  1.54710120E+01  3.92804198E-01  5.90691008E+00
  42   42   42     S    16  --   1.51698623E+02  1.70756264E+01  4.29930265E-01  5.89725691E+00
  43   43   43     Ca   20  --   8.58982110E+01  1.83688473E+01 -3.47773123E-01  8.29272390E+00
  44   44   44     Ca   20  --   7.64689979E+01  1.81774248E+01 -5.26864637E-01  8.28671506E+00
  45   45   45     Ca   20  --   7.40665548E+01  1.90218188E+01 -2.28111860E+00  8.30091600E+00
  46   46   46     Ca   20  --   8.23014077E+01  1.77904763E+01  1.90995708E-01  8.29428050E+00
  47   47   47     Ca   20  --   8.65404506E+01  1.84584237E+01 -7.18109788E-01  8.30185744E+00
  48   48   48     Ca   20  --   7.71982782E+01  1.79061748E+01  2.51331881E-02  8.32348924E+00
  49   49   49     Sc   21  --   5.90219193E+01  1.82861465E+01 -1.20221179E+00  8.73060451E+00
  50   50   50     Sc   21  --   5.63856161E+01  1.88672766E+01  6.56907548E-01  8.74514506E+00
  51   51   51     Sc   21  --   5.73685661E+01  1.81657297E+01 -2.07186937E-01  8.74863817E+00
  52   52   52     Sc   21  --   5.47735529E+01  1.83195025E+01 -1.82969799E-01  8.73904774E+00
  53   53   53     Cr   24  --   5.13662911E+01  2.12435984E+01  1.89405664E+00  1.18870333E+01
  54   54   54     Cr   24  --   5.02159023E+01  2.41509582E+01 -2.82741151E+00  1.18752855E+01
  55   55   55     Cr   24  --   5.00415788E+01  2.61734910E+01 -4.74525108E+00  1.18992157E+01
  56   56   56     Cr   24  --   5.00588058E+01  2.13188989E+01  1.61379645E-01  1.18951926E+01
  57    --   --    ??   --  --   8.82407349E-02  1.52329696E-05  1.95710570E-03  1.51506562E-05
------------------------------------------------------------------------------------------------
  Sum                            5.46605648E+03  7.24294077E+02 -1.96592048E-12  4.47999997E+02
```

critic2 took 11.9 s, reading the grids included, with 16 threads (AMD EPYC).

The basins hold 448.000 of the cell's 448 valence electrons, and fill 809.99 of its 809.99 Å³. An atom's charge is the valence count that the calculation gives it, less the electrons N in its basin. Its radius is that of a sphere of the basin's volume.

The moments are sums of VASP's spin density in soft-edged spheres round the atoms, as large as can be without overlapping (radii Cr 0.84 Å). They miss the spin between the spheres, so they can lie below VASP's projected moments.

| Site | Atoms | Fractional position | Valence | N | Charge (e) | Volume (Å³) | Radius (Å) | Moment in a sphere (μB) |
| --- | --- | --- | --- | --- | --- | --- | --- | --- |
| Ca1 | 1 | 0.876 0.521 0.082 | 10 | 8.293 | +1.707 | 12.73 | 1.45 | 0.00 |
| Ca2 | 1 | 0.082 0.080 0.165 | 10 | 8.287 | +1.713 | 11.33 | 1.39 | 0.00 |
| Ca3 | 1 | 0.636 0.206 0.004 | 10 | 8.301 | +1.699 | 10.98 | 1.38 | 0.00 |
| Ca4 | 1 | 0.600 0.350 0.703 | 10 | 8.294 | +1.706 | 12.20 | 1.43 | 0.00 |
| Ca5 | 1 | 0.112 0.746 0.289 | 10 | 8.302 | +1.698 | 12.82 | 1.45 | 0.00 |
| Ca6 | 1 | 0.193 0.461 0.529 | 10 | 8.323 | +1.677 | 11.44 | 1.40 | 0.00 |
| Sc1 | 1 | 0.380 0.030 0.857 | 11 | 8.731 | +2.269 | 8.75 | 1.28 | 0.00 |
| Sc2 | 1 | 0.607 0.932 0.295 | 11 | 8.745 | +2.255 | 8.36 | 1.26 | 0.00 |
| Sc3 | 1 | 0.398 0.354 0.219 | 11 | 8.749 | +2.251 | 8.50 | 1.27 | 0.00 |
| Sc4 | 1 | 0.669 0.566 0.368 | 11 | 8.739 | +2.261 | 8.12 | 1.25 | 0.00 |
| Cr1 | 1 | 0.878 0.887 0.003 | 14 | 11.887 | +2.113 | 7.61 | 1.22 | +2.39 |
| Cr2 | 1 | 0.461 0.131 0.516 | 14 | 11.875 | +2.125 | 7.44 | 1.21 | +2.39 |
| Cr3 | 1 | 0.116 0.338 0.872 | 14 | 11.899 | +2.101 | 7.42 | 1.21 | +2.39 |
| Cr4 | 1 | 0.963 0.251 0.446 | 14 | 11.895 | +2.105 | 7.42 | 1.21 | +2.39 |
| S1 | 1 | 0.172 0.726 0.552 | 6 | 6.149 | -0.149 | 23.30 | 1.77 | 0.00 |
| S2 | 1 | 0.634 0.600 0.813 | 6 | 6.070 | -0.070 | 26.94 | 1.86 | 0.00 |
| S3 | 1 | 0.871 0.803 0.583 | 6 | 5.947 | +0.053 | 25.41 | 1.82 | 0.00 |
| S4 | 1 | 0.335 0.685 0.814 | 6 | 5.931 | +0.069 | 26.08 | 1.84 | 0.00 |
| S5 | 1 | 0.338 0.802 0.652 | 6 | 5.907 | +0.093 | 22.20 | 1.74 | 0.00 |
| S6 | 1 | 0.814 0.756 0.760 | 6 | 5.897 | +0.103 | 22.48 | 1.75 | 0.00 |
| F1 | 1 | 0.346 0.215 0.154 | 7 | 7.777 | -0.777 | 13.08 | 1.46 | 0.00 |
| F2 | 1 | 0.703 0.094 0.196 | 7 | 7.779 | -0.779 | 13.38 | 1.47 | 0.00 |
| F3 | 1 | 0.034 0.486 0.913 | 7 | 7.756 | -0.756 | 14.06 | 1.50 | +0.02 |
| F4 | 1 | 0.511 0.991 0.446 | 7 | 7.757 | -0.757 | 14.96 | 1.53 | +0.01 |
| F5 | 1 | 0.505 0.227 0.357 | 7 | 7.741 | -0.741 | 13.09 | 1.46 | +0.01 |
| F6 | 1 | 0.678 0.866 0.144 | 7 | 7.756 | -0.756 | 15.48 | 1.55 | +0.01 |
| F7 | 1 | 0.776 0.384 0.384 | 7 | 7.753 | -0.753 | 13.16 | 1.46 | +0.01 |
| F8 | 1 | 0.185 0.367 0.376 | 7 | 7.777 | -0.777 | 12.47 | 1.44 | +0.01 |
| F9 | 1 | 0.091 0.858 0.106 | 7 | 7.772 | -0.772 | 16.51 | 1.58 | +0.01 |
| F10 | 1 | 0.875 0.721 0.998 | 7 | 7.765 | -0.765 | 16.23 | 1.57 | +0.02 |
| F11 | 1 | 0.927 0.321 0.583 | 7 | 7.784 | -0.784 | 15.58 | 1.55 | +0.01 |
| F12 | 1 | 0.932 0.586 0.445 | 7 | 7.808 | -0.808 | 13.85 | 1.49 | 0.00 |
| F13 | 1 | 0.001 0.196 0.307 | 7 | 7.755 | -0.755 | 16.34 | 1.57 | +0.03 |
| F14 | 1 | 0.312 0.924 0.266 | 7 | 7.796 | -0.796 | 15.49 | 1.55 | 0.00 |
| F15 | 1 | 0.544 0.504 0.539 | 7 | 7.798 | -0.798 | 14.42 | 1.51 | 0.00 |
| F16 | 1 | 0.190 0.464 0.139 | 7 | 7.764 | -0.764 | 18.78 | 1.65 | 0.00 |
| F17 | 1 | 0.233 0.424 0.717 | 7 | 7.782 | -0.782 | 14.05 | 1.50 | +0.01 |
| F18 | 1 | 0.621 0.748 0.372 | 7 | 7.778 | -0.778 | 14.09 | 1.50 | 0.00 |
| F19 | 1 | 0.346 0.597 0.362 | 7 | 7.806 | -0.806 | 14.00 | 1.50 | 0.00 |
| F20 | 1 | 0.838 0.335 0.833 | 7 | 7.784 | -0.784 | 13.88 | 1.49 | +0.01 |
| F21 | 1 | 0.915 0.913 0.316 | 7 | 7.796 | -0.796 | 14.14 | 1.50 | 0.00 |
| F22 | 1 | 0.402 0.342 0.901 | 7 | 7.780 | -0.780 | 13.61 | 1.48 | +0.01 |
| F23 | 1 | 0.573 0.503 0.226 | 7 | 7.794 | -0.794 | 15.83 | 1.56 | 0.00 |
| F24 | 1 | 0.191 0.186 0.823 | 7 | 7.751 | -0.751 | 14.83 | 1.52 | +0.01 |
| F25 | 1 | 0.118 0.926 0.878 | 7 | 7.759 | -0.759 | 16.85 | 1.59 | +0.01 |
| F26 | 1 | 0.604 0.158 0.816 | 7 | 7.785 | -0.785 | 15.22 | 1.54 | 0.00 |
| F27 | 1 | 0.165 0.127 0.512 | 7 | 7.719 | -0.719 | 16.40 | 1.58 | +0.03 |
| F28 | 1 | 0.641 0.370 0.088 | 7 | 7.791 | -0.791 | 14.86 | 1.53 | 0.00 |
| F29 | 1 | 0.634 0.920 0.913 | 7 | 7.764 | -0.764 | 16.67 | 1.58 | +0.01 |
| F30 | 1 | 0.754 0.135 0.524 | 7 | 7.713 | -0.713 | 15.37 | 1.54 | +0.03 |
| F31 | 1 | 0.889 0.054 0.003 | 7 | 7.765 | -0.765 | 12.47 | 1.44 | +0.02 |
| F32 | 1 | 0.431 0.037 0.679 | 7 | 7.751 | -0.751 | 15.11 | 1.53 | +0.01 |
| F33 | 1 | 0.360 0.065 0.017 | 7 | 7.789 | -0.789 | 13.67 | 1.48 | 0.00 |
| F34 | 1 | 0.004 0.257 0.029 | 7 | 7.770 | -0.770 | 13.07 | 1.46 | +0.02 |
| F35 | 1 | 0.896 0.625 0.230 | 7 | 7.792 | -0.792 | 14.14 | 1.50 | 0.00 |
| F36 | 1 | 0.420 0.277 0.572 | 7 | 7.771 | -0.771 | 13.33 | 1.47 | +0.01 |

For an error bar the charges were found again in r²SCAN+U with lighter settings: 500 eV, a 2×1×1 mesh, a grid of 80×144×144 points and no rVV10.

```
* Integrated atomic properties
# Integrable properties 1 to 4
# Id   cp   ncp   Name  Z   mult     Volume            Pop             Lap          electrons
  1    1    1      F    9   --   8.81667701E+01  9.78761410E+00  1.88776585E-02  7.77754736E+00
  2    2    2      F    9   --   9.00926729E+01  9.73106812E+00  1.30388999E-01  7.77861437E+00
  3    3    3      F    9   --   9.49946047E+01  9.68071652E+00  1.90861045E-01  7.75601904E+00
  4    4    4      F    9   --   1.01254493E+02  9.83986089E+00 -4.19883052E-01  7.75851198E+00
  5    5    5      F    9   --   8.83075377E+01  9.62190294E+00 -5.75732843E-01  7.74080060E+00
  6    6    6      F    9   --   1.04193075E+02  9.70252816E+00 -2.82476302E-01  7.75470446E+00
  7    7    7      F    9   --   8.88867273E+01  9.72424958E+00  9.08579793E-01  7.75373950E+00
  8    8    8      F    9   --   8.39912637E+01  1.00273466E+01  4.03530993E-02  7.77677504E+00
  9    9    9      F    9   --   1.10795145E+02  9.72081503E+00  1.42275304E-01  7.77091576E+00
  10   10   10     F    9   --   1.09567896E+02  9.79730210E+00  3.92549405E-02  7.76595187E+00
  11   11   11     F    9   --   1.04761981E+02  9.94888035E+00 -3.87112729E+00  7.78381758E+00
  12   12   12     F    9   --   9.33959074E+01  9.71694443E+00 -4.49399098E-01  7.80744437E+00
  13   13   13     F    9   --   1.10025682E+02  9.74964715E+00  4.39999783E+00  7.75257257E+00
  14   14   14     F    9   --   1.04332555E+02  9.85678035E+00 -2.79116844E-01  7.79539090E+00
  15   15   15     F    9   --   9.71546777E+01  9.66283650E+00 -5.13333205E-02  7.79819193E+00
  16   16   16     F    9   --   1.26527594E+02  9.89539756E+00 -3.60982038E-01  7.76411044E+00
  17   17   17     F    9   --   9.44796649E+01  9.79575784E+00  4.89432058E-01  7.78052513E+00
  18   18   18     F    9   --   9.53323262E+01  9.67363615E+00  4.15345605E-02  7.78068940E+00
  19   19   19     F    9   --   9.45293697E+01  9.85654193E+00 -4.40583278E-01  7.80621426E+00
  20   20   20     F    9   --   9.33357094E+01  1.01201660E+01  6.06738945E-02  7.78285632E+00
  21   21   21     F    9   --   9.52257066E+01  9.70157087E+00  7.91765680E-02  7.79603108E+00
  22   22   22     F    9   --   9.18174799E+01  9.78976276E+00 -3.98097915E-02  7.77901085E+00
  23   23   23     F    9   --   1.06442122E+02  9.71661301E+00 -1.35762293E-01  7.79483625E+00
  24   24   24     F    9   --   1.00335024E+02  9.67424659E+00  5.64920131E-02  7.75306998E+00
  25   25   25     F    9   --   1.12763812E+02  9.62538185E+00 -1.57268752E-01  7.75839980E+00
  26   26   26     F    9   --   1.02913205E+02  9.68158612E+00  4.50777174E-01  7.78696803E+00
  27   27   27     F    9   --   1.11055755E+02  9.68877648E+00 -1.91163441E-01  7.71816653E+00
  28   28   28     F    9   --   1.00339435E+02  9.73955745E+00  1.08194278E-02  7.79158945E+00
  29   29   29     F    9   --   1.12191933E+02  9.65312326E+00  8.13162180E-03  7.76360761E+00
  30   30   30     F    9   --   1.03146586E+02  9.58041879E+00 -4.40811852E-01  7.71126193E+00
  31   31   31     F    9   --   8.41719324E+01  9.73602073E+00  3.49628392E-01  7.76553533E+00
  32   32   32     F    9   --   1.01779526E+02  9.64226195E+00 -7.46096117E-01  7.74976157E+00
  33   33   33     F    9   --   9.18890634E+01  9.69999143E+00 -1.51110544E-01  7.78746630E+00
  34   34   34     F    9   --   8.80575649E+01  9.78821839E+00 -1.83553789E-01  7.76888428E+00
  35   35   35     F    9   --   9.57510389E+01  9.85529666E+00 -7.79456142E-02  7.79254668E+00
  36   36   36     F    9   --   9.00014869E+01  9.67127177E+00 -1.37170949E+00  7.77139376E+00
  37   37   37     S    16  --   1.57052273E+02  1.55354473E+01 -2.71272009E-01  6.15112399E+00
  38   38   38     S    16  --   1.82021426E+02  1.58521555E+01 -8.31753105E-02  6.07113980E+00
  39   39   39     S    16  --   1.71297936E+02  1.56389799E+01  6.70476320E-01  5.94589958E+00
  40   40   40     S    16  --   1.76646685E+02  1.58930965E+01  1.63066192E-01  5.93211204E+00
  41   41   41     S    16  --   1.49989759E+02  1.59720445E+01  2.72026551E-01  5.90675753E+00
  42   42   42     S    16  --   1.50963008E+02  1.56429135E+01  3.23200090E-01  5.89812977E+00
  43   43   43     Ca   20  --   8.59630833E+01  1.99569847E+01  7.62499036E-01  8.29134893E+00
  44   44   44     Ca   20  --   7.68403856E+01  1.72695550E+01  9.17096483E-02  8.28794665E+00
  45   45   45     Ca   20  --   7.43219328E+01  1.74479343E+01  2.80246244E-02  8.30184542E+00
  46   46   46     Ca   20  --   8.23240897E+01  1.79449208E+01  2.96678943E-01  8.29365577E+00
  47   47   47     Ca   20  --   8.72907225E+01  1.80466365E+01  3.42017254E-01  8.30209182E+00
  48   48   48     Ca   20  --   7.75763008E+01  1.73679691E+01 -4.25836398E-01  8.32319737E+00
  49   49   49     Sc   21  --   5.89722790E+01  1.75217470E+01  5.89298689E-01  8.72826137E+00
  50   50   50     Sc   21  --   5.65141208E+01  1.76340348E+01  4.95729197E-01  8.74344735E+00
  51   51   51     Sc   21  --   5.75229804E+01  1.82579083E+01 -1.13545465E-01  8.74705077E+00
  52   52   52     Sc   21  --   5.48400497E+01  1.77202099E+01  2.63263843E-02  8.73485800E+00
  53   53   53     Cr   24  --   5.13994656E+01  2.10357062E+01 -9.41502429E-01  1.18892778E+01
  54   54   54     Cr   24  --   5.01601579E+01  2.24772503E+01  2.38826974E+00  1.18770415E+01
  55   55   55     Cr   24  --   5.00507731E+01  2.06715725E+01 -2.79752695E-01  1.19020038E+01
  56   56   56     Cr   24  --   5.01917181E+01  2.60991205E+01 -1.55643588E+00  1.18983899E+01
  57    --   --    ??   --  --   1.79962661E-01  1.34871320E-04 -7.92285993E-04  1.34780834E-04
  58    --   --    ??   --  --   1.93004581E+00  3.69859751E-04  3.16011635E-02  3.64950754E-04
------------------------------------------------------------------------------------------------
  Sum                            5.46605648E+03  7.15140782E+02 -4.59193794E-12  4.48000001E+02
```

critic2 took 6.2 s, reading the grids included, with 16 threads (AMD EPYC).

Then they were found with those settings in the hybrid HSE06, with no U.

```
       N       E                     dE             d eps       ncg     rms          rms(c)
DAV:   1    -0.477755126115E+03   -0.47776E+03   -0.56331E+00  3616   0.169E+01    0.257E+00
DAV:   2    -0.477852677369E+03   -0.97551E-01   -0.73745E-01  4168   0.549E+00    0.260E+00
DAV:   3    -0.477848318690E+03    0.43587E-02   -0.90602E-02  4160   0.187E+00    0.211E+00
DAV:   4    -0.477842545799E+03    0.57729E-02   -0.15204E-02  3360   0.795E-01    0.158E+00
DAV:   5    -0.477839392084E+03    0.31537E-02   -0.27392E-03  1720   0.482E-01    0.120E+00
DAV:   6    -0.477837868536E+03    0.15235E-02   -0.29552E-03  1792   0.400E-01    0.886E-01
DAV:   7    -0.477837173006E+03    0.69553E-03   -0.19559E-03  1600   0.426E-01    0.660E-01
DAV:   8    -0.477836849069E+03    0.32394E-03   -0.15297E-03  1464   0.383E-01    0.489E-01
DAV:   9    -0.477836732053E+03    0.11702E-03   -0.14418E-03  1440   0.402E-01    0.362E-01
DAV:  10    -0.477836721275E+03    0.10778E-04   -0.13140E-03  1392   0.361E-01    0.266E-01
DAV:  11    -0.477836763627E+03   -0.42352E-04   -0.11886E-03  1344   0.366E-01    0.194E-01
DAV:  12    -0.477836826107E+03   -0.62481E-04   -0.10404E-03  1320   0.325E-01    0.141E-01
DAV:  13    -0.477836894974E+03   -0.68867E-04   -0.91272E-04  1272   0.320E-01    0.102E-01
DAV:  14    -0.477836960159E+03   -0.65185E-04   -0.77795E-04  1272   0.282E-01
   1 F= -.47783696E+03 E0= -.47783696E+03  d E =-.142799E-52  mag=    12.0000
```

```
* Integrated atomic properties
# Integrable properties 1 to 4
# Id   cp   ncp   Name  Z   mult     Volume            Pop             Lap          electrons
  1    1    1      F    9   --   8.83539720E+01  9.80207956E+00  3.05245237E-02  7.79223851E+00
  2    2    2      F    9   --   9.03069815E+01  9.74559657E+00  1.45380866E-01  7.79336892E+00
  3    3    3      F    9   --   9.49618252E+01  9.68599311E+00  1.22654775E-01  7.76057630E+00
  4    4    4      F    9   --   1.01351623E+02  9.84917163E+00 -3.40108957E-01  7.76818525E+00
  5    5    5      F    9   --   8.83674335E+01  9.62936275E+00 -5.33464794E-01  7.74874271E+00
  6    6    6      F    9   --   1.04413120E+02  9.71030464E+00 -2.74605388E-01  7.76233414E+00
  7    7    7      F    9   --   8.89489548E+01  9.73115298E+00  9.56303437E-01  7.76090695E+00
  8    8    8      F    9   --   8.40462327E+01  1.00331377E+01  1.64916599E-02  7.78296113E+00
  9    9    9      F    9   --   1.10962673E+02  9.72531129E+00  1.31086978E-01  7.77518262E+00
  10   10   10     F    9   --   1.09419071E+02  9.80320468E+00  3.75155093E-02  7.77142197E+00
  11   11   11     F    9   --   1.04768202E+02  9.95348261E+00 -3.55943076E+00  7.78849087E+00
  12   12   12     F    9   --   9.35852654E+01  9.73079924E+00 -5.11260487E-01  7.82114465E+00
  13   13   13     F    9   --   1.10033728E+02  9.75227681E+00  4.39120770E+00  7.75562582E+00
  14   14   14     F    9   --   1.04495448E+02  9.86970524E+00 -2.62712231E-01  7.80865477E+00
  15   15   15     F    9   --   9.73882965E+01  9.67647395E+00 -6.97718310E-02  7.81168788E+00
  16   16   16     F    9   --   1.27117201E+02  9.91160013E+00 -3.43188765E-01  7.78082879E+00
  17   17   17     F    9   --   9.44955539E+01  9.80127121E+00  4.72692761E-01  7.78545235E+00
  18   18   18     F    9   --   9.55420315E+01  9.68968333E+00  8.36299956E-03  7.79668336E+00
  19   19   19     F    9   --   9.45583747E+01  9.86944870E+00 -4.19986770E-01  7.81934523E+00
  20   20   20     F    9   --   9.32766731E+01  1.01253313E+01  7.62136604E-02  7.78752830E+00
  21   21   21     F    9   --   9.54967113E+01  9.71520426E+00  1.04510170E-01  7.80975161E+00
  22   22   22     F    9   --   9.18781984E+01  9.79515196E+00 -3.33864898E-02  7.78380083E+00
  23   23   23     F    9   --   1.06715399E+02  9.73014430E+00 -1.15244191E-01  7.80885095E+00
  24   24   24     F    9   --   1.00556782E+02  9.68377494E+00  5.04466437E-02  7.76207069E+00
  25   25   25     F    9   --   1.12896222E+02  9.63500688E+00 -1.43523425E-01  7.76751014E+00
  26   26   26     F    9   --   1.03230446E+02  9.69547868E+00  4.20867461E-01  7.80058494E+00
  27   27   27     F    9   --   1.11155777E+02  9.68963293E+00 -1.85061954E-01  7.71930614E+00
  28   28   28     F    9   --   1.00547020E+02  9.75295082E+00  3.23884184E-02  7.80525194E+00
  29   29   29     F    9   --   1.12229503E+02  9.66340741E+00  9.23275031E-05  7.77338368E+00
  30   30   30     F    9   --   1.03099478E+02  9.58085374E+00 -4.34051292E-01  7.71191307E+00
  31   31   31     F    9   --   8.41054210E+01  9.74003751E+00  3.40432440E-01  7.76910243E+00
  32   32   32     F    9   --   1.01765285E+02  9.65131108E+00 -7.19147495E-01  7.75881632E+00
  33   33   33     F    9   --   9.21058592E+01  9.71399930E+00 -1.40846824E-01  7.80129525E+00
  34   34   34     F    9   --   8.80147727E+01  9.79235508E+00 -1.81579238E-01  7.77265652E+00
  35   35   35     F    9   --   9.57930444E+01  9.86823837E+00 -5.73776283E-02  7.80568683E+00
  36   36   36     F    9   --   9.00207022E+01  9.67478893E+00 -1.30642423E+00  7.77518966E+00
  37   37   37     S    16  --   1.56920261E+02  1.55357548E+01 -3.05585586E-01  6.15079900E+00
  38   38   38     S    16  --   1.81903125E+02  1.58497679E+01 -5.62979174E-02  6.06820352E+00
  39   39   39     S    16  --   1.71167186E+02  1.56362862E+01  6.87398897E-01  5.94242755E+00
  40   40   40     S    16  --   1.76737293E+02  1.58911628E+01  1.54658499E-01  5.92939079E+00
  41   41   41     S    16  --   1.49732082E+02  1.59690771E+01  2.53296228E-01  5.90298337E+00
  42   42   42     S    16  --   1.50751231E+02  1.56403552E+01  3.10836450E-01  5.89474106E+00
  43   43   43     Ca   20  --   8.56463619E+01  1.99395986E+01  7.34504407E-01  8.27459089E+00
  44   44   44     Ca   20  --   7.65596257E+01  1.72520203E+01  8.93502878E-02  8.27107978E+00
  45   45   45     Ca   20  --   7.40513899E+01  1.74294890E+01  2.97682113E-02  8.28385967E+00
  46   46   46     Ca   20  --   8.20943614E+01  1.79273665E+01  3.14348632E-01  8.27653851E+00
  47   47   47     Ca   20  --   8.70790159E+01  1.80292615E+01  3.70827948E-01  8.28545658E+00
  48   48   48     Ca   20  --   7.73055463E+01  1.73495661E+01 -3.90471187E-01  8.30538467E+00
  49   49   49     Sc   21  --   5.83232040E+01  1.74698120E+01  5.48591770E-01  8.67642545E+00
  50   50   50     Sc   21  --   5.59176247E+01  1.75826556E+01  4.72725775E-01  8.69254739E+00
  51   51   51     Sc   21  --   5.69096790E+01  1.82059277E+01 -1.23181790E-01  8.69572802E+00
  52   52   52     Sc   21  --   5.42844297E+01  1.76687653E+01  1.52815131E-02  8.68394206E+00
  53   53   53     Cr   24  --   5.15567877E+01  2.10363801E+01 -9.24982256E-01  1.18893337E+01
  54   54   54     Cr   24  --   5.03289351E+01  2.24763864E+01  2.18569690E+00  1.18776145E+01
  55   55   55     Cr   24  --   5.02281444E+01  2.06731521E+01 -2.66189820E-01  1.19028960E+01
  56   56   56     Cr   24  --   5.03721680E+01  2.60999357E+01 -1.83586440E+00  1.18990528E+01
  57    --   --    ??   --  --   1.77474978E-01  1.23009393E-04 -3.14306411E-04  1.22947304E-04
  58    --   --    ??   --  --   2.00727028E+00  3.50671966E-04  2.96021653E-02  3.51366536E-04
------------------------------------------------------------------------------------------------
  Sum                            5.46605648E+03  7.15140918E+02 -6.33760405E-12  4.48000001E+02
```

The error bar is the root of the sum of the squares of the two changes in each element's mean. It covers the settings and the choice between these two functionals, and not the choice of how to divide space.

| Element | First run (e) | Lighter settings (e) | HSE06 (e) | ± |
| --- | --- | --- | --- | --- |
| Ca | +1.700 | +1.700 | +1.717 | 0.017 |
| Sc | +2.259 | +2.262 | +2.313 | 0.051 |
| Cr | +2.111 | +2.108 | +2.108 | 0.003 |
| S | +0.016 | +0.016 | +0.019 | 0.003 |
| F | -0.772 | -0.771 | -0.780 | 0.009 |

Hirshfeld's rule divides space otherwise. It shares the density at each point among the atoms in proportion to their free, neutral densities, and usually gives smaller charges. Here it was applied to the smooth valence density of the first run.

```
* Integrated atomic properties
# Integrable properties 1 to 4
# Id   cp   ncp   Name  Z   mult     Volume            Pop             Lap          electrons
  1    1    1      F    9   --   5.71452089E+01  9.20554473E+00 -2.37708737E+00  7.21852247E+00
  2    2    2      F    9   --   5.81272081E+01  9.19595723E+00 -2.38989426E+00  7.21448908E+00
  3    3    3      F    9   --   6.43966822E+01  9.25345002E+00 -1.98596551E+00  7.27381606E+00
  4    4    4      F    9   --   6.46144396E+01  9.22528763E+00 -2.11963311E+00  7.24388211E+00
  5    5    5      F    9   --   5.86063996E+01  9.16987181E+00 -2.17584635E+00  7.22016674E+00
  6    6    6      F    9   --   6.28906229E+01  9.20527698E+00 -2.22829430E+00  7.21783093E+00
  7    7    7      F    9   --   5.74343514E+01  9.14450290E+00 -2.26411188E+00  7.21119885E+00
  8    8    8      F    9   --   5.50917330E+01  9.16315010E+00 -2.42552773E+00  7.19882893E+00
  9    9    9      F    9   --   6.34064388E+01  9.21633670E+00 -2.23134978E+00  7.23211232E+00
  10   10   10     F    9   --   6.65395081E+01  9.29758431E+00 -2.01788188E+00  7.27595601E+00
  11   11   11     F    9   --   6.31447657E+01  9.23832915E+00 -2.29331812E+00  7.22808219E+00
  12   12   12     F    9   --   5.91829083E+01  9.22335965E+00 -2.38503094E+00  7.24160172E+00
  13   13   13     F    9   --   6.61370968E+01  9.19989425E+00 -2.08036697E+00  7.24260679E+00
  14   14   14     F    9   --   6.18802269E+01  9.41485533E+00 -2.39183588E+00  7.22634326E+00
  15   15   15     F    9   --   6.12363543E+01  9.20410121E+00 -2.35950234E+00  7.23696937E+00
  16   16   16     F    9   --   6.92402508E+01  9.33636501E+00 -2.18323272E+00  7.24224163E+00
  17   17   17     F    9   --   6.07045865E+01  9.25964703E+00 -2.25680237E+00  7.23954841E+00
  18   18   18     F    9   --   6.05968307E+01  9.18312978E+00 -2.33627773E+00  7.22302796E+00
  19   19   19     F    9   --   5.72982452E+01  9.20345749E+00 -2.40818550E+00  7.23729283E+00
  20   20   20     F    9   --   5.95052602E+01  9.16628607E+00 -2.28152643E+00  7.23222682E+00
  21   21   21     F    9   --   6.05190797E+01  9.35425782E+00 -2.37239388E+00  7.23482925E+00
  22   22   22     F    9   --   6.00218598E+01  9.21270480E+00 -2.28139559E+00  7.22823265E+00
  23   23   23     F    9   --   5.94304122E+01  9.19265317E+00 -2.42560525E+00  7.21749152E+00
  24   24   24     F    9   --   6.31527160E+01  9.22711232E+00 -2.22744717E+00  7.21600994E+00
  25   25   25     F    9   --   7.00383283E+01  9.29694420E+00 -2.06377540E+00  7.25593869E+00
  26   26   26     F    9   --   6.23654015E+01  9.33868929E+00 -2.34371061E+00  7.23382106E+00
  27   27   27     F    9   --   7.14408946E+01  9.22101975E+00 -1.95693180E+00  7.23309443E+00
  28   28   28     F    9   --   6.03201681E+01  9.19189617E+00 -2.38836800E+00  7.22467202E+00
  29   29   29     F    9   --   6.76101966E+01  9.26022024E+00 -2.10943175E+00  7.25137422E+00
  30   30   30     F    9   --   6.84375402E+01  9.14928608E+00 -1.97312759E+00  7.22400466E+00
  31   31   31     F    9   --   5.63126041E+01  9.16162727E+00 -2.28974770E+00  7.21861835E+00
  32   32   32     F    9   --   6.54728272E+01  9.24268003E+00 -2.11036371E+00  7.24394203E+00
  33   33   33     F    9   --   5.87520129E+01  9.16931146E+00 -2.40291720E+00  7.21887914E+00
  34   34   34     F    9   --   5.74394114E+01  9.18734512E+00 -2.32370309E+00  7.21341166E+00
  35   35   35     F    9   --   5.91334301E+01  9.26501642E+00 -2.38344145E+00  7.22868847E+00
  36   36   36     F    9   --   5.84713449E+01  9.20922416E+00 -2.29440917E+00  7.22002490E+00
  37   37   37     S    16  --   1.36527813E+02  1.55691922E+01 -3.15211666E-01  5.89848690E+00
  38   38   38     S    16  --   1.51687616E+02  1.66006904E+01 -2.55848406E-01  5.89142816E+00
  39   39   39     S    16  --   1.60687524E+02  1.55255293E+01 -2.71850143E-02  5.90681683E+00
  40   40   40     S    16  --   1.60445678E+02  1.56239498E+01 -5.09908899E-03  5.89925340E+00
  41   41   41     S    16  --   1.46940935E+02  1.54750868E+01  1.01365344E-01  5.91168383E+00
  42   42   42     S    16  --   1.49546009E+02  1.70872780E+01  9.89559126E-02  5.90961005E+00
  43   43   43     Ca   20  --   2.23574213E+02  1.96445757E+01  5.33980161E+00  9.56675583E+00
  44   44   44     Ca   20  --   1.72187087E+02  1.95107695E+01  5.85813512E+00  9.61898724E+00
  45   45   45     Ca   20  --   1.58898780E+02  2.03733280E+01  5.91696458E+00  9.65141065E+00
  46   46   46     Ca   20  --   1.91710393E+02  1.90995293E+01  5.48975896E+00  9.60157408E+00
  47   47   47     Ca   20  --   2.03092399E+02  1.97173390E+01  5.13283460E+00  9.55798892E+00
  48   48   48     Ca   20  --   1.73923255E+02  1.92400903E+01  5.47124702E+00  9.65468547E+00
  49   49   49     Sc   21  --   1.97347008E+02  1.99301898E+01  6.77137212E+00  1.03733579E+01
  50   50   50     Sc   21  --   1.67864137E+02  2.05058610E+01  6.67780611E+00  1.03823925E+01
  51   51   51     Sc   21  --   1.69061673E+02  1.97725852E+01  6.69484884E+00  1.03545128E+01
  52   52   52     Sc   21  --   1.54164920E+02  1.99726112E+01  6.81052496E+00  1.03907071E+01
  53   53   53     Cr   24  --   1.37251261E+02  2.26355424E+01  5.32891977E+00  1.32744468E+01
  54   54   54     Cr   24  --   1.33684299E+02  2.55590795E+01  5.46867854E+00  1.32788774E+01
  55   55   55     Cr   24  --   1.20991023E+02  2.75593383E+01  5.21733303E+00  1.32803562E+01
  56   56   56     Cr   24  --   1.30373112E+02  2.27051352E+01  5.36323816E+00  1.32768872E+01
------------------------------------------------------------------------------------------------
  Sum                            5.46605648E+03  7.24294077E+02 -9.45359346E-11  4.47999997E+02
```

critic2 took 22.6 s, reading the grids included, with 16 threads (AMD EPYC).

| Element | Valence | Mean N | Hirshfeld charge (e) | Bader charge (e) |
| --- | --- | --- | --- | --- |
| Ca | 10 | 9.609 | +0.391 | +1.700 |
| Sc | 11 | 10.375 | +0.625 | +2.259 |
| Cr | 14 | 13.278 | +0.722 | +2.111 |
| S | 6 | 5.903 | +0.097 | +0.016 |
| F | 7 | 7.231 | -0.231 | -0.772 |

The nominal charges are oxidation states that were assumed with the composition, and not calculated, so they need not be this structure's. Against them the mean Bader charges are Ca +1.70 for +2 (85%), Sc +2.26 for +3 (75%), Cr +2.11 for +6 (35%), S +0.02 for -2 (the opposite sign) and F -0.77 for -1 (77%).

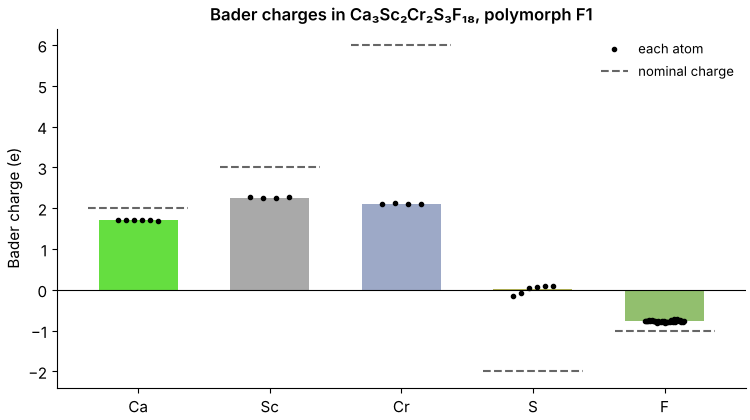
The Bader charge of each atom (dots) and each element's mean (bars), with the assumed nominal charges (dashed).

Neighbours are pairs with no third atom in the sphere that they span, and within 1.2 times either atom's nearest distance, with each distance scaled by the two covalent radii. A contact with under a fifth of the density of the densest one between the same elements is left out, as is one whose line dips twice. Along each pair's straight line the density of all electrons was interpolated, and its least value found. That lies close to the bond critical point of an unbent bond. It is low where closed shells touch, and higher where electrons are shared. Its place divides the distance into two radii.

| Pair | Distance (Å) | In the cell | Least density (e/Å³) | First radius (Å) | Second radius (Å) |
| --- | --- | --- | --- | --- | --- |
| S3–S6 | 2.004 | 1 | 1.133 | 1.00 | 1.00 |
| S4–S5 | 2.019 | 1 | 1.099 | 1.01 | 1.01 |
| S1–S5 | 2.055 | 1 | 1.034 | 1.05 | 1.01 |
| S2–S6 | 2.072 | 1 | 1.008 | 1.04 | 1.04 |
| S1–S3 | 2.089 | 1 | 0.982 | 1.07 | 1.02 |
| S2–S4 | 2.089 | 1 | 0.983 | 1.04 | 1.04 |
| Cr4–F13 | 1.859 | 1 | 0.715 | 0.91 | 0.95 |
| Cr3–F3 | 1.869 | 1 | 0.691 | 0.92 | 0.95 |
| Cr1–F31 | 1.875 | 1 | 0.675 | 0.92 | 0.96 |
| Cr1–F10 | 1.883 | 1 | 0.657 | 0.92 | 0.96 |
| Cr4–F30 | 1.898 | 1 | 0.615 | 0.93 | 0.97 |
| Cr2–F36 | 1.899 | 1 | 0.628 | 0.93 | 0.97 |
| Cr3–F34 | 1.899 | 1 | 0.626 | 0.93 | 0.97 |
| Cr4–F7 | 1.901 | 1 | 0.614 | 0.93 | 0.97 |
| Cr2–F30 | 1.903 | 1 | 0.609 | 0.93 | 0.97 |
| Cr2–F5 | 1.904 | 1 | 0.606 | 0.93 | 0.97 |
| Cr1–F9 | 1.909 | 1 | 0.610 | 0.94 | 0.97 |
| Cr2–F27 | 1.909 | 1 | 0.600 | 0.94 | 0.97 |
| Cr3–F20 | 1.916 | 1 | 0.589 | 0.94 | 0.98 |
| Cr3–F17 | 1.916 | 1 | 0.588 | 0.94 | 0.98 |
| Cr3–F22 | 1.919 | 1 | 0.595 | 0.94 | 0.98 |
| Cr2–F32 | 1.925 | 1 | 0.571 | 0.94 | 0.98 |
| Cr4–F27 | 1.925 | 1 | 0.568 | 0.94 | 0.98 |
| Cr1–F6 | 1.929 | 1 | 0.568 | 0.95 | 0.98 |
| Cr2–F4 | 1.946 | 1 | 0.537 | 0.95 | 0.99 |
| Cr3–F24 | 1.946 | 1 | 0.537 | 0.95 | 0.99 |
| Cr4–F8 | 1.947 | 1 | 0.537 | 0.95 | 0.99 |
| Cr4–F11 | 1.951 | 1 | 0.544 | 0.96 | 1.00 |
| Cr1–F25 | 1.965 | 1 | 0.515 | 0.96 | 1.00 |
| Cr1–F29 | 1.972 | 1 | 0.497 | 0.97 | 1.01 |
| Sc3–F16 | 1.931 | 1 | 0.674 | 0.98 | 0.95 |
| Sc3–F1 | 1.968 | 1 | 0.614 | 1.00 | 0.96 |
| Sc2–F2 | 1.975 | 1 | 0.601 | 1.01 | 0.97 |
| Sc2–F14 | 1.984 | 1 | 0.583 | 1.01 | 0.97 |
| Sc1–F33 | 2.003 | 1 | 0.560 | 1.02 | 0.98 |
| Sc2–F21 | 2.012 | 1 | 0.545 | 1.03 | 0.99 |
| Sc1–F26 | 2.013 | 1 | 0.545 | 1.03 | 0.99 |
| Sc3–F28 | 2.020 | 1 | 0.534 | 1.03 | 0.99 |
| Sc4–F35 | 2.029 | 1 | 0.524 | 1.03 | 0.99 |
| Sc4–F15 | 2.031 | 1 | 0.515 | 1.04 | 1.00 |
| Sc2–F18 | 2.032 | 1 | 0.501 | 1.04 | 1.00 |
| Sc3–F5 | 2.033 | 1 | 0.495 | 1.04 | 1.00 |
| Sc1–F24 | 2.042 | 1 | 0.492 | 1.04 | 1.00 |
| Sc4–F18 | 2.047 | 1 | 0.482 | 1.04 | 1.00 |
| Sc2–F4 | 2.048 | 1 | 0.475 | 1.04 | 1.00 |
| Sc1–F29 | 2.058 | 1 | 0.467 | 1.05 | 1.01 |
| Sc1–F32 | 2.061 | 1 | 0.458 | 1.05 | 1.01 |
| Sc1–F25 | 2.065 | 1 | 0.465 | 1.05 | 1.01 |
| Sc4–F12 | 2.077 | 1 | 0.456 | 1.04 | 1.04 |
| Sc4–F7 | 2.080 | 1 | 0.434 | 1.06 | 1.02 |
| Sc2–F6 | 2.082 | 1 | 0.439 | 1.06 | 1.02 |
| Sc4–F19 | 2.089 | 1 | 0.438 | 1.04 | 1.04 |
| Sc3–F23 | 2.090 | 1 | 0.434 | 1.04 | 1.04 |
| Sc4–F23 | 2.150 | 1 | 0.366 | 1.07 | 1.07 |
| Sc3–F8 | 2.170 | 1 | 0.343 | 1.08 | 1.08 |
| Ca6–F17 | 2.191 | 1 | 0.333 | 1.12 | 1.07 |
| Ca1–F10 | 2.200 | 1 | 0.320 | 1.12 | 1.08 |
| Ca1–F3 | 2.208 | 1 | 0.322 | 1.13 | 1.08 |
| Ca1–F16 | 2.212 | 1 | 0.311 | 1.13 | 1.08 |
| Ca4–F26 | 2.217 | 1 | 0.316 | 1.13 | 1.09 |
| Ca5–F9 | 2.226 | 1 | 0.307 | 1.14 | 1.09 |
| Ca5–F19 | 2.246 | 1 | 0.290 | 1.15 | 1.10 |
| Ca5–F21 | 2.257 | 1 | 0.284 | 1.15 | 1.11 |
| Ca3–F31 | 2.266 | 1 | 0.273 | 1.16 | 1.11 |
| Ca4–F20 | 2.271 | 1 | 0.267 | 1.16 | 1.11 |
| Ca6–F12 | 2.276 | 1 | 0.270 | 1.16 | 1.12 |
| Ca2–F34 | 2.285 | 1 | 0.259 | 1.17 | 1.12 |
| Ca4–F15 | 2.286 | 1 | 0.262 | 1.17 | 1.12 |
| Ca5–F35 | 2.288 | 1 | 0.262 | 1.17 | 1.12 |
| Ca6–F19 | 2.296 | 1 | 0.258 | 1.17 | 1.13 |
| Ca3–F28 | 2.305 | 1 | 0.247 | 1.18 | 1.13 |
| Ca3–F22 | 2.306 | 1 | 0.246 | 1.18 | 1.13 |
| Ca6–F11 | 2.306 | 1 | 0.253 | 1.18 | 1.13 |
| Ca2–F1 | 2.312 | 1 | 0.238 | 1.18 | 1.13 |
| Ca1–F28 | 2.317 | 1 | 0.241 | 1.18 | 1.14 |
| Ca6–F8 | 2.317 | 1 | 0.239 | 1.18 | 1.14 |
| Ca2–F33 | 2.347 | 1 | 0.219 | 1.20 | 1.15 |
| Ca1–F35 | 2.358 | 1 | 0.214 | 1.20 | 1.16 |
| Ca2–F13 | 2.358 | 1 | 0.206 | 1.20 | 1.16 |
| Ca6–F15 | 2.364 | 1 | 0.217 | 1.21 | 1.16 |
| Ca3–F2 | 2.367 | 1 | 0.209 | 1.21 | 1.16 |
| Ca4–F36 | 2.375 | 1 | 0.206 | 1.21 | 1.16 |
| Ca1–F23 | 2.384 | 1 | 0.204 | 1.22 | 1.17 |
| Ca5–F14 | 2.384 | 1 | 0.202 | 1.22 | 1.17 |
| Ca2–F14 | 2.392 | 1 | 0.195 | 1.22 | 1.17 |
| Ca3–F1 | 2.404 | 1 | 0.191 | 1.23 | 1.18 |
| Ca2–F2 | 2.410 | 1 | 0.190 | 1.23 | 1.18 |
| Ca3–F33 | 2.412 | 1 | 0.189 | 1.23 | 1.18 |
| Ca4–F11 | 2.412 | 1 | 0.186 | 1.23 | 1.18 |
| Ca2–F21 | 2.416 | 1 | 0.187 | 1.23 | 1.18 |
| Ca3–F20 | 2.425 | 1 | 0.183 | 1.24 | 1.19 |
| Ca5–F12 | 2.429 | 1 | 0.186 | 1.21 | 1.21 |
| Ca6–F36 | 2.430 | 1 | 0.177 | 1.24 | 1.19 |
| Ca4–F17 | 2.448 | 1 | 0.174 | 1.22 | 1.22 |
| Ca3–F26 | 2.450 | 1 | 0.173 | 1.23 | 1.23 |
| Ca4–F22 | 2.478 | 1 | 0.163 | 1.24 | 1.24 |
| Ca2–F31 | 2.496 | 1 | 0.151 | 1.25 | 1.25 |
| Ca3–F34 | 2.545 | 1 | 0.134 | 1.27 | 1.27 |
| Ca2–F9 | 2.735 | 1 | 0.084 | 1.37 | 1.37 |
| Ca6–S1 | 3.033 | 1 | 0.101 | 1.36 | 1.67 |
| Ca5–S1 | 3.124 | 1 | 0.081 | 1.41 | 1.72 |

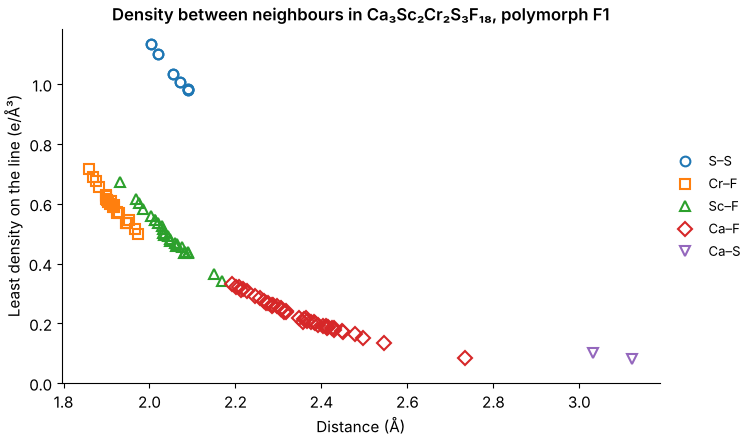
The least electron density on the straight line between each pair of neighbours, against their distance.

This is the density in e/Å³ along the densest contact of each pair of elements, against the share of the way from the first atom to the second.

| Share | S–S, 2.00 Å | Cr–F, 1.86 Å | Sc–F, 1.93 Å | Ca–F, 2.19 Å | Ca–S, 3.03 Å |
| --- | --- | --- | --- | --- | --- |
| 0.15 | 16.8 | 17.1 | 13.2 | 8.54 | 5.33 |
| 0.20 | 4.4 | 11.9 | 7.7 | 5.5 | 3.07 |
| 0.25 | 1.89 | 7.39 | 5.7 | 3.9 | 1.4 |
| 0.30 | 1.44 | 3.99 | 3.67 | 2.37 | 0.581 |
| 0.35 | 1.31 | 2.09 | 2.17 | 1.32 | 0.246 |
| 0.40 | 1.22 | 1.17 | 1.28 | 0.727 | 0.128 |
| 0.45 | 1.16 | 0.792 | 0.827 | 0.436 | 0.101 |
| 0.50 | 1.13 | 0.718 | 0.677 | 0.336 | 0.122 |
| 0.55 | 1.15 | 0.844 | 0.74 | 0.368 | 0.181 |
| 0.60 | 1.21 | 1.17 | 1 | 0.525 | 0.287 |
| 0.65 | 1.3 | 1.75 | 1.53 | 0.868 | 0.464 |
| 0.70 | 1.43 | 2.72 | 2.45 | 1.53 | 0.735 |
| 0.75 | 1.87 | 4.3 | 4 | 2.75 | 1.09 |
| 0.80 | 4.39 | 6.73 | 6.46 | 4.95 | 1.45 |
| 0.85 | 16.8 | 9.99 | 9.89 | 8.47 | 2.57 |

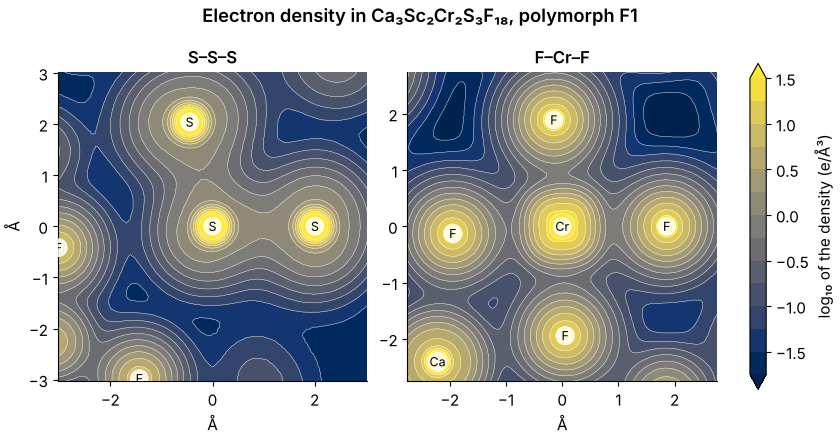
The density of all electrons in planes through S–S–S and F–Cr–F, with contours a quarter of a decade apart. Atoms within 0.35 Å of a plane are labelled.

The electron localisation function, ELF, is near 1 where electrons pair, 0.5 in a uniform gas, and near 0 between closed shells. It was found from the smooth valence orbitals, as the mean of the two spins', on a grid of 40×70×72 points, so it is only qualitative near a nucleus, and means nothing inside the cores. These are its values along the same lines.

| Share | S–S | Cr–F | Sc–F | Ca–F | Ca–S |
| --- | --- | --- | --- | --- | --- |
| 0.25 | 0.58 | 0.67 | 0.86 | 0.86 | 0.84 |
| 0.30 | 0.72 | 0.58 | 0.85 | 0.85 | 0.67 |
| 0.35 | 0.80 | 0.40 | 0.74 | 0.77 | 0.25 |
| 0.40 | 0.82 | 0.20 | 0.47 | 0.47 | 0.05 |
| 0.45 | 0.83 | 0.09 | 0.21 | 0.15 | 0.03 |
| 0.50 | 0.83 | 0.14 | 0.15 | 0.07 | 0.23 |
| 0.55 | 0.82 | 0.37 | 0.26 | 0.15 | 0.64 |
| 0.60 | 0.82 | 0.65 | 0.53 | 0.38 | 0.88 |
| 0.65 | 0.79 | 0.80 | 0.74 | 0.69 | 0.92 |
| 0.70 | 0.71 | 0.82 | 0.82 | 0.82 | 0.94 |
| 0.75 | 0.57 | 0.80 | 0.82 | 0.83 | 0.94 |

| Pair | Mean ELF where the density is least |
| --- | --- |
| S–S | 0.82 |
| Cr–F | 0.10 |
| Sc–F | 0.11 |
| Ca–F | 0.05 |
| Ca–S | 0.03 |

Its maxima above 0.6 that lie over 0.45 Å from every nucleus mark bonding pairs, lone pairs, or the closed outer shell of an anion or a cation. One this close to a heavy atom can lie inside its core. In a void with almost no density the function is unreliable. Those over 0.5 Å beyond the nearest atom's covalent radius aren't listed. This is the highest beside each site.

| Nearest site | ELF | Fractional position | Distance (Å) | Next nearest | Its distance (Å) |
| --- | --- | --- | --- | --- | --- |
| S5 | 0.96 | 0.250 0.857 0.667 | 0.84 | S4 | 2.33 |
| S2 | 0.96 | 0.650 0.571 0.889 | 0.89 | S6 | 2.43 |
| S3 | 0.96 | 0.800 0.757 0.556 | 0.86 | S1 | 2.39 |
| S6 | 0.96 | 0.725 0.814 0.778 | 0.88 | F29 | 2.21 |
| S4 | 0.96 | 0.250 0.629 0.819 | 0.85 | F3 | 2.16 |
| S1 | 0.96 | 0.175 0.643 0.583 | 0.91 | Ca6 | 2.27 |
| Sc3 | 0.89 | 0.325 0.329 0.236 | 0.55 | F1 | 1.77 |
| Sc2 | 0.88 | 0.575 0.900 0.333 | 0.53 | F18 | 1.67 |
| Ca1 | 0.88 | 0.950 0.557 0.069 | 0.62 | F10 | 1.87 |
| Sc1 | 0.88 | 0.325 0.057 0.833 | 0.51 | F24 | 1.61 |
| Sc4 | 0.88 | 0.675 0.586 0.403 | 0.52 | F15 | 1.76 |
| Ca5 | 0.88 | 0.175 0.729 0.250 | 0.63 | F9 | 2.04 |
| Ca4 | 0.87 | 0.625 0.400 0.708 | 0.61 | F20 | 2.10 |
| Ca6 | 0.87 | 0.150 0.500 0.556 | 0.63 | F17 | 2.00 |
| Ca2 | 0.87 | 0.125 0.071 0.208 | 0.60 | F14 | 2.00 |
| Ca3 | 0.87 | 0.725 0.214 0.014 | 0.62 | F34 | 1.93 |
| F30 | 0.86 | 0.775 0.114 0.569 | 0.56 | Cr4 | 2.13 |
| F27 | 0.86 | 0.125 0.100 0.556 | 0.56 | Cr4 | 2.15 |
| F7 | 0.85 | 0.750 0.371 0.347 | 0.54 | Cr4 | 2.10 |
| F24 | 0.85 | 0.125 0.171 0.806 | 0.54 | Cr3 | 2.19 |
| F6 | 0.85 | 0.625 0.829 0.153 | 0.54 | Cr1 | 2.23 |
| F8 | 0.85 | 0.150 0.414 0.361 | 0.55 | Cr4 | 2.19 |
| F3 | 0.85 | 0.050 0.529 0.875 | 0.57 | Cr3 | 2.15 |
| F11 | 0.85 | 0.925 0.286 0.625 | 0.55 | Cr4 | 2.23 |
| F25 | 0.85 | 0.100 0.929 0.833 | 0.54 | Cr1 | 2.25 |
| F9 | 0.85 | 0.175 0.857 0.083 | 0.57 | Cr1 | 2.21 |
| F22 | 0.85 | 0.400 0.386 0.917 | 0.56 | Cr3 | 2.10 |
| F5 | 0.85 | 0.575 0.214 0.333 | 0.52 | Sc3 | 2.16 |
| F31 | 0.85 | 0.925 0.071 0.958 | 0.54 | Cr1 | 2.02 |
| F34 | 0.85 | 0.025 0.286 0.056 | 0.54 | Cr3 | 2.10 |
| F17 | 0.85 | 0.250 0.471 0.722 | 0.57 | Cr3 | 2.12 |
| F4 | 0.85 | 0.450 0.957 0.472 | 0.56 | Cr2 | 2.15 |
| F29 | 0.85 | 0.625 0.871 0.917 | 0.54 | Cr1 | 2.07 |
| F13 | 0.85 | 0.950 0.229 0.278 | 0.56 | Cr4 | 2.07 |
| F32 | 0.85 | 0.375 0.000 0.681 | 0.57 | Cr2 | 2.14 |
| F26 | 0.85 | 0.675 0.129 0.806 | 0.56 | Sc1 | 2.19 |
| F10 | 0.85 | 0.925 0.714 0.958 | 0.55 | Cr1 | 2.12 |
| F12 | 0.85 | 0.900 0.600 0.486 | 0.55 | Sc4 | 2.28 |
| F28 | 0.85 | 0.650 0.343 0.056 | 0.54 | Ca3 | 1.80 |
| F23 | 0.85 | 0.525 0.543 0.208 | 0.54 | F19 | 2.21 |
| F20 | 0.85 | 0.850 0.300 0.806 | 0.56 | Cr3 | 2.09 |
| F2 | 0.85 | 0.675 0.129 0.222 | 0.56 | Sc2 | 2.19 |
| F36 | 0.85 | 0.375 0.314 0.542 | 0.57 | Ca6 | 1.94 |
| F19 | 0.85 | 0.325 0.571 0.333 | 0.53 | F23 | 2.12 |
| F18 | 0.85 | 0.575 0.743 0.417 | 0.55 | Sc4 | 2.22 |
| F35 | 0.84 | 0.850 0.643 0.194 | 0.53 | Ca1 | 2.12 |
| F33 | 0.84 | 0.375 0.029 0.056 | 0.54 | Ca2 | 2.26 |
| F21 | 0.84 | 0.950 0.957 0.319 | 0.57 | Ca2 | 2.09 |
| F1 | 0.84 | 0.400 0.214 0.111 | 0.58 | Ca3 | 1.85 |
| F15 | 0.84 | 0.500 0.543 0.556 | 0.57 | Sc4 | 2.28 |
| F14 | 0.84 | 0.250 0.914 0.306 | 0.56 | F21 | 2.14 |
| F16 | 0.84 | 0.200 0.514 0.125 | 0.55 | Ca1 | 2.20 |
| Cr3 | 0.79 | 0.075 0.371 0.847 | 0.50 | F20 | 1.65 |
| Cr2 | 0.79 | 0.500 0.171 0.500 | 0.51 | F5 | 1.64 |
| Cr4 | 0.79 | 0.900 0.243 0.431 | 0.48 | F30 | 1.65 |
| Cr1 | 0.79 | 0.875 0.900 0.042 | 0.51 | F6 | 1.61 |

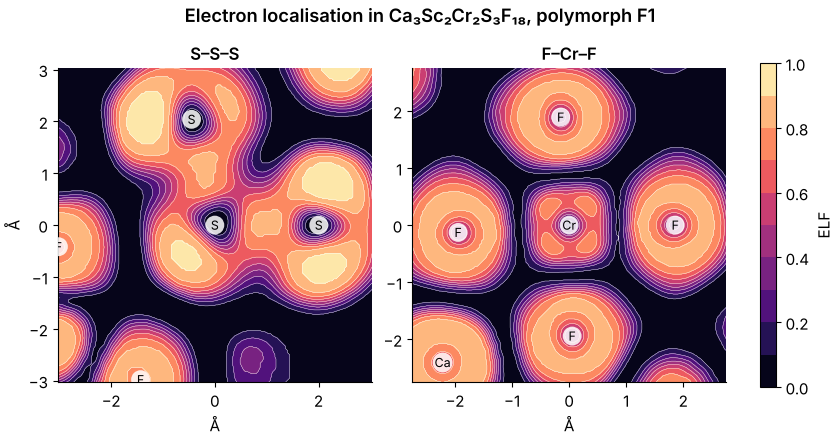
The electron localisation function of the valence electrons in planes through S–S–S and F–Cr–F. Atoms within 0.35 Å of a plane are labelled, and values inside their cores mean nothing. Any specks or ragged edges where the density is low are numerical noise.

VASP averages an electron's electrostatic energy in the smooth density over a small sphere round each nucleus. Between atoms of one element, a lower energy tends to bind the core electrons more tightly. It isn't a core level, which also feels exchange and correlation, and the true shape of the atom's own shells inside its sphere. So calculated core levels can split by more or less. These are VASP's values in eV, with the atoms in order of atomic number.

```
 average (electrostatic) potential at core
       1-119.1792       2-119.1601       3-118.7209       4-119.7287       5-119.7547
       6-119.3142       7-119.6888       8-120.2212       9-119.1324      10-118.8557
      11-119.5432      12-119.1807      13-118.9375      14-119.3942      15-119.3793
      16-119.1810      17-119.4607      18-119.5675      19-119.4164      20-119.2571
      21-119.3282      22-119.1234      23-119.6315      24-119.2489      25-119.2823
      26-119.0029      27-119.8785      28-119.3096      29-119.2221      30-120.0132
      31-119.1071      32-119.6104      33-119.0593      34-119.0376      35-119.2635
      36-119.5456      37-142.3931      38-142.3105      39-142.2764      40-142.2525
      41-142.4047      42-142.3053      43 -99.5224      44 -99.5106      45 -99.3210
      46 -99.9457      47 -99.9854      48 -99.7153      49-105.1644      50-105.0306
      51-105.1339      52-105.2201      53-101.1650      54-101.6941      55-101.0046
      56-101.5746
```

| Site | Energy at the core (eV) | Below the element's mean (eV) | Madelung potential of the Bader charges (V) | Of the nominal charges (V) |
| --- | --- | --- | --- | --- |
| Ca1 | -99.522 | -0.14 | -16.26 | -19.51 |
| Ca2 | -99.511 | -0.16 | -16.20 | -8.01 |
| Ca3 | -99.321 | -0.35 | -16.09 | -7.84 |
| Ca4 | -99.946 | +0.28 | -15.32 | -13.21 |
| Ca5 | -99.985 | +0.32 | -15.19 | -22.11 |
| Ca6 | -99.715 | +0.05 | -14.81 | -16.46 |
| Sc1 | -105.164 | +0.03 | -21.92 | -22.63 |
| Sc2 | -105.031 | -0.11 | -21.66 | -26.52 |
| Sc3 | -105.134 | 0.00 | -21.43 | -16.58 |
| Sc4 | -105.220 | +0.08 | -21.54 | -28.07 |
| Cr1 | -101.165 | -0.19 | -22.55 | -46.29 |
| Cr2 | -101.694 | +0.33 | -21.94 | -35.84 |
| Cr3 | -101.005 | -0.35 | -22.47 | -43.90 |
| Cr4 | -101.575 | +0.22 | -21.34 | -30.14 |
| S1 | -142.393 | +0.07 | +0.18 | -20.60 |
| S2 | -142.310 | -0.01 | -1.17 | -19.73 |
| S3 | -142.276 | -0.05 | -2.50 | -22.96 |
| S4 | -142.252 | -0.07 | -2.83 | -23.31 |
| S5 | -142.405 | +0.08 | -3.01 | -25.20 |
| S6 | -142.305 | -0.02 | -3.19 | -25.47 |
| F1 | -119.179 | -0.17 | +9.83 | +25.00 |
| F2 | -119.160 | -0.19 | +9.87 | +24.11 |
| F3 | -118.721 | -0.63 | +8.26 | +9.69 |
| F4 | -119.729 | +0.37 | +9.71 | +18.09 |
| F5 | -119.755 | +0.40 | +10.51 | +38.80 |
| F6 | -119.314 | -0.04 | +9.82 | +24.71 |
| F7 | -119.689 | +0.33 | +10.65 | +34.70 |
| F8 | -120.221 | +0.87 | +11.71 | +36.28 |
| F9 | -119.132 | -0.22 | +9.57 | +23.39 |
| F10 | -118.856 | -0.50 | +8.48 | +10.15 |
| F11 | -119.543 | +0.19 | +10.39 | +31.84 |
| F12 | -119.181 | -0.17 | +10.30 | +5.19 |
| F13 | -118.938 | -0.42 | +9.05 | +34.78 |
| F14 | -119.394 | +0.04 | +10.10 | +14.10 |
| F15 | -119.379 | +0.03 | +10.52 | +7.96 |
| F16 | -119.181 | -0.17 | +9.30 | +16.84 |
| F17 | -119.461 | +0.11 | +10.19 | +16.87 |
| F18 | -119.567 | +0.21 | +10.36 | +4.30 |
| F19 | -119.416 | +0.06 | +10.71 | +10.08 |
| F20 | -119.257 | -0.10 | +9.63 | +23.19 |
| F21 | -119.328 | -0.03 | +10.21 | +11.36 |
| F22 | -119.123 | -0.23 | +9.52 | +22.35 |
| F23 | -119.632 | +0.28 | +10.71 | +18.78 |
| F24 | -119.249 | -0.10 | +9.66 | +31.81 |
| F25 | -119.282 | -0.07 | +9.18 | +15.77 |
| F26 | -119.003 | -0.35 | +9.85 | +23.42 |
| F27 | -119.879 | +0.52 | +9.78 | +38.90 |
| F28 | -119.310 | -0.04 | +9.92 | +18.41 |
| F29 | -119.222 | -0.13 | +9.29 | +17.06 |
| F30 | -120.013 | +0.66 | +9.76 | +39.54 |
| F31 | -119.107 | -0.25 | +9.82 | +31.82 |
| F32 | -119.610 | +0.26 | +9.55 | +19.90 |
| F33 | -119.059 | -0.29 | +9.89 | +23.81 |
| F34 | -119.038 | -0.32 | +9.28 | +30.06 |
| F35 | -119.263 | -0.09 | +10.20 | +14.98 |
| F36 | -119.546 | +0.19 | +10.48 | +35.45 |

The Madelung potentials are Ewald sums over point charges at the other nuclei. A higher one binds electrons more tightly, but it leaves out the atom's own charge and the shapes of its neighbours, so it need not follow small shifts. Their energy, E = ½ Σ qV, is -7.30 eV per atom with the Bader charges and -17.16 with the nominal ones.

## Elastic constants of Ca3Sc2Cr2S3F18, polymorph F1

The elastic tensor says how hard the crystal is to deform in each way, and so whether it is mechanically stable, how stiff a polycrystal or a film of it would be, and how fast sound travels in it. It is found here by straining the cell a little, relaxing the atoms and reading the stress.

The values are for this polymorph's structure F1-1.

### The set-up

The calculations are in VASP, with the projector augmented-wave method, plane waves up to 600 eV and r²SCAN+rVV10 with a Hubbard U of 2.5 eV on Cr's d shell (fitted to HSE06's moment). The cell has 56 atoms, and its k-mesh is 3×2×2, centred on Γ. There is no spin–orbit coupling. Every distorted cell keeps that mesh and the same Fourier grids, of which the finer is 96×160×180, so that the errors of the grids cancel between cells. VASP calculates one fixed geometry at a time, which is called a point, and a quasi-Newton optimiser outside it moves the atoms between points, with a first guess at the curvatures that it corrects as it goes. The U comes from a separate calculation on this compound, and is held fixed as the cell is strained. No error bar here covers its uncertainty. The spins are in the lowest collinear order that fits this cell. A larger cell may hold a lower one. The cell's moment is 12.00 μB, and the moments within the atoms' spheres are 2.40, 2.41, 2.40, 2.40 μB on Cr.

The U and these settings move the minimum a little, so the cell was relaxed again, from where an earlier relaxation had ended, and then the atoms alone. The points' volumes were 809.99, 826.29, 813.57, 813.62, 813.43, 813.43, 813.43, 813.43, 813.43, 813.43, 813.43, 813.43, 813.43, 813.43, 813.43, 813.43, 813.43 and 813.43 Å³. The second is a deliberate change, which tests the stress against the energy. A soft crystal's stress depends strongly on where its atoms sit, so the limit on forces is 3 meV/Å, or 6 after eight points. A relaxation that never meets its limits ends by calculating its best geometry again. VASP's input for the last of these points was:

```
ENCUT = 600
PREC = Normal
LASPH = True
GGA_COMPAT = False
LMAXMIX = 6
LREAL = False
ISIF = 2
ALGO = Normal
EDIFF = 2.8e-06
NELM = 100
NELMIN = 14
NBANDS = 280
ISMEAR = 0
SIGMA = 0.03
NGXF = 96
NGYF = 160
NGZF = 180
NGX = 40
NGY = 72
NGZ = 80
AMIX = 0.2
AMIX_MAG = 0.6
BMIX_MAG = 0.3
AMIN = 0.03
ISPIN = 2
MAGMOM = 0.0 0.0 0.0 0.0 0.0 0.0 0.0 0.0 0.0 0.0 0.0 0.0 0.0 0.0 0.0 0.0 0.0 0.0 0.0 0.0 0.0 0.0 0.0 0.0 0.0 0.0 0.0 0.0 0.0 0.0 0.0 0.0 0.0 0.0 0.0 0.0 0.0 0.0 0.0 0.0 0.0 0.0 0.0 0.0 0.0 0.0 0.0 0.0 0.0 0.0 0.0 0.0 2.688 2.695 2.687 2.688
LDAU = True
LDAUTYPE = 2
LDAUL = -1 -1 -1 -1 2
LDAUU = 0.0 0.0 0.0 0.0 2.5
LDAUJ = 0 0 0 0 0
METAGGA = R2SCAN
LUSE_VDW = True
IVDW_NL = 2
BPARAM = 11.95
CPARAM = 0.0093
```

The run was last resumed at point 11, which starts the electrons afresh. There they settled in these cycles, whose columns are the step, the energy in eV, its change, the change of the band energy, the number of evaluations, and the residuals of the orbitals and of the density:

```
DAV:   1     0.120115104221E+05    0.12012E+05   -0.20820E+05  9656   0.200E+03
DAV:   2     0.235766097702E+04   -0.96538E+04   -0.93203E+04 12768   0.115E+03
DAV:   3    -0.170907918707E+03   -0.25286E+04   -0.23707E+04 17392   0.615E+02
DAV:   4    -0.680246349124E+03   -0.50934E+03   -0.49504E+03 17920   0.335E+02
DAV:   5    -0.758128856767E+03   -0.77883E+02   -0.76853E+02 17920   0.164E+02
DAV:   6    -0.772615280152E+03   -0.14486E+02   -0.14170E+02 17920   0.718E+01    0.654E+01
DAV:   7    -0.543336544367E+03    0.22928E+03   -0.13975E+02 16032   0.800E+01    0.498E+01
DAV:   8    -0.540446640221E+03    0.28899E+01   -0.17155E+02 17448   0.697E+01    0.456E+01
DAV:   9    -0.526433902114E+03    0.14013E+02   -0.57201E+01 17560   0.328E+01    0.284E+01
DAV:  10    -0.525535848754E+03    0.89805E+00   -0.21730E+01 17608   0.243E+01    0.220E+01
DAV:  11    -0.526464372148E+03   -0.92852E+00   -0.85998E+00 17496   0.161E+01    0.162E+01
DAV:  12    -0.526870470840E+03   -0.40610E+00   -0.30204E+00 17104   0.137E+01    0.664E+00
DAV:  13    -0.527106553338E+03   -0.23608E+00   -0.15861E+00 17208   0.735E+00    0.217E+00
DAV:  14    -0.527097646793E+03    0.89065E-02   -0.28687E-01 16840   0.518E+00    0.103E+00
DAV:  15    -0.527084917642E+03    0.12729E-01   -0.10099E-01 17168   0.205E+00    0.746E-01
DAV:  16    -0.527080170671E+03    0.47470E-02   -0.40456E-02 17120   0.185E+00    0.379E-01
DAV:  17    -0.527078734574E+03    0.14361E-02   -0.13004E-02 16720   0.846E-01    0.228E-01
DAV:  18    -0.527077347281E+03    0.13873E-02   -0.89824E-03 16528   0.702E-01    0.164E-01
DAV:  19    -0.527077083728E+03    0.26355E-03   -0.44173E-03 17312   0.417E-01    0.126E-01
DAV:  20    -0.527076786883E+03    0.29685E-03   -0.13071E-03 17504   0.227E-01    0.897E-02
DAV:  21    -0.527076679360E+03    0.10752E-03   -0.64079E-04 17496   0.177E-01    0.554E-02
DAV:  22    -0.527076610862E+03    0.68498E-04   -0.24395E-04 17368   0.112E-01    0.395E-02
DAV:  23    -0.527076567430E+03    0.43432E-04   -0.13770E-04 16112   0.102E-01    0.204E-02
DAV:  24    -0.527076558589E+03    0.88406E-05   -0.74218E-05 15464   0.601E-02    0.163E-02
DAV:  25    -0.527076549759E+03    0.88299E-05   -0.12628E-05  9168   0.441E-02    0.987E-03
DAV:  26    -0.527076546180E+03    0.35788E-05   -0.28490E-05 12096   0.313E-02    0.792E-03
DAV:  27    -0.527076543833E+03    0.23478E-05   -0.47430E-06  7664   0.267E-02
```

For each point the next listing has VASP's last cycle, its energy in eV and its stress, and then the largest force. The stress is in kbar, in the order xx, yy, zz, xy, yz, zx, and is positive in compression. Below, stresses are multiplied by −0.1, to be in GPa and positive in tension, and are put in the order xx, yy, zz, yz, xz, xy.

```
point 1
DAV:  27    -0.527059781882E+03    0.16812E-05   -0.45109E-06  7680   0.258E-02
   1 F= -.52705978E+03 E0= -.52705978E+03  d E =-.517300E-15  mag=    11.9997
  in kB      -0.90172    -0.73744    -0.86142     0.05426     0.13129    -0.15414
  largest force 210.4 meV/Å
point 2
DAV:  17    -0.527024854014E+03   -0.17322E-05   -0.26440E-06  7376   0.203E-02
   1 F= -.52702485E+03 E0= -.52702485E+03  d E =-.840122E-61  mag=    12.0000
  in kB     -12.37206   -11.68539   -12.01948     0.15925     0.14087    -0.20211
  largest force 206.6 meV/Å
point 3
DAV:  16    -0.527075599546E+03   -0.49340E-06   -0.29616E-06  7432   0.204E-02
   1 F= -.52707560E+03 E0= -.52707560E+03  d E =-.929116E-40  mag=    12.0000
  in kB      -5.81279    -5.83551    -5.67125    -0.02771    -0.06827    -0.05247
  largest force 31.6 meV/Å
point 4
DAV:  15    -0.527074758892E+03    0.10232E-05   -0.87103E-06  8688   0.225E-02
   1 F= -.52707476E+03 E0= -.52707476E+03  d E =-.218168E-34  mag=    12.0000
  in kB      -6.01544    -6.09740    -5.99821     0.01694     0.08632     0.02029
  largest force 47.1 meV/Å
point 5
DAV:  14    -0.527076545530E+03   -0.39304E-06   -0.45550E-06  7392   0.165E-02
   1 F= -.52707655E+03 E0= -.52707655E+03  d E =-.565001E-30  mag=    12.0000
  in kB      -5.72162    -5.71118    -5.71949    -0.00713     0.00277     0.01249
  largest force 10.0 meV/Å
point 6
DAV:   5    -0.527076545020E+03   -0.80690E-08   -0.51973E-07  5632   0.795E-03
   1 F= -.52707655E+03 E0= -.52707655E+03  d E =-.405643E-29  mag=    12.0000
  in kB      -5.70625    -5.69346    -5.70415    -0.00821     0.00349     0.01383
  largest force 7.6 meV/Å
point 7
DAV:  12    -0.527075651576E+03   -0.73245E-06   -0.10213E-05  8760   0.240E-02
   1 F= -.52707565E+03 E0= -.52707565E+03  d E =-.868282E-25  mag=    12.0000
  in kB      -5.78027    -5.78112    -5.96685    -0.04878    -0.00062     0.08200
  largest force 29.7 meV/Å
point 8
DAV:  13    -0.527076593201E+03   -0.18038E-05   -0.46124E-06  6920   0.198E-02
   1 F= -.52707659E+03 E0= -.52707659E+03  d E =-.256715E-24  mag=    12.0000
  in kB      -5.68060    -5.68871    -5.75936    -0.00365     0.01509     0.06974
  largest force 8.8 meV/Å
point 9
DAV:   9    -0.527076656938E+03    0.19235E-06   -0.43582E-06  7560   0.201E-02
   1 F= -.52707666E+03 E0= -.52707666E+03  d E =-.159132E-23  mag=    12.0000
  in kB      -5.68319    -5.63392    -5.71298     0.01684     0.03394     0.02226
  largest force 10.2 meV/Å
point 10
DAV:  14    -0.527076578161E+03   -0.61198E-07   -0.78948E-07  5616   0.978E-03
   1 F= -.52707658E+03 E0= -.52707658E+03  d E =-.370527E-22  mag=    12.0000
  in kB      -5.68151    -5.66357    -5.77257    -0.01231     0.02837     0.02143
  largest force 8.7 meV/Å
point 11
DAV:  27    -0.527076543833E+03    0.23478E-05   -0.47430E-06  7664   0.267E-02
   1 F= -.52707654E+03 E0= -.52707654E+03  d E =-.886874E-13  mag=    11.9996
  in kB      -5.76092    -5.74893    -5.76410    -0.00577    -0.00042     0.01206
  largest force 7.9 meV/Å
point 12
DAV:  14    -0.527076415938E+03   -0.40024E-06   -0.33503E-06  7112   0.145E-02
   1 F= -.52707642E+03 E0= -.52707642E+03  d E =-.230563E-54  mag=    12.0000
  in kB      -5.68154    -5.64352    -5.76919    -0.02858     0.08789     0.06109
  largest force 12.2 meV/Å
point 13
DAV:  14    -0.527074727152E+03   -0.13166E-05   -0.39226E-06  7272   0.186E-02
   1 F= -.52707473E+03 E0= -.52707473E+03  d E =-.116042E-39  mag=    12.0000
  in kB      -5.65752    -5.70662    -6.01464     0.05724     0.13149     0.03784
  largest force 18.1 meV/Å
point 14
DAV:  14    -0.527076297066E+03   -0.78340E-06   -0.41080E-06  6944   0.171E-02
   1 F= -.52707630E+03 E0= -.52707630E+03  d E =-.369400E-30  mag=    12.0000
  in kB      -5.65445    -5.68163    -5.82267     0.06713     0.07970     0.02700
  largest force 16.8 meV/Å
point 15
DAV:  14    -0.527076472597E+03   -0.16997E-06   -0.99391E-07  5736   0.107E-02
   1 F= -.52707647E+03 E0= -.52707647E+03  d E =-.397093E-27  mag=    12.0000
  in kB      -5.67010    -5.66628    -5.76809    -0.00203     0.07492     0.03414
  largest force 7.3 meV/Å
point 16
DAV:  14    -0.527076432543E+03   -0.11684E-06   -0.55119E-07  5632   0.784E-03
   1 F= -.52707643E+03 E0= -.52707643E+03  d E =-.645773E-26  mag=    12.0000
  in kB      -5.66290    -5.71191    -5.78336     0.03631     0.04342    -0.00743
  largest force 18.9 meV/Å
point 17
DAV:  14    -0.527076493441E+03   -0.83077E-07   -0.55648E-07  5344   0.764E-03
   1 F= -.52707649E+03 E0= -.52707649E+03  d E =-.114314E-24  mag=    12.0000
  in kB      -5.67763    -5.69209    -5.79695     0.01716     0.05803     0.02401
  largest force 5.2 meV/Å
point 18
DAV:  14    -0.527076493912E+03   -0.15163E-07   -0.67130E-08  5248   0.247E-03
   1 F= -.52707649E+03 E0= -.52707649E+03  d E =-.445154E-23  mag=    12.0000
  in kB      -5.67857    -5.69223    -5.79850     0.01681     0.05811     0.02479
  largest force 3.9 meV/Å
```

The last point's cell, and its atoms' positions in Å and forces in eV/Å, follow. The atoms are in the order 36 F, 6 S, 6 Ca, 4 Sc and 4 Cr.

```
  volume of cell :      813.43
      direct lattice vectors                 reciprocal lattice vectors
     6.433862300 -0.000993200 -0.001933500     0.155420098 -0.010333424 -0.019771740
     0.742091100 11.170476100 -0.004723900     0.000006911  0.089511520 -0.022984824
     1.632808300  2.905711000 11.316418500     0.000026558  0.000035600  0.088354208

 POSITION                                       TOTAL-FORCE (eV/Angst)
 -----------------------------------------------------------------------------------
      2.63706      2.85418      1.74882        -0.000023     -0.000007     -0.000961
      4.90735      1.61431      2.20899         0.000622     -0.000415     -0.000137
      2.06312      8.09216     10.34167         0.000491      0.000347     -0.000130
      4.75911     12.35858      5.03227        -0.002736      0.000154      0.000076
      4.00772      3.57345      4.03180        -0.002503     -0.000936      0.000640
      5.23068     10.08481      1.62659        -0.001263      0.001121      0.000677
      5.90575      5.41577      4.34921        -0.000731     -0.000358     -0.001948
      2.08580      5.19933      4.24795        -0.001211     -0.000453      0.000970
      1.39104      9.89138      1.19566         0.000600      0.002175      0.001581
      7.78705     10.93261     11.29251         0.000919      0.000294     -0.000184
      7.16332      5.29241      6.58943        -0.002771      0.000527     -0.000280
      7.16323      7.84205      5.02808        -0.001363      0.000191      0.000870
      7.07742      3.08533      3.46777         0.001993      0.000117     -0.000552
      3.12898     11.09641      3.01217        -0.000121     -0.000859      0.000179
      4.76096      7.19679      6.10051        -0.000423     -0.000011      0.001088
      1.79215      5.57521      1.57239        -0.001917     -0.000154      0.000988
      2.98170      6.81786      8.10342         0.000335      0.000985      0.000596
      5.17668      9.44027      4.21878        -0.001841     -0.000733     -0.001790
      3.26612      7.73473      4.09267        -0.001269     -0.000343      0.000670
      6.98908      6.14924      9.41951         0.000205      0.000308      0.000142
      7.07673     11.12144      3.56314        -0.000784     -0.000738      0.001374
      4.31452      6.43338     10.18896         0.000975      0.000681      0.000495
      4.43311      6.27518      2.55480        -0.002127      0.000950     -0.000969
      2.70118      4.46018      9.30774         0.000728      0.000494      0.000756
      2.87540     12.88808      9.92326         0.002621     -0.000097     -0.000309
      5.32199      4.12925      9.22854         0.000758      0.000443      0.000115
      1.99704      2.90818      5.78292        -0.001832      0.002136      0.001457
      4.54104      4.39183      0.98946        -0.000806     -0.000078     -0.000318
      6.24328     12.92447     10.32095         0.001850      0.001236     -0.001610
      5.81204      3.03612      5.93857        -0.001680     -0.002291     -0.002653
      5.75380      0.61357      0.03468         0.001271      0.001089     -0.000734
      3.90676      2.38296      7.68848         0.000772     -0.000106     -0.000566
      2.38410      0.77139      0.19018         0.001360     -0.000244      0.000372
      0.26008      2.95004      0.33154         0.000782      0.000334      0.000519
      6.60042      7.65332      2.59949        -0.001494      0.000693      0.000698
      3.83753      4.76245      6.48083         0.000518     -0.000728     -0.000083
      2.54334      9.71492      6.23698         0.000824     -0.000955     -0.000042
      5.84412      9.05378      9.18151         0.001234     -0.001246     -0.000033
      7.15663     10.66960      6.60544         0.000187     -0.000022      0.000498
      3.99548     10.02424      9.19720         0.000232     -0.000669     -0.000522
      3.84972     10.83963      7.35196         0.001654     -0.000722     -0.000415
      7.05623     10.63088      8.60959         0.001578     -0.000890     -0.000365
      6.15955      6.04558      0.92815         0.001253     -0.000254      0.000285
      0.85518      1.37390      1.87059         0.000598     -0.001438     -0.000990
      4.24517      2.30536      0.04593         0.000359     -0.000773      0.000184
      5.26997      5.94850      7.95341         0.000204      0.001151      0.000369
      1.74233      9.17232      3.26994         0.000594     -0.001283      0.000775
      2.45519      6.70063      5.97926        -0.001924     -0.000879      0.000840
      3.86055      2.82608      9.69918         0.000015     -0.000494      0.000667
      5.08106     11.26571      3.32982        -0.000905      0.000917     -0.000077
      3.19256      4.59922      2.47694         0.001746      0.000814     -0.000358
      5.32887      7.40125      4.16033        -0.000433      0.000601     -0.000344
      6.30450      9.91070      0.02245         0.000789      0.001101     -0.001735
      3.90862      2.96283      5.84414         0.000298     -0.000516     -0.000293
      2.41884      6.30813      9.87095         0.000023      0.000551      0.001162
      7.10969      4.10242      5.03723         0.001768     -0.000718     -0.000643
 -----------------------------------------------------------------------------------
    total drift:                               -0.010429     -0.000398     -0.005142
```

This is the unstrained structure of polymorph F1. Reduced by its symmetry, with the conventional cell in Å and degrees and one atom of each site, it is:

```
P1; a 6.434, b 11.195, c 11.797, α 75.3, β 82.1, γ 86.2
Ca 0.876 0.520 0.082
Ca 0.082 0.080 0.165
Ca 0.635 0.205 0.004
Ca 0.600 0.350 0.703
Ca 0.111 0.746 0.289
Ca 0.194 0.462 0.529
Sc 0.379 0.030 0.857
Sc 0.607 0.932 0.295
Sc 0.400 0.355 0.219
Sc 0.669 0.567 0.368
Cr 0.877 0.887 0.003
Cr 0.461 0.131 0.517
Cr 0.116 0.338 0.872
Cr 0.963 0.251 0.445
S 0.172 0.726 0.551
S 0.633 0.599 0.812
S 0.871 0.803 0.584
S 0.336 0.686 0.813
S 0.341 0.801 0.650
S 0.817 0.754 0.761
F 0.346 0.215 0.155
F 0.702 0.094 0.195
F 0.033 0.487 0.914
F 0.512 0.991 0.445
F 0.506 0.227 0.356
F 0.677 0.865 0.144
F 0.776 0.385 0.385
F 0.186 0.368 0.376
F 0.090 0.858 0.106
F 0.874 0.719 0.998
F 0.928 0.322 0.583
F 0.933 0.586 0.445
F 0.000 0.197 0.307
F 0.312 0.924 0.267
F 0.545 0.504 0.539
F 0.190 0.463 0.139
F 0.233 0.424 0.716
F 0.624 0.748 0.373
F 0.347 0.598 0.362
F 0.836 0.334 0.833
F 0.914 0.914 0.315
F 0.403 0.342 0.901
F 0.574 0.503 0.226
F 0.190 0.185 0.823
F 0.118 0.926 0.877
F 0.602 0.158 0.816
F 0.166 0.127 0.511
F 0.641 0.370 0.088
F 0.633 0.920 0.913
F 0.755 0.135 0.525
F 0.887 0.054 0.003
F 0.431 0.037 0.679
F 0.359 0.065 0.017
F 0.003 0.256 0.029
F 0.895 0.625 0.230
F 0.419 0.277 0.573
Ca has 6 to 9 S/F at 2.19–3.12 Å; Sc has 6 or 7 F at 1.93–2.17 Å; Cr has 6 F at 1.87–1.98 Å; S–S contacts of 2.01–2.09 Å.
```

Tensors and directions refer to the frame that has x along a and y in the plane of a and b. In it the conventional cell's vectors, in Å, are:

```
a = 6.4339 -0.0010 -0.0019
b = 0.7421 11.1705 -0.0047
c = 1.6328 2.9057 11.3164
```

### The strained cells

Hooke's law in Voigt's notation is σ = C ε, where the indices 1 to 6 stand for xx, yy, zz, yz, xz and xy, and a shear is the engineering strain, twice the tensor's entry. The symmetry of this cell leaves 21 independent constants. Each strain gives six stresses, and 6 strains fix them all. Each is taken with both signs, and half the difference of the two stresses is used, which cancels the stress at rest and the term of second order. In each run the first point has the atoms carried along by the strain, and the later ones relax them at a fixed cell. The last geometry is calculated again, from its own orbitals, since the stress settles later than the energy. The forces' change between such repeats is their noise, and can take them a little over the limit.

Strain 1 is ε₁ = 1%.

```
point 1
DAV:  27    -0.527027705353E+03    0.26287E-05   -0.76428E-06  8496   0.272E-02
   1 F= -.52702771E+03 E0= -.52702771E+03  d E =-.209892E-17  mag=    11.9997
  in kB     -24.21656   -11.59468   -11.40604    -0.07286     0.80624    -0.55086
  largest force 203.4 meV/Å
point 2
DAV:  12    -0.527047809113E+03   -0.11785E-05   -0.20442E-05 11368   0.340E-02
   1 F= -.52704781E+03 E0= -.52704781E+03  d E =-.334966E-61  mag=    12.0000
  in kB     -16.05438   -10.02273    -9.60368     0.30715     0.29390     0.06060
  largest force 19.3 meV/Å
point 3
DAV:  10    -0.527048084435E+03   -0.23106E-05   -0.12950E-05  9680   0.254E-02
   1 F= -.52704808E+03 E0= -.52704808E+03  d E =-.636154E-46  mag=    12.0000
  in kB     -16.23411   -10.01380    -9.55286     0.18695     0.33214     0.06144
  largest force 11.8 meV/Å
point 4
DAV:   9    -0.527048060747E+03    0.15127E-05   -0.17623E-05 11064   0.310E-02
   1 F= -.52704806E+03 E0= -.52704806E+03  d E =-.116146E-38  mag=    12.0000
  in kB     -16.37136   -10.05829    -9.62345     0.24836     0.32447     0.04523
  largest force 10.5 meV/Å
point 5
DAV:  14    -0.527048060894E+03   -0.15686E-06   -0.83891E-07  5632   0.106E-02
   1 F= -.52704806E+03 E0= -.52704806E+03  d E =-.751524E-32  mag=    12.0000
  in kB     -16.24909   -10.14297    -9.69415     0.24930     0.30392     0.06208
  largest force 7.0 meV/Å
point 6
DAV:  14    -0.527048111883E+03   -0.21014E-06   -0.14813E-06  5728   0.119E-02
   1 F= -.52704811E+03 E0= -.52704811E+03  d E =-.215517E-27  mag=    12.0000
  in kB     -16.30363   -10.11635    -9.63239     0.23451     0.29839     0.07037
  largest force 6.8 meV/Å
point 7
DAV:  14    -0.527048080333E+03   -0.28616E-06   -0.95165E-07  5768   0.978E-03
   1 F= -.52704808E+03 E0= -.52704808E+03  d E =-.381197E-24  mag=    12.0000
  in kB     -16.33224   -10.09403    -9.65402     0.23124     0.31837     0.04012
  largest force 6.4 meV/Å
point 8
DAV:  14    -0.527048126022E+03   -0.35499E-07   -0.71144E-07  5480   0.879E-03
   1 F= -.52704813E+03 E0= -.52704813E+03  d E =-.462567E-22  mag=    12.0000
  in kB     -16.30378   -10.11282    -9.66108     0.21115     0.30104     0.05997
  largest force 6.8 meV/Å
point 9
DAV:  14    -0.527048119335E+03   -0.27241E-07   -0.69671E-07  5368   0.868E-03
   1 F= -.52704812E+03 E0= -.52704812E+03  d E =-.719703E-20  mag=    12.0000
  in kB     -16.30718   -10.09225    -9.66950     0.22592     0.30391     0.05452
  largest force 4.8 meV/Å
point 10
DAV:  27    -0.527048119652E+03    0.22037E-05   -0.69390E-06  8248   0.247E-02
   1 F= -.52704812E+03 E0= -.52704812E+03  d E =-.359631E-14  mag=    11.9998
  in kB     -16.35590   -10.14131    -9.72546     0.22818     0.29957     0.05167
  largest force 4.2 meV/Å
point 11
DAV:  14    -0.527048119083E+03   -0.96908E-07   -0.50430E-07  6784   0.668E-03
   1 F= -.52704812E+03 E0= -.52704812E+03  d E =-.391612E-56  mag=    12.0000
  in kB     -16.31391   -10.09621    -9.67799     0.22669     0.30412     0.05374
  largest force 3.3 meV/Å
```

The last point's cell, positions and forces are:

```
  volume of cell :      821.57
      direct lattice vectors                 reciprocal lattice vectors
     6.498200900 -0.000993200 -0.001933500     0.153881286 -0.010333424 -0.019771740
     0.749512000 11.170476100 -0.004723900     0.000006842  0.089511520 -0.022984824
     1.649136400  2.905711000 11.316418500     0.000026295  0.000035600  0.088354208

 POSITION                                       TOTAL-FORCE (eV/Angst)
 -----------------------------------------------------------------------------------
      2.66323      2.85921      1.75278         0.000125     -0.000390      0.001886
      4.95198      1.61285      2.20640         0.000000      0.000993      0.001155
      2.08097      8.08769     10.34315        -0.000017      0.000350     -0.000861
      4.80762     12.36744      5.01955         0.000089      0.000929      0.000363
      4.04488      3.59242      4.02792         0.000780      0.000289      0.000867
      5.28199     10.08890      1.61586        -0.000601      0.000636      0.000450
      5.97829      5.41475      4.34244         0.000033     -0.000318      0.000827
      2.09964      5.19308      4.24337         0.001004     -0.000440      0.000974
      1.38432      9.90389      1.20807        -0.000125      0.000444      0.000115
      7.87566     10.93441     11.29798        -0.000700     -0.000578      0.000206
      7.23490      5.29441      6.58430         0.000408     -0.000339     -0.000150
      7.23095      7.83323      5.03034         0.000445     -0.001099     -0.000100
      7.14692      3.07441      3.47004         0.000893      0.000476      0.000971
      3.16581     11.08545      3.01990         0.000135      0.000644      0.001038
      4.80414      7.19288      6.10041         0.000444     -0.000470     -0.000046
      1.81540      5.58548      1.57337        -0.000320     -0.000570      0.001207
      3.00932      6.80792      8.10344        -0.000057     -0.001653     -0.001006
      5.22913      9.43778      4.21913        -0.000071      0.000080      0.000221
      3.30286      7.73785      4.09756         0.000498     -0.001122      0.000059
      7.06853      6.13886      9.42230        -0.000526      0.000053     -0.000974
      7.13314     11.11468      3.55521         0.000090      0.001026      0.000869
      4.34461      6.42920     10.19085        -0.000436     -0.000164     -0.000327
      4.48212      6.27432      2.56190         0.000022     -0.001128      0.001319
      2.73612      4.45212      9.31826        -0.000782     -0.000042     -0.000794
      2.92174     12.89378      9.93889        -0.000527     -0.000119     -0.001283
      5.36156      4.13792      9.23174        -0.000944      0.000360     -0.001805
      2.03000      2.92305      5.77928         0.000500      0.000507      0.000203
      4.58186      4.39508      0.98761        -0.000941      0.000270     -0.000173
      6.32143     12.93513     10.31390        -0.000219      0.000367     -0.001439
      5.86059      3.04679      5.92497         0.000414      0.000269      0.000011
      5.80413      0.62016      0.02958         0.000054      0.001057     -0.000475
      3.95228      2.38531      7.68375        -0.000305      0.000799     -0.001121
      2.40930      0.76480      0.19464        -0.000109      0.000895      0.000245
      0.26797      2.95112      0.33710         0.000128      0.000677      0.001119
      6.65688      7.65345      2.60569         0.000313     -0.000627      0.000427
      3.88130      4.76686      6.48116         0.000438     -0.000887     -0.001049
      2.55539      9.70914      6.24536         0.000302      0.000215     -0.000555
      5.88989      9.04815      9.17000         0.000199     -0.000390     -0.000797
      7.24016     10.67442      6.61101        -0.001152      0.001076     -0.000206
      4.04559     10.02562      9.19118        -0.000855      0.000070     -0.000104
      3.88255     10.83186      7.34109         0.000970      0.000853     -0.000289
      7.11932     10.61843      8.61501         0.000480      0.000456      0.000079
      6.23143      6.03890      0.93737         0.000585     -0.000896      0.000806
      0.86420      1.36921      1.87167        -0.000074      0.002392      0.001916
      4.28185      2.30562      0.04736         0.000155     -0.000674     -0.000822
      5.32649      5.95396      7.95545        -0.000574     -0.001320     -0.002409
      1.75204      9.16691      3.27839         0.000315     -0.000906      0.000134
      2.48000      6.69227      5.97636        -0.000159     -0.003235     -0.000591
      3.90799      2.82361      9.70091        -0.000374      0.000580     -0.001512
      5.12885     11.26101      3.32110         0.000119      0.001550      0.000767
      3.22409      4.60831      2.46996        -0.000482     -0.000639      0.001275
      5.38106      7.40035      4.16530         0.000362     -0.001218     -0.000595
      6.37089      9.91635      0.01999        -0.000638     -0.000253      0.000389
      3.94980      2.97064      5.83717         0.000204      0.000285      0.000138
      2.44250      6.30211      9.87284         0.000249      0.000815     -0.000789
      7.18240      4.10080      5.03439         0.000237      0.000059      0.000231
 -----------------------------------------------------------------------------------
    total drift:                               -0.006856     -0.005294     -0.000503
```

Strain 1 reversed is ε₁ = −1%.

```
point 1
DAV:  27    -0.527027179536E+03   -0.26759E-05   -0.94588E-06  8760   0.274E-02
   1 F= -.52702718E+03 E0= -.52702718E+03  d E =-.457038E-12  mag=    11.9998
  in kB      14.26574     0.52727     0.04661     0.07612    -0.79639     0.71119
  largest force 220.1 meV/Å
point 2
DAV:  14    -0.527048709502E+03   -0.98688E-06   -0.63182E-06  7928   0.234E-02
   1 F= -.52704871E+03 E0= -.52704871E+03  d E =-.256082E-63  mag=    12.0000
  in kB       5.23139    -0.93336    -1.50845    -0.30806    -0.20106    -0.07333
  largest force 26.3 meV/Å
point 3
DAV:  15    -0.527048647724E+03   -0.15996E-05   -0.50321E-06  7648   0.190E-02
   1 F= -.52704865E+03 E0= -.52704865E+03  d E =-.842383E-49  mag=    12.0000
  in kB       5.18984    -1.24892    -1.94296    -0.15796    -0.30167    -0.11941
  largest force 20.0 meV/Å
point 4
DAV:  13    -0.527049321346E+03   -0.82073E-07   -0.51003E-06  7664   0.224E-02
   1 F= -.52704932E+03 E0= -.52704932E+03  d E =-.211030E-46  mag=    12.0000
  in kB       5.50098    -0.99429    -1.62777    -0.18871    -0.29621    -0.04518
  largest force 6.2 meV/Å
point 5
DAV:  14    -0.527049320801E+03   -0.35402E-06   -0.17240E-06  5824   0.119E-02
   1 F= -.52704932E+03 E0= -.52704932E+03  d E =-.706703E-44  mag=    12.0000
  in kB       5.56740    -0.85469    -1.51399    -0.15462    -0.29604    -0.08381
  largest force 8.9 meV/Å
point 6
DAV:  14    -0.527049337236E+03   -0.12152E-06   -0.11428E-06  5664   0.108E-02
   1 F= -.52704934E+03 E0= -.52704934E+03  d E =-.505814E-42  mag=    12.0000
  in kB       5.57842    -0.85045    -1.48833    -0.17660    -0.28669    -0.05779
  largest force 7.7 meV/Å
point 7
DAV:  14    -0.527049337811E+03   -0.97862E-08   -0.13424E-06  5656   0.122E-02
   1 F= -.52704934E+03 E0= -.52704934E+03  d E =-.163990E-39  mag=    12.0000
  in kB       5.49015    -0.98183    -1.60056    -0.15900    -0.27345    -0.06180
  largest force 8.8 meV/Å
point 8
DAV:  14    -0.527049348527E+03   -0.19266E-06   -0.13252E-06  5760   0.122E-02
   1 F= -.52704935E+03 E0= -.52704935E+03  d E =-.167326E-37  mag=    12.0000
  in kB       5.46011    -0.93214    -1.55536    -0.18515    -0.30145    -0.05639
  largest force 6.7 meV/Å
point 9
DAV:  14    -0.527049343184E+03   -0.20519E-06   -0.10863E-06  5632   0.117E-02
   1 F= -.52704934E+03 E0= -.52704934E+03  d E =-.551964E-36  mag=    12.0000
  in kB       5.51726    -0.90316    -1.54867    -0.18759    -0.28192    -0.05484
  largest force 7.4 meV/Å
point 10
DAV:  27    -0.527049321936E+03    0.10409E-05   -0.48364E-06  7672   0.269E-02
   1 F= -.52704932E+03 E0= -.52704932E+03  d E =-.150536E-12  mag=    11.9996
  in kB       5.45545    -1.04375    -1.68005    -0.18556    -0.29870    -0.04880
  largest force 7.6 meV/Å
point 11
DAV:  14    -0.527049330868E+03   -0.32549E-06   -0.15833E-06  6816   0.131E-02
   1 F= -.52704933E+03 E0= -.52704933E+03  d E =-.871323E-60  mag=    12.0000
  in kB       5.48835    -0.87895    -1.49167    -0.15974    -0.25128    -0.07442
  largest force 9.1 meV/Å
point 12
DAV:  14    -0.527049316347E+03   -0.12403E-06   -0.10510E-06  6208   0.103E-02
   1 F= -.52704932E+03 E0= -.52704932E+03  d E =-.109385E-51  mag=    12.0000
  in kB       5.55794    -0.84812    -1.45466    -0.18979    -0.26391    -0.03340
  largest force 9.7 meV/Å
point 13
DAV:  14    -0.527049284743E+03    0.24520E-08   -0.19446E-06  5760   0.137E-02
   1 F= -.52704928E+03 E0= -.52704928E+03  d E =-.873500E-47  mag=    12.0000
  in kB       5.59725    -0.98334    -1.61278    -0.15137    -0.31266    -0.03943
  largest force 13.7 meV/Å
point 14
DAV:  14    -0.527049345494E+03   -0.22755E-06   -0.12593E-06  5632   0.128E-02
   1 F= -.52704935E+03 E0= -.52704935E+03  d E =-.210737E-44  mag=    12.0000
  in kB       5.44146    -0.93275    -1.56674    -0.19341    -0.30218    -0.05449
  largest force 7.7 meV/Å
point 15
DAV:  14    -0.527049338053E+03   -0.10671E-06   -0.82353E-07  5632   0.924E-03
   1 F= -.52704934E+03 E0= -.52704934E+03  d E =-.461939E-43  mag=    12.0000
  in kB       5.52429    -0.89408    -1.50703    -0.21165    -0.27516    -0.05637
  largest force 5.8 meV/Å
point 16
DAV:  14    -0.527049335726E+03   -0.10559E-06   -0.76147E-07  5632   0.947E-03
   1 F= -.52704934E+03 E0= -.52704934E+03  d E =-.823812E-42  mag=    12.0000
  in kB       5.56758    -0.90988    -1.51365    -0.13871    -0.30495    -0.06332
  largest force 7.7 meV/Å
point 17
DAV:  27    -0.527049337522E+03    0.20889E-05   -0.46831E-06  7664   0.276E-02
   1 F= -.52704934E+03 E0= -.52704934E+03  d E =-.352372E-11  mag=    11.9996
  in kB       5.46528    -0.95385    -1.57217    -0.20932    -0.27965    -0.05815
  largest force 4.5 meV/Å
point 18
DAV:  14    -0.527049338270E+03   -0.64822E-07   -0.36817E-07  6784   0.588E-03
   1 F= -.52704934E+03 E0= -.52704934E+03  d E =-.497974E-60  mag=    12.0000
  in kB       5.52563    -0.89338    -1.50785    -0.21242    -0.27519    -0.05562
  largest force 2.8 meV/Å
```

The last point's cell, positions and forces are:

```
  volume of cell :      805.30
      direct lattice vectors                 reciprocal lattice vectors
     6.369523700 -0.000993200 -0.001933500     0.156989997 -0.010333425 -0.019771739
     0.734670200 11.170476100 -0.004723900     0.000006980  0.089511520 -0.022984824
     1.616480200  2.905711000 11.316418500     0.000026826  0.000035600  0.088354208

 POSITION                                       TOTAL-FORCE (eV/Angst)
 -----------------------------------------------------------------------------------
      2.61306      2.84833      1.73903         0.000684     -0.000348      0.001235
      4.86417      1.61543      2.21220         0.000053     -0.000407     -0.000338
      2.04749      8.09811     10.34347        -0.001766     -0.000294      0.000323
      4.70062     12.34787      5.04449        -0.000573     -0.000006     -0.000967
      3.96114      3.55046      4.03449        -0.000785     -0.000423      0.000586
      5.18115     10.08451      1.63476         0.001768      0.000599     -0.000460
      5.83037      5.41218      4.34522        -0.000318      0.000227     -0.000043
      2.07056      5.20804      4.25515        -0.000084     -0.000186      0.000694
      1.39877      9.88512      1.18719         0.000876     -0.001160     -0.000058
      7.70607     10.93435     11.28682         0.001279      0.000764     -0.000016
      7.08285      5.29038      6.59131        -0.000301     -0.000765     -0.000790
      7.09059      7.84898      5.02698        -0.000574      0.000751     -0.000532
      0.65069      3.09674      3.46459         0.000002     -0.000408     -0.000134
      3.09161     11.10428      3.00359        -0.000191      0.000110      0.000349
      4.71600      7.19741      6.09969        -0.000088      0.000876      0.000221
      1.75922      5.55960      1.57584         0.000968      0.001821     -0.000708
      2.95321      6.83025      8.10486         0.000084      0.001074     -0.001485
      5.12203      9.44039      4.21374        -0.000407      0.000012      0.000807
      3.22429      7.73206      4.09163        -0.000993      0.000138      0.000513
      6.91222      6.16130      9.41786         0.000809     -0.000699     -0.001367
      7.01829     11.13036      3.57854         0.000463     -0.000117      0.001808
      4.28689      6.44108     10.18781         0.000989      0.001078      0.000771
      4.37450      6.27966      2.54574        -0.001528      0.000836      0.000156
      2.67141      4.47074      9.29801         0.001319      0.000720     -0.000665
      2.83605     12.88375      9.90925         0.000719      0.000596     -0.000373
      5.28603      4.12340      9.22527         0.000859      0.000679     -0.000559
      1.96086      2.89821      5.79501        -0.001396     -0.000135     -0.000656
      4.49961      4.38947      0.99411         0.000047     -0.000553     -0.000289
      6.17250     12.91616     10.32318         0.000262     -0.000381     -0.000886
      5.76088      3.01857      5.93938         0.000096      0.000877     -0.000899
      5.70780      0.61033      0.03754         0.000650     -0.000072     -0.000383
      3.86614      2.38017      7.69274         0.000777     -0.001034      0.000236
      2.36475      0.77583      0.18559        -0.000018      0.000253      0.000188
      0.25587      2.94982      0.32795         0.000213      0.000370     -0.000335
      6.53930      7.65334      2.59304        -0.000099     -0.000695      0.001572
      3.79596      4.75658      6.48067        -0.000941     -0.000385     -0.000540
      2.53303      9.71872      6.22991        -0.000201     -0.000197     -0.001187
      5.80051      9.05639      9.19395        -0.000216     -0.000747      0.000230
      7.07565     10.66302      6.60256         0.000840      0.000715     -0.000441
      3.94779     10.02045      9.20300         0.000466      0.000049      0.000431
      3.82023     10.84465      7.36268         0.000107      0.000585      0.000341
      6.99616     10.63953      8.60654        -0.000614      0.000569     -0.000162
      6.08272      6.05528      0.91893        -0.000888     -0.000936      0.001330
      0.84908      1.37547      1.86808         0.000120      0.001528      0.002375
      4.21107      2.30655      0.04519        -0.000044      0.000986      0.001070
      5.21269      5.94527      7.95269        -0.000401     -0.000751     -0.002120
      1.72732      9.17800      3.26541        -0.000598     -0.001455      0.000577
      2.42618      6.70747      5.98476        -0.000379     -0.002408     -0.000282
      3.81833      2.83020      9.69646         0.000812      0.000332     -0.001418
      5.03210     11.27059      3.33850         0.000000      0.001474      0.000940
      3.15612      4.58899      2.48379        -0.000661     -0.001727      0.001278
      5.27213      7.39958      4.15424        -0.000805     -0.000380      0.000642
      6.24265      9.90859      0.02416         0.000213     -0.000980      0.000296
      3.86462      2.95353      5.85057        -0.000917      0.000344     -0.001492
      2.39747      6.31607      9.87143         0.001014     -0.000058      0.000549
      7.03553      4.10371      5.03712        -0.000702     -0.000656      0.000069
 -----------------------------------------------------------------------------------
    total drift:                               -0.003358     -0.007237      0.000222
```

Strain 2 is ε₂ = 1%.

```
point 1
DAV:  28    -0.527033467478E+03    0.16101E-06   -0.36362E-06  7448   0.287E-02
   1 F= -.52703347E+03 E0= -.52703347E+03  d E =-.110991E-14  mag=    11.9999
  in kB     -11.57550   -22.54024   -11.78761    -0.12161    -0.38496    -0.08325
  largest force 243.4 meV/Å
point 2
DAV:  14    -0.527057698739E+03   -0.35259E-06   -0.60031E-06  7776   0.229E-02
   1 F= -.52705770E+03 E0= -.52705770E+03  d E =-.857223E-56  mag=    12.0000
  in kB     -10.04559   -12.56846    -9.86086    -0.12751    -0.23288    -0.05331
  largest force 36.5 meV/Å
point 3
DAV:  10    -0.527058000013E+03    0.23769E-05   -0.12736E-05  9608   0.284E-02
   1 F= -.52705800E+03 E0= -.52705800E+03  d E =-.948302E-48  mag=    12.0000
  in kB      -9.98020   -12.88927    -9.81709    -0.03063    -0.14868    -0.07528
  largest force 27.7 meV/Å
point 4
DAV:   9    -0.527058206249E+03    0.14661E-05   -0.59423E-06  8136   0.184E-02
   1 F= -.52705821E+03 E0= -.52705821E+03  d E =-.149672E-44  mag=    12.0000
  in kB     -10.10440   -13.10221    -9.91982    -0.08260    -0.17048    -0.07073
  largest force 11.8 meV/Å
point 5
DAV:  14    -0.527058234497E+03   -0.10862E-06   -0.96706E-07  5648   0.106E-02
   1 F= -.52705823E+03 E0= -.52705823E+03  d E =-.100373E-41  mag=    12.0000
  in kB     -10.14806   -12.98252    -9.99574    -0.10190    -0.16448    -0.09266
  largest force 12.8 meV/Å
point 6
DAV:  14    -0.527058225440E+03    0.14978E-06   -0.11201E-06  5664   0.103E-02
   1 F= -.52705823E+03 E0= -.52705823E+03  d E =-.117427E-38  mag=    12.0000
  in kB     -10.09624   -12.95703    -9.97705    -0.07366    -0.14432    -0.09948
  largest force 6.7 meV/Å
point 7
DAV:  14    -0.527058222820E+03   -0.38117E-06   -0.14914E-06  6032   0.105E-02
   1 F= -.52705822E+03 E0= -.52705822E+03  d E =-.105317E-35  mag=    12.0000
  in kB     -10.11049   -13.02678    -9.85948    -0.06608    -0.14927    -0.06908
  largest force 10.7 meV/Å
point 8
DAV:  14    -0.527058256581E+03   -0.21258E-06   -0.61883E-07  5704   0.843E-03
   1 F= -.52705826E+03 E0= -.52705826E+03  d E =-.789901E-33  mag=    12.0000
  in kB     -10.12658   -12.99306    -9.92474    -0.09177    -0.16080    -0.07560
  largest force 6.0 meV/Å
point 9
DAV:  14    -0.527058261409E+03    0.26768E-07   -0.54053E-07  5224   0.748E-03
   1 F= -.52705826E+03 E0= -.52705826E+03  d E =-.291638E-30  mag=    12.0000
  in kB     -10.12895   -13.00638    -9.90966    -0.07940    -0.15720    -0.07850
  largest force 4.9 meV/Å
point 10
DAV:  14    -0.527058261314E+03    0.56025E-09   -0.77769E-08  5040   0.273E-03
   1 F= -.52705826E+03 E0= -.52705826E+03  d E =-.905282E-28  mag=    12.0000
  in kB     -10.13106   -13.00877    -9.91140    -0.07966    -0.15687    -0.07850
  largest force 2.6 meV/Å
```

The last point's cell, positions and forces are:

```
  volume of cell :      821.57
      direct lattice vectors                 reciprocal lattice vectors
     6.433862300 -0.001003100 -0.001933500     0.155420098 -0.010231113 -0.019771740
     0.742091100 11.282180900 -0.004723900     0.000006910  0.088625267 -0.022984824
     1.632808300  2.934768100 11.316418500     0.000026558  0.000035247  0.088354208

 POSITION                                       TOTAL-FORCE (eV/Angst)
 -----------------------------------------------------------------------------------
      2.64385      2.88981      1.74138         0.000496     -0.000185      0.000127
      4.90402      1.61051      2.21983        -0.000266     -0.000042      0.000499
      2.06520      8.14446     10.35335        -0.001392     -0.000811     -0.000181
      4.75534     12.49893      5.02671        -0.000555      0.000946      0.000154
      4.00439      3.61533      4.02297        -0.001003      0.000175     -0.000335
      5.22895     10.19642      1.62791        -0.000026     -0.000869      0.001157
      5.91082      5.48025      4.33436        -0.001155     -0.000307     -0.000541
      2.09085      5.25477      4.24401        -0.000897      0.000491     -0.001831
      1.38623      9.99548      1.20802        -0.000102      0.000337      0.000620
      7.78983     11.06672     11.29871        -0.000272     -0.000421      0.000142
      7.15942      5.34614      6.57848         0.000081      0.000035     -0.000938
      7.15910      7.91362      5.03127         0.000922     -0.000246      0.000643
      0.64967      3.13448      3.45925        -0.000559      0.000281     -0.000430
      3.12891     11.20116      3.02405         0.000727      0.000122      0.000595
      4.75652      7.24734      6.09347         0.000896      0.000090      0.000496
      1.77397      5.60809      1.57172         0.000019     -0.000271     -0.001856
      2.98021      6.86976      8.10144         0.000294     -0.000405      0.000363
      5.19159      9.52251      4.20448         0.000818      0.000590      0.000717
      3.26391      7.82514      4.09241         0.000941      0.000884      0.000814
      6.98870      6.20685      9.41544        -0.000284     -0.000790     -0.000574
      7.07791     11.23328      3.57326         0.000189      0.000925      0.001181
      4.31662      6.48090     10.18875        -0.000033     -0.000395      0.000260
      4.41943      6.33706      2.55211        -0.000866      0.000926     -0.000703
      2.70618      4.50940      9.30946        -0.000017     -0.000666     -0.000708
      2.88975     13.03232      9.93396        -0.000407     -0.000005      0.000364
      5.32697      4.17465      9.23029        -0.000202     -0.000422     -0.000269
      1.99298      2.95835      5.77312        -0.000399      0.000742     -0.000654
      4.55280      4.43644      0.99420         0.000568     -0.000830      0.000672
      6.25051     13.07136     10.31124        -0.000058     -0.000127      0.000538
      5.81015      3.08351      5.92133        -0.000208      0.000952     -0.000712
      5.75260      0.61389      0.04231        -0.000647     -0.000765      0.000627
      3.90217      2.42043      7.68272         0.000116      0.000859     -0.000307
      2.38872      0.78275      0.19390         0.000101     -0.000561     -0.000489
      0.25579      2.95072      0.32618        -0.000355     -0.000549     -0.000137
      6.59903      7.72549      2.59766         0.001272     -0.001066      0.000182
      3.83750      4.80299      6.47338         0.000151      0.000295     -0.000536
      2.54816      9.80592      6.25059        -0.000194     -0.000218      0.000758
      5.84391      9.14672      9.19158         0.000084      0.000291      0.000436
      7.15940     10.75850      6.61539        -0.000354      0.000000      0.000605
      3.99399     10.12033      9.20823        -0.000501     -0.000037     -0.000105
      3.84965     10.94247      7.36607        -0.000060      0.000429      0.000096
      7.05397     10.72595      8.62091        -0.000159     -0.000198     -0.000296
      6.15141      6.12831      0.91450         0.002555      0.000655     -0.000218
      0.86235      1.39132      1.88074        -0.000125     -0.000025     -0.000201
      4.25574      2.32837      0.05446        -0.001116     -0.000069      0.000791
      5.26588      5.98956      7.94964        -0.000029     -0.000329      0.000101
      1.72734      9.27005      3.28060        -0.000108     -0.001576      0.000013
      2.45200      6.76036      5.97188         0.000746     -0.000220      0.000071
      3.86622      2.87084      9.69854        -0.000441     -0.000464     -0.000162
      5.08180     11.36934      3.34002         0.000722     -0.000078      0.000738
      3.18995      4.64321      2.46800         0.000535      0.000731     -0.001075
      5.32471      7.47216      4.15441         0.001293      0.000884     -0.000018
      6.30672     10.02156      0.02630        -0.000284      0.000427     -0.000257
      3.90576      3.00056      5.83509        -0.000220     -0.000157      0.000531
      2.41928      6.35945      9.87239         0.000224      0.001023     -0.000232
      7.10821      4.15712      5.02423        -0.000455      0.000012     -0.000524
 -----------------------------------------------------------------------------------
    total drift:                               -0.003861     -0.000131     -0.008776
```

Strain 2 reversed is ε₂ = −1%.

```
point 1
DAV:  27    -0.527031545930E+03    0.18263E-05   -0.46119E-06  7688   0.261E-02
   1 F= -.52703155E+03 E0= -.52703155E+03  d E =-.112221E-17  mag=    11.9997
  in kB       0.51030    12.37196     0.45833     0.14889     0.51654     0.14356
  largest force 271.2 meV/Å
point 2
DAV:  13    -0.527057565657E+03    0.14988E-05   -0.19794E-05 10768   0.280E-02
   1 F= -.52705757E+03 E0= -.52705757E+03  d E =-.655240E-63  mag=    12.0000
  in kB      -0.99330     1.82870    -1.35278     0.30983     0.28697     0.13620
  largest force 26.0 meV/Å
point 3
DAV:  11    -0.527057448579E+03   -0.14037E-05   -0.67778E-06  8184   0.279E-02
   1 F= -.52705745E+03 E0= -.52705745E+03  d E =-.503472E-48  mag=    12.0000
  in kB      -1.07494     1.64987    -1.53012     0.02809     0.19890     0.22592
  largest force 14.7 meV/Å
point 4
DAV:   8    -0.527057880094E+03    0.49661E-06   -0.13621E-05 10136   0.330E-02
   1 F= -.52705788E+03 E0= -.52705788E+03  d E =-.870987E-41  mag=    12.0000
  in kB      -0.95315     1.97069    -1.39333     0.08352     0.16607     0.17996
  largest force 12.2 meV/Å
point 5
DAV:  15    -0.527025896458E+03    0.15910E-05   -0.43757E-06  7768   0.274E-02
   1 F= -.52702590E+03 E0= -.52702590E+03  d E =-.872199E-42  mag=    12.0000
  in kB      -0.47565     3.98981    -0.60869     0.90850    -0.17081    -0.36850
  largest force 190.9 meV/Å
point 6
DAV:  15    -0.527058010754E+03   -0.39094E-06   -0.44808E-06  7656   0.345E-02
   1 F= -.52705801E+03 E0= -.52705801E+03  d E =-.274841E-30  mag=    12.0000
  in kB      -0.93652     2.04139    -1.36061     0.14583     0.17480     0.15430
  largest force 15.6 meV/Å
point 7
DAV:  14    -0.527058008187E+03   -0.11714E-07   -0.82011E-07  5632   0.967E-03
   1 F= -.52705801E+03 E0= -.52705801E+03  d E =-.709098E-28  mag=    12.0000
  in kB      -0.91303     1.99378    -1.30991     0.14265     0.16134     0.16375
  largest force 11.6 meV/Å
point 8
DAV:  14    -0.527058038223E+03   -0.10301E-06   -0.90698E-07  5632   0.105E-02
   1 F= -.52705804E+03 E0= -.52705804E+03  d E =-.420032E-26  mag=    12.0000
  in kB      -0.96755     1.87801    -1.38401     0.15052     0.18482     0.16076
  largest force 7.0 meV/Å
point 9
DAV:  25    -0.527058035018E+03    0.26195E-05   -0.96694E-06  8544   0.313E-02
   1 F= -.52705804E+03 E0= -.52705804E+03  d E =-.201726E-14  mag=    12.0000
  in kB      -0.95485     1.88759    -1.38419     0.15392     0.17766     0.15859
  largest force 7.6 meV/Å
point 10
DAV:  14    -0.527058029635E+03   -0.97716E-07   -0.18184E-06  7024   0.142E-02
   1 F= -.52705803E+03 E0= -.52705803E+03  d E =-.134055E-63  mag=    12.0000
  in kB      -0.88156     1.95810    -1.31816     0.16204     0.20804     0.13394
  largest force 6.5 meV/Å
point 11
DAV:  14    -0.527057967060E+03   -0.11189E-06   -0.12416E-06  6128   0.116E-02
   1 F= -.52705797E+03 E0= -.52705797E+03  d E =-.410812E-47  mag=    12.0000
  in kB      -0.86554     2.05485    -1.24780     0.14315     0.20994     0.15060
  largest force 8.7 meV/Å
point 12
DAV:  14    -0.527058058344E+03   -0.10725E-06   -0.16003E-06  5824   0.125E-02
   1 F= -.52705806E+03 E0= -.52705806E+03  d E =-.664317E-40  mag=    12.0000
  in kB      -0.92711     1.90708    -1.39775     0.14560     0.19883     0.15974
  largest force 5.5 meV/Å
point 13
DAV:  14    -0.527057968912E+03    0.97534E-07   -0.15135E-06  5928   0.121E-02
   1 F= -.52705797E+03 E0= -.52705797E+03  d E =-.914154E-37  mag=    12.0000
  in kB      -1.02490     1.73310    -1.41364     0.19966     0.16019     0.15487
  largest force 10.0 meV/Å
point 14
DAV:  14    -0.527058068936E+03   -0.18257E-06   -0.13387E-06  5648   0.125E-02
   1 F= -.52705807E+03 E0= -.52705807E+03  d E =-.144071E-35  mag=    12.0000
  in kB      -0.96307     1.85164    -1.38975     0.16708     0.18547     0.16121
  largest force 6.8 meV/Å
point 15
DAV:  14    -0.527058054470E+03   -0.16221E-06   -0.11092E-06  5696   0.115E-02
   1 F= -.52705805E+03 E0= -.52705805E+03  d E =-.149129E-34  mag=    12.0000
  in kB      -0.91825     1.94025    -1.31653     0.15454     0.17938     0.16198
  largest force 7.8 meV/Å
point 16
DAV:  14    -0.527058055535E+03   -0.67499E-07   -0.94882E-07  5664   0.105E-02
   1 F= -.52705806E+03 E0= -.52705806E+03  d E =-.808484E-33  mag=    12.0000
  in kB      -0.91627     1.89143    -1.34957     0.20980     0.18732     0.12733
  largest force 10.7 meV/Å
point 17
DAV:  14    -0.527058057386E+03    0.10722E-06   -0.10504E-06  5632   0.113E-02
   1 F= -.52705806E+03 E0= -.52705806E+03  d E =-.775828E-31  mag=    12.0000
  in kB      -0.97918     1.84066    -1.39330     0.15247     0.20370     0.16264
  largest force 10.7 meV/Å
point 18
DAV:  26    -0.527058055399E+03    0.16712E-06   -0.16539E-05 10720   0.247E-02
   1 F= -.52705806E+03 E0= -.52705806E+03  d E =-.482118E-13  mag=    11.9999
  in kB      -0.97501     1.85461    -1.45366     0.14817     0.19396     0.15905
  largest force 4.8 meV/Å
point 19
DAV:  14    -0.527058058387E+03   -0.71581E-07   -0.44791E-07  6784   0.639E-03
   1 F= -.52705806E+03 E0= -.52705806E+03  d E =-.190617E-59  mag=    12.0000
  in kB      -0.92813     1.90448    -1.40072     0.14651     0.19876     0.16044
  largest force 3.0 meV/Å
```

The last point's cell, positions and forces are:

```
  volume of cell :      805.30
      direct lattice vectors                 reciprocal lattice vectors
     6.433862300 -0.000983300 -0.001933500     0.155420098 -0.010437803 -0.019771740
     0.742091100 11.058771300 -0.004723900     0.000006911  0.090415677 -0.022984825
     1.632808300  2.876653900 11.316418500     0.000026558  0.000035960  0.088354208

 POSITION                                       TOTAL-FORCE (eV/Angst)
 -----------------------------------------------------------------------------------
      2.63196      2.81639      1.75177         0.000375     -0.000573      0.000983
      4.91379      1.61804      2.19767         0.000475      0.001124      0.001162
      2.06064      8.04118     10.33079         0.002160      0.000872      0.001202
      4.75367     12.21605      5.03717        -0.000443      0.000818      0.000099
      4.00154      3.52738      4.03849         0.001043      0.000383      0.001148
      5.23158      9.97963      1.62123        -0.001346     -0.000617     -0.000135
      5.89743      5.34779      4.35678        -0.000150     -0.000796     -0.000263
      2.07888      5.14644      4.25374         0.001205     -0.000831      0.001842
      1.39499      9.79294      1.18780         0.000998      0.000066      0.000327
      7.78783     10.80227     11.28863         0.001009      0.000428      0.000450
      7.15836      5.23911      6.59843        -0.000521     -0.001127     -0.000006
      7.16214      7.76860      5.02679         0.000064     -0.001442     -0.000730
      0.64804      3.03903      3.47726         0.000054     -0.000228      0.000526
      3.12728     10.98906      3.00132        -0.000438      0.000628      0.000704
      4.76160      7.14572      6.10749        -0.000459     -0.001327     -0.000715
      1.80391      5.54123      1.57529        -0.001177     -0.000927      0.002621
      2.98206      6.76633      8.10691         0.000244     -0.001966     -0.000158
      5.15912      9.35630      4.22745        -0.001620     -0.000019     -0.000416
      3.26370      7.64341      4.09571        -0.000310     -0.001297     -0.000166
      6.99137      6.09053      9.42495         0.000357      0.000897      0.000481
      7.07293     11.00996      3.55825        -0.000195     -0.000136      0.000369
      4.31387      6.38941     10.18993         0.000015     -0.000137      0.000408
      4.43973      6.21442      2.55608        -0.000480      0.000026      0.000146
      2.70073      4.41255      9.30784        -0.000209      0.000069     -0.001018
      2.86777     12.74370      9.91463         0.000663      0.001021     -0.001077
      5.31968      4.08635      9.22684         0.000247     -0.000006     -0.001248
      1.99767      2.86265      5.80055         0.000773     -0.000318     -0.000352
      4.52523      4.34951      0.98393        -0.001162      0.001019     -0.000299
      6.24298     12.78021     10.32545         0.000515      0.000830     -0.000422
      5.81143      2.98212      5.94296        -0.000575     -0.000403     -0.000525
      5.76005      0.61715      0.02337        -0.000053      0.001246      0.000632
      3.91630      2.34616      7.69343         0.000157      0.001457     -0.001384
      2.38369      0.75757      0.18655         0.000287      0.000435     -0.000342
      0.26649      2.95264      0.34036        -0.000059      0.001252      0.001265
      6.59694      7.58000      2.60192        -0.000113      0.000141     -0.000482
      3.83977      4.72070      6.48744         0.000335     -0.000807     -0.000630
      2.54342      9.62250      6.22482        -0.000012      0.000052     -0.000908
      5.85255      8.95870      9.17396        -0.001297      0.000065     -0.000465
      7.16060     10.58131      6.59809        -0.000644      0.000694     -0.000305
      4.00399      9.92364      9.18835         0.000790      0.000135     -0.000132
      3.85728     10.73187      7.33966        -0.000201      0.000267     -0.000466
      7.06607     10.53418      8.60088         0.000435      0.000459     -0.000181
      6.16420      5.96287      0.94143        -0.001537     -0.000030      0.000747
      0.84983      1.35355      1.85933         0.000583      0.001097      0.000565
      4.23584      2.28270      0.03741         0.000062      0.000439      0.000784
      5.27273      5.90955      7.95829        -0.000011     -0.000038     -0.001203
      1.75176      9.07331      3.26293         0.000378     -0.000132     -0.000922
      2.45383      6.63933      5.98897         0.000134     -0.001648     -0.000142
      3.85939      2.78190      9.69881         0.000625     -0.000031     -0.001069
      5.07855     11.16302      3.31841        -0.000329      0.000583     -0.000232
      3.19007      4.55428      2.48468        -0.000083      0.000148      0.000071
      5.32808      7.32829      4.16595         0.000193     -0.000540     -0.000598
      6.30564      9.80385      0.01767         0.000985     -0.000488     -0.000798
      3.90860      2.92367      5.85193        -0.000767     -0.000816      0.001003
      2.41962      6.25798      9.87212        -0.000077      0.000149     -0.000650
      7.10987      4.04829      5.04780        -0.000893     -0.000123      0.000903
 -----------------------------------------------------------------------------------
    total drift:                               -0.004516      0.007654     -0.000273
```

Strain 3 is ε₃ = 1%.

```
point 1
DAV:  28    -0.527028350527E+03    0.17018E-05   -0.25512E-06  7392   0.279E-02
   1 F= -.52702835E+03 E0= -.52702835E+03  d E =-.798197E-17  mag=    11.9998
  in kB     -11.26536   -11.66086   -24.15600     0.24285     0.14216     0.55458
  largest force 263.1 meV/Å
point 2
DAV:  15    -0.527051714396E+03    0.12764E-06   -0.11847E-05  9296   0.308E-02
   1 F= -.52705171E+03 E0= -.52705171E+03  d E =-.156274E-47  mag=    12.0000
  in kB      -9.72770    -9.84091   -14.22430     0.30577    -0.52368     0.19400
  largest force 28.7 meV/Å
point 3
DAV:  13    -0.527052495291E+03   -0.14678E-05   -0.28801E-06  7184   0.198E-02
   1 F= -.52705250E+03 E0= -.52705250E+03  d E =-.106542E-39  mag=    12.0000
  in kB      -9.54702    -9.65766   -14.40977     0.18892    -0.45406     0.34509
  largest force 13.9 meV/Å
point 4
DAV:  15    -0.527046570981E+03   -0.19503E-05   -0.27117E-06  7080   0.218E-02
   1 F= -.52704657E+03 E0= -.52704657E+03  d E =-.916063E-32  mag=    12.0000
  in kB      -9.53247    -9.74563   -15.53248     0.01501    -0.41259     0.51568
  largest force 41.1 meV/Å
point 5
DAV:  14    -0.527052276052E+03   -0.12683E-05   -0.31140E-06  7424   0.217E-02
   1 F= -.52705228E+03 E0= -.52705228E+03  d E =-.790080E-30  mag=    12.0000
  in kB      -9.56589    -9.76123   -14.94786     0.20143    -0.49187     0.36415
  largest force 22.5 meV/Å
point 6
DAV:  14    -0.527052572099E+03   -0.86846E-07   -0.15306E-06  5944   0.121E-02
   1 F= -.52705257E+03 E0= -.52705257E+03  d E =-.149619E-27  mag=    12.0000
  in kB      -9.61699    -9.75474   -14.82220     0.19875    -0.47513     0.33793
  largest force 5.7 meV/Å
point 7
DAV:  14    -0.527052522832E+03   -0.13167E-06   -0.12826E-06  5792   0.121E-02
   1 F= -.52705252E+03 E0= -.52705252E+03  d E =-.710456E-25  mag=    12.0000
  in kB      -9.62587    -9.80443   -15.03584     0.23825    -0.50945     0.30435
  largest force 13.2 meV/Å
point 8
DAV:  27    -0.527052571079E+03    0.16762E-05   -0.84846E-06  8496   0.259E-02
   1 F= -.52705257E+03 E0= -.52705257E+03  d E =-.101442E-11  mag=    11.9998
  in kB      -9.66409    -9.80360   -14.87370     0.20135    -0.47881     0.33508
  largest force 6.0 meV/Å
point 9
DAV:  14    -0.527052572732E+03    0.14602E-06   -0.14905E-06  6864   0.122E-02
   1 F= -.52705257E+03 E0= -.52705257E+03  d E =-.252582E-45  mag=    12.0000
  in kB      -9.63125    -9.80078   -14.75666     0.32384    -0.48034     0.26535
  largest force 12.3 meV/Å
point 10
DAV:  14    -0.527052693425E+03   -0.19550E-07   -0.93277E-07  6016   0.995E-03
   1 F= -.52705269E+03 E0= -.52705269E+03  d E =-.372410E-34  mag=    12.0000
  in kB      -9.63724    -9.77828   -14.78558     0.25721    -0.44360     0.29268
  largest force 6.8 meV/Å
point 11
DAV:  14    -0.527052677520E+03   -0.31156E-07   -0.77736E-07  5680   0.932E-03
   1 F= -.52705268E+03 E0= -.52705268E+03  d E =-.330121E-29  mag=    12.0000
  in kB      -9.65816    -9.79276   -14.79359     0.28007    -0.48044     0.29167
  largest force 6.5 meV/Å
point 12
DAV:  14    -0.527052697804E+03    0.92710E-07   -0.81405E-07  5632   0.993E-03
   1 F= -.52705270E+03 E0= -.52705270E+03  d E =-.477431E-26  mag=    12.0000
  in kB      -9.63486    -9.81401   -14.80659     0.27794    -0.48810     0.28335
  largest force 6.3 meV/Å
point 13
DAV:  14    -0.527052678553E+03    0.22165E-06   -0.10502E-06  5744   0.101E-02
   1 F= -.52705268E+03 E0= -.52705268E+03  d E =-.515979E-24  mag=    12.0000
  in kB      -9.65327    -9.79070   -14.75168     0.23234    -0.46559     0.32052
  largest force 5.8 meV/Å
point 14
DAV:  14    -0.527052712048E+03    0.93001E-07   -0.87267E-07  5296   0.102E-02
   1 F= -.52705271E+03 E0= -.52705271E+03  d E =-.483574E-22  mag=    12.0000
  in kB      -9.64716    -9.79456   -14.80201     0.27527    -0.48079     0.29642
  largest force 6.9 meV/Å
point 15
DAV:  14    -0.527052698869E+03   -0.26912E-06   -0.63108E-07  5272   0.837E-03
   1 F= -.52705270E+03 E0= -.52705270E+03  d E =-.843342E-21  mag=    12.0000
  in kB      -9.64703    -9.80530   -14.77513     0.23331    -0.48508     0.31611
  largest force 6.4 meV/Å
point 16
DAV:  14    -0.527052709903E+03    0.93787E-08   -0.47026E-07  5312   0.704E-03
   1 F= -.52705271E+03 E0= -.52705271E+03  d E =-.196786E-19  mag=    12.0000
  in kB      -9.65286    -9.78216   -14.78073     0.26132    -0.47121     0.29821
  largest force 3.8 meV/Å
point 17
DAV:  14    -0.527052709783E+03    0.93351E-08   -0.68275E-08  4912   0.259E-03
   1 F= -.52705271E+03 E0= -.52705271E+03  d E =-.381617E-18  mag=    12.0000
  in kB      -9.65344    -9.78264   -14.78069     0.26235    -0.47088     0.29831
  largest force 2.1 meV/Å
```

The last point's cell, positions and forces are:

```
  volume of cell :      821.57
      direct lattice vectors                 reciprocal lattice vectors
     6.433862300 -0.000993200 -0.001952800     0.155420098 -0.010333424 -0.019575980
     0.742091100 11.170476100 -0.004771100     0.000006911  0.089511520 -0.022757252
     1.632808300  2.905711000 11.429582700     0.000026557  0.000035600  0.087479414

 POSITION                                       TOTAL-FORCE (eV/Angst)
 -----------------------------------------------------------------------------------
      2.64138      2.84645      1.75835         0.000792     -0.000358      0.000596
      4.91422      1.61858      2.22549         0.001104      0.000328     -0.000195
      2.06474      8.09253     10.46311        -0.000079     -0.000179      0.000486
      4.75450     12.35300      5.07309         0.000750      0.000589     -0.000197
      3.99253      3.56021      4.08160         0.000964      0.000055      0.000123
      5.22880     10.09762      1.63951        -0.002040      0.000065      0.000259
      5.90683      5.40879      4.38941         0.000909      0.000547     -0.000362
      2.09293      5.20566      4.30473         0.000863      0.000410      0.000147
      1.38073      9.89986      1.22676        -0.000950      0.001020      0.000209
      7.78893     10.93448     11.41813        -0.000681      0.000261      0.001079
      7.15582      5.29138      6.64026         0.000026      0.000341     -0.000205
      7.16294      7.83855      5.07002         0.000242      0.001041      0.000083
      0.67806      3.09083      3.50756         0.000510      0.000434      0.000381
      3.13127     11.09631      3.03332        -0.000325      0.001128      0.000408
      4.76362      7.18789      6.15545        -0.000342      0.000181     -0.000740
      1.77470      5.55283      1.62203         0.000328      0.000403      0.000802
      2.97627      6.81186      8.18618        -0.000118     -0.000058     -0.000117
      5.18857      9.44100      4.23723        -0.001609     -0.000121     -0.000604
      3.26651      7.74522      4.15141         0.000321     -0.000872     -0.001340
      6.98840      6.15460      9.51170         0.000151     -0.000261      0.000841
      7.07838     11.13165      3.59303        -0.000273     -0.000563      0.000524
      4.31522      6.43567     10.28110         0.000029      0.000054      0.000395
      4.42064      6.26569      2.60315         0.000474     -0.000440     -0.000111
      2.70331      4.46212      9.40021        -0.000491     -0.000554     -0.000395
      2.89040     12.89207     10.05509        -0.000030     -0.001449      0.000531
      5.32686      4.13514      9.32029        -0.001029     -0.000133     -0.000458
      1.99758      2.91213      5.84757         0.000383      0.000599      0.000295
      4.53464      4.39447      1.02094         0.000395     -0.000294      0.000542
      6.25350     12.93028     10.42637        -0.000182     -0.000026     -0.001323
      5.81399      3.02624      5.97101         0.000733      0.000857     -0.000274
      5.74812      0.61817      0.04068        -0.000355     -0.000174     -0.001157
      3.91483      2.39431      7.76064        -0.000702     -0.000418     -0.000075
      2.38203      0.77490      0.16985        -0.000644     -0.000541     -0.000074
      0.26244      2.94618      0.31577         0.000689      0.000037      0.000698
      6.59008      7.64665      2.63501         0.000380     -0.000013     -0.000216
      3.84528      4.75709      6.54112         0.000180      0.000391      0.000292
      2.53722      9.72026      6.29936         0.000111      0.000009      0.000094
      5.83818      9.05125      9.25459         0.000275     -0.000249      0.000157
      7.15184     10.67159      6.68225         0.000441      0.000177      0.000265
      3.98773     10.02049      9.26095        -0.000021     -0.000156      0.000235
      3.84698     10.84131      7.41687         0.000252     -0.000125      0.000216
      7.05400     10.62729      8.68956         0.000343     -0.000214      0.000075
      6.15540      6.04652      0.94797         0.000279     -0.000163      0.000639
      0.85818      1.37242      1.87335        -0.000957     -0.000850      0.000049
      4.24372      2.31572      0.04344        -0.000728     -0.000119     -0.000273
      5.27136      5.94421      8.02876         0.000093      0.000262      0.000039
      1.73182      9.17294      3.30705         0.000208     -0.000306     -0.000804
      2.45703      6.70170      6.04550         0.000306      0.001297     -0.000315
      3.86964      2.83003      9.78731        -0.001840     -0.001018     -0.000345
      5.08358     11.27324      3.35411        -0.000751      0.001014      0.000294
      3.18611      4.58502      2.52035        -0.000073     -0.001813     -0.000251
      5.32594      7.39554      4.20682         0.000870      0.000252     -0.000780
      6.30567      9.91506      0.03596        -0.000059     -0.000355      0.000477
      3.90927      2.95644      5.90174         0.001014      0.000226     -0.000487
      2.41884      6.31150      9.96602        -0.000444     -0.000088     -0.000306
      7.11550      4.10242      5.08235         0.000310     -0.000064      0.000176
 -----------------------------------------------------------------------------------
    total drift:                               -0.007780     -0.001719     -0.003361
```

Strain 3 reversed is ε₃ = −1%.

```
point 1
DAV:  28    -0.527028279007E+03    0.19178E-06   -0.10096E-05  8832   0.223E-02
   1 F= -.52702828E+03 E0= -.52702828E+03  d E =-.315569E-22  mag=    11.9999
  in kB       0.25319     0.70173    14.03284    -0.22938    -0.08887    -0.59191
  largest force 296.6 meV/Å
point 2
DAV:  12    -0.527053202875E+03    0.47151E-06   -0.18686E-05 10816   0.436E-02
   1 F= -.52705320E+03 E0= -.52705320E+03  d E =-.355638E-11  mag=    12.0000
  in kB      -1.63448    -1.40537     3.52194    -0.17611     0.64911    -0.27586
  largest force 29.5 meV/Å
point 3
DAV:  12    -0.527053621880E+03   -0.11939E-05   -0.55066E-06  7752   0.205E-02
   1 F= -.52705362E+03 E0= -.52705362E+03  d E =-.105923E-50  mag=    12.0000
  in kB      -1.66187    -1.42704     3.66359    -0.23027     0.59008    -0.19689
  largest force 12.9 meV/Å
point 4
DAV:  13    -0.527053588706E+03   -0.25955E-05   -0.38435E-06  6808   0.181E-02
   1 F= -.52705359E+03 E0= -.52705359E+03  d E =-.863991E-43  mag=    12.0000
  in kB      -1.56801    -1.37118     3.69300    -0.25100     0.56729    -0.23503
  largest force 9.9 meV/Å
point 5
DAV:  14    -0.527053652871E+03   -0.16745E-06   -0.98255E-07  6096   0.107E-02
   1 F= -.52705365E+03 E0= -.52705365E+03  d E =-.305735E-39  mag=    12.0000
  in kB      -1.47628    -1.23104     3.82170    -0.29946     0.57055    -0.21468
  largest force 7.6 meV/Å
point 6
DAV:  14    -0.527053676524E+03   -0.17157E-06   -0.96418E-07  5632   0.110E-02
   1 F= -.52705368E+03 E0= -.52705368E+03  d E =-.190074E-34  mag=    12.0000
  in kB      -1.47851    -1.21476     3.77773    -0.25697     0.60481    -0.23000
  largest force 8.5 meV/Å
point 7
DAV:  14    -0.527053676538E+03   -0.34619E-07   -0.12148E-06  5928   0.116E-02
   1 F= -.52705368E+03 E0= -.52705368E+03  d E =-.351018E-30  mag=    12.0000
  in kB      -1.55383    -1.31273     3.72298    -0.24692     0.58553    -0.22269
  largest force 11.2 meV/Å
point 8
DAV:  14    -0.527053731791E+03   -0.17723E-06   -0.14035E-06  5736   0.125E-02
   1 F= -.52705373E+03 E0= -.52705373E+03  d E =-.548621E-29  mag=    12.0000
  in kB      -1.52105    -1.30396     3.75236    -0.27365     0.56665    -0.23568
  largest force 8.4 meV/Å
point 9
DAV:  25    -0.527053660507E+03    0.15896E-05   -0.11654E-05  9096   0.416E-02
   1 F= -.52705366E+03 E0= -.52705366E+03  d E =-.114861E-23  mag=    12.0002
  in kB      -1.40784    -1.16206     3.87648    -0.29300     0.56370    -0.21953
  largest force 8.6 meV/Å
point 10
DAV:  14    -0.527053688453E+03   -0.36073E-06   -0.27852E-06  7392   0.143E-02
   1 F= -.52705369E+03 E0= -.52705369E+03  d E =-.183976E-13  mag=    12.0000
  in kB      -1.48432    -1.17479     3.95105    -0.25986     0.60510    -0.23214
  largest force 8.2 meV/Å
point 11
DAV:  14    -0.527053643034E+03   -0.11053E-06   -0.74713E-07  6016   0.968E-03
   1 F= -.52705364E+03 E0= -.52705364E+03  d E =-.275104E-48  mag=    12.0000
  in kB      -1.51111    -1.18949     3.89115    -0.22893     0.62585    -0.24800
  largest force 10.9 meV/Å
point 12
DAV:  14    -0.527053686348E+03   -0.47221E-07   -0.12782E-06  5920   0.109E-02
   1 F= -.52705369E+03 E0= -.52705369E+03  d E =-.160908E-40  mag=    12.0000
  in kB      -1.53618    -1.25357     3.74225    -0.23664     0.62315    -0.25254
  largest force 9.4 meV/Å
point 13
DAV:  14    -0.527053756093E+03   -0.18052E-07   -0.68442E-07  5632   0.888E-03
   1 F= -.52705376E+03 E0= -.52705376E+03  d E =-.438137E-37  mag=    12.0000
  in kB      -1.55203    -1.25441     3.77588    -0.23894     0.58947    -0.23381
  largest force 5.9 meV/Å
point 14
DAV:  14    -0.527053731157E+03   -0.92252E-07   -0.71787E-07  5632   0.929E-03
   1 F= -.52705373E+03 E0= -.52705373E+03  d E =-.795979E-33  mag=    12.0000
  in kB      -1.54709    -1.25414     3.78351    -0.24416     0.61631    -0.24164
  largest force 10.1 meV/Å
point 15
DAV:  14    -0.527053737687E+03   -0.98647E-07   -0.11059E-06  5624   0.115E-02
   1 F= -.52705374E+03 E0= -.52705374E+03  d E =-.372762E-29  mag=    12.0000
  in kB      -1.53811    -1.24052     3.83046    -0.26909     0.59635    -0.22965
  largest force 8.8 meV/Å
point 16
DAV:  14    -0.527053752242E+03   -0.18469E-06   -0.84167E-07  5688   0.986E-03
   1 F= -.52705375E+03 E0= -.52705375E+03  d E =-.178422E-27  mag=    12.0000
  in kB      -1.50529    -1.22724     3.80715    -0.24375     0.57240    -0.23598
  largest force 8.1 meV/Å
point 17
DAV:  14    -0.527053746481E+03    0.31556E-07   -0.79731E-07  5544   0.972E-03
   1 F= -.52705375E+03 E0= -.52705375E+03  d E =-.930912E-27  mag=    12.0000
  in kB      -1.54428    -1.24865     3.78297    -0.25218     0.60967    -0.23762
  largest force 7.8 meV/Å
point 18
DAV:  28    -0.527053755103E+03    0.20687E-05   -0.45516E-06  7480   0.285E-02
   1 F= -.52705376E+03 E0= -.52705376E+03  d E =-.140373E-18  mag=    11.9999
  in kB      -1.56400    -1.26268     3.75851    -0.23444     0.58386    -0.23637
  largest force 6.9 meV/Å
point 19
DAV:  14    -0.527053717814E+03    0.16090E-06   -0.94526E-07  6784   0.109E-02
   1 F= -.52705372E+03 E0= -.52705372E+03  d E =-.503377E-12  mag=    12.0000
  in kB      -1.51426    -1.21373     3.86696    -0.25570     0.63589    -0.23576
  largest force 7.2 meV/Å
point 20
DAV:  14    -0.527053702631E+03   -0.15234E-06   -0.11569E-06  6112   0.108E-02
   1 F= -.52705370E+03 E0= -.52705370E+03  d E =-.321140E-45  mag=    12.0000
  in kB      -1.50802    -1.17445     3.92756    -0.23863     0.59914    -0.21904
  largest force 8.2 meV/Å
point 21
DAV:  14    -0.527053755713E+03   -0.13873E-06   -0.16012E-06  5856   0.111E-02
   1 F= -.52705376E+03 E0= -.52705376E+03  d E =-.183096E-38  mag=    12.0000
  in kB      -1.55038    -1.25534     3.77678    -0.23884     0.58945    -0.23445
  largest force 6.0 meV/Å
point 22
DAV:  14    -0.527053756290E+03   -0.10543E-07   -0.68612E-08  5632   0.274E-03
   1 F= -.52705376E+03 E0= -.52705376E+03  d E =-.296722E-34  mag=    12.0000
  in kB      -1.55230    -1.25611     3.77577    -0.23839     0.58854    -0.23433
  largest force 2.4 meV/Å
```

The last point's cell, positions and forces are:

```
  volume of cell :      805.30
      direct lattice vectors                 reciprocal lattice vectors
     6.433862300 -0.000993200 -0.001914200     0.155420098 -0.010333425 -0.019971454
     0.742091100 11.170476100 -0.004676700     0.000006910  0.089511520 -0.023216994
     1.632808300  2.905711000 11.203254300     0.000026558  0.000035600  0.089246675

 POSITION                                       TOTAL-FORCE (eV/Angst)
 -----------------------------------------------------------------------------------
      2.63562      2.85801      1.73272        -0.000699      0.000708      0.001288
      4.90496      1.61002      2.19400        -0.000803      0.000488     -0.000032
      2.06029      8.09222     10.22200         0.001124      0.000345     -0.000836
      4.75450     12.36233      4.99067        -0.001884      0.000603     -0.000062
      4.01355      3.58408      3.97945        -0.000857      0.000310      0.000572
      5.23594     10.07518      1.61134        -0.001177     -0.000269      0.001220
      5.90118      5.41979      4.30021         0.000823     -0.000422     -0.000278
      2.07703      5.19790      4.19366        -0.000234     -0.000163      0.000010
      1.40517      9.88764      1.16810         0.000281      0.000422      0.000065
      7.79372     10.93368     11.16841         0.000125     -0.000801      0.001104
      7.16208      5.29374      6.53627        -0.000251     -0.000075     -0.000537
      7.15731      7.84214      4.98821         0.000869     -0.000504      0.000475
      7.05812      3.08535      3.42450        -0.001152      0.000654      0.000016
      3.12607     11.09162      2.99227        -0.000051      0.000435     -0.000363
      4.75424      7.20544      6.04546        -0.000424     -0.001216     -0.000100
      1.79943      5.59273      1.52291        -0.000179     -0.000477      0.001687
      2.98922      6.82560      8.02236         0.000379     -0.000137     -0.000453
      5.16585      9.43802      4.19606         0.000055     -0.000074     -0.000694
      3.26067      7.72883      4.03866         0.000110     -0.001124     -0.000923
      6.99333      6.14464      9.32595        -0.000669      0.000181      0.000393
      7.07404     11.11358      3.53780         0.000039      0.000230     -0.000117
      4.31654      6.43369     10.09859        -0.000097     -0.000601      0.000115
      4.43206      6.28713      2.50722         0.000130     -0.000425     -0.000000
      2.70603      4.45987      9.21656        -0.000380      0.000292      0.000083
      2.86892     12.88615      9.79335         0.000146     -0.000516      0.000120
      5.32248      4.12558      9.13516        -0.000461     -0.000561      0.000059
      1.99347      2.90972      5.72484         0.000301      0.001391      0.001210
      4.54510      4.39085      0.96035        -0.000123      0.000003      0.000575
      6.24337     12.92114     10.21101        -0.000482      0.000865     -0.001031
      5.80805      3.03879      5.89125        -0.000408     -0.001170     -0.002097
      5.76619      0.61156      0.02828        -0.000537      0.000014      0.000274
      3.90485      2.37039      7.61439         0.000265      0.000907     -0.001124
      2.39505      0.76515      0.20982         0.000264      0.000639      0.000511
      0.25883      2.95405      0.34783         0.000332      0.000772      0.000945
      6.60455      7.65833      2.56454        -0.000040     -0.000815      0.000219
      3.83260      4.76703      6.41956         0.000135     -0.000578     -0.000552
      2.54903      9.70733      6.17830        -0.000987      0.000373     -0.000876
      5.84970      9.05336      9.11148        -0.000642     -0.000087     -0.000240
      7.16062     10.66469      6.53106         0.001306      0.001517      0.000299
      4.00303     10.02580      9.13720        -0.000291     -0.000600     -0.000183
      3.85234     10.83548      7.29062         0.000731     -0.000015     -0.000704
      7.05756     10.63134      8.53158         0.001390      0.000369      0.000939
      6.15710      6.04661      0.90876        -0.000274      0.000167      0.000608
      0.85603      1.37091      1.86545         0.000969     -0.001033     -0.000313
      4.25171      2.29650      0.04848        -0.000429     -0.000125      0.000248
      5.26791      5.95576      7.87898         0.000171     -0.000842     -0.000554
      1.74464      9.17104      3.23790         0.001090      0.000231     -0.001331
      2.44895      6.69886      5.91592        -0.000791     -0.000570     -0.001095
      3.85900      2.82288      9.60994        -0.000469      0.000111      0.000311
      5.07760     11.25832      3.30482         0.000358      0.000352     -0.000787
      3.19066      4.61114      2.43203         0.001205     -0.000020      0.000801
      5.32523      7.40506      4.11356         0.001064      0.001127     -0.000639
      6.30987      9.90917      0.00907         0.001597      0.000473      0.001163
      3.90550      2.96838      5.78465        -0.000871     -0.000723      0.000587
      2.42135      6.30610      9.77756        -0.000378      0.000063     -0.000121
      7.10270      4.10368      4.98886         0.000783     -0.000103      0.000148
 -----------------------------------------------------------------------------------
    total drift:                               -0.013335     -0.004391      0.001285
```

Strain 4 is ε₄ = 1.5%.

```
point 1
DAV:  28    -0.527044512736E+03    0.14874E-05   -0.44566E-06  7504   0.276E-02
   1 F= -.52704451E+03 E0= -.52704451E+03  d E =-.532672E-11  mag=    11.9999
  in kB      -4.39915    -6.16631    -5.41302    -0.30415    -8.45845     0.82417
  largest force 179.1 meV/Å
point 2
DAV:  11    -0.527061861293E+03   -0.17125E-05   -0.13956E-05  9792   0.331E-02
   1 F= -.52706186E+03 E0= -.52706186E+03  d E =-.100551E-56  mag=    12.0000
  in kB      -5.30165    -6.00418    -6.42397     0.10912    -3.53733     0.38326
  largest force 21.4 meV/Å
point 3
DAV:  10    -0.527062248263E+03   -0.61039E-06   -0.84873E-06  8640   0.225E-02
   1 F= -.52706225E+03 E0= -.52706225E+03  d E =-.101079E-46  mag=    12.0000
  in kB      -5.27253    -5.80621    -6.57125    -0.06573    -3.66959     0.40711
  largest force 25.2 meV/Å
point 4
DAV:  12    -0.527062220245E+03   -0.13230E-05   -0.28676E-06  7192   0.162E-02
   1 F= -.52706222E+03 E0= -.52706222E+03  d E =-.167565E-38  mag=    12.0000
  in kB      -5.28796    -5.88317    -6.46305    -0.00303    -3.76655     0.41158
  largest force 8.1 meV/Å
point 5
DAV:  14    -0.527062337399E+03   -0.13877E-06   -0.96271E-07  5680   0.104E-02
   1 F= -.52706234E+03 E0= -.52706234E+03  d E =-.106442E-31  mag=    12.0000
  in kB      -5.25943    -5.88114    -6.43791     0.00766    -3.71625     0.39651
  largest force 8.8 meV/Å
point 6
DAV:  14    -0.527062358280E+03   -0.25296E-06   -0.10295E-06  5632   0.119E-02
   1 F= -.52706236E+03 E0= -.52706236E+03  d E =-.398624E-28  mag=    12.0000
  in kB      -5.27616    -5.81955    -6.43959    -0.00844    -3.76075     0.40418
  largest force 8.2 meV/Å
point 7
DAV:  14    -0.527062359729E+03   -0.10457E-06   -0.96652E-07  5632   0.106E-02
   1 F= -.52706236E+03 E0= -.52706236E+03  d E =-.728020E-25  mag=    12.0000
  in kB      -5.27513    -5.82831    -6.48015    -0.00366    -3.73541     0.39922
  largest force 7.4 meV/Å
point 8
DAV:  14    -0.527062384369E+03   -0.32742E-07   -0.78334E-07  5616   0.923E-03
   1 F= -.52706238E+03 E0= -.52706238E+03  d E =-.221053E-22  mag=    12.0000
  in kB      -5.27054    -5.86709    -6.45276    -0.01752    -3.73711     0.41268
  largest force 5.5 meV/Å
point 9
DAV:  14    -0.527062390428E+03   -0.69187E-07   -0.84366E-07  5296   0.953E-03
   1 F= -.52706239E+03 E0= -.52706239E+03  d E =-.139050E-20  mag=    12.0000
  in kB      -5.24187    -5.82301    -6.44094    -0.01607    -3.77187     0.42268
  largest force 6.9 meV/Å
point 10
DAV:  14    -0.527062398510E+03   -0.71333E-07   -0.90395E-07  5512   0.101E-02
   1 F= -.52706240E+03 E0= -.52706240E+03  d E =-.283624E-19  mag=    12.0000
  in kB      -5.28470    -5.82465    -6.48321    -0.02225    -3.73527     0.40844
  largest force 7.6 meV/Å
point 11
DAV:  27    -0.527062384358E+03    0.13889E-05   -0.13666E-05  9376   0.278E-02
   1 F= -.52706238E+03 E0= -.52706238E+03  d E =-.224457E-12  mag=    11.9998
  in kB      -5.30449    -5.89987    -6.49141    -0.01528    -3.74135     0.41091
  largest force 5.3 meV/Å
point 12
DAV:  14    -0.527062337913E+03   -0.19531E-06   -0.12696E-06  6848   0.109E-02
   1 F= -.52706234E+03 E0= -.52706234E+03  d E =-.245000E-51  mag=    12.0000
  in kB      -5.23322    -5.78750    -6.47564    -0.03498    -3.72724     0.41251
  largest force 9.0 meV/Å
point 13
DAV:  14    -0.527062397257E+03   -0.17349E-06   -0.92434E-07  6008   0.994E-03
   1 F= -.52706240E+03 E0= -.52706240E+03  d E =-.203496E-39  mag=    12.0000
  in kB      -5.23870    -5.81686    -6.43015    -0.02432    -3.73708     0.42184
  largest force 4.3 meV/Å
point 14
DAV:  14    -0.527062397430E+03   -0.87966E-08   -0.60518E-08  5632   0.238E-03
   1 F= -.52706240E+03 E0= -.52706240E+03  d E =-.612731E-32  mag=    12.0000
  in kB      -5.24053    -5.81862    -6.43217    -0.02383    -3.73700     0.42167
  largest force 3.8 meV/Å
```

The last point's cell, positions and forces are:

```
  volume of cell :      813.39
      direct lattice vectors                 reciprocal lattice vectors
     6.433862300 -0.001007700 -0.001940900     0.155420098 -0.010185709 -0.019695347
     0.742091100 11.170440700  0.079054700     0.000006911  0.089688951 -0.023657491
     1.632808300  2.990584100 11.338211300     0.000026557 -0.000627092  0.088358912

 POSITION                                       TOTAL-FORCE (eV/Angst)
 -----------------------------------------------------------------------------------
      2.63827      2.86679      1.77125        -0.000060     -0.000251     -0.000553
      4.91268      1.63850      2.22389        -0.000348     -0.000821     -0.001428
      2.05610      8.17524     10.38816        -0.000441     -0.000346     -0.000337
      4.75938     12.39145      5.12718         0.000743     -0.001842     -0.000150
      4.00697      3.59939      4.06282         0.000463      0.000185     -0.001244
      5.23400     10.10747      1.71840        -0.000477     -0.000904     -0.000889
      5.90478      5.43640      4.38331        -0.000102      0.001658     -0.000240
      2.08733      5.22659      4.28079        -0.000182      0.000586     -0.001294
      1.39347      9.91379      1.27372        -0.001168      0.000623     -0.000365
      7.79028     11.03422     11.37712         0.000432      0.000837      0.000662
      7.16106      5.31715      6.62353         0.000333      0.000652      0.000557
      7.16387      7.86079      5.07804         0.000078      0.001421     -0.000051
      0.65854      3.11330      3.49836        -0.001555     -0.000787     -0.001910
      3.13033     11.11676      3.10454        -0.000003      0.000367     -0.000257
      4.76122      7.22756      6.13748        -0.000015      0.000464      0.000009
      1.78744      5.58586      1.59971         0.000225     -0.000907     -0.001308
      2.98443      6.88684      8.13884        -0.000134      0.000430      0.001020
      5.18288      9.45812      4.29377        -0.000615      0.000103     -0.000134
      3.26840      7.75892      4.13511        -0.000053     -0.000342     -0.000782
      6.98948      6.23130      9.45317         0.000081     -0.000047      0.000872
      7.07794     11.14382      3.65203        -0.000319     -0.000592      0.000150
      4.31409      6.51939     10.22698        -0.000147     -0.000001     -0.000171
      4.42750      6.29067      2.58970         0.001486      0.000779     -0.001077
      2.70535      4.54653      9.34061        -0.000360     -0.000154      0.001414
      2.86480     12.98415     10.02742        -0.001042     -0.000518      0.002160
      5.32457      4.20358      9.26589        -0.000458     -0.000186      0.001237
      2.00213      2.93984      5.82217        -0.000653     -0.000961     -0.001063
      4.53799      4.40499      1.01952         0.001427     -0.000051     -0.000941
      6.23558     13.00458     10.43630         0.000430     -0.001017      0.001712
      5.81637      3.05434      5.96200         0.000168      0.000082      0.001707
      5.74686      0.62955      0.03990        -0.000886     -0.001563     -0.000169
      3.91461      2.42968      7.72781        -0.000882     -0.001038      0.002670
      2.38376      0.78060      0.20167         0.000008     -0.000121      0.000264
      0.25797      2.95874      0.34937         0.000147     -0.000191     -0.000586
      6.60323      7.66760      2.64681         0.001544      0.000823     -0.000357
      3.84654      4.79349      6.51537        -0.000626      0.001767      0.001101
      2.53931      9.74210      6.32569        -0.000528      0.000049      0.000724
      5.84459      9.14891      9.27814        -0.000309      0.000407     -0.000380
      7.15293     10.70806      6.67593         0.000497     -0.001405      0.001156
      3.99503     10.11606      9.28367         0.000016     -0.000130     -0.000127
      3.84080     10.89164      7.42213        -0.000218     -0.001065      0.000774
      7.05238     10.72181      8.67967        -0.000280     -0.000345      0.000137
      6.15687      6.05338      0.95983        -0.000391      0.002487     -0.002571
      0.85729      1.39295      1.88647        -0.000409     -0.002664     -0.001374
      4.24120      2.31833      0.06630         0.000821     -0.001784     -0.003244
      5.27306      6.00837      7.99002         0.000342      0.001502      0.001085
      1.73606      9.19360      3.34335         0.000017      0.000127      0.000904
      2.45719      6.71974      6.01854         0.000364      0.003610      0.000444
      3.85756      2.90765      9.73444        -0.000496     -0.000689     -0.000062
      5.08066     11.29046      3.42671        -0.000154     -0.000288      0.001149
      3.18841      4.61387      2.50601         0.001764      0.001318      0.001241
      5.32798      7.41941      4.19701         0.000711      0.000807      0.000831
      6.30031      9.92679      0.10821         0.000024     -0.000396     -0.000551
      3.91344      2.99204      5.87676         0.000938     -0.000296     -0.000265
      2.41830      6.39338      9.90942        -0.000258      0.000699     -0.000591
      7.11349      4.12740      5.06919         0.000507     -0.000080      0.000492
 -----------------------------------------------------------------------------------
    total drift:                               -0.007831     -0.002638      0.002443
```

Strain 4 reversed is ε₄ = −1.5%.

```
point 1
DAV:  27    -0.527044038667E+03    0.98796E-06   -0.57253E-06  7912   0.249E-02
   1 F= -.52704404E+03 E0= -.52704404E+03  d E =-.936486E-18  mag=    11.9998
  in kB      -6.84558    -4.88276    -5.81880     0.33454     8.60087    -0.79360
  largest force 175.8 meV/Å
point 2
DAV:  11    -0.527062075902E+03   -0.21569E-05   -0.19065E-05 10528   0.392E-02
   1 F= -.52706208E+03 E0= -.52706208E+03  d E =-.746934E-15  mag=    12.0000
  in kB      -6.13878    -5.21370    -4.78480     0.03446     3.66126    -0.40925
  largest force 22.1 meV/Å
point 3
DAV:  11    -0.527062359067E+03   -0.94515E-06   -0.10595E-05  9560   0.322E-02
   1 F= -.52706236E+03 E0= -.52706236E+03  d E =-.755148E-57  mag=    12.0000
  in kB      -6.14315    -5.29526    -4.97219    -0.14187     3.60102    -0.29295
  largest force 17.7 meV/Å
point 4
DAV:   8    -0.527062664635E+03    0.19974E-05   -0.12399E-05  9672   0.314E-02
   1 F= -.52706266E+03 E0= -.52706266E+03  d E =-.846114E-53  mag=    12.0000
  in kB      -6.10751    -5.33250    -5.00045    -0.03276     3.76733    -0.35345
  largest force 10.8 meV/Å
point 5
DAV:  16    -0.527016773774E+03    0.16738E-06   -0.64945E-06  8416   0.337E-02
   1 F= -.52701677E+03 E0= -.52701677E+03  d E =-.258687E-45  mag=    12.0000
  in kB      -6.60397    -7.10228    -5.95257     1.56382     5.60782    -1.30644
  largest force 237.1 meV/Å
point 6
DAV:  18    -0.527062649929E+03    0.13841E-05   -0.25764E-05 11672   0.324E-02
   1 F= -.52706265E+03 E0= -.52706265E+03  d E =-.111482E-44  mag=    12.0000
  in kB      -6.12815    -5.42757    -5.00199     0.04080     3.86465    -0.39111
  largest force 9.6 meV/Å
point 7
DAV:  14    -0.527062698654E+03   -0.26973E-06   -0.77241E-07  5680   0.905E-03
   1 F= -.52706270E+03 E0= -.52706270E+03  d E =-.118758E-42  mag=    12.0000
  in kB      -6.15299    -5.36084    -4.95537    -0.00653     3.83927    -0.38161
  largest force 7.5 meV/Å
point 8
DAV:  14    -0.527062708326E+03   -0.21476E-06   -0.80467E-07  5680   0.912E-03
   1 F= -.52706271E+03 E0= -.52706271E+03  d E =-.477096E-40  mag=    12.0000
  in kB      -6.13398    -5.31959    -4.95808    -0.04998     3.75037    -0.37837
  largest force 8.7 meV/Å
point 9
DAV:  14    -0.527062739930E+03   -0.68598E-07   -0.11118E-06  5680   0.115E-02
   1 F= -.52706274E+03 E0= -.52706274E+03  d E =-.767489E-37  mag=    12.0000
  in kB      -6.12075    -5.33936    -4.93681    -0.02224     3.77445    -0.35873
  largest force 9.2 meV/Å
point 10
DAV:  14    -0.527062735792E+03   -0.18874E-07   -0.12108E-06  5592   0.121E-02
   1 F= -.52706274E+03 E0= -.52706274E+03  d E =-.165929E-33  mag=    12.0000
  in kB      -6.13174    -5.36628    -4.96771    -0.00491     3.78036    -0.37245
  largest force 11.6 meV/Å
point 11
DAV:  27    -0.527062697860E+03    0.10194E-05   -0.58796E-06  7928   0.254E-02
   1 F= -.52706270E+03 E0= -.52706270E+03  d E =-.116022E-18  mag=    11.9998
  in kB      -6.20651    -5.41648    -5.01705    -0.00332     3.83383    -0.38471
  largest force 9.1 meV/Å
point 12
DAV:  14    -0.527062685026E+03   -0.18373E-06   -0.17192E-06  6856   0.126E-02
   1 F= -.52706269E+03 E0= -.52706269E+03  d E =-.433204E-11  mag=    12.0000
  in kB      -6.12977    -5.33432    -4.94863    -0.03194     3.78398    -0.36712
  largest force 9.5 meV/Å
point 13
DAV:  14    -0.527062725182E+03   -0.46701E-06   -0.14106E-06  6128   0.114E-02
   1 F= -.52706273E+03 E0= -.52706273E+03  d E =-.190418E-48  mag=    12.0000
  in kB      -6.13010    -5.30561    -4.87422    -0.01997     3.76857    -0.35723
  largest force 8.0 meV/Å
point 14
DAV:  14    -0.527062750918E+03   -0.14203E-06   -0.64392E-07  5632   0.852E-03
   1 F= -.52706275E+03 E0= -.52706275E+03  d E =-.200037E-42  mag=    12.0000
  in kB      -6.13404    -5.33641    -4.94338    -0.01975     3.76481    -0.37152
  largest force 3.7 meV/Å
point 15
DAV:  14    -0.527062751334E+03   -0.11234E-07   -0.66997E-08  5632   0.260E-03
   1 F= -.52706275E+03 E0= -.52706275E+03  d E =-.168689E-37  mag=    12.0000
  in kB      -6.13451    -5.33632    -4.94245    -0.01868     3.76435    -0.37179
  largest force 2.4 meV/Å
```

The last point's cell, positions and forces are:

```
  volume of cell :      813.39
      direct lattice vectors                 reciprocal lattice vectors
     6.433862300 -0.000978700 -0.001926100     0.155420098 -0.010482302 -0.019850357
     0.742091100 11.170511500 -0.088502500     0.000006910  0.089344160 -0.022314743
     1.632808300  2.820837900 11.294625700     0.000026558  0.000698296  0.088359445

 POSITION                                       TOTAL-FORCE (eV/Angst)
 -----------------------------------------------------------------------------------
      2.63839      2.83859      1.72050         0.000925     -0.000993     -0.001744
      4.90648      1.58976      2.19467         0.000655     -0.000155      0.000064
      2.07214      8.00931     10.29835        -0.000015      0.001215      0.000196
      4.74715     12.32407      4.93578        -0.000083     -0.000939      0.000670
      3.99733      3.54401      3.99870         0.000162      0.000270      0.000386
      5.22813     10.06747      1.53118        -0.001482     -0.001797      0.000487
      5.90323      5.39201      4.30311        -0.000422     -0.000282     -0.000198
      2.08273      5.17635      4.21827         0.000010      0.000477      0.000596
      1.38900      9.87538      1.12264         0.000540     -0.000123      0.000503
      7.78932     10.83368     11.20968         0.000803     -0.000632     -0.000524
      7.15439      5.26981      6.55149        -0.000066      0.000710      0.000994
      7.15592      7.82175      4.98116        -0.000490     -0.000206     -0.000019
      7.07734      3.06004      3.43527        -0.000788      0.002046     -0.000989
      3.12651     11.07291      2.92008        -0.000213     -0.000721     -0.000510
      4.75556      7.16367      6.06248        -0.000180      0.000619      0.000124
      1.78544      5.56058      1.54926        -0.001827     -0.000606      0.000511
      2.97857      6.74878      8.06970         0.000037      0.000229     -0.000270
      5.16737      9.42093      4.13953        -0.000105     -0.000494     -0.000109
      3.25788      7.71194      4.05385        -0.000158      0.001820     -0.000300
      6.99120      6.06724      9.38638         0.000388      0.000640     -0.000214
      7.07369     11.10045      3.48101        -0.000320      0.000209      0.000086
      4.31735      6.34891     10.15180         0.000710      0.000960     -0.000160
      4.42673      6.26301      2.51808        -0.001026     -0.000611     -0.000102
      2.70212      4.37483      9.27602         0.000072     -0.000185     -0.000377
      2.89532     12.79044      9.82237         0.000360      0.000434     -0.000349
      5.32380      4.05620      9.18970         0.000625      0.000455     -0.000032
      1.98674      2.88354      5.75359        -0.000029     -0.001216     -0.001491
      4.54083      4.37990      0.96122        -0.000403      0.000776      0.000012
      6.25974     12.84636     10.19895         0.000566      0.000337     -0.000326
      5.80385      3.01125      5.89926        -0.000678      0.000876     -0.000026
      5.76603      0.59993      0.02583         0.000554     -0.000077      0.000875
      3.90333      2.33607      7.64719        -0.000107      0.000171      0.000465
      2.39088      0.75910      0.17767         0.000300     -0.000654     -0.000019
      0.26359      2.94161      0.31591        -0.000180      0.001015     -0.000427
      6.59138      7.64011      2.55297         0.000089     -0.000914     -0.000819
      3.83052      4.72988      6.44512        -0.000144      0.000237     -0.000018
      2.55203      9.69066      6.15008         0.000475     -0.000649      0.000410
      5.85247      8.95489      9.08570         0.000446      0.000035     -0.000212
      7.16727     10.63579      6.53960        -0.000001     -0.000224      0.000456
      4.00289      9.92498      9.11251        -0.000640     -0.000038     -0.000305
      3.86690     10.78363      7.28580         0.000732     -0.000911      0.000037
      7.06815     10.53688      8.54291         0.000871     -0.000652      0.000071
      6.15467      6.03949      0.89681         0.001016     -0.000710      0.000824
      0.85684      1.35084      1.85328        -0.001289      0.001518     -0.000474
      4.25294      2.29315      0.02651         0.000632      0.000936      0.000159
      5.26589      5.89025      7.91794        -0.000384     -0.000463      0.000161
      1.74267      9.15093      3.20085         0.000263      0.000025     -0.000425
      2.44818      6.68127      5.94339         0.000610     -0.000542     -0.000630
      3.86969      2.74495      9.66184         0.000079      0.000438      0.000472
      5.08032     11.24137      3.23234        -0.000073     -0.000515     -0.001232
      3.18920      4.58314      2.44709        -0.000590     -0.000875      0.000752
      5.32334      7.38180      4.12300        -0.000313     -0.000966     -0.000270
      6.31334      9.89724     -0.06378        -0.000612      0.000614      0.000499
      3.89921      2.93222      5.81008        -0.000528     -0.000676      0.001083
      2.42133      6.22323      9.83501         0.000505      0.001063      0.000073
      7.10364      4.07923      5.00151         0.000723     -0.000303      0.001608
 -----------------------------------------------------------------------------------
    total drift:                               -0.009030     -0.006745     -0.009368
```

Strain 5 is ε₅ = 1.5%.

```
point 1
DAV:  27    -0.527046379713E+03   -0.22235E-06   -0.80695E-06  8432   0.269E-02
   1 F= -.52704638E+03 E0= -.52704638E+03  d E =-.418891E-11  mag=    11.9998
  in kB      -6.46889    -5.81506    -4.82110     1.30217     0.84799    -8.04312
  largest force 145.6 meV/Å
point 2
DAV:  14    -0.527061869572E+03   -0.15283E-05   -0.30437E-06  7376   0.199E-02
   1 F= -.52706187E+03 E0= -.52706187E+03  d E =-.136690E-55  mag=    12.0000
  in kB      -5.48426    -5.79099    -5.23415     0.25342     0.42154    -3.80718
  largest force 23.9 meV/Å
point 3
DAV:  15    -0.527061828547E+03   -0.12167E-05   -0.30484E-06  6920   0.173E-02
   1 F= -.52706183E+03 E0= -.52706183E+03  d E =-.329249E-39  mag=    12.0000
  in kB      -5.48150    -5.85264    -5.42522     0.21409     0.36656    -3.72878
  largest force 11.0 meV/Å
point 4
DAV:   9    -0.527062137096E+03    0.27056E-05   -0.24611E-05 11328   0.296E-02
   1 F= -.52706214E+03 E0= -.52706214E+03  d E =-.196689E-35  mag=    12.0000
  in kB      -5.46171    -5.79357    -5.27785     0.20867     0.36419    -3.88079
  largest force 12.6 meV/Å
point 5
DAV:  18    -0.527020438789E+03   -0.11434E-05   -0.64490E-06  8176   0.202E-02
   1 F= -.52702044E+03 E0= -.52702044E+03  d E =-.137017E-37  mag=    12.0000
  in kB      -7.11707    -6.51188    -4.77571     0.14315     0.35383    -5.96554
  largest force 163.5 meV/Å
point 6
DAV:  18    -0.527062206801E+03   -0.40762E-06   -0.91895E-06  8768   0.231E-02
   1 F= -.52706221E+03 E0= -.52706221E+03  d E =-.102367E-24  mag=    12.0000
  in kB      -5.60443    -5.89673    -5.33269     0.20039     0.36970    -3.98491
  largest force 9.1 meV/Å
point 7
DAV:  14    -0.527062247286E+03    0.24738E-09   -0.67126E-07  5648   0.842E-03
   1 F= -.52706225E+03 E0= -.52706225E+03  d E =-.486046E-22  mag=    12.0000
  in kB      -5.55467    -5.84000    -5.25919     0.21420     0.38799    -3.96366
  largest force 8.5 meV/Å
point 8
DAV:  14    -0.527062231692E+03   -0.18370E-06   -0.88288E-07  5632   0.102E-02
   1 F= -.52706223E+03 E0= -.52706223E+03  d E =-.595320E-21  mag=    12.0000
  in kB      -5.52098    -5.82937    -5.33195     0.22044     0.39499    -3.88995
  largest force 7.5 meV/Å
point 9
DAV:  14    -0.527062285353E+03   -0.69784E-07   -0.75114E-07  5296   0.976E-03
   1 F= -.52706229E+03 E0= -.52706229E+03  d E =-.177707E-20  mag=    12.0000
  in kB      -5.52091    -5.80935    -5.29345     0.18197     0.38021    -3.90968
  largest force 7.5 meV/Å
point 10
DAV:  14    -0.527062271144E+03   -0.19627E-06   -0.13379E-06  5424   0.112E-02
   1 F= -.52706227E+03 E0= -.52706227E+03  d E =-.358547E-20  mag=    12.0000
  in kB      -5.52754    -5.80211    -5.27260     0.20678     0.40919    -3.94228
  largest force 10.4 meV/Å
point 11
DAV:  14    -0.527062272993E+03   -0.36831E-06   -0.11506E-06  5296   0.110E-02
   1 F= -.52706227E+03 E0= -.52706227E+03  d E =-.801298E-20  mag=    12.0000
  in kB      -5.52395    -5.80303    -5.31895     0.22103     0.40515    -3.91994
  largest force 7.7 meV/Å
point 12
DAV:  14    -0.527062291117E+03    0.66939E-09   -0.80401E-07  5240   0.973E-03
   1 F= -.52706229E+03 E0= -.52706229E+03  d E =-.101795E-19  mag=    12.0000
  in kB      -5.53427    -5.79128    -5.30208     0.18898     0.39913    -3.91898
  largest force 6.4 meV/Å
point 13
DAV:  27    -0.527062291161E+03    0.21176E-05   -0.73046E-06  8184   0.268E-02
   1 F= -.52706229E+03 E0= -.52706229E+03  d E =-.216963E-77  mag=    11.9998
  in kB      -5.57238    -5.82883    -5.34670     0.19182     0.39436    -3.92285
  largest force 6.6 meV/Å
point 14
DAV:  14    -0.527062286494E+03   -0.57844E-07   -0.64172E-07  6784   0.835E-03
   1 F= -.52706229E+03 E0= -.52706229E+03  d E =-.333377E-55  mag=    12.0000
  in kB      -5.51499    -5.77576    -5.25666     0.23201     0.44350    -3.88529
  largest force 6.6 meV/Å
point 15
DAV:  14    -0.527062279337E+03   -0.89683E-07   -0.69569E-07  6032   0.879E-03
   1 F= -.52706228E+03 E0= -.52706228E+03  d E =-.532653E-42  mag=    12.0000
  in kB      -5.49939    -5.76690    -5.26486     0.20549     0.41732    -3.87840
  largest force 8.1 meV/Å
point 16
DAV:  14    -0.527062299198E+03    0.11876E-06   -0.74502E-07  5664   0.937E-03
   1 F= -.52706230E+03 E0= -.52706230E+03  d E =-.297095E-35  mag=    12.0000
  in kB      -5.54206    -5.79994    -5.32835     0.17389     0.38180    -3.90796
  largest force 7.9 meV/Å
point 17
DAV:  14    -0.527062299703E+03   -0.85332E-07   -0.77483E-07  5632   0.886E-03
   1 F= -.52706230E+03 E0= -.52706230E+03  d E =-.754890E-31  mag=    12.0000
  in kB      -5.53828    -5.79926    -5.26983     0.22019     0.41417    -3.90271
  largest force 7.0 meV/Å
point 18
DAV:  14    -0.527062281963E+03   -0.11815E-06   -0.82401E-07  5632   0.101E-02
   1 F= -.52706228E+03 E0= -.52706228E+03  d E =-.338917E-28  mag=    12.0000
  in kB      -5.51262    -5.77983    -5.29333     0.21638     0.41909    -3.88532
  largest force 6.9 meV/Å
point 19
DAV:  14    -0.527062298606E+03   -0.39188E-07   -0.11963E-06  5808   0.108E-02
   1 F= -.52706230E+03 E0= -.52706230E+03  d E =-.653547E-27  mag=    12.0000
  in kB      -5.52839    -5.78101    -5.24903     0.17481     0.37866    -3.85493
  largest force 7.1 meV/Å
point 20
DAV:  14    -0.527062290692E+03   -0.12045E-06   -0.86303E-07  5624   0.101E-02
   1 F= -.52706229E+03 E0= -.52706229E+03  d E =-.139880E-25  mag=    12.0000
  in kB      -5.53337    -5.78911    -5.30261     0.18943     0.39836    -3.92015
  largest force 5.9 meV/Å
point 21
DAV:  14    -0.527062291196E+03   -0.13686E-07   -0.63542E-08  5128   0.252E-03
   1 F= -.52706229E+03 E0= -.52706229E+03  d E =-.129605E-24  mag=    12.0000
  in kB      -5.53385    -5.79043    -5.30255     0.18871     0.39860    -3.91997
  largest force 3.6 meV/Å
```

The last point's cell, positions and forces are:

```
  volume of cell :      813.39
      direct lattice vectors                 reciprocal lattice vectors
     6.433847800 -0.000993200  0.046320500     0.155577137 -0.010333425 -0.020938568
     0.742055700 11.170476100  0.000841800     0.000179307  0.089511520 -0.022986169
     1.717681400  2.905711000 11.328664600    -0.000636135  0.000035600  0.088358979

 POSITION                                       TOTAL-FORCE (eV/Angst)
 -----------------------------------------------------------------------------------
      2.65436      2.84972      1.76000        -0.000128     -0.000635     -0.000343
      4.91992      1.61418      2.24748         0.000625      0.000245     -0.000142
      2.13482      8.08513     10.35923        -0.000709      0.000246      0.000604
      4.77926     12.36272      5.07107        -0.000222     -0.000156     -0.000321
      4.03238      3.57483      4.05635        -0.000532     -0.000178     -0.001218
      5.22922     10.08005      1.67236         0.000154     -0.000460      0.000072
      5.94422      5.41911      4.39790         0.000449     -0.000118      0.000425
      2.12311      5.21412      4.27039         0.000199      0.000618     -0.000541
      1.39085      9.89223      1.20488        -0.000464     -0.000339     -0.000112
      7.86946     10.92713     11.35497        -0.000615      0.000260      0.000517
      7.19586      5.30033      6.64702        -0.000326     -0.000378     -0.001075
      7.19766      7.84488      5.07942         0.000106     -0.000911     -0.000272
      0.69232      3.09825      3.47613         0.000446      0.000330      0.000274
      3.14434     11.10040      3.03982         0.000503     -0.000431      0.000393
      4.79457      7.20240      6.13878        -0.000167      0.000964      0.000476
      1.81032      5.56979      1.58879        -0.001672     -0.001306      0.000192
      3.04189      6.81916      8.12526         0.000722      0.000845      0.000421
      5.21592      9.44301      4.26689         0.000061      0.000207     -0.000187
      3.30221      7.74987      4.11721         0.000089      0.000192     -0.000112
      7.06337      6.14135      9.47272        -0.000076      0.000363      0.000426
      7.09210     11.12839      3.61066        -0.000124      0.000351      0.000002
      4.38803      6.42648     10.21214        -0.000334     -0.000167      0.000620
      4.46140      6.25878      2.60488        -0.000955     -0.000588      0.000336
      2.78717      4.45562      9.33085         0.000424      0.000057      0.000265
      2.96720     12.87683      9.94523         0.000622      0.000402      0.000524
      5.40636      4.12104      9.25146         0.000316      0.000497     -0.000363
      2.02820      2.92219      5.81067         0.000481      0.000143     -0.001540
      4.54762      4.39700      1.00745        -0.001406     -0.000094     -0.001711
      6.33348     12.92517     10.37160         0.000938      0.000985      0.000583
      5.84344      3.03424      5.96974         0.000424     -0.000858     -0.001543
      5.75381      0.60830      0.07309         0.000702      0.000184      0.000625
      3.95601      2.38612      7.71506         0.000365     -0.000475     -0.000750
      2.38483      0.77065      0.20376         0.000312      0.000194     -0.000509
      0.25725      2.94366      0.33927        -0.000471     -0.000067      0.000779
      6.62914      7.65533      2.64565        -0.000860     -0.000501     -0.000753
      3.87903      4.76897      6.50789         0.000970     -0.000251     -0.000678
      2.60908      9.72547      6.24696         0.001686      0.000432     -0.000313
      5.90792      9.03929      9.21310        -0.001322      0.000271     -0.000260
      7.22933     10.68847      6.66181        -0.001099      0.002314     -0.000731
      4.05458     10.00107      9.21804        -0.000584      0.000239      0.000923
      3.91906     10.83197      7.38049        -0.000928      0.000222     -0.000370
      7.11813     10.62414      8.66639        -0.001184      0.001099      0.000870
      6.17939      6.04245      0.98438         0.001391     -0.000147      0.000944
      0.86513      1.37520      1.87771         0.000825      0.001552      0.000935
      4.24636      2.30052      0.07107        -0.000159      0.000966     -0.000425
      5.32247      5.95231      7.99491        -0.000860     -0.000291      0.000388
      1.76459      9.17609      3.28087         0.000882     -0.000397     -0.001232
      2.49163      6.71165      6.00418        -0.000233      0.001476      0.000647
      3.94902      2.82041      9.72689         0.001464     -0.000413      0.000288
      5.09499     11.26470      3.37330         0.000093     -0.000944      0.001812
      3.20781      4.59322      2.49994        -0.002741     -0.002029      0.000350
      5.36102      7.40241      4.20381         0.000968      0.000092     -0.000013
      6.30643      9.90596      0.07221         0.000722     -0.000600      0.000922
      3.94020      2.97006      5.87231        -0.000069      0.000575     -0.000889
      2.49084      6.30160      9.88998        -0.001220     -0.001083      0.000343
      7.14656      4.11096      5.09435         0.002519     -0.002509      0.000447
 -----------------------------------------------------------------------------------
    total drift:                               -0.019372     -0.008277     -0.000366
```

Strain 5 reversed is ε₅ = −1.5%.

```
point 1
DAV:  27    -0.527045488434E+03    0.18319E-05   -0.83392E-06  8488   0.254E-02
   1 F= -.52704549E+03 E0= -.52704549E+03  d E =-.187582E-19  mag=    11.9997
  in kB      -4.58350    -5.47797    -6.54836    -1.25973    -0.77317     8.07166
  largest force 148.1 meV/Å
point 2
DAV:  11    -0.527060955265E+03    0.12846E-06   -0.17702E-05 10976   0.341E-02
   1 F= -.52706096E+03 E0= -.52706096E+03  d E =-.419677E-15  mag=    12.0000
  in kB      -5.72116    -5.55599    -6.10798    -0.08138    -0.37690     3.76457
  largest force 16.7 meV/Å
point 3
DAV:   8    -0.527061204482E+03    0.12890E-05   -0.27922E-05 12304   0.441E-02
   1 F= -.52706120E+03 E0= -.52706120E+03  d E =-.182395E-60  mag=    12.0000
  in kB      -5.73693    -5.43394    -6.00347    -0.16840    -0.39529     3.82563
  largest force 17.6 meV/Å
point 4
DAV:  16    -0.527032055609E+03   -0.14322E-05   -0.57434E-06  8496   0.345E-02
   1 F= -.52703206E+03 E0= -.52703206E+03  d E =-.263016E-50  mag=    12.0000
  in kB      -6.79910    -5.33645    -5.94346    -1.02384    -0.48150     4.65666
  largest force 107.3 meV/Å
point 5
DAV:  16    -0.527060939725E+03    0.21799E-05   -0.47111E-06  8064   0.299E-02
   1 F= -.52706094E+03 E0= -.52706094E+03  d E =-.143549E-35  mag=    12.0000
  in kB      -5.86178    -5.45749    -6.04715    -0.26810    -0.39338     3.97324
  largest force 17.1 meV/Å
point 6
DAV:  14    -0.527061222597E+03   -0.13557E-06   -0.78355E-07  5992   0.989E-03
   1 F= -.52706122E+03 E0= -.52706122E+03  d E =-.394183E-31  mag=    12.0000
  in kB      -5.76238    -5.44378    -6.04371    -0.20384    -0.39290     3.92304
  largest force 8.2 meV/Å
point 7
DAV:  14    -0.527061207045E+03    0.28021E-06   -0.10544E-06  5632   0.112E-02
   1 F= -.52706121E+03 E0= -.52706121E+03  d E =-.486327E-29  mag=    12.0000
  in kB      -5.75421    -5.42401    -6.05971    -0.26125    -0.39961     4.04260
  largest force 15.5 meV/Å
point 8
DAV:  14    -0.527061251480E+03   -0.30348E-07   -0.10326E-06  5392   0.111E-02
   1 F= -.52706125E+03 E0= -.52706125E+03  d E =-.155592E-27  mag=    12.0000
  in kB      -5.75028    -5.43861    -6.05775    -0.21836    -0.39469     3.97796
  largest force 7.4 meV/Å
point 9
DAV:  14    -0.527061259254E+03   -0.18426E-06   -0.13096E-06  5768   0.111E-02
   1 F= -.52706126E+03 E0= -.52706126E+03  d E =-.367198E-26  mag=    12.0000
  in kB      -5.75806    -5.44009    -6.04586    -0.21556    -0.37598     3.93504
  largest force 9.2 meV/Å
point 10
DAV:  26    -0.527061254458E+03    0.21824E-05   -0.27079E-05 11920   0.360E-02
   1 F= -.52706125E+03 E0= -.52706125E+03  d E =-.320024E-23  mag=    12.0000
  in kB      -5.79071    -5.48064    -6.10765    -0.21506    -0.40074     3.97404
  largest force 6.0 meV/Å
point 11
DAV:  14    -0.527061220067E+03   -0.10225E-05   -0.29723E-06  7088   0.151E-02
   1 F= -.52706122E+03 E0= -.52706122E+03  d E =-.181750E-14  mag=    12.0000
  in kB      -5.70079    -5.44396    -6.11241    -0.19220    -0.37332     3.95095
  largest force 9.9 meV/Å
point 12
DAV:  14    -0.527061294271E+03    0.30079E-07   -0.12314E-06  6080   0.109E-02
   1 F= -.52706129E+03 E0= -.52706129E+03  d E =-.133308E-51  mag=    12.0000
  in kB      -5.70800    -5.43122    -6.04126    -0.19122    -0.36235     3.96332
  largest force 5.5 meV/Å
point 13
DAV:  14    -0.527061294839E+03   -0.69849E-08   -0.57231E-08  5632   0.230E-03
   1 F= -.52706129E+03 E0= -.52706129E+03  d E =-.132103E-40  mag=    12.0000
  in kB      -5.70807    -5.43094    -6.04180    -0.19164    -0.36281     3.96320
  largest force 4.5 meV/Å
```

The last point's cell, positions and forces are:

```
  volume of cell :      813.39
      direct lattice vectors                 reciprocal lattice vectors
     6.433876800 -0.000993200 -0.050187500     0.155280544 -0.010333424 -0.018607136
     0.742126500 11.170476100 -0.010289600    -0.000165485  0.089511520 -0.022986066
     1.547935200  2.905711000 11.304172400     0.000689253  0.000035600  0.088359378

 POSITION                                       TOTAL-FORCE (eV/Angst)
 -----------------------------------------------------------------------------------
      2.62193      2.85669      1.73277        -0.000324     -0.000659     -0.000788
      4.89789      1.61405      2.17095        -0.000358     -0.000424     -0.001265
      1.99299      8.10126     10.32599         0.000275     -0.000230      0.000272
      4.72817     12.35300      4.99298        -0.000446     -0.002254     -0.001144
      3.97230      3.56831      4.00680         0.000077      0.000122     -0.001718
      5.23143     10.09489      1.57665         0.000615     -0.000860     -0.000913
      5.86287      5.40801      4.28908         0.000023      0.002205     -0.000698
      2.04559      5.18665      4.22847         0.000448      0.001372     -0.000666
      1.39034      9.89850      1.19203        -0.000472      0.000154     -0.000695
      7.71108     10.94130     11.23105         0.000106      0.001023      0.000415
      7.12027      5.28584      6.52818         0.000194      0.001134      0.001161
      7.12260      7.83663      4.97830         0.000133      0.000842      0.000306
      7.04083      3.07187      3.41175        -0.001677      0.001062     -0.003489
      3.11093     11.09147      2.98643         0.000041     -0.001023     -0.000848
      4.72355      7.18863      6.06046         0.000028      0.000561      0.000139
      1.76428      5.57578      1.56028         0.000478      0.000874     -0.001124
      2.92135      6.81725      8.08272        -0.000022      0.000569      0.001628
      5.13510      9.43528      4.16438         0.000053      0.000472     -0.000192
      3.22420      7.72023      4.07098         0.000241      0.000763     -0.000614
      6.91793      6.15806      9.36645         0.000031      0.000062      0.000614
      7.05798     11.11650      3.52302         0.000070     -0.001149     -0.000748
      4.24318      6.44520     10.16811        -0.000430      0.000170      0.000422
      4.39364      6.29556      2.50251         0.000367      0.000891     -0.001051
      2.62013      4.46716      9.28649        -0.000371      0.000073      0.001149
      2.79270     12.89819      9.90417        -0.000796     -0.000288      0.001876
      5.24014      4.14131      9.20451        -0.000041     -0.000438      0.001729
      1.96016      2.89980      5.76561        -0.000680     -0.000628      0.000108
      4.53443      4.38749      0.97644         0.000311     -0.000347     -0.001270
      6.16156     12.92612     10.26282         0.000662     -0.000038      0.000807
      5.77602      3.03198      5.89577         0.000771     -0.000510      0.000250
      5.75745      0.62217     -0.00825         0.000198     -0.001617     -0.000343
      3.86087      2.37947      7.66158        -0.000163     -0.001202      0.002742
      2.38946      0.76964      0.17636        -0.000591     -0.000620      0.000203
      0.26469      2.95817      0.32587        -0.000003     -0.000431     -0.000282
      6.56650      7.65102      2.55311         0.000288      0.000751     -0.000478
      3.79604      4.75468      6.45357        -0.000016      0.001697      0.001096
      2.48468      9.70290      6.22752        -0.000497     -0.000544      0.000944
      5.79047      9.06277      9.14929        -0.000511      0.000435      0.000185
      7.09328     10.65141      6.55180         0.000640     -0.000833      0.000833
      3.94570     10.04014      9.17604        -0.000494     -0.000250     -0.000181
      3.79043     10.84228      7.32427        -0.000288     -0.000391      0.000765
      7.00431     10.63317      8.55525        -0.000466     -0.000441     -0.000249
      6.13450      6.05094      0.87190        -0.001511      0.001655     -0.001472
      0.84749      1.37038      1.86258         0.001082     -0.004063     -0.001714
      4.24697      2.31175      0.02143         0.001536     -0.001154     -0.001991
      5.21544      5.94737      7.91218         0.000492      0.001613      0.000589
      1.71316      9.16895      3.26364        -0.000642     -0.000352      0.000879
      2.41370      6.68786      5.95632        -0.000570      0.003061      0.001194
      3.77761      2.83320      9.67014        -0.000080     -0.000514     -0.001051
      5.06471     11.26733      3.28519        -0.000014     -0.000381      0.001144
      3.17175      4.60405      2.45409         0.000857      0.000005      0.001536
      5.29060      7.39794      4.11513         0.000378      0.000832      0.001501
      6.30667      9.91889     -0.02865         0.000244      0.000153      0.000098
      3.87197      2.95415      5.81585        -0.000196      0.000174      0.000577
      2.34899      6.31680      9.85437         0.000385     -0.000765     -0.000987
      7.06937      4.09394      4.97769         0.000633     -0.000321      0.000808
 -----------------------------------------------------------------------------------
    total drift:                                0.000272      0.006604     -0.004775
```

Strain 6 is ε₆ = 1.5%.

```
point 1
DAV:  27    -0.527044973629E+03    0.25152E-05   -0.11114E-05  9104   0.271E-02
   1 F= -.52704497E+03 E0= -.52704497E+03  d E =-.740822E-29  mag=    11.9997
  in kB      -5.61827    -5.73422    -5.40632    -8.32610    -0.28739     1.32222
  largest force 181.1 meV/Å
point 2
DAV:  12    -0.527061544975E+03   -0.13741E-05   -0.14491E-05 10088   0.381E-02
   1 F= -.52706154E+03 E0= -.52706154E+03  d E =-.619519E-55  mag=    12.0000
  in kB      -5.04791    -5.86260    -5.37196    -2.92801    -0.08717    -0.02305
  largest force 88.5 meV/Å
point 3
DAV:  12    -0.527061885273E+03   -0.10626E-05   -0.75405E-06  9016   0.359E-02
   1 F= -.52706189E+03 E0= -.52706189E+03  d E =-.323470E-37  mag=    12.0000
  in kB      -5.25218    -5.68715    -5.32569    -2.93543     0.15772     0.39191
  largest force 59.2 meV/Å
point 4
DAV:  11    -0.527064135234E+03   -0.31255E-06   -0.79307E-06  8368   0.272E-02
   1 F= -.52706414E+03 E0= -.52706414E+03  d E =-.704689E-35  mag=    12.0000
  in kB      -5.38949    -5.76529    -5.24305    -3.53413    -0.06294     0.35769
  largest force 8.3 meV/Å
point 5
DAV:  14    -0.527064150196E+03   -0.81316E-07   -0.14720E-06  6032   0.115E-02
   1 F= -.52706415E+03 E0= -.52706415E+03  d E =-.226991E-32  mag=    12.0000
  in kB      -5.31072    -5.73443    -5.23261    -3.39193    -0.09657     0.26352
  largest force 18.3 meV/Å
point 6
DAV:  14    -0.527064253137E+03   -0.15451E-06   -0.11504E-06  5632   0.113E-02
   1 F= -.52706425E+03 E0= -.52706425E+03  d E =-.105627E-29  mag=    12.0000
  in kB      -5.31274    -5.71221    -5.20893    -3.40589    -0.06569     0.29697
  largest force 6.2 meV/Å
point 7
DAV:  14    -0.527064249980E+03   -0.21816E-06   -0.11902E-06  5688   0.108E-02
   1 F= -.52706425E+03 E0= -.52706425E+03  d E =-.151010E-26  mag=    12.0000
  in kB      -5.29785    -5.75023    -5.29128    -3.39862    -0.04655     0.31360
  largest force 4.6 meV/Å
point 8
DAV:  14    -0.527064285573E+03   -0.62348E-07   -0.94382E-07  5512   0.108E-02
   1 F= -.52706429E+03 E0= -.52706429E+03  d E =-.651544E-25  mag=    12.0000
  in kB      -5.32980    -5.76985    -5.27931    -3.36379    -0.05326     0.31216
  largest force 4.9 meV/Å
point 9
DAV:  27    -0.527064250134E+03    0.14778E-05   -0.96648E-06  8688   0.267E-02
   1 F= -.52706425E+03 E0= -.52706425E+03  d E =-.124539E-13  mag=    11.9998
  in kB      -5.33637    -5.78748    -5.33467    -3.39663    -0.05168     0.31225
  largest force 4.5 meV/Å
point 10
DAV:  14    -0.527064267737E+03   -0.73851E-07   -0.14403E-06  6960   0.115E-02
   1 F= -.52706427E+03 E0= -.52706427E+03  d E =-.661041E-57  mag=    12.0000
  in kB      -5.32487    -5.72704    -5.21918    -3.37919    -0.02065     0.31455
  largest force 5.8 meV/Å
point 11
DAV:  14    -0.527064266209E+03   -0.26515E-06   -0.11180E-06  6016   0.107E-02
   1 F= -.52706427E+03 E0= -.52706427E+03  d E =-.140334E-42  mag=    12.0000
  in kB      -5.29340    -5.73934    -5.25939    -3.37083    -0.02443     0.30526
  largest force 6.9 meV/Å
point 12
DAV:  14    -0.527064286049E+03    0.17222E-07   -0.73085E-07  5632   0.994E-03
   1 F= -.52706429E+03 E0= -.52706429E+03  d E =-.370769E-35  mag=    12.0000
  in kB      -5.30741    -5.74522    -5.25365    -3.39041    -0.05293     0.31405
  largest force 6.4 meV/Å
point 13
DAV:  14    -0.527064236187E+03   -0.15359E-06   -0.11692E-06  5680   0.107E-02
   1 F= -.52706424E+03 E0= -.52706424E+03  d E =-.242465E-29  mag=    12.0000
  in kB      -5.32455    -5.77980    -5.29918    -3.40485    -0.04260     0.32367
  largest force 5.9 meV/Å
point 14
DAV:  14    -0.527064296223E+03   -0.16322E-06   -0.86699E-07  5656   0.980E-03
   1 F= -.52706430E+03 E0= -.52706430E+03  d E =-.133009E-25  mag=    12.0000
  in kB      -5.31695    -5.75846    -5.26828    -3.38039    -0.02985     0.31094
  largest force 6.0 meV/Å
point 15
DAV:  14    -0.527064268895E+03   -0.68474E-07   -0.67507E-07  5360   0.812E-03
   1 F= -.52706427E+03 E0= -.52706427E+03  d E =-.925061E-23  mag=    12.0000
  in kB      -5.31620    -5.75564    -5.29045    -3.39131    -0.05153     0.30532
  largest force 5.9 meV/Å
point 16
DAV:  14    -0.527064269089E+03   -0.47512E-08   -0.72038E-08  5248   0.270E-03
   1 F= -.52706427E+03 E0= -.52706427E+03  d E =-.306832E-20  mag=    12.0000
  in kB      -5.31608    -5.75731    -5.29079    -3.39162    -0.05169     0.30651
  largest force 2.9 meV/Å
```

The last point's cell, positions and forces are:

```
  volume of cell :      813.39
      direct lattice vectors                 reciprocal lattice vectors
     6.433854900  0.047260800 -0.001933500     0.155506345 -0.011499722 -0.019771739
     0.825869700 11.176041800 -0.004723900    -0.000664464  0.089516503 -0.022984825
     1.654601100  2.917957100 11.316418500     0.000026292  0.000035403  0.088354208

 POSITION                                       TOTAL-FORCE (eV/Angst)
 -----------------------------------------------------------------------------------
      2.65710      2.88789      1.75476         0.000376      0.000625     -0.000558
      4.91840      1.65421      2.20724         0.000583      0.000158      0.000024
      2.10083      8.11015     10.33840         0.000079     -0.000204     -0.000213
      4.86728     12.39505      5.02998        -0.001361     -0.000456      0.000365
      4.04742      3.60641      4.03618        -0.000841     -0.000177     -0.000341
      5.33614     10.13229      1.61800         0.000325     -0.000197     -0.000061
      5.93408      5.45630      4.35400        -0.000696     -0.000856     -0.001637
      2.11204      5.20942      4.24677        -0.000472     -0.000013      0.000139
      1.50100      9.88657      1.19326         0.000327      0.001924      0.000476
      7.92205     10.99520     11.28263         0.001919      0.000692      0.000167
      7.20180      5.34557      6.59128        -0.001477     -0.000423      0.000113
      7.20743      7.89013      5.03072        -0.000331     -0.000473      0.000185
      7.10003      3.12578      3.48025         0.001239      0.000586     -0.001467
      3.20730     11.12203      3.01164        -0.000066     -0.000226     -0.000098
      4.80485      7.23442      6.10609        -0.000672     -0.000198      0.000078
      1.82919      5.59890      1.57250        -0.000327      0.000014     -0.000562
      3.01610      6.84151      8.10367        -0.000344     -0.000295     -0.000054
      5.21936      9.47998      4.20903         0.000214     -0.000313     -0.000562
      3.31325      7.74771      4.10303        -0.000732      0.000630      0.000531
      7.02780      6.20154      9.42389        -0.000213     -0.000250      0.000295
      7.15134     11.16178      3.56623         0.000084      0.000644      0.001121
      4.35214      6.46711     10.18700        -0.000170      0.000073     -0.000452
      4.47553      6.31288      2.54940        -0.000329      0.001016     -0.001041
      2.74128      4.48259      9.30286         0.000604     -0.000262      0.000361
      3.01216     12.91761      9.92209         0.000989      0.000771      0.000401
      5.36275      4.17026      9.22616         0.000926     -0.000425     -0.000280
      2.04067      2.92507      5.79251        -0.000682      0.001150      0.001664
      4.57021      4.42813      0.98328         0.000365      0.000214      0.000105
      6.38234     12.98087     10.31677         0.000451     -0.000388      0.000827
      5.85471      3.07511      5.94364        -0.000222     -0.002035     -0.002096
      5.78276      0.65952      0.03864        -0.000586      0.000373      0.000140
      3.95424      2.39988      7.68936         0.000876     -0.000016      0.000598
      2.40401      0.79494      0.19101         0.000771     -0.000114     -0.000372
      0.28382      2.95392      0.33171        -0.000050     -0.000228     -0.000256
      6.64314      7.70181      2.60282        -0.000263      0.000011      0.000087
      3.87977      4.78944      6.48690         0.000540     -0.000269     -0.000069
      2.58877      9.73524      6.23335        -0.000110     -0.000008      0.000356
      5.89094      9.09239      9.17650         0.000158     -0.000279      0.000082
      7.19374     10.72012      6.60179         0.000305     -0.000058      0.000136
      4.03551     10.05005      9.19141        -0.000011      0.000026     -0.000067
      3.88425     10.87285      7.34960        -0.000119     -0.000137      0.000297
      7.09165     10.67790      8.60588         0.000005      0.000117      0.000240
      6.19276      6.09927      0.92663         0.001359     -0.000014      0.000159
      0.87019      1.38679      1.87663        -0.000565     -0.000027     -0.000557
      4.26202      2.33915      0.04483        -0.000958     -0.000153     -0.000359
      5.31300      5.99101      7.95545        -0.000150     -0.000337      0.000081
      1.79951      9.17187      3.26891        -0.000267      0.000134      0.000933
      2.49795      6.70800      5.98151        -0.000322     -0.000294      0.000040
      3.90720      2.85922      9.69812         0.000750     -0.000025     -0.000020
      5.15895     11.30757      3.31955         0.000034     -0.000312      0.000015
      3.23435      4.62970      2.47725         0.000449      0.000877      0.000107
      5.37645      7.44205      4.16462        -0.000892     -0.000168      0.000072
      6.41865      9.96080      0.01818        -0.000363      0.000268     -0.000143
      3.95173      2.98974      5.84757         0.000076      0.000096      0.000786
      2.45749      6.32725      9.87056         0.000035     -0.000365      0.000246
      7.14504      4.15174      5.04274        -0.000250     -0.000401      0.000038
 -----------------------------------------------------------------------------------
    total drift:                                0.001876     -0.000247      0.000106
```

Strain 6 reversed is ε₆ = −1.5%.

```
point 1
DAV:  26    -0.527044525198E+03    0.16149E-05   -0.26855E-05 12296   0.299E-02
   1 F= -.52704453E+03 E0= -.52704453E+03  d E =-.900442E-11  mag=    11.9999
  in kB      -5.45108    -5.37513    -6.16591     8.40142     0.34733    -1.23368
  largest force 180.2 meV/Å
point 2
DAV:  15    -0.527063159577E+03    0.11101E-05   -0.19924E-06  7208   0.178E-02
   1 F= -.52706316E+03 E0= -.52706316E+03  d E =-.896825E-11  mag=    12.0000
  in kB      -6.07085    -5.22357    -5.91235     3.35828    -0.06925    -0.19090
  largest force 20.9 meV/Å
point 3
DAV:  11    -0.527063509990E+03   -0.27936E-05   -0.93772E-06  8560   0.305E-02
   1 F= -.52706351E+03 E0= -.52706351E+03  d E =-.422520E-50  mag=    12.0000
  in kB      -5.92387    -5.24347    -5.99590     3.23525    -0.04055    -0.15753
  largest force 12.4 meV/Å
point 4
DAV:   9    -0.527063589356E+03    0.14366E-05   -0.21087E-05 11464   0.322E-02
   1 F= -.52706359E+03 E0= -.52706359E+03  d E =-.635849E-43  mag=    12.0000
  in kB      -5.93013    -5.29114    -5.92567     3.37610    -0.01232    -0.14626
  largest force 15.3 meV/Å
point 5
DAV:  14    -0.527063607036E+03   -0.15624E-06   -0.10115E-06  5632   0.110E-02
   1 F= -.52706361E+03 E0= -.52706361E+03  d E =-.141276E-34  mag=    12.0000
  in kB      -6.00709    -5.42237    -6.06105     3.44199    -0.02228    -0.14315
  largest force 7.7 meV/Å
point 6
DAV:  14    -0.527063648766E+03   -0.20349E-06   -0.87186E-07  5632   0.992E-03
   1 F= -.52706365E+03 E0= -.52706365E+03  d E =-.827625E-30  mag=    12.0000
  in kB      -6.00821    -5.37841    -6.06653     3.42133    -0.06838    -0.12548
  largest force 9.6 meV/Å
point 7
DAV:  14    -0.527063640787E+03   -0.14102E-06   -0.91597E-07  5632   0.103E-02
   1 F= -.52706364E+03 E0= -.52706364E+03  d E =-.485745E-27  mag=    12.0000
  in kB      -5.97502    -5.36129    -6.04408     3.43068    -0.01906    -0.15278
  largest force 8.3 meV/Å
point 8
DAV:  14    -0.527063666669E+03   -0.72316E-07   -0.10048E-06  5384   0.105E-02
   1 F= -.52706367E+03 E0= -.52706367E+03  d E =-.397134E-25  mag=    12.0000
  in kB      -5.99485    -5.38801    -6.02481     3.42740    -0.01757    -0.14246
  largest force 8.0 meV/Å
point 9
DAV:  14    -0.527063646858E+03    0.40316E-07   -0.10020E-06  5680   0.102E-02
   1 F= -.52706365E+03 E0= -.52706365E+03  d E =-.836137E-24  mag=    12.0000
  in kB      -5.99109    -5.36916    -6.08002     3.44072    -0.04536    -0.14808
  largest force 6.9 meV/Å
point 10
DAV:  14    -0.527063668420E+03   -0.99513E-07   -0.13089E-06  5568   0.123E-02
   1 F= -.52706367E+03 E0= -.52706367E+03  d E =-.623732E-23  mag=    12.0000
  in kB      -6.00167    -5.38927    -6.06597     3.44638    -0.02904    -0.14024
  largest force 9.2 meV/Å
point 11
DAV:  27    -0.527063644345E+03    0.14676E-05   -0.86278E-06  8512   0.263E-02
   1 F= -.52706364E+03 E0= -.52706364E+03  d E =-.518594E-13  mag=    11.9997
  in kB      -6.02897    -5.40768    -6.12357     3.44238    -0.05069    -0.15018
  largest force 4.7 meV/Å
point 12
DAV:  14    -0.527063645803E+03   -0.75204E-07   -0.57867E-07  6784   0.765E-03
   1 F= -.52706365E+03 E0= -.52706365E+03  d E =-.274980E-60  mag=    12.0000
  in kB      -5.99154    -5.37031    -6.08304     3.44128    -0.04556    -0.14807
  largest force 3.5 meV/Å
```

The last point's cell, positions and forces are:

```
  volume of cell :      813.39
      direct lattice vectors                 reciprocal lattice vectors
     6.433869700 -0.049247200 -0.001933500     0.155351337 -0.009168289 -0.019771740
     0.658312500 11.164910400 -0.004723900     0.000678286  0.089516607 -0.022984824
     1.611015500  2.893464900 11.316418500     0.000026826  0.000035801  0.088354208

 POSITION                                       TOTAL-FORCE (eV/Angst)
 -----------------------------------------------------------------------------------
      2.61925      2.81739      1.73610        -0.000296     -0.000758      0.001423
      4.90031      1.57427      2.20997         0.000206      0.001793      0.001925
      2.02616      8.07441     10.34798        -0.000026     -0.000529      0.000206
      4.63858     12.32178      5.03293        -0.000277      0.001349     -0.000354
      3.95642      3.53823      4.02427         0.000496      0.000378      0.001090
      5.12511     10.04421      1.63127         0.000761     -0.001537      0.000802
      5.87062      5.37235      4.33548         0.000988     -0.000597     -0.000050
      2.05577      5.19421      4.25104         0.001324     -0.000696      0.000220
      1.28074      9.90248      1.20896         0.001831     -0.000033      0.000108
      7.65798     10.87307     11.30704        -0.000965     -0.000390     -0.001487
      7.11382      5.24066      6.58422        -0.000632     -0.000559     -0.001427
      7.11086      7.79239      5.02937         0.000838     -0.000741     -0.000324
      0.63351      3.09855      3.45122         0.000825     -0.000664      0.000747
      3.04871     11.07055      3.01368         0.000066      0.001380      0.001876
      4.71173      7.15961      6.09510        -0.000117     -0.001436     -0.001228
      1.74389      5.54805      1.57297         0.000216      0.000112      0.002422
      2.94743      6.79524      8.10482        -0.000216     -0.000418     -0.001925
      5.13217      9.39926      4.22201        -0.000520      0.000029      0.000530
      3.21209      7.72357      4.08670        -0.000273     -0.000945      0.000552
      6.95432      6.09607      9.41469        -0.000220      0.000747     -0.000369
      6.99893     11.08575      3.56930         0.000043      0.000277      0.000984
      4.28015      6.40200     10.19171         0.000328      0.000232     -0.000437
      4.37734      6.24085      2.55817         0.000570     -0.002318      0.000926
      2.66813      4.43873      9.31409        -0.000176     -0.000126     -0.001494
      2.75442     12.85484      9.93302        -0.000809      0.001895     -0.002838
      5.28694      4.09127      9.22845         0.000351      0.000780     -0.002470
      1.94715      2.89817      5.78052         0.000567      0.000913     -0.000375
      4.50828      4.35662      0.99718        -0.000954      0.000679      0.000661
      6.11843     12.87127     10.31611        -0.000851      0.000642      0.000871
      5.76434      2.99190      5.91906         0.000325     -0.000076      0.000341
      5.73359      0.57012      0.02741        -0.000331      0.001463      0.001529
      3.86057      2.36701      7.68475         0.000302      0.000561     -0.001685
      2.37277      0.74325      0.18843        -0.000107      0.001403     -0.000234
      0.23837      2.94701      0.33290         0.000145      0.001252      0.001375
      6.55127      7.60268      2.59803        -0.001225      0.000047      0.000015
      3.79585      4.73579      6.47323         0.000454     -0.001277     -0.000809
      2.50401      9.69509      6.24130        -0.000984      0.000017     -0.000282
      5.80611      9.00413      9.18523        -0.001345      0.000032     -0.000196
      7.12834     10.62099      6.61440         0.000391      0.001023     -0.000040
      3.96281      9.98445      9.20290         0.000381     -0.000749     -0.000677
      3.82530     10.80016      7.35766         0.000135      0.001313     -0.000676
      7.02897     10.57539      8.61883         0.000838      0.000186     -0.000479
      6.11864      5.99471      0.92967         0.001512     -0.001397      0.002035
      0.84264      1.35722      1.86179         0.000251     -0.000052      0.001941
      4.23312      2.27207      0.04682         0.000177      0.002219      0.002092
      5.22587      5.90969      7.95193        -0.000421     -0.000953     -0.002600
      1.67498      9.17234      3.27935        -0.000844     -0.000709      0.000354
      2.40630      6.69327      5.98035        -0.000204     -0.002753     -0.001209
      3.82342      2.79358      9.69767         0.000669      0.000312     -0.001580
      5.00088     11.22569      3.33919        -0.000303      0.000997      0.000472
      3.14148      4.56740      2.47444        -0.000511     -0.000849      0.001686
      5.27327      7.35887      4.15581         0.000206     -0.001251      0.000364
      6.19786      9.86347      0.02812        -0.001239     -0.000288     -0.000040
      3.85986      2.93644      5.83793        -0.000753      0.000415     -0.002282
      2.38301      6.28969      9.87350         0.000210      0.000414     -0.000439
      7.07065      4.05500      5.02765        -0.000806     -0.000759      0.000459
 -----------------------------------------------------------------------------------
    total drift:                               -0.015639     -0.003317      0.006099
```

### From the stresses to their changes

With a finite basis, VASP's normal stresses carry an offset, which its energies don't, and which falls as one over the volume. It can be read from any strain that changes the volume, provided that both its cells settled and stayed in the same state. Between the two signs, Simpson's rule gives the work per volume as (σ₊ + 4σ₀ + σ₋)·ε/3, and the excess of that over the rise in energy per volume, divided by the change in relative volume, is the offset.

| strain | work (MPa) | rise in energy (MPa) | change in relative volume | offset (GPa) |
| --- | --- | --- | --- | --- |
| 1 | 11.17 | 0.24 | 0.020 | 0.546 |
| 2 | 11.29 | -0.04 | 0.020 | 0.567 |
| 3 | 11.40 | 0.21 | 0.020 | 0.560 |

Their median, 0.560 GPa, times the unstrained volume over the cell's own, is taken off every normal stress from here on. The values span 0.020 GPa. That leaves the unstrained cell with a stress of 0.008 0.010 0.020 -0.006 -0.002 -0.002 GPa.

Strain 1. Less the offset, the relaxed stress is 1.077 0.455 0.414 -0.030 -0.005 -0.023 GPa, and the opposite strain's -1.118 -0.476 -0.415 0.028 0.006 0.021. Half their difference is 1.098 0.466 0.414 -0.029 -0.005 -0.022 GPa. From the first points, with the atoms clamped, it is 1.930 0.612 0.578 -0.080 0.063 0.007 GPa. The atoms relaxed away from where the strain put them. Taking half the difference between the two signs, the root mean square and the largest shift of each element are, in mÅ: F 13.4 and 25.4; S 15.0 and 18.7; Ca 10.0 and 17.7; Sc 9.2 and 12.1; Cr 7.3 and 11.4.

Strain 2. Less the offset, the relaxed stress is 0.459 0.747 0.437 0.016 0.008 0.008 GPa, and the opposite strain's -0.473 -0.756 -0.425 -0.020 -0.016 -0.015. Half their difference is 0.466 0.751 0.431 0.018 0.012 0.011 GPa. From the first points, with the atoms clamped, it is 0.610 1.751 0.618 0.045 0.011 0.014 GPa. The atoms relaxed away from where the strain put them. Taking half the difference between the two signs, the root mean square and the largest shift of each element are, in mÅ: F 17.0 and 31.7; S 14.6 and 20.1; Ca 17.6 and 26.8; Sc 12.2 and 16.6; Cr 13.6 and 17.9.

Strain 3. Less the offset, the relaxed stress is 0.411 0.424 0.924 0.047 -0.030 -0.026 GPa, and the opposite strain's -0.410 -0.440 -0.943 -0.059 0.023 0.024. Half their difference is 0.411 0.432 0.933 0.053 -0.027 -0.025 GPa. From the first points, with the atoms clamped, it is 0.582 0.624 1.915 -0.012 -0.057 -0.024 GPa. The atoms relaxed away from where the strain put them. Taking half the difference between the two signs, the root mean square and the largest shift of each element are, in mÅ: F 17.1 and 41.2; S 17.3 and 31.2; Ca 9.9 and 14.8; Sc 14.6 and 23.5; Cr 8.8 and 13.7.

Strain 4. Less the offset, the relaxed stress is -0.036 0.022 0.084 0.374 -0.042 0.002 GPa, and the opposite strain's 0.054 -0.026 -0.065 -0.376 0.037 0.002. Half their difference is -0.045 0.024 0.074 0.375 -0.040 0.000 GPa. From the first points, with the atoms clamped, it is -0.122 0.064 -0.020 0.853 -0.081 0.032 GPa. The atoms relaxed away from where the strain put them. Taking half the difference between the two signs, the root mean square and the largest shift of each element are, in mÅ: F 16.5 and 27.8; S 28.4 and 40.1; Ca 15.4 and 28.9; Sc 16.1 and 22.4; Cr 17.4 and 19.8.

Strain 5. Less the offset, the relaxed stress is -0.006 0.019 -0.029 -0.040 0.392 -0.019 GPa, and the opposite strain's 0.011 -0.017 0.044 0.036 -0.396 0.019. Half their difference is -0.009 0.018 -0.037 -0.038 0.394 -0.019 GPa. From the first points, with the atoms clamped, it is 0.094 0.017 -0.086 -0.081 0.806 -0.128 GPa. The atoms relaxed away from where the strain put them. Taking half the difference between the two signs, the root mean square and the largest shift of each element are, in mÅ: F 13.9 and 29.6; S 20.0 and 26.2; Ca 11.3 and 18.9; Sc 10.2 and 14.5; Cr 9.7 and 12.6.

Strain 6. Less the offset, the relaxed stress is -0.028 0.016 -0.031 0.005 -0.031 0.339 GPa, and the opposite strain's 0.039 -0.023 0.049 0.005 0.015 -0.344. Half their difference is -0.034 0.019 -0.040 0.000 -0.023 0.342 GPa. From the first points, with the atoms clamped, it is 0.008 0.018 -0.038 0.032 -0.128 0.836 GPa. The atoms relaxed away from where the strain put them. Taking half the difference between the two signs, the root mean square and the largest shift of each element are, in mÅ: F 21.1 and 51.6; S 42.0 and 52.5; Ca 10.4 and 15.7; Sc 14.2 and 21.1; Cr 23.2 and 36.4.

### Checks

The energies give a second estimate of each strain's stiffness, ε·Cε/|ε|², which owes nothing to the stresses. It can be much noisier, since the number of plane waves changes in steps with the cell, and so is only a check against gross errors. The sag is the work done on a cell, by the trapezoid rule, less its rise in energy, as a mean over the two signs. It is near zero if the response is linear, and large if the atoms or electrons fell into another state.

| strain | stiffness from the stresses (GPa) | from the energies (GPa) | mean sag (meV/atom) | largest shift of an atom (mÅ) | largest stress that the fit misses (GPa) |
| --- | --- | --- | --- | --- | --- |
| 1 | 109.8 | 109.4 | 0.002 | 27.1 | 0.002 |
| 2 | 75.1 | 72.2 | 0.013 | 33.9 | 0.001 |
| 3 | 93.3 | 91.6 | 0.008 | 44.2 | 0.002 |
| 4 | 25.0 | 24.4 | 0.006 | 41.8 | 0.002 |
| 5 | 26.3 | 25.7 | 0.005 | 34.5 | 0.002 |
| 6 | 22.8 | 21.9 | 0.008 | 58.1 | 0.002 |

To test the k-mesh, strain 1's relaxed cells were calculated again on a 4×2×2 mesh, without relaxing further. Less the offset, the stress came out, in GPa, as:

```
strain 1          1.0781 0.4557 0.4126 -0.0297 -0.0060 -0.0228
strain 1 reversed -1.1147 -0.4753 -0.4154 0.0287 0.0054 0.0214
```

Divided by the strain's smallest component, 1%, the change in half their difference moves a constant by at most 0.12 GPa.

To test the strain's size, strain 6 was repeated at half of it.

For ε₆ = 0.75%, the points were:

```
point 1
DAV:  25    -0.527068766442E+03   -0.33909E-06   -0.12817E-05  9304   0.435E-02
   1 F= -.52706877E+03 E0= -.52706877E+03  d E =-.102041E-23  mag=    12.0002
  in kB      -5.62254    -5.68637    -5.55467    -4.15885    -0.11705     0.66246
  largest force 91.1 meV/Å
point 2
DAV:  11    -0.527072620965E+03   -0.24219E-05   -0.96669E-06  9288   0.290E-02
   1 F= -.52707262E+03 E0= -.52707262E+03  d E =-.749630E-11  mag=    12.0000
  in kB      -5.36352    -5.72632    -5.43615    -1.45858    -0.04499    -0.04947
  largest force 41.5 meV/Å
point 3
DAV:  11    -0.527073290506E+03   -0.81219E-06   -0.48193E-06  8040   0.251E-02
   1 F= -.52707329E+03 E0= -.52707329E+03  d E =-.357144E-49  mag=    12.0000
  in kB      -5.48269    -5.68680    -5.52015    -1.32356     0.11073     0.14488
  largest force 19.7 meV/Å
point 4
DAV:   8    -0.527073702576E+03   -0.97887E-06   -0.12341E-05  9480   0.305E-02
   1 F= -.52707370E+03 E0= -.52707370E+03  d E =-.118834E-46  mag=    12.0000
  in kB      -5.54921    -5.72165    -5.52520    -1.74834     0.01058     0.19032
  largest force 11.0 meV/Å
point 5
DAV:  14    -0.527073083441E+03   -0.93675E-06   -0.23966E-06  6208   0.159E-02
   1 F= -.52707308E+03 E0= -.52707308E+03  d E =-.632072E-42  mag=    12.0000
  in kB      -5.57862    -5.79995    -5.50738    -1.97520    -0.07083     0.11968
  largest force 18.5 meV/Å
point 6
DAV:  14    -0.527073687383E+03   -0.13903E-06   -0.14565E-06  5960   0.127E-02
   1 F= -.52707369E+03 E0= -.52707369E+03  d E =-.330101E-36  mag=    12.0000
  in kB      -5.52401    -5.72428    -5.49447    -1.76097     0.00316     0.14867
  largest force 8.2 meV/Å
point 7
DAV:  14    -0.527073743382E+03   -0.23036E-07   -0.42928E-07  5608   0.643E-03
   1 F= -.52707374E+03 E0= -.52707374E+03  d E =-.136499E-30  mag=    12.0000
  in kB      -5.52468    -5.74699    -5.51193    -1.68874     0.00675     0.14243
  largest force 4.7 meV/Å
point 8
DAV:  14    -0.527073705605E+03   -0.40389E-07   -0.63586E-07  5440   0.808E-03
   1 F= -.52707371E+03 E0= -.52707371E+03  d E =-.140593E-25  mag=    12.0000
  in kB      -5.54373    -5.76677    -5.53655    -1.70095     0.00307     0.15496
  largest force 6.5 meV/Å
point 9
DAV:  14    -0.527073724120E+03   -0.81702E-07   -0.74472E-07  5320   0.826E-03
   1 F= -.52707372E+03 E0= -.52707372E+03  d E =-.978886E-25  mag=    12.0000
  in kB      -5.54458    -5.75020    -5.50752    -1.75465    -0.01550     0.15645
  largest force 5.6 meV/Å
point 10
DAV:  14    -0.527073724477E+03   -0.12762E-07   -0.75764E-08  5128   0.275E-03
   1 F= -.52707372E+03 E0= -.52707372E+03  d E =-.378297E-24  mag=    12.0000
  in kB      -5.54547    -5.75151    -5.50774    -1.75433    -0.01536     0.15582
  largest force 2.9 meV/Å
```

For ε₆ = −0.75%, the points were:

```
point 1
DAV:  27    -0.527069147185E+03    0.15430E-05   -0.42914E-06  7656   0.263E-02
   1 F= -.52706915E+03 E0= -.52706915E+03  d E =-.783484E-15  mag=    11.9996
  in kB      -5.62948    -5.59231    -6.02420     4.20662     0.20039    -0.60981
  largest force 89.4 meV/Å
point 2
DAV:  11    -0.527073939339E+03   -0.25359E-05   -0.11631E-05  9504   0.261E-02
   1 F= -.52707394E+03 E0= -.52707394E+03  d E =-.624734E-11  mag=    12.0000
  in kB      -5.86211    -5.50500    -5.80030     1.72753     0.01291    -0.06867
  largest force 12.0 meV/Å
point 3
DAV:  11    -0.527073988166E+03   -0.14791E-05   -0.50443E-06  7976   0.224E-02
   1 F= -.52707399E+03 E0= -.52707399E+03  d E =-.147803E-52  mag=    12.0000
  in kB      -5.79143    -5.53185    -5.92881     1.71847    -0.00503    -0.07676
  largest force 11.6 meV/Å
point 4
DAV:   9    -0.527074039604E+03    0.22858E-05   -0.13145E-05  9856   0.291E-02
   1 F= -.52707404E+03 E0= -.52707404E+03  d E =-.699186E-46  mag=    12.0000
  in kB      -5.76193    -5.48743    -5.80658     1.75854     0.00246    -0.07708
  largest force 10.1 meV/Å
point 5
DAV:  14    -0.527073820535E+03   -0.14900E-06   -0.16593E-06  5944   0.114E-02
   1 F= -.52707382E+03 E0= -.52707382E+03  d E =-.923335E-39  mag=    12.0000
  in kB      -5.85581    -5.53149    -5.78234     1.72438    -0.00710    -0.03141
  largest force 14.5 meV/Å
point 6
DAV:  14    -0.527074039821E+03    0.47070E-06   -0.10127E-06  5680   0.108E-02
   1 F= -.52707404E+03 E0= -.52707404E+03  d E =-.208964E-33  mag=    12.0000
  in kB      -5.84348    -5.53657    -5.84922     1.71910    -0.00419    -0.05334
  largest force 6.0 meV/Å
point 7
DAV:  14    -0.527073999693E+03   -0.28005E-07   -0.71480E-07  5600   0.870E-03
   1 F= -.52707400E+03 E0= -.52707400E+03  d E =-.189390E-29  mag=    12.0000
  in kB      -5.85586    -5.52520    -5.83589     1.68456    -0.00276    -0.04563
  largest force 8.4 meV/Å
point 8
DAV:  14    -0.527074051270E+03   -0.78413E-07   -0.61256E-07  5264   0.801E-03
   1 F= -.52707405E+03 E0= -.52707405E+03  d E =-.654778E-26  mag=    12.0000
  in kB      -5.84423    -5.53260    -5.84772     1.71829     0.00110    -0.05693
  largest force 4.3 meV/Å
point 9
DAV:  27    -0.527074049082E+03    0.26623E-05   -0.46245E-06  7672   0.270E-02
   1 F= -.52707405E+03 E0= -.52707405E+03  d E =-.170821E-14  mag=    11.9996
  in kB      -5.90961    -5.59670    -5.91849     1.72187    -0.00310    -0.05935
  largest force 4.9 meV/Å
point 10
DAV:  14    -0.527074008783E+03   -0.24714E-06   -0.13444E-06  7000   0.117E-02
   1 F= -.52707401E+03 E0= -.52707401E+03  d E =-.109804E-60  mag=    12.0000
  in kB      -5.79890    -5.49093    -5.89892     1.75321     0.04190    -0.08585
  largest force 4.7 meV/Å
point 11
DAV:  14    -0.527074009490E+03   -0.13861E-07   -0.68549E-08  5968   0.274E-03
   1 F= -.52707401E+03 E0= -.52707401E+03  d E =-.110887E-46  mag=    12.0000
  in kB      -5.80006    -5.49316    -5.90012     1.75295     0.04270    -0.08561
  largest force 4.8 meV/Å
```

Less the offset, the relaxed stress is -0.005 0.015 -0.009 0.002 -0.016 0.175 GPa, and the opposite strain's 0.020 -0.010 0.030 -0.004 0.009 -0.175. Half their difference is -0.013 0.013 -0.020 0.003 -0.012 0.175 GPa. Doubled, that is -0.025 0.026 -0.039 0.006 -0.024 0.351 GPa, against the whole strain's -0.034 0.019 -0.040 0.000 -0.023 0.342. The difference has a part of 0.0051 GPa that is common to the three normal stresses, and at most 0.0091 GPa besides. The first is read as noise in the pressure, which any strain would have, and over a normal strain of 1% it is 0.51 GPa in a constant. The second holds noise as well as any curvature, and over the whole strain's smallest component, 1.5%, it is 0.61 GPa.

### The tensor

A least-squares fit of a tensor with the crystal's symmetry to all these stresses has 15 to spare. It leaves at most 0.23 GPa unexplained in a constant, and a standard deviation of 0.12 GPa. With the atoms relaxed it is, in GPa:

```
   109.8     46.6     41.2     -3.0     -0.6     -2.2
    46.6     75.1     43.2      1.7      1.2      1.2
    41.2     43.2     93.3      5.1     -2.5     -2.6
    -3.0      1.7      5.1     25.0     -2.6      0.0
    -0.6      1.2     -2.5     -2.6     26.3     -1.4
    -2.2      1.2     -2.6      0.0     -1.4     22.8
```

With the atoms clamped it is:

```
   193.0     61.1     58.0     -8.1      6.3      0.6
    61.1    175.1     62.1      4.3      1.1      1.2
    58.0     62.1    191.5     -1.3     -5.7     -2.5
    -8.1      4.3     -1.3     56.9     -5.4      2.1
     6.3      1.1     -5.7     -5.4     53.7     -8.5
     0.6      1.2     -2.5      2.1     -8.5     55.8
```

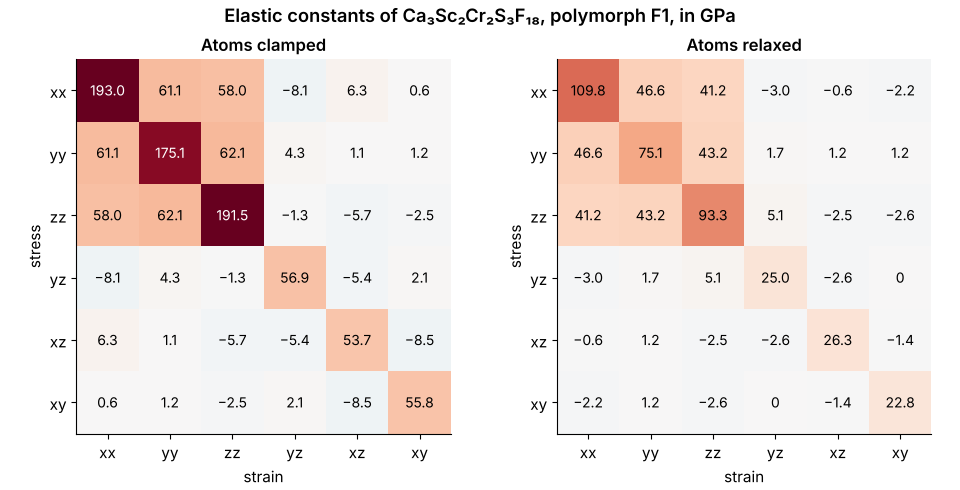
The elastic constants of polymorph F1 in GPa, with the atoms carried along by the strain (left) and after they relax (right). The atoms' own relaxation lowers the six diagonal constants by 43 to 59%.

The error bar of a constant is taken as the root of the summed squares of the fit's scatter, the change with the mesh and the change with the size of the strain, which is √(0.12² + 0.12² + 0.61²) = 0.63 GPa. A constant with an index of 1, 2 or 3 also has the noise in the pressure, which makes √(0.63² + 0.51²) = 0.81 GPa. It covers those alone, as far as the runs here test them. It leaves out the cutoff, the Fourier grids, the limit on forces, the stress left in the unstrained cell, the functional's error and the effect of temperature.

A crystal is mechanically stable if every strain costs energy, which needs all six eigenvalues to be positive in Kelvin's form, where each shear's row and column is multiplied by √2. They are 34.3, 43.9, 46.8, 53.8, 66.0 and 181.6 GPa. It is mechanically stable, since the tensor's least eigenvalue is 34.3 GPa, for a strain in the proportions ε₁ = −0.37, ε₂ = 1, ε₃ = −0.51, ε₄ = −0.17, ε₅ = −0.45, ε₆ = −0.71. This tests uniform strains only. The atoms relax within each strained cell's own size and symmetry, so an unstable vibration need not show.

### A polycrystal's moduli

The compliance is the tensor's inverse. In 1/TPa it is:

```
   13.06    -6.57    -2.82     2.62     0.64     1.35
   -6.57    21.60    -7.16    -0.97    -2.06    -2.76
   -2.82    -7.16    15.52    -2.84     1.58     1.98
    2.62    -0.97    -2.84    41.35     3.92     0.19
    0.64    -2.06     1.58     3.92    38.85     2.73
    1.35    -2.76     1.98     0.19     2.73    44.58
```

Voigt's bound gives every grain the same strain. With A = C₁₁ + C₂₂ + C₃₃ = 278.2, B = C₁₂ + C₁₃ + C₂₃ = 131.0 and D = C₄₄ + C₅₅ + C₆₆ = 74.1 GPa, the bulk modulus is (A + 2B)/9 = 60.0 GPa and the shear modulus (A − B + 3D)/15 = 24.6 GPa. Reuss's bound gives every grain the same stress. The same sums of the compliance are A′ = 50.18, B′ = -16.55 and D′ = 124.77 per TPa, so the bulk modulus is 1/(A′ + 2B′) = 58.6 GPa and the shear modulus 15/(4A′ − 4B′ + 3D′) = 23.4 GPa.

Hill's means of the two bounds are K = 59.3 GPa and G = 24.0 GPa. Young's modulus is then 9KG/(3K + G) = 63.5 GPa, and Poisson's ratio (3K − 2G)/(6K + 2G) = 0.322. The universal index of anisotropy comes from the ratios of the bounds, as 5 × 24.629/23.393 + 60.017/58.554 − 6 = 0.29, where an isotropic solid has 0.

Pugh's ratio K/G is 2.47. The larger it is, the more easily the crystal shears for its resistance to compression.

### How it depends on direction

Written with four indices, C_ijkl is the entry of Voigt's matrix, and S_ijkl is that of the compliance above, halved for each of its two pairs of indices that is a shear. Along a unit vector n, Young's modulus is 1/(S_ijkl n_i n_j n_k n_l), and the linear compressibility, by which a pressure shortens that direction, is S_ijkk n_i n_j. The shear modulus and Poisson's ratio also depend on a second direction at right angles, so the table has their ranges. The squares of the three sound speeds are the eigenvalues of C_ijkl n_j n_l over the density. The directions are those of the conventional cell.

| direction | Young's modulus (GPa) | linear compressibility (1/TPa) | shear modulus (GPa) | Poisson's ratio | sound speeds (km/s) |
| --- | --- | --- | --- | --- | --- |
| [1 0 0] | 76.6 | 3.67 | 21.9 to 26.5 | 0.18 to 0.53 | 2.69, 2.95, 5.98 |
| [0 1 0] | 47.2 | 7.89 | 21.8 to 24.0 | 0.27 to 0.36 | 2.68, 2.84, 4.97 |
| [0 0 1] | 67.3 | 5.40 | 22.0 to 26.3 | 0.17 to 0.46 | 2.68, 2.97, 5.59 |
| [1 1 0] | 58.8 | 6.90 | 18.9 to 24.0 | 0.29 to 0.30 | 2.51, 2.83, 5.30 |
| [1 −1 0] | 47.9 | 6.77 | 22.9 to 27.1 | 0.28 to 0.40 | 2.73, 3.02, 5.18 |
| [1 0 1] | 57.0 | 4.98 | 23.1 to 32.6 | 0.23 to 0.49 | 2.75, 3.27, 5.42 |
| [1 0 −1] | 75.6 | 5.04 | 21.1 to 26.8 | 0.22 to 0.40 | 2.64, 2.99, 5.75 |
| [0 1 1] | 65.3 | 6.40 | 17.8 to 25.7 | 0.22 to 0.36 | 2.42, 2.90, 5.47 |
| [0 1 −1] | 58.1 | 6.89 | 19.8 to 26.1 | 0.28 to 0.32 | 2.62, 2.94, 5.24 |
| [1 1 1] | 60.6 | 6.07 | 18.4 to 28.9 | 0.29 to 0.34 | 2.50, 3.11, 5.37 |
| [1 1 −1] | 57.7 | 6.55 | 22.3 to 26.3 | 0.30 to 0.32 | 2.77, 2.93, 5.29 |
| [1 −1 1] | 66.5 | 6.14 | 18.0 to 25.3 | 0.26 to 0.33 | 2.45, 2.91, 5.51 |
| [1 −1 −1] | 65.1 | 6.12 | 20.0 to 23.9 | 0.28 to 0.32 | 2.61, 2.80, 5.55 |

Over all directions, given as Cartesian unit vectors, Young's modulus runs from 45.1 GPa along (-0.18, 0.98, -0.02) to 79.8 GPa along (-0.23, 0.45, 0.87), and the linear compressibility runs from 3.64 per TPa along (0.99, -0.08, -0.07) to 8.03 per TPa along (0.06, 0.97, -0.23). The shear modulus runs from 17.5 to 32.7 GPa, and Poisson's ratio from 0.16 to 0.55.

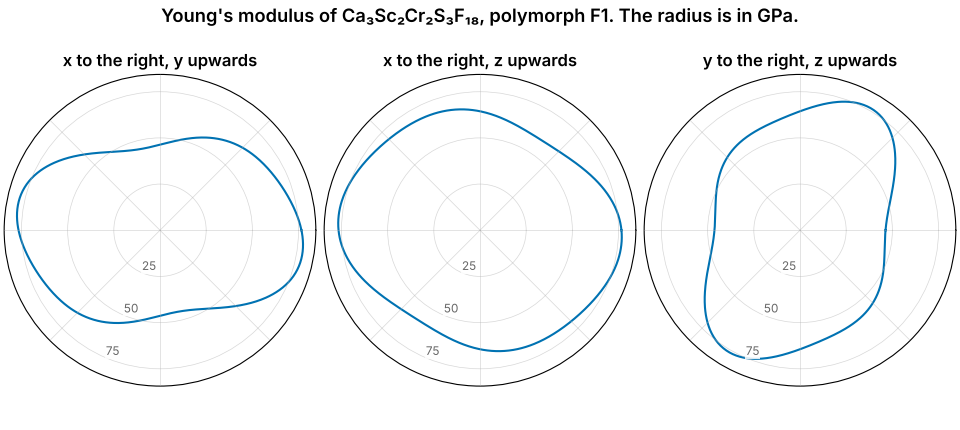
Young's modulus of polymorph F1 along each direction in the three Cartesian planes. An isotropic solid would give three equal circles. Over all directions, in these planes or not, it runs from 45.1 to 79.8 GPa.

### Sound and the Debye temperature

With the standard atomic masses, the cell's 1504.58 u in 813.43 Å³ make a density ρ of 3.071 g/cm³. In a polycrystal the longitudinal speed is √((K + 4G/3)/ρ) = 5.452 km/s and the transverse √(G/ρ) = 2.796 km/s. With these as v_l and v_t, Debye's mean speed is v = [(2/v_t³ + 1/v_l³)/3]^(−1/3) = 3.132 km/s. Averaging the single crystal's own 1/v³ over directions gives 3.114 km/s instead. With 56 atoms in the cell, Debye's wave number is k_D = (6π² N/V)^(1/3) = 1.5975 per Å, and the Debye temperature is ħ k_D v/k_B = 382 K. It governs the lattice's heat capacity at low temperatures, and ignores the optical branches.

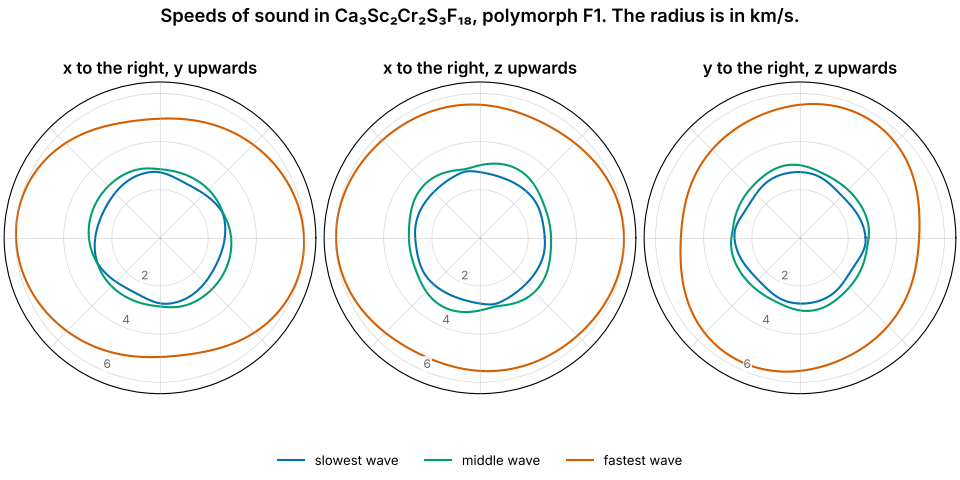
The phase speeds of the three sound waves of polymorph F1 along each direction in the three Cartesian planes. In these planes the slowest falls to 2.46 km/s, and the fastest reaches 5.99 km/s.

For error bars, the working above was repeated on 1,000 tensors. In each, every independent constant was shifted by a Gaussian draw with a standard deviation of 0.63 GPa. The noise in the pressure, 0.51 GPa, was drawn once for all the constants whose indices are both at most 3, and separately for each that has one such index. Half the range that holds the middle 68% of the results gives K = 59.3 ± 0.6 GPa, G = 24.0 ± 0.3 GPa, a Young's modulus of 63.5 ± 0.6 GPa, a Poisson's ratio of 0.322 ± 0.002, a longitudinal speed of 5.45 ± 0.02 km/s, a transverse speed of 2.80 ± 0.02 km/s and a Debye temperature of 382 ± 2 K. These leave out the uncertainty of Hill's mean itself, which the bounds put within ±0.7 GPa for K and ±0.6 GPa for G.

### Films

A film that is held to a substrate has an equal strain e in its plane and no stress on its faces. Its energy per volume is M e², where M is the plane's biaxial modulus, and its strain along the normal is proportional to e. The tensor gives these for the low-index planes:

| plane | biaxial modulus (GPa) | normal strain over e | energy at a misfit of 2% (meV/atom) |
| --- | --- | --- | --- |
| (1 0 0) | 91.2 | -0.81 | 3.3 |
| (0 1 0) | 91.4 | -1.18 | 3.3 |
| (0 0 1) | 100.1 | -0.92 | 3.6 |
| (1 1 0) | 95.2 | -0.85 | 3.5 |
| (1 0 1) | 90.9 | -0.86 | 3.3 |
| (1 0 −1) | 89.6 | -0.86 | 3.2 |
| (1 −1 0) | 89.5 | -0.90 | 3.2 |
| (0 1 1) | 104.0 | -0.93 | 3.8 |
| (0 1 −1) | 98.2 | -1.03 | 3.6 |
| (1 1 1) | 87.8 | -0.94 | 3.2 |
| (1 1 −1) | 92.8 | -0.92 | 3.4 |
| (1 −1 1) | 100.7 | -0.81 | 3.7 |
| (1 −1 −1) | 86.2 | -0.92 | 3.1 |

### How far to trust it

These are the constants of a perfect crystal at 0 K without vibrations. Warming usually softens a crystal, and pores soften a polycrystal much more. No error bar here covers the functional's own error. The cell has no centre of inversion, so a strain may polarise it. These constants are at zero electric field, and the sound speeds leave out the stiffening that such a polarisation would bring.

## Compression and biaxial strain of Ca3Sc2Cr2S3F18, polymorph F1

The elastic constants hold for small strains. These calculations go further, to see how the crystal stiffens under pressure, which of its bonds give way, and what it would cost to hold it to a substrate. They also follow its gap.

The values are for this polymorph's structure F1-1.

### The set-up

The settings and the unstrained structure are those of the elastic constants: VASP with plane waves up to 600 eV and r²SCAN+rVV10 with a Hubbard U of 2.5 eV on Cr's d shell (fitted to HSE06's moment), in a cell of 56 atoms with a 3×2×2 k-mesh. There is no spin–orbit coupling. The spins are in the lowest collinear order that fits this cell. A larger cell may hold a lower one. Normal stresses first have the finite basis's offset taken off, which the strained cells put at 0.560 GPa, with tension positive, times the unstrained volume over the cell's own. The unstrained cell keeps a stress of 0.008 0.010 0.020 -0.006 -0.002 -0.002 GPa, with tension positive and in the order xx, yy, zz, yz, xz, xy. All pressures, stresses and energies here are counted from the unstrained cell's. A gap is the least over the k-mesh and the two k-points at which an earlier k-mesh had its band edges, so an edge that moved elsewhere, or to another k-point that was equivalent before the strain, would be missed. That earlier run had no U, so the true gap may be smaller even at rest. The k-points are in the calculated cell's reciprocal vectors. A relaxation starts from a guess in the open learned potential PET-OMat, as far as that stays near the start, and DFT takes it to forces under 10 meV/Å, or 20 after eight points. One that doesn't get there may end by repeating its best geometry. For each point the listings have VASP's last cycle, its energy in eV and its stress, and then the largest force. The stress is in kbar, in the order xx, yy, zz, xy, yz, zx, and is positive in compression, so a tenth of the mean of the first three is a pressure in GPa. The unstrained cell's last point was:

```
DAV:  14    -0.527076493912E+03   -0.15163E-07   -0.67130E-08  5248   0.247E-03
   1 F= -.52707649E+03 E0= -.52707649E+03  d E =-.445154E-23  mag=    12.0000
  in kB      -5.67857    -5.69223    -5.79850     0.01681     0.05811     0.02479
```

The levels, in eV, are:

```
on the mesh  k = 0.0000 0.5000 0.5000  spin 1  highest filled 2.3198  lowest empty 5.2064
on the mesh  k = 0.3333 0.0000 0.0000  spin 1  highest filled 1.9999  lowest empty 5.0573
at an edge   k = 0.0000 0.5000 0.0000  spin 1  highest filled 2.3185  lowest empty 5.2051
at an edge   k = 0.5000 0.0000 0.0000  spin 1  highest filled 1.9085  lowest empty 5.0195
at an edge   k = 0.0000 0.5000 0.0000  spin 2  highest filled 2.3134  lowest empty 5.2934
at an edge   k = 0.5000 0.0000 0.0000  spin 2  highest filled 1.9020  lowest empty 5.6618
```

The gap is 5.0195 − 2.3198 = 2.6997 eV.

### Under pressure

At each pressure the cell and the atoms relax to the least enthalpy, E + PV. The cell keeps its atoms and whatever symmetry it has, so a transition that needs a larger or less symmetric one would not show. Space groups are those found within 0.01 Å.

At a target of 1.50 GPa the points were:

```
point 1
DAV:  26    -0.526995672288E+03    0.10347E-05   -0.22873E-05 11840   0.255E-02
   1 F= -.52699567E+03 E0= -.52699567E+03  d E =-.171636E-13  mag=    12.0000
  in kB       7.90493     7.54608     7.49923    -0.06378     0.05297     0.12312
  largest force 40.5 meV/Å
point 2
DAV:  14    -0.526988183484E+03   -0.26967E-05   -0.81593E-06  8296   0.304E-02
   1 F= -.52698818E+03 E0= -.52698818E+03  d E =-.270698E-11  mag=    12.0000
  in kB       9.06265     9.18151     9.03022    -0.01663     0.07368     0.05039
  largest force 23.1 meV/Å
point 3
DAV:  12    -0.526986547444E+03   -0.20119E-05   -0.11775E-05  9416   0.271E-02
   1 F= -.52698655E+03 E0= -.52698655E+03  d E =-.256273E-56  mag=    12.0000
  in kB       9.33667     9.36160     9.25332     0.00934     0.03360     0.00386
  largest force 6.9 meV/Å
```

The last point's cell, positions and forces are:

```
  volume of cell :      793.65
      direct lattice vectors                 reciprocal lattice vectors
     6.400773584 -0.003049469 -0.002548832     0.156218243 -0.010385305 -0.019903161
     0.734711729 11.041571713  0.005289666     0.000033895  0.090575699 -0.023248519
     1.622371199  2.881882381 11.230113220     0.000035440 -0.000045021  0.089052731

 POSITION                                       TOTAL-FORCE (eV/Angst)
 -----------------------------------------------------------------------------------
      2.61571      2.81223      1.74335         0.000269      0.000258     -0.002144
      4.88822      1.61717      2.18632         0.001050      0.000181      0.001016
      2.04764      8.04520     10.24118        -0.000707      0.002138     -0.002209
      4.72160     12.19574      5.02085         0.002090     -0.003433      0.002905
      3.98687      3.52132      4.00406         0.001013      0.002382     -0.001414
      5.20691      9.95028      1.62652         0.001252      0.000101     -0.002663
      5.85434      5.34368      4.32906        -0.002277      0.002604      0.002427
      2.06327      5.14236      4.21891        -0.000343      0.000046     -0.001466
      1.40828      9.76747      1.16430        -0.000871     -0.003086     -0.000344
      7.74264     10.79053     11.19710        -0.001096      0.000233     -0.001640
      7.12046      5.22993      6.56517         0.001511     -0.000314      0.002267
      7.12125      7.76310      4.99814         0.000262      0.002834      0.001186
      7.02484      3.04142      3.44189         0.001660     -0.003928     -0.001376
      3.10324     10.97742      2.98843        -0.000302     -0.001961      0.000685
      4.73276      7.14705      6.06874         0.001064      0.002706      0.000416
      1.79780      5.54436      1.54195         0.001928      0.004860     -0.004374
      2.97282      6.77679      8.04822        -0.000527      0.000632     -0.000269
      5.11774      9.34388      4.22028         0.001282      0.000082      0.003978
      3.23872      7.62482      4.05540        -0.000834     -0.001558      0.000562
      6.95180      6.09170      9.35473         0.000934      0.000918     -0.000654
      7.03854     10.99024      3.54920        -0.001264     -0.002372      0.001590
      4.29734      6.39325     10.12346         0.000553      0.001179     -0.000369
      4.41389      6.21591      2.51979        -0.000349     -0.000690     -0.001064
      2.68348      4.41902      9.23510        -0.000545     -0.000413     -0.000220
      2.82678     12.73013      9.81402        -0.000604     -0.002093     -0.002113
      5.29631      4.07878      9.15688         0.000753      0.000886     -0.001697
      1.97680      2.84842      5.75628        -0.000052     -0.003685      0.003807
      4.50260      4.34064      0.96529        -0.000763      0.001814     -0.002092
      6.19295     12.75775     10.26013        -0.001210     -0.005804      0.001868
      5.78124      2.97351      5.91791         0.001572     -0.001289      0.006616
      5.74277      0.61178      0.02225         0.001000     -0.001135     -0.001946
      3.88904      2.33613      7.64305        -0.000740     -0.003051      0.003160
      2.37760      0.75631      0.20082        -0.000445     -0.001636     -0.002644
      0.26108      2.95817      0.35432        -0.000049      0.001064     -0.000475
      6.57007      7.57125      2.57615         0.001105      0.001817     -0.000722
      3.81016      4.71735      6.44389         0.000810      0.003046      0.001502
      2.53571      9.60798      6.18201         0.001642     -0.000522      0.001832
      5.82882      8.95694      9.13359         0.000898      0.001996      0.001083
      7.11647     10.56403      6.54400        -0.001996      0.001444     -0.001174
      3.98173      9.92131      9.15179        -0.001636     -0.000228      0.000832
      3.83798     10.72149      7.30109         0.001243      0.001485     -0.000389
      7.03253     10.53437      8.54386        -0.002037     -0.001147     -0.000738
      6.12551      5.95176      0.92805         0.002363     -0.001983     -0.005122
      0.84434      1.35500      1.85508        -0.004213      0.002458      0.000351
      4.21961      2.27238      0.03994        -0.002362     -0.003482     -0.002224
      5.24073      5.90964      7.90288        -0.000063     -0.001276      0.000087
      1.74854      9.06224      3.23817         0.000438      0.001245     -0.001691
      2.43463      6.63501      5.94668         0.001291      0.000350     -0.000679
      3.82858      2.78249      9.63318        -0.000551      0.002901      0.000094
      5.04772     11.14473      3.31183         0.002384      0.001152     -0.000843
      3.17119      4.55364      2.45911         0.000081     -0.000871      0.004129
      5.29697      7.32203      4.13104        -0.001464     -0.002295      0.001591
      6.27074      9.78199      0.01781        -0.001432      0.000182      0.002379
      3.88323      2.92002      5.81294         0.003882      0.004190     -0.003188
      2.40747      6.26164      9.80286        -0.003171     -0.001066     -0.000434
      7.06552      4.04283      5.01591        -0.002428      0.002137      0.002010
 -----------------------------------------------------------------------------------
    total drift:                               -0.002696      0.014620      0.002008
```

The levels, in eV, are:

```
on the mesh  k = 0.0000 0.5000 0.5000  spin 1  highest filled 2.5917  lowest empty 5.4645
on the mesh  k = 0.3333 0.0000 0.0000  spin 1  highest filled 2.2566  lowest empty 5.3187
at an edge   k = 0.0000 0.5000 0.0000  spin 1  highest filled 2.5904  lowest empty 5.4626
at an edge   k = 0.5000 0.0000 0.0000  spin 1  highest filled 2.1652  lowest empty 5.2808
at an edge   k = 0.0000 0.5000 0.0000  spin 2  highest filled 2.5847  lowest empty 5.5707
at an edge   k = 0.5000 0.0000 0.0000  spin 2  highest filled 2.1577  lowest empty 5.9354
```

The gap is 5.2808 − 2.5917 = 2.6891 eV.

At a target of 4.00 GPa the points were:

```
point 1
DAV:  24    -0.526475856089E+03   -0.88022E-06   -0.76464E-06  8128   0.318E-02
   1 F= -.52647586E+03 E0= -.52647586E+03  d E =-.648181E-18  mag=    12.0000
  in kB      31.11897    29.78965    30.25648    -0.24724    -0.08766     0.12300
  largest force 126.4 meV/Å
point 2
DAV:  16    -0.526474223285E+03   -0.65750E-06   -0.20829E-05 12104   0.434E-02
   1 F= -.52647422E+03 E0= -.52647422E+03  d E =-.192554E-19  mag=    12.0000
  in kB      32.32985    32.95608    32.64556    -0.05397    -0.10280    -0.22403
  largest force 115.9 meV/Å
point 3
DAV:  14    -0.526464596294E+03   -0.93984E-06   -0.33731E-06  7544   0.219E-02
   1 F= -.52646460E+03 E0= -.52646460E+03  d E =-.248701E-12  mag=    12.0000
  in kB      34.32150    35.00972    34.47821    -0.05935    -0.09429     0.06471
  largest force 61.2 meV/Å
point 4
DAV:  13    -0.526476474340E+03   -0.21909E-05   -0.41438E-06  7392   0.241E-02
   1 F= -.52647647E+03 E0= -.52647647E+03  d E =-.316667E-62  mag=    12.0000
  in kB      34.25824    34.25968    34.05683     0.04368     0.00527     0.02110
  largest force 18.2 meV/Å
point 5
DAV:  10    -0.526485109758E+03    0.21512E-05   -0.56626E-06  7784   0.244E-02
   1 F= -.52648511E+03 E0= -.52648511E+03  d E =-.743860E-58  mag=    12.0000
  in kB      33.83184    33.83534    33.74053     0.04564     0.07784     0.02127
  largest force 19.9 meV/Å
point 6
DAV:   8    -0.526481332332E+03   -0.25529E-05   -0.15714E-05 10192   0.341E-02
   1 F= -.52648133E+03 E0= -.52648133E+03  d E =-.412269E-55  mag=    12.0000
  in kB      33.99140    34.06659    33.88891     0.04341     0.04774     0.02617
  largest force 8.8 meV/Å
```

The last point's cell, positions and forces are:

```
  volume of cell :      764.04
      direct lattice vectors                 reciprocal lattice vectors
     6.368976844  0.001987150 -0.001751055     0.157008885 -0.010671053 -0.020132581
     0.740075876 10.813713352  0.039973865    -0.000035431  0.092565665 -0.023824167
     1.618094703  2.858516691 11.103983915     0.000024887 -0.000334915  0.090140358

 POSITION                                       TOTAL-FORCE (eV/Angst)
 -----------------------------------------------------------------------------------
      2.58214      2.77952      1.76108         0.000293      0.001356      0.000212
      4.86629      1.63864      2.15491         0.000285      0.000335      0.000068
      2.02593      7.98231     10.06986         0.000768      0.000165      0.001625
      4.72243     11.92905      5.02465        -0.001799      0.000280     -0.001261
      3.98128      3.45878      3.98330         0.000510      0.000674     -0.001484
      5.20432      9.71579      1.65444        -0.000251     -0.002468      0.001585
      5.80123      5.22617      4.32743        -0.001449      0.000152     -0.003430
      2.02077      5.03072      4.16534         0.001779     -0.000452     -0.000536
      1.46361      9.53495      1.10551         0.000201     -0.000942      0.002044
      7.71536     10.55952     11.07307        -0.001126     -0.001017      0.002707
      7.09632      5.13407      6.54339        -0.000507     -0.001114     -0.000904
      7.10043      7.64073      4.95878        -0.002068      0.001248      0.000486
      6.93349      2.94010      3.44439        -0.002572      0.006712     -0.005041
      3.09417     10.78306      2.97233         0.000611     -0.000310      0.000138
      4.72198      7.06539      6.02722         0.000953     -0.000595     -0.002397
      1.88847      5.54505      1.47671         0.002568      0.000121     -0.003843
      2.97566      6.70746      7.96617         0.000608      0.001620     -0.000580
      5.02964      9.18078      4.24697         0.001125      0.000655      0.002604
      3.23023      7.40353      4.00102         0.000664      0.002454      0.001576
      6.92107      6.00428      9.27270         0.000710     -0.000094     -0.001638
      7.01299     10.74099      3.52223         0.000245      0.000356      0.001789
      4.28112      6.34544     10.02991         0.000005      0.000591      0.000207
      4.45782      6.12454      2.46170        -0.003524      0.004045     -0.003110
      2.66524      4.36108      9.14123         0.000258      0.000301     -0.000213
      2.74774     12.48936      9.65655         0.000073     -0.002888      0.001591
      5.26102      4.00481      9.06601         0.000359     -0.001724      0.001693
      1.96889      2.74884      5.72905         0.000343      0.000776     -0.003055
      4.46823      4.26340      0.92681         0.003757     -0.000068      0.004183
      6.13313     12.48247     10.22582         0.000487     -0.001920      0.000035
      5.75813      2.89222      5.93710        -0.001224     -0.000824     -0.004559
      5.73499      0.61792      0.01861        -0.000407     -0.000417      0.002003
      3.87805      2.26848      7.59660        -0.002390      0.000838      0.000524
      2.36370      0.74975      0.22698         0.001169      0.000514      0.002953
      0.27553      2.99665      0.40020        -0.001558     -0.002873      0.001110
      6.58206      7.42921      2.55480         0.002119     -0.003751      0.000617
      3.78484      4.64919      6.40791        -0.000879      0.001532     -0.000819
      2.52602      9.41803      6.11704        -0.000407     -0.000689     -0.001302
      5.81747      8.82865      9.07670        -0.001265      0.001996     -0.000006
      7.07566     10.38984      6.45578        -0.002114     -0.000336     -0.001047
      3.97731      9.78376      9.09788         0.000611     -0.000839     -0.000301
      3.82116     10.52727      7.22524        -0.000462      0.000683     -0.000803
      7.00872     10.40114      8.44720        -0.001930      0.001273      0.000116
      6.15209      5.77179      0.94051        -0.000424      0.000590      0.003048
      0.82522      1.34078      1.83619        -0.005402     -0.002106     -0.003614
      4.17539      2.22250      0.03548         0.001704      0.000832     -0.001250
      5.22327      5.85072      7.83705         0.000259      0.003907     -0.000821
      1.80971      8.86104      3.18165         0.000455     -0.001511      0.000652
      2.42693      6.51190      5.89833         0.002888      0.000859      0.001558
      3.77851      2.71878      9.55749         0.000902      0.001674     -0.004366
      5.03026     10.94092      3.30293        -0.002493      0.001819      0.000691
      3.18528      4.50674      2.44176         0.001406     -0.003257      0.004254
      5.29458      7.19485      4.09555         0.003817     -0.002764      0.004767
      7.86146     12.41705     11.13726        -0.000051      0.001472     -0.005228
      3.86889      2.85896      5.78507         0.002342     -0.002468      0.003187
      2.40082      6.19812      9.70196        -0.003278     -0.001731     -0.003710
      7.02346      3.94126      5.00711         0.003304     -0.002673      0.007298
 -----------------------------------------------------------------------------------
    total drift:                                0.008801      0.008882     -0.017122
```

The levels, in eV, are:

```
on the mesh  k = 0.0000 0.5000 0.5000  spin 1  highest filled 3.0566  lowest empty 5.8574
on the mesh  k = 0.3333 0.0000 0.0000  spin 1  highest filled 2.6920  lowest empty 5.7194
at an edge   k = 0.0000 0.5000 0.0000  spin 1  highest filled 3.0552  lowest empty 5.8561
at an edge   k = 0.5000 0.0000 0.0000  spin 1  highest filled 2.5954  lowest empty 5.6829
at an edge   k = 0.0000 0.5000 0.0000  spin 2  highest filled 3.0489  lowest empty 6.0424
at an edge   k = 0.5000 0.0000 0.0000  spin 2  highest filled 2.5862  lowest empty 6.4045
```

The gap is 5.6829 − 3.0566 = 2.6263 eV.

At a target of 7.00 GPa the points were:

```
point 1
DAV:  24    -0.525270278560E+03   -0.16428E-06   -0.74920E-06  8000   0.330E-02
   1 F= -.52527028E+03 E0= -.52527028E+03  d E =-.911268E-14  mag=    12.0000
  in kB      55.34066    53.91217    53.62434    -0.65105    -0.30582     0.65350
  largest force 262.0 meV/Å
point 2
DAV:  17    -0.525179814718E+03    0.16494E-05   -0.43647E-06  7528   0.264E-02
   1 F= -.52517981E+03 E0= -.52517981E+03  d E =-.335256E-47  mag=    12.0000
  in kB      62.36981    62.90846    62.27565    -0.39571    -0.03371     0.14887
  largest force 90.2 meV/Å
point 3
DAV:  15    -0.525056496294E+03   -0.12449E-05   -0.39758E-06  7784   0.218E-02
   1 F= -.52505650E+03 E0= -.52505650E+03  d E =-.236211E-30  mag=    12.0000
  in kB      65.19921    64.86484    65.21671    -0.01541     0.21170    -0.11316
  largest force 87.5 meV/Å
point 4
DAV:  16    -0.525007372617E+03   -0.20489E-05   -0.83038E-06  8584   0.245E-02
   1 F= -.52500737E+03 E0= -.52500737E+03  d E =-.235441E-25  mag=    12.0000
  in kB      63.75041    62.87045    63.19905     0.27653    -0.26784    -0.29561
  largest force 96.5 meV/Å
point 5
DAV:  16    -0.524967601578E+03   -0.19277E-05   -0.84218E-06  9040   0.341E-02
   1 F= -.52496760E+03 E0= -.52496760E+03  d E =-.215978E-18  mag=    12.0000
  in kB      60.72932    59.99129    59.59513     0.62909    -1.00399    -0.30790
  largest force 219.4 meV/Å
point 6
DAV:  24    -0.524967601307E+03    0.41346E-06   -0.70593E-06  7904   0.290E-02
   1 F= -.52496760E+03 E0= -.52496760E+03  d E =-.170694E-13  mag=    12.0000
  in kB      60.94970    60.21104    59.81324     0.62591    -1.00523    -0.31005
  largest force 219.2 meV/Å
point 7
DAV:  16    -0.524881875725E+03    0.11498E-05   -0.54060E-06  8072   0.289E-02
   1 F= -.52488188E+03 E0= -.52488188E+03  d E =-.105132E-54  mag=    12.0000
  in kB      62.46409    62.35463    62.88477     0.65389    -0.63063    -1.12071
  largest force 128.1 meV/Å
point 8
DAV:  15    -0.524775408039E+03   -0.69488E-06   -0.23945E-05 11648   0.399E-02
   1 F= -.52477541E+03 E0= -.52477541E+03  d E =-.172332E-53  mag=    12.0000
  in kB      64.24143    65.20539    65.79720     0.69570     0.33296    -1.19281
  largest force 521.2 meV/Å
point 9
DAV:  15    -0.524692377497E+03   -0.13565E-06   -0.17691E-05 10448   0.348E-02
   1 F= -.52469238E+03 E0= -.52469238E+03  d E =-.778334E-38  mag=    12.0000
  in kB      68.33270    68.56035    71.90044    -0.28548     0.18144    -1.29793
  largest force 617.1 meV/Å
point 10
DAV:  15    -0.524825046123E+03   -0.26065E-05   -0.87835E-06  8920   0.332E-02
   1 F= -.52482505E+03 E0= -.52482505E+03  d E =-.421003E-23  mag=    12.0000
  in kB      64.14701    64.86625    65.59013     0.28322     0.04778    -0.45572
  largest force 85.1 meV/Å
point 11
DAV:  14    -0.524856090486E+03   -0.25319E-05   -0.55214E-06  8072   0.258E-02
   1 F= -.52485609E+03 E0= -.52485609E+03  d E =-.207198E-18  mag=    12.0000
  in kB      63.21689    63.77404    64.18826     0.43058    -0.33516    -0.42214
  largest force 69.5 meV/Å
point 12
DAV:  24    -0.524856090477E+03   -0.32652E-06   -0.64999E-06  7696   0.288E-02
   1 F= -.52485609E+03 E0= -.52485609E+03  d E =-.468239E-11  mag=    12.0001
  in kB      63.32670    63.87930    64.30304     0.42759    -0.33592    -0.42235
  largest force 69.8 meV/Å
point 13
DAV:  15    -0.524868129180E+03   -0.15868E-05   -0.51514E-06  8208   0.330E-02
   1 F= -.52486813E+03 E0= -.52486813E+03  d E =-.189978E-47  mag=    12.0000
  in kB      62.74161    62.62792    63.23851     0.41969    -0.56942    -0.16919
  largest force 73.5 meV/Å
point 14
DAV:  14    -0.524858737305E+03   -0.12208E-05   -0.16263E-05 11216   0.246E-02
   1 F= -.52485874E+03 E0= -.52485874E+03  d E =-.580265E-25  mag=    12.0000
  in kB      62.61338    62.02317    62.53702     0.04974    -0.29032     0.42484
  largest force 147.6 meV/Å
point 15
DAV:  15    -0.524825094614E+03    0.20656E-07   -0.28387E-06  7472   0.245E-02
   1 F= -.52482509E+03 E0= -.52482509E+03  d E =-.577006E-13  mag=    12.0000
  in kB      62.94718    62.39682    61.39101    -0.64092     0.41095     0.84335
  largest force 156.0 meV/Å
point 16
DAV:  14    -0.524798189395E+03   -0.70334E-06   -0.10856E-05  9384   0.288E-02
   1 F= -.52479819E+03 E0= -.52479819E+03  d E =-.192905E-19  mag=    12.0000
  in kB      63.51788    63.11080    62.14942    -0.65438     0.79235     0.27758
  largest force 113.4 meV/Å
point 17
DAV:  14    -0.524815511563E+03   -0.23053E-05   -0.43389E-06  7744   0.240E-02
   1 F= -.52481551E+03 E0= -.52481551E+03  d E =-.677176E-20  mag=    12.0000
  in kB      64.43549    64.15327    63.70954     0.12827    -0.44314    -0.37902
  largest force 186.4 meV/Å
point 18
DAV:  11    -0.524815936597E+03   -0.86237E-06   -0.13601E-05  9944   0.352E-02
   1 F= -.52481594E+03 E0= -.52481594E+03  d E =-.828947E-18  mag=    12.0000
  in kB      63.26791    63.33718    63.39961     0.04312    -0.16164    -0.06663
  largest force 65.2 meV/Å
point 19
DAV:  14    -0.524830581798E+03   -0.15958E-05   -0.27073E-06  7312   0.197E-02
   1 F= -.52483058E+03 E0= -.52483058E+03  d E =-.362716E-15  mag=    12.0000
  in kB      63.56359    63.42329    63.43354    -0.24671     0.24961     0.15369
  largest force 39.8 meV/Å
point 20
DAV:  11    -0.524825109423E+03    0.78151E-06   -0.17805E-05 11432   0.305E-02
   1 F= -.52482511E+03 E0= -.52482511E+03  d E =-.411623E-13  mag=    12.0000
  in kB      63.57501    63.46786    63.33576    -0.12279     0.16583     0.01173
  largest force 24.2 meV/Å
point 21
DAV:  12    -0.524808031722E+03    0.12059E-05   -0.12230E-05  9688   0.369E-02
   1 F= -.52480803E+03 E0= -.52480803E+03  d E =-.107160E-12  mag=    12.0000
  in kB      63.17389    63.28125    62.97178     0.15110    -0.04869    -0.14158
  largest force 40.3 meV/Å
point 22
DAV:  11    -0.524824950293E+03   -0.24708E-06   -0.60004E-06  7944   0.292E-02
   1 F= -.52482495E+03 E0= -.52482495E+03  d E =-.801309E-13  mag=    12.0000
  in kB      63.61148    63.63131    63.50695     0.02892     0.03434    -0.04010
  largest force 13.4 meV/Å
```

The last point's cell, positions and forces are:

```
  volume of cell :      711.55
      direct lattice vectors                 reciprocal lattice vectors
     6.294499304  0.070685259 -0.051958144     0.158854131 -0.012883685 -0.019312997
     0.843925249 10.386332424  0.012777957    -0.001281042  0.096414027 -0.024028318
     1.545208082  2.733578143 10.886147005     0.000759693 -0.000174661  0.091795891

 POSITION                                       TOTAL-FORCE (eV/Angst)
 -----------------------------------------------------------------------------------
      2.41248      3.21091      1.78237         0.001053     -0.002588      0.001867
      4.78572      1.67356      2.12490         0.000994     -0.000113      0.001781
      1.94552      7.79216      9.92777        -0.002619      0.000981     -0.000108
      4.69118     11.36635      4.84131         0.000612     -0.003164     -0.004167
      3.66935      3.29601      4.02322         0.000635      0.001035     -0.000395
      5.36628      9.25535      1.51620         0.001364     -0.001618      0.003296
      5.47345      4.87380      3.88187         0.000219     -0.002520      0.003843
      1.64500      4.73023      3.96837        -0.001971      0.000688      0.000942
      1.86449      9.19713      0.55929         0.000890      0.000682     -0.002060
      7.90352     10.14249     10.77562        -0.001049     -0.000656     -0.000905
      6.78291      4.94534      6.33024        -0.001182     -0.000571     -0.001255
      6.86393      7.31155      5.26056        -0.000576     -0.003013     -0.000842
      6.69463      2.42541      3.57105         0.000465      0.001910      0.002786
      3.35863     10.41116      2.66366        -0.000387      0.000183      0.003536
      4.55203      6.78256      5.87701         0.006362     -0.000366     -0.000877
      2.34534      5.93169      1.38018         0.000029      0.002804      0.002143
      2.86927      6.58299      7.81664         0.001400      0.002627      0.000466
      4.62632      8.70749      3.94053        -0.002582      0.003717     -0.000855
      3.25380      6.48273      3.85194        -0.004899     -0.002887      0.003523
      6.79941      5.85982      9.07508        -0.000346      0.000036      0.000938
      7.22109      9.99983      3.09899         0.000752     -0.007550      0.000458
      4.20521      6.28492      9.85582        -0.000516     -0.000934      0.001923
      4.68752      6.59956      2.09671        -0.002239     -0.001498     -0.006595
      2.58649      4.23625      8.93722         0.000184     -0.000295      0.000615
      2.53659     12.11351      9.14896        -0.001598      0.000412      0.000721
      5.13163      3.82525      8.94034        -0.000686      0.001620      0.001286
      1.77060      2.58823      5.82706         0.000183      0.002105     -0.003550
      4.64881      4.28343      1.19675         0.003448     -0.002874     -0.002004
      6.02172     11.87115     10.08415         0.001158     -0.000445      0.000678
      5.54197      2.68349      5.91915        -0.002204     -0.000649      0.000500
      5.67808      0.72600     -0.01035         0.000715      0.000259      0.002103
      3.79306      2.05060      7.58026        -0.000028     -0.000158      0.000727
      2.41179      0.96572      0.23696         0.000294     -0.000315      0.003039
      6.58499      3.05290      0.39642         0.000061     -0.000850      0.001973
      6.97738      7.21921      2.77587         0.001346      0.010283     -0.004042
      3.64477      4.40739      6.40628         0.000100     -0.001332     -0.000351
      2.48666      8.98376      5.78682         0.001909     -0.001095     -0.002430
      5.77265      8.58818      8.81202         0.000756     -0.002160      0.002051
      6.99420     10.05497      6.06994        -0.003732      0.007328     -0.005491
      3.90389      9.45272      8.82203        -0.001018     -0.000568      0.000066
      3.75158     10.07460      6.89979         0.001863      0.004144      0.000922
      6.91887     10.13381      8.06048        -0.000650      0.001530      0.005735
      6.46525      5.60670      1.07723         0.003939     -0.006244      0.000339
      0.91265      1.32894      1.80399         0.001941      0.002410      0.002541
      4.15837      2.36792      0.08922         0.000637      0.002909      0.003045
      5.08299      5.67653      7.71993        -0.002610     -0.002530     -0.000844
      2.62642      8.22030      2.42264         0.006141     -0.001610     -0.004298
      2.32098      6.12544      5.81730        -0.000877      0.000627     -0.003852
      3.58497      2.57149      9.49322        -0.000947      0.000723     -0.004029
      5.28829     10.46517      3.17073         0.006244      0.003448     -0.000251
      3.36450      4.72989      2.60091         0.005402      0.012270     -0.000018
      5.41803      6.92622      4.05215        -0.002108     -0.008269      0.008432
      7.84540     11.97798     10.71825         0.001571     -0.000181     -0.010247
      3.66701      2.63053      5.78477        -0.011290     -0.002832      0.000591
      2.33653      6.04136      9.53208        -0.005183     -0.004769     -0.004759
      6.73687      3.68513      4.88867        -0.001366     -0.000078      0.001358
 -----------------------------------------------------------------------------------
    total drift:                               -0.003763      0.008082     -0.003554
```

The levels, in eV, are:

```
on the mesh  k = 0.0000 0.5000 0.0000  spin 1  highest filled 3.9356  lowest empty 6.3848
on the mesh  k = 0.3333 0.5000 0.5000  spin 1  highest filled 3.5679  lowest empty 6.2357
at an edge   k = 0.0000 0.5000 0.0000  spin 1  highest filled 3.9354  lowest empty 6.3848
at an edge   k = 0.5000 0.0000 0.0000  spin 1  highest filled 3.4562  lowest empty 6.2036
at an edge   k = 0.0000 0.5000 0.0000  spin 2  highest filled 3.9277  lowest empty 7.0261
at an edge   k = 0.5000 0.0000 0.0000  spin 2  highest filled 3.4479  lowest empty 7.2341
```

The gap is 6.2036 − 3.9356 = 2.2680 eV.

Together, the points are:

| pressure (GPa) | volume (Å³/atom) | energy (meV/atom) | a, b, c (Å) | space group | gap (eV) | cell's moment (μB) | largest atom's moment (μB) | Ca–F (Å) | Ca–S (Å) | Cr–F (Å) | Sc–F (Å) |
| --- | --- | --- | --- | --- | --- | --- | --- | --- | --- | --- | --- |
| 0.000 | 14.526 | 0.00 | 6.4339, 11.1951, 11.7971 | P1 | 2.700 | 12.00 | 2.41 | 2.3431 | 3.0266 | 1.9232 | 2.0437 |
| 1.518 | 14.172 | 1.61 | 6.4008, 11.0660, 11.7070 | P1 | 2.689 | 12.00 | 2.40 | 2.3261 | 2.9840 | 1.9168 | 2.0354 |
| 4.007 | 13.644 | 10.63 | 6.3690, 10.8391, 11.5796 | P1 | 2.626 | 12.00 | 2.39 | 2.3040 | 2.9160 | 1.9081 | 2.0239 |
| 7.011 | 12.706 | 40.21 | 6.2951, 10.4206, 11.3300 | P1 | 2.268 | 12.00 | 2.35 | 2.3302 | 2.8633 | 1.8989 | 2.0412 |

By 4.01 GPa the crystal's lengths have changed by -2.07% on average, and its mean bond lengths by -1.67% for Ca–F, -3.65% for Ca–S, -0.78% for Cr–F and -0.97% for Sc–F. The columns of bonds follow the same pairs of atoms at every pressure, those that at rest are within 1.2 times an atom's nearest distance and under 1 Å longer than the sum of the covalent radii, or else under 1.1 times that sum, counting only a cation's distances to anions.

The Birch–Murnaghan equation of third order is P = (3K/2)(x⁷ − x⁵)[1 + (3/4)(K′ − 4)(x² − 1)], with x = (V₀/V)^(1/3). With V₀ held at 14.526 Å³/atom, a fit to 3 points gives K = 60.1 GPa and K′ = 2.07. It returns the pressures 0.000 1.518 4.007 GPa, and misses none by more than 0.000. A single crystal under pressure has the same stress everywhere, so K should equal Reuss's bound from the elastic tensor, which is 58.6 GPa.

The parabola through the three points nearest to zero pressure gives the gap a slope of -0.1 meV/GPa. Against the logarithm of the volume the slope, which is the gap's deformation potential, is -0.05 eV.

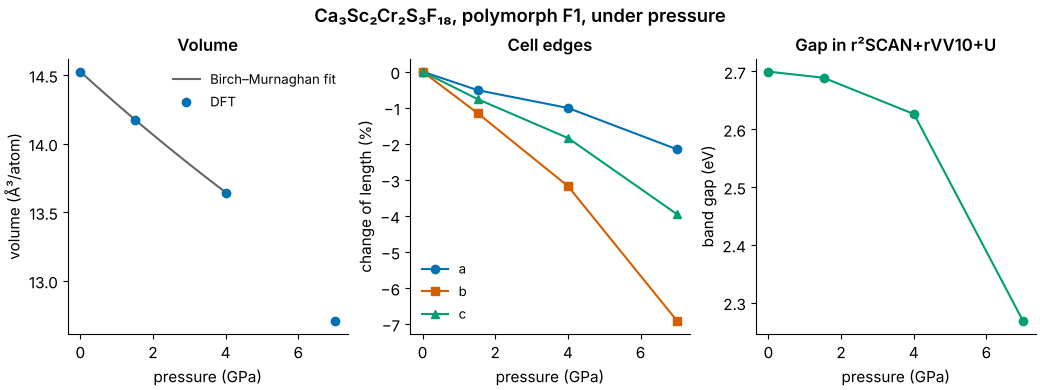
The volume of polymorph F1 against pressure (left), and the change in its cell's edges (middle) and its gap in DFT (right). That is the conventional P1 cell of these runs, whose a, b and c at rest are 6.43, 11.20 and 11.80 Å. At 7.01 GPa the volume is 12.5% smaller than at rest.

### As a strained film

The (0 0 1) planes are the lattice's most widely spaced, with the normal (0.00, 0.00, 1.00), and are the one orientation tried for a film. That plane is stretched or squeezed equally in all directions, as a substrate would hold it, with a positive misfit for a stretch, while the atoms, the thickness and the tilt of the cell's third axis relax. The cell is bulk crystal, with no surface or interface.

At a misfit of -2.0% the points were:

```
point 1
DAV:  27    -0.526836310574E+03    0.88019E-06   -0.75235E-06  8192   0.255E-02
   1 F= -.52683631E+03 E0= -.52683631E+03  d E =-.229204E-19  mag=    11.9997
  in kB      13.59928     8.06114    -8.01611    -0.60256     0.20847     0.04144
  largest force 147.0 meV/Å
point 2
DAV:  16    -0.526858079192E+03    0.12038E-05   -0.22419E-05 12144   0.278E-02
   1 F= -.52685808E+03 E0= -.52685808E+03  d E =-.872911E-13  mag=    12.0000
  in kB      15.69590     9.91870    -6.58413    -0.28174     0.13579    -0.10588
  largest force 68.7 meV/Å
point 3
DAV:  13    -0.526863867191E+03   -0.26400E-05   -0.65397E-06  7936   0.277E-02
   1 F= -.52686387E+03 E0= -.52686387E+03  d E =-.896518E-57  mag=    12.0000
  in kB      17.30252    10.81411    -5.83619    -0.08866     0.06219     0.03199
  largest force 60.2 meV/Å
point 4
DAV:  11    -0.526866814703E+03   -0.16643E-05   -0.27894E-05 13936   0.402E-02
   1 F= -.52686681E+03 E0= -.52686681E+03  d E =-.373461E-50  mag=    12.0000
  in kB      18.04471    11.07454    -5.74533     0.06021     0.01883     0.03091
  largest force 41.1 meV/Å
point 5
DAV:  11    -0.526868676339E+03   -0.12856E-05   -0.25905E-05 13592   0.378E-02
   1 F= -.52686868E+03 E0= -.52686868E+03  d E =-.567091E-44  mag=    12.0000
  in kB      18.17370    11.02537    -5.89634     0.31979    -0.01222     0.00954
  largest force 33.4 meV/Å
point 6
DAV:  10    -0.526869032583E+03    0.33223E-06   -0.54351E-06  7816   0.220E-02
   1 F= -.52686903E+03 E0= -.52686903E+03  d E =-.748141E-40  mag=    12.0000
  in kB      18.16878    11.08012    -5.93938     0.36305     0.02788    -0.03347
  largest force 15.3 meV/Å
point 7
DAV:  10    -0.526868796019E+03    0.85856E-07   -0.61964E-06  7888   0.211E-02
   1 F= -.52686880E+03 E0= -.52686880E+03  d E =-.289879E-36  mag=    12.0000
  in kB      18.12505    11.02739    -5.89379     0.34343     0.04282    -0.02839
  largest force 20.6 meV/Å
point 8
DAV:   8    -0.526868889134E+03    0.78280E-06   -0.36592E-06  7232   0.209E-02
   1 F= -.52686889E+03 E0= -.52686889E+03  d E =-.263047E-33  mag=    12.0000
  in kB      18.10346    11.01021    -5.92901     0.38046     0.05324    -0.05543
  largest force 36.5 meV/Å
point 9
DAV:   9    -0.526869078702E+03   -0.82521E-06   -0.28216E-06  7120   0.180E-02
   1 F= -.52686908E+03 E0= -.52686908E+03  d E =-.735409E-32  mag=    12.0000
  in kB      18.25031    11.08852    -5.90732     0.39240     0.00398    -0.04868
  largest force 16.5 meV/Å
```

The last point's cell, positions and forces are:

```
  volume of cell :      796.56
      direct lattice vectors                 reciprocal lattice vectors
     6.305131482 -0.000978191  0.007980778     0.158624210 -0.010592273 -0.019655118
     0.727287317 10.947063482 -0.029962059     0.000042420  0.091284776 -0.022325213
     1.617566655  2.820212504 11.534541185    -0.000109642  0.000244450  0.086651730

 POSITION                                       TOTAL-FORCE (eV/Angst)
 -----------------------------------------------------------------------------------
      2.59080      2.73752      1.74746         0.002199      0.000502      0.001502
      4.84803      1.62588      2.23009         0.000199      0.000958      0.001893
      2.04342      7.97548     10.55306         0.000486     -0.000138      0.002123
      4.64672     12.02724      5.12934        -0.001274      0.001283     -0.001649
      3.89824      3.39929      4.14271        -0.000538      0.000366     -0.001327
      5.12707      9.88746      1.64181         0.001504     -0.000007      0.000914
      5.76684      5.25747      4.45040        -0.000818     -0.001101     -0.001162
      2.08024      5.11641      4.38744         0.001241     -0.001295     -0.003194
      1.38978      9.68251      1.19659         0.000420     -0.000550     -0.000544
      7.63560     10.64086     11.50289         0.000538     -0.001196      0.000305
      7.00706      5.16815      6.72081        -0.002031     -0.002341     -0.000854
      7.03088      7.69685      5.09695         0.000737      0.000262     -0.001046
      0.75816      3.02932      3.53922        -0.001167     -0.002319      0.001599
      3.06188     10.89176      2.99718         0.001150     -0.000756     -0.001150
      4.69118      7.06937      6.21842        -0.000474     -0.000165     -0.000125
      1.72154      5.43038      1.68045        -0.000199     -0.000275      0.001905
      2.92738      6.70660      8.26702        -0.000602      0.001941      0.002219
      5.07291      9.26869      4.25120        -0.000603      0.000731      0.001623
      3.19307      7.57202      4.20110        -0.000124     -0.000441     -0.000897
      6.85112      6.04156      9.60552        -0.000234      0.000598      0.000900
      6.96341     10.93237      3.61729         0.001633     -0.000159     -0.001094
      4.27238      6.33505     10.35951         0.000427     -0.001085      0.000711
      4.31879      6.11621      2.64978         0.000042     -0.000613     -0.000731
      2.65761      4.36269      9.46065         0.000835      0.002402     -0.000947
      2.82187     12.56833     10.10633        -0.001059      0.000732     -0.000938
      5.27119      4.01387      9.39637         0.001292      0.000251      0.000486
      1.94506      2.78562      5.95142        -0.001916     -0.001112     -0.001113
      4.40367      4.30364      1.03953        -0.002880      0.002392      0.000132
      6.12785     12.59889     10.52285        -0.001400     -0.000845      0.001688
      5.72876      2.87656      6.02163         0.001130     -0.002390      0.001130
      5.65528      0.61133      0.03623        -0.001021      0.001647      0.000087
      3.87261      2.31429      7.84110        -0.001189     -0.000505     -0.000805
      2.32873      0.75559      0.12949        -0.000137      0.001326      0.000873
      0.26288      2.94055      0.30266         0.000829     -0.000741     -0.000080
      6.45470      7.48931      2.65295        -0.001842      0.000049     -0.001305
      3.78295      4.64609      6.60555        -0.002987      0.001650      0.001074
      2.51234      9.54683      6.29624        -0.000727     -0.003194      0.000476
      5.75527      8.84611      9.31136        -0.000833     -0.001396     -0.000480
      6.98944     10.47182      6.71615        -0.001155     -0.000260      0.002221
      3.89421      9.79021      9.29515         0.001354     -0.000120      0.001040
      3.79335     10.63338      7.46294         0.000196     -0.000508      0.001880
      6.94124     10.43160      8.72309        -0.001430      0.001317      0.002304
      6.00666      5.89633      0.97803         0.001488      0.001281     -0.000822
      0.83713      1.32168      1.84061         0.003420      0.008810      0.005173
      4.15569      2.27844      0.01868        -0.000542      0.002659     -0.002940
      5.17640      5.83009      8.10515         0.000028     -0.004564     -0.002760
      1.71991      8.97904      3.29389         0.000756      0.004139      0.003729
      2.41273      6.59750      6.13129         0.003218     -0.011083     -0.001385
      3.80418      2.72525      9.85778         0.001688     -0.000514      0.002369
      4.98943     11.07723      3.35436        -0.001085      0.003330      0.000354
      3.09796      4.44198      2.58981         0.001265     -0.002926      0.003192
      5.22052      7.23398      4.24946         0.001956      0.004143     -0.002622
      6.17855      9.68965      0.02600         0.001497      0.001598      0.004692
      3.83874      2.84318      5.98009        -0.000881      0.000437     -0.000488
      2.39064      6.20440     10.04948        -0.003012      0.001592     -0.002115
      6.99430      3.99177      5.15492         0.000633     -0.003799     -0.016024
 -----------------------------------------------------------------------------------
    total drift:                                0.000766      0.003213     -0.002395
```

The levels, in eV, are:

```
on the mesh  k = 0.0000 0.5000 0.5000  spin 1  highest filled 2.5483  lowest empty 5.4385
on the mesh  k = 0.3333 0.0000 0.0000  spin 1  highest filled 2.2382  lowest empty 5.3330
at an edge   k = 0.0000 0.5000 0.0000  spin 1  highest filled 2.5474  lowest empty 5.4369
at an edge   k = 0.5000 0.0000 0.0000  spin 1  highest filled 2.1472  lowest empty 5.2999
at an edge   k = 0.0000 0.5000 0.0000  spin 2  highest filled 2.5422  lowest empty 5.5916
at an edge   k = 0.5000 0.0000 0.0000  spin 2  highest filled 2.1400  lowest empty 5.9043
```

The gap is 5.2999 − 2.5483 = 2.7516 eV.

At a misfit of +2.0% the points were:

```
point 1
DAV:  26    -0.526876710935E+03    0.93882E-06   -0.22448E-05 11160   0.311E-02
   1 F= -.52687671E+03 E0= -.52687671E+03  d E =-.281888E-78  mag=    12.0000
  in kB     -26.36001   -19.76006    -3.79942     0.04872    -0.00272     0.26519
  largest force 56.2 meV/Å
point 2
DAV:  14    -0.526879948010E+03    0.10077E-05   -0.53582E-06  7928   0.234E-02
   1 F= -.52687995E+03 E0= -.52687995E+03  d E =-.477674E-48  mag=    12.0000
  in kB     -28.00402   -21.08752    -5.65356    -0.05847     0.03628    -0.03861
  largest force 14.7 meV/Å
point 3
DAV:  11    -0.526880435666E+03    0.17006E-05   -0.11440E-05  9272   0.265E-02
   1 F= -.52688044E+03 E0= -.52688044E+03  d E =-.903083E-37  mag=    12.0000
  in kB     -27.94444   -21.07353    -5.66315    -0.07452     0.06713    -0.01819
  largest force 6.2 meV/Å
```

The last point's cell, positions and forces are:

```
  volume of cell :      831.77
      direct lattice vectors                 reciprocal lattice vectors
     6.562535964 -0.001011859 -0.005273335     0.152362475 -0.010096025 -0.020018425
     0.756949071 11.393883508  0.014871374    -0.000005380  0.087797473 -0.023542279
     1.659587075  2.983610800 11.126559157     0.000072218 -0.000122132  0.089897023

 POSITION                                       TOTAL-FORCE (eV/Angst)
 -----------------------------------------------------------------------------------
      2.69583      2.95475      1.72773        -0.000773     -0.000221      0.000275
      4.97700      1.60531      2.19913         0.001123      0.001418      0.002142
      2.08956      8.19859     10.16894        -0.001577      0.000353     -0.000951
      4.86216     12.67429      4.95052        -0.001850     -0.000372      0.001329
      4.10496      3.72400      3.92600         0.002989      0.001432     -0.000258
      5.33826     10.29964      1.61214        -0.000391     -0.001456     -0.002731
      6.06047      5.56065      4.24754         0.000472     -0.000171     -0.002384
      2.11286      5.29316      4.13638        -0.000364     -0.001536      0.000634
      1.38886     10.11695      1.20882         0.001153     -0.000320      0.000062
      7.96122     11.22567     11.11999        -0.000324      0.000140     -0.001278
      7.31865      5.40868      6.47467        -0.000332      0.001577      0.001603
      7.29515      7.97967      4.97378        -0.000469     -0.000745      0.000771
      7.17451      3.16193      3.38844        -0.001238     -0.004262     -0.002522
      3.20451     11.29158      3.03648        -0.000938     -0.001049      0.002772
      4.83743      7.31367      5.99767        -0.001041      0.000374      0.000669
      1.83976      5.70627      1.48765         0.001815      0.001298     -0.003390
      3.03693      6.92260      7.96016         0.000501      0.001645     -0.000623
      5.30023      9.60489      4.17450         0.000456     -0.000469      0.002567
      3.33855      7.91668      4.00926         0.000527      0.000709     -0.000490
      7.14038      6.24724      9.26075         0.001490      0.000792     -0.000345
      7.19456     11.32526      3.53165        -0.001021      0.000080      0.001344
      4.37039      6.53066     10.03573        -0.001024      0.000644     -0.000714
      4.52787      6.41577      2.49121        -0.001225      0.001148     -0.002772
      2.76866      4.55324      9.17508        -0.000160     -0.000687      0.000501
      2.95464     13.20683      9.77297         0.002487     -0.001051      0.000795
      5.39602      4.23924      9.08798         0.000748      0.000419     -0.000470
      2.05819      3.03593      5.64793         0.000660      0.001498      0.005196
      4.65729      4.48537      0.94678         0.000990      0.000257     -0.000862
      6.38278     13.24490     10.13912        -0.000536     -0.004448     -0.000122
      5.90523      3.17715      5.82717        -0.001337     -0.000313      0.000266
      5.85437      0.62269      0.03062        -0.000258      0.000555     -0.000683
      3.97410      2.45667      7.55042         0.002077     -0.001688      0.000967
      2.44359      0.77902      0.24095        -0.000879      0.000278      0.000712
      0.26099      2.95685      0.35801        -0.001231     -0.000158      0.000867
      6.73442      7.80979      2.55595         0.001992      0.000944     -0.000296
      3.91233      4.87034      6.36568         0.000854      0.001534     -0.000245
      2.56704      9.88041      6.20029         0.000129      0.001436     -0.000249
      5.91972      9.25967      9.07716        -0.000022     -0.000132     -0.001358
      7.31304     10.85431      6.51837         0.002620      0.000256     -0.002925
      4.08306     10.25693      9.11977         0.000478      0.001131     -0.000621
      3.89355     11.04468      7.26383        -0.003132     -0.001339      0.004353
      7.15561     10.82559      8.51865        -0.002466      0.001531      0.003391
      6.30045      6.19696      0.88881        -0.000727     -0.000539     -0.001374
      0.88433      1.40448      1.88903        -0.003086     -0.000481      0.004006
      4.34090      2.33942      0.07200         0.001288      0.002053      0.003381
      5.37094      6.05548      7.82275         0.000087      0.002278      0.000542
      1.75122      9.36322      3.25964         0.001729      0.000694      0.004893
      2.49765      6.80676      5.84715         0.001377     -0.001641     -0.001408
      3.94188      2.91971      9.55698         0.002096     -0.000219      0.000070
      5.17754     11.46150      3.31673        -0.000355     -0.000219     -0.006131
      3.26274      4.73165      2.37527         0.000939      0.000418     -0.001859
      5.43321      7.55781      4.08405        -0.001506     -0.000880     -0.002699
      6.43618     10.14064      0.02351         0.002291     -0.002485     -0.003210
      3.98750      3.07304      5.71865        -0.002355     -0.001013     -0.000879
      2.45943      6.40605      9.71735         0.001241     -0.001289      0.000979
      7.24580      4.21435      4.93228        -0.003994      0.002290     -0.001236
 -----------------------------------------------------------------------------------
    total drift:                               -0.000685      0.015579     -0.010842
```

The levels, in eV, are:

```
on the mesh  k = 0.0000 0.5000 0.5000  spin 1  highest filled 2.0702  lowest empty 4.9563
on the mesh  k = 0.3333 0.0000 0.0000  spin 1  highest filled 1.7515  lowest empty 4.7765
at an edge   k = 0.0000 0.5000 0.0000  spin 1  highest filled 2.0687  lowest empty 4.9548
at an edge   k = 0.5000 0.0000 0.0000  spin 1  highest filled 1.6618  lowest empty 4.7344
at an edge   k = 0.0000 0.5000 0.0000  spin 2  highest filled 2.0637  lowest empty 4.9882
at an edge   k = 0.5000 0.0000 0.0000  spin 2  highest filled 1.6562  lowest empty 5.3944
```

The gap is 4.7344 − 2.0702 = 2.6642 eV.

The stress that the unstrained cell keeps does work on any strain, which would favour one sign. So the strain energy is the energy less V₀ σ₀:ε, where ε is the whole strain of the relaxed cell. Together, the points are:

| misfit (%) | energy (meV/atom) | strain energy (meV/atom) | from the elastic tensor (meV/atom) | mean tension in the plane (GPa) | strain along the normal (%) | space group | gap (eV) | cell's moment (μB) | largest atom's moment (μB) |
| --- | --- | --- | --- | --- | --- | --- | --- | --- | --- |
| -2.0 | 3.70 | 3.70 | 3.63 | -2.047 | 1.96 | P1 | 2.752 | 12.00 | 2.41 |
| 0.0 | 0.00 | 0.00 | 0.00 | 0.000 | 0.00 | P1 | 2.700 | 12.00 | 2.41 |
| 2.0 | 3.50 | 3.50 | 3.63 | 1.895 | -1.72 | P1 | 2.664 | 12.00 | 2.41 |

The elastic tensor gives this plane a biaxial modulus M of 100.1 GPa, an energy of M e² per volume, and a strain along the normal of -0.92 e. The strain energies depart from that as the response stops being linear.

A strain can split a band edge or change which band it is, so the gap's slope is given for each side, from the unstrained point and the nearest other. For each 1% by which the misfit rises it is -26 meV when squeezed and -18 meV when stretched.

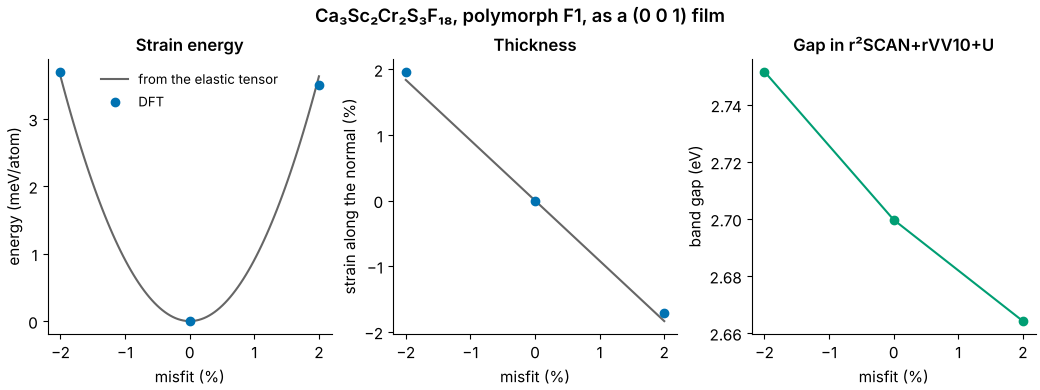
The strain energy of polymorph F1 when its (0 0 1) plane is stretched or squeezed equally in all directions (left), and its strain along the normal (middle) and its gap in DFT (right). The grey lines are what the elastic tensor predicts.

Between 4.01 and 7.01 GPa an atom of Ca moves by 1.06 Å, so the structure has rearranged, and any fits, slopes and changes of lengths use only the points before that.

### How far to trust it

These runs follow this polymorph alone, in its own cell and symmetry, so they would miss most transitions. These gaps are those of r²SCAN+rVV10+U, which are usually too small, so their changes mean more than their sizes.

## Ideal strength of Ca3Sc2Cr2S3F18, polymorph F1

The ideal strength is the highest stress that a perfect crystal bears before it gives way. A real one fails at its flaws far sooner, but the ideal strength sets the limit, and shows which bonds go first and whether shear or tension is the easier way to fail.

The values are for this polymorph's structure F1-1.

The settings and the unstrained structure are those of the elastic constants: VASP with plane waves up to 600 eV and r²SCAN+rVV10 with a Hubbard U of 2.5 eV on Cr's d shell (fitted to HSE06's moment), in a cell of 56 atoms with a 3×2×2 k-mesh. There is no spin–orbit coupling. The spins are in the lowest collinear order that fits this cell. A larger cell may hold a lower one. A load is applied in steps, each to the last one's relaxed cell. One strain is imposed, and the other five and the atoms relax until those stresses match the unstrained cell's, to forces under 10 meV/Å, or 20 after eight points. A relaxation starts from a guess in the open learned potential PET-OMat, where that stays near the start. That guess could break a bond too soon, so where the stress falls by over 3% straight after its highest, the step is done again without it. A load ends once its stress has fallen by about 2% from its highest, or after twelve steps, or at a step that doesn't settle. So only the first peak is found, which may be a slip or a change of structure rather than a fracture. The first pull is across the most widely spaced planes. The shear slides the most widely spaced planes along their shortest repeat, in one sense only. The cell keeps whatever symmetry the load leaves it, so a weaker way of failing that breaks that symmetry, or needs a larger cell, would be missed. The numbers of k-points and of points in the Fourier grids stay as they were, so along a stretch the k-mesh gets finer and the grids coarser.

For each point the listings have VASP's last cycle, its energy in eV and its stress, and then the largest force. The stress is in kbar, in the order xx, yy, zz, xy, yz, zx, and is positive in compression. In the tables it is multiplied by −0.1 and resolved on the load. It is the true stress, and the strain is the engineering one. Normal stresses first have the finite basis's offset taken off, which is 0.560 GPa, with tension positive, times the unstrained volume over the cell's own. The unstrained cell keeps a stress of 0.008 0.010 0.020 -0.006 -0.002 -0.002 GPa, with tension positive and in the order xx, yy, zz, yz, xz, xy. Indices are the conventional cell's, and Cartesian directions refer to the frame that has x along a and y in the plane of a and b. The unstrained cell's last point was:

```
DAV:  14    -0.527076493912E+03   -0.15163E-07   -0.67130E-08  5248   0.247E-03
   1 F= -.52707649E+03 E0= -.52707649E+03  d E =-.445154E-23  mag=    12.0000
  in kB      -5.67857    -5.69223    -5.79850     0.01681     0.05811     0.02479
```

Gaps are followed on the k-mesh alone, whose points are in the calculated cell's reciprocal vectors, so the true one may be smaller.

The levels, in eV, are:

```
on the mesh  k = 0.0000 0.5000 0.5000  spin 1  highest filled 2.3198  lowest empty 5.2064
on the mesh  k = 0.3333 0.0000 0.0000  spin 1  highest filled 1.9999  lowest empty 5.0573
```

The gap is 5.0573 − 2.3198 = 2.7375 eV.

### The pull across (0 0 1)

In Cartesian axes the pull is along (0.00, 0.00, 1.00). Each step adds a strain of 4% to the last cell.

Step 1:

```
point 1
DAV:  26    -0.526797810076E+03    0.17938E-05   -0.25699E-05 12184   0.339E-02
   1 F= -.52679781E+03 E0= -.52679781E+03  d E =-.141962E-20  mag=    11.9999
  in kB      -5.03534    -4.12145   -26.06148     0.12092     0.17418    -0.07524
  largest force 144.1 meV/Å
point 2
DAV:  16    -0.526818420625E+03   -0.11832E-05   -0.62334E-06  8904   0.265E-02
   1 F= -.52681842E+03 E0= -.52681842E+03  d E =-.116270E-43  mag=    12.0000
  in kB      -5.87954    -5.50279   -28.16441     0.02422     0.03807    -0.12618
  largest force 69.1 meV/Å
point 3
DAV:  11    -0.526821976288E+03    0.40514E-06   -0.24471E-05 13688   0.358E-02
   1 F= -.52682198E+03 E0= -.52682198E+03  d E =-.225089E-33  mag=    12.0000
  in kB      -5.40693    -5.60629   -28.74959     0.06157     0.01022     0.00385
  largest force 37.1 meV/Å
point 4
DAV:  10    -0.526823031521E+03   -0.12030E-05   -0.23782E-05 12400   0.320E-02
   1 F= -.52682303E+03 E0= -.52682303E+03  d E =-.902102E-29  mag=    12.0000
  in kB      -5.52302    -5.68828   -28.92293     0.04834     0.03651     0.04613
  largest force 25.9 meV/Å
point 5
DAV:  11    -0.526823776269E+03   -0.60784E-06   -0.72157E-06  8904   0.224E-02
   1 F= -.52682378E+03 E0= -.52682378E+03  d E =-.177817E-23  mag=    12.0000
  in kB      -5.66410    -5.67372   -29.15024     0.04097     0.06658     0.06087
  largest force 11.3 meV/Å
point 6
DAV:  14    -0.526824841502E+03   -0.15645E-05   -0.70493E-06  8616   0.234E-02
   1 F= -.52682484E+03 E0= -.52682484E+03  d E =-.117541E-17  mag=    12.0000
  in kB      -5.76959    -5.46792   -29.75069    -0.00470     0.16906     0.10945
  largest force 39.6 meV/Å
point 7
DAV:  15    -0.526822740190E+03   -0.40480E-06   -0.37675E-06  7696   0.194E-02
   1 F= -.52682274E+03 E0= -.52682274E+03  d E =-.896968E-11  mag=    12.0000
  in kB      -6.03942    -5.56167   -30.70031    -0.09195     0.19717     0.15144
  largest force 75.2 meV/Å
point 8
DAV:  25    -0.526824837299E+03   -0.12904E-05   -0.21914E-05 11112   0.312E-02
   1 F= -.52682484E+03 E0= -.52682484E+03  d E =-.957307E-22  mag=    12.0000
  in kB      -5.83973    -5.54704   -29.82555    -0.00353     0.16682     0.10743
  largest force 38.6 meV/Å
point 9
DAV:  11    -0.526826172795E+03   -0.16642E-05   -0.12067E-05  9720   0.316E-02
   1 F= -.52682617E+03 E0= -.52682617E+03  d E =-.576056E-18  mag=    12.0000
  in kB      -5.53510    -5.59942   -29.86809     0.02180     0.04277     0.01071
  largest force 12.3 meV/Å
point 10
DAV:  11    -0.526826059577E+03   -0.10237E-05   -0.56375E-06  8184   0.225E-02
   1 F= -.52682606E+03 E0= -.52682606E+03  d E =-.219897E-54  mag=    12.0000
  in kB      -5.54645    -5.69558   -30.13463     0.05581    -0.02048    -0.02188
  largest force 10.6 meV/Å
```

The last point's cell, positions and forces are:

```
  volume of cell :      825.00
      direct lattice vectors                 reciprocal lattice vectors
     6.383756232  0.014881388  0.016625169     0.156723903 -0.010960624 -0.019493338
     0.763669910 10.981263454 -0.034687374    -0.000155270  0.091006013 -0.021839791
     1.661036033  2.826304903 11.765352001    -0.000221918  0.000283798  0.084958488

 POSITION                                       TOTAL-FORCE (eV/Angst)
 -----------------------------------------------------------------------------------
      2.63451      2.75557      1.79679         0.001387      0.003205     -0.000430
      4.91752      1.64288      2.27871         0.001754      0.000224      0.002987
      2.09133      7.98189     10.78455        -0.000237      0.000226      0.001427
      4.76483     12.08468      5.19665        -0.000627     -0.004766     -0.002320
      3.96491      3.43524      4.24837         0.001484     -0.004599     -0.002878
      5.21488      9.95230      1.66229         0.001008      0.001996      0.001742
      5.88579      5.28885      4.55891        -0.003186     -0.000446     -0.003867
      2.13054      5.12893      4.48553         0.002040      0.004488     -0.003359
      1.39889      9.73582      1.25406        -0.001028     -0.000535      0.000383
      6.13343      7.86837      0.01523         0.002909     -0.000528      0.000555
      7.12471      5.20192      6.83105        -0.004990     -0.001377      0.002444
      7.14502      7.72876      5.18978        -0.001932     -0.002396     -0.001723
      0.80409      3.03303      3.63336        -0.007983     -0.006881      0.000797
      3.13982     10.92645      3.05192         0.001446      0.000557      0.001269
      4.77227      7.07990      6.33139         0.000328      0.003002     -0.000874
      1.76568      5.43236      1.77056         0.002717      0.000347     -0.000269
      2.97677      6.68969      8.42994         0.000285      0.001565      0.000272
      5.16759      9.30632      4.30233         0.002035      0.000316     -0.003012
      3.27127      7.61149      4.31215         0.000774     -0.000329      0.000440
      6.96353      6.06291      9.80378         0.001246      0.001127     -0.002055
      7.06554     10.96546      3.65090        -0.000097      0.003722      0.002572
      4.32860      6.34267     10.54970         0.000659      0.000034     -0.002577
      4.40785      6.11481      2.75701        -0.002590     -0.000731      0.000918
      2.71542      4.36193      9.66478         0.001566      0.001738     -0.000833
      2.95100     12.62701     10.38356        -0.000443     -0.000939      0.000930
      5.34241      4.04747      9.58159         0.001410     -0.000472      0.001350
      2.01590      2.81689      6.05359        -0.004544     -0.003938      0.000594
      4.47464      4.32931      1.10065        -0.001995      0.002525      0.003917
      6.28900     12.67556     10.73869         0.000018     -0.001329      0.000261
      5.81953      2.91694      6.11728         0.000578     -0.005234      0.002035
      5.70025      0.63998      0.06230        -0.000235     -0.000756      0.001072
      3.94705      2.34661      7.98510        -0.000633      0.000051      0.001388
      2.35388      0.77776      0.09893         0.000489     -0.000124      0.001566
      0.27930      2.93505      0.27109         0.000788     -0.001027     -0.001644
      6.54472      7.51370      2.74026         0.000689      0.000980     -0.000956
      3.86535      4.66210      6.73190        -0.003341      0.002912      0.001026
      2.53512      9.58133      6.43300        -0.001538     -0.000033      0.000576
      5.80918      8.87285      9.44531         0.000878      0.002576      0.000332
      7.09438     10.51981      6.87842        -0.000654      0.000640     -0.002986
      3.94971      9.82500      9.42024        -0.000015     -0.001271      0.000014
      3.83500     10.67210      7.58572         0.000819     -0.000203     -0.000344
      7.01925     10.45273      8.89067         0.000261     -0.001317      0.000250
      6.12714      5.92084      1.02858        -0.000433      0.001210     -0.002011
      0.85519      1.32793      1.85750        -0.000931      0.004241      0.001729
      4.19447      2.31659      0.02091         0.003433      0.002183     -0.002539
      5.27376      5.84168      8.25699        -0.000006      0.000488      0.000424
      1.75764      8.99651      3.36044         0.000872      0.000874     -0.000263
      2.47864      6.60837      6.24947         0.002081      0.000190      0.002413
      3.89602      2.74358     10.04837        -0.002034      0.000107     -0.003533
      5.08278     11.12371      3.39839        -0.000573     -0.003159      0.000208
      3.16670      4.45101      2.67010         0.000821      0.004221     -0.001120
      5.31477      7.26287      4.35390         0.000386     -0.001499      0.001001
      6.28778      9.74887      0.05417        -0.001236     -0.000996     -0.002392
      3.91913      2.86142      6.09309         0.007279      0.002178      0.002760
      2.43854      6.21208     10.23797        -0.005439     -0.002197      0.005112
      7.11637      4.02029      5.25771         0.004279     -0.000837     -0.002784
 -----------------------------------------------------------------------------------
    total drift:                                0.019440      0.013261     -0.009488
```

The levels, in eV, are:

```
on the mesh  k = 0.0000 0.5000 0.5000  spin 1  highest filled 2.1801  lowest empty 5.0542
on the mesh  k = 0.3333 0.0000 0.0000  spin 1  highest filled 1.8743  lowest empty 4.9597
```

The gap is 4.9597 − 2.1801 = 2.7796 eV.

Step 2:

```
point 1
DAV:  25    -0.526122938311E+03    0.20667E-05   -0.86989E-06  8248   0.284E-02
   1 F= -.52612294E+03 E0= -.52612294E+03  d E =-.488532E-19  mag=    12.0004
  in kB      -4.76162    -4.35836   -48.15287     0.16327     0.05147    -0.07820
  largest force 127.5 meV/Å
point 2
DAV:  15    -0.526132885554E+03   -0.16827E-05   -0.17524E-05 11192   0.402E-02
   1 F= -.52613289E+03 E0= -.52613289E+03  d E =-.766996E-41  mag=    12.0000
  in kB      -6.06960    -5.61827   -49.46213    -0.06064     0.05366     0.01734
  largest force 96.1 meV/Å
point 3
DAV:  16    -0.526136287582E+03   -0.10626E-06   -0.14494E-05 10432   0.390E-02
   1 F= -.52613629E+03 E0= -.52613629E+03  d E =-.280527E-29  mag=    12.0000
  in kB      -5.26035    -5.49579   -49.31250    -0.01386     0.04086     0.02369
  largest force 41.7 meV/Å
point 4
DAV:  12    -0.526136622101E+03   -0.18094E-05   -0.47699E-06  7680   0.192E-02
   1 F= -.52613662E+03 E0= -.52613662E+03  d E =-.150659E-22  mag=    12.0000
  in kB      -5.48504    -5.46390   -49.29677     0.05702     0.02869     0.03287
  largest force 15.5 meV/Å
point 5
DAV:   8    -0.526136430368E+03   -0.25462E-05   -0.22876E-05 11872   0.404E-02
   1 F= -.52613643E+03 E0= -.52613643E+03  d E =-.601203E-19  mag=    12.0000
  in kB      -5.45375    -5.49042   -49.23685     0.00615     0.03446     0.01683
  largest force 9.9 meV/Å
point 6
DAV:  14    -0.526126860477E+03   -0.98765E-06   -0.20757E-05 11592   0.299E-02
   1 F= -.52612686E+03 E0= -.52612686E+03  d E =-.105882E-10  mag=    12.0000
  in kB      -6.08022    -6.15858   -49.80646    -0.17893     0.07689     0.04264
  largest force 126.0 meV/Å
point 7
DAV:  14    -0.526136427989E+03   -0.12984E-05   -0.10797E-05  9264   0.258E-02
   1 F= -.52613643E+03 E0= -.52613643E+03  d E =-.451256E-12  mag=    12.0000
  in kB      -5.50238    -5.53697   -49.32048    -0.01742     0.04187     0.04189
  largest force 15.5 meV/Å
point 8
DAV:   8    -0.526136701738E+03   -0.98961E-06   -0.78404E-06  8752   0.273E-02
   1 F= -.52613670E+03 E0= -.52613670E+03  d E =-.302895E-11  mag=    12.0000
  in kB      -5.64772    -5.63606   -49.47826    -0.02190     0.04766     0.05309
  largest force 23.3 meV/Å
point 9
DAV:  13    -0.526132900291E+03   -0.56894E-06   -0.79694E-06  8416   0.266E-02
   1 F= -.52613290E+03 E0= -.52613290E+03  d E =-.263926E-11  mag=    12.0000
  in kB      -5.70403    -5.80856   -49.58325    -0.05267     0.07370     0.04299
  largest force 59.2 meV/Å
point 10
DAV:  26    -0.526136695594E+03    0.12907E-06   -0.65231E-06  7760   0.246E-02
   1 F= -.52613670E+03 E0= -.52613670E+03  d E =-.355171E-21  mag=    12.0001
  in kB      -5.67666    -5.72133   -49.50660    -0.02860     0.04679     0.04544
  largest force 26.6 meV/Å
point 11
DAV:  12    -0.526136554116E+03   -0.54019E-06   -0.12118E-05  9584   0.227E-02
   1 F= -.52613655E+03 E0= -.52613655E+03  d E =-.565527E-47  mag=    12.0000
  in kB      -5.49435    -5.49632   -49.33722     0.00847     0.01414     0.00891
  largest force 8.0 meV/Å
```

The last point's cell, positions and forces are:

```
  volume of cell :      837.08
      direct lattice vectors                 reciprocal lattice vectors
     6.312287960  0.026285135  0.058055813     0.158650344 -0.011400866 -0.019756553
     0.774793732 10.837160593 -0.031975387    -0.000190969  0.092226807 -0.020992582
     1.725579837  2.791050555 12.246237455    -0.000752613  0.000294856  0.081696582

 POSITION                                       TOTAL-FORCE (eV/Angst)
 -----------------------------------------------------------------------------------
      2.60738      2.62253      1.83666        -0.000477     -0.001301     -0.000694
      4.92670      1.68489      2.39709        -0.000648     -0.000958     -0.001580
      2.12019      7.90392     11.27391        -0.000245     -0.000073     -0.001427
      4.77849     11.88283      5.41356         0.001939     -0.004519      0.001741
      3.97725      3.34280      4.50141         0.000351     -0.000435     -0.000202
      5.18094      9.86495      1.75184         0.001526     -0.000961      0.000489
      5.92691      5.20604      4.81002         0.000342      0.003442      0.003770
      2.25195      5.15660      4.81603        -0.001679      0.002473     -0.000278
      1.39808      9.62013      1.32149        -0.002451      0.000187     -0.001625
      6.07384      7.73652      0.13370         0.001939     -0.000026     -0.001777
      7.09695      5.16108      7.15518         0.000291      0.003503      0.001372
      7.11551      7.63590      5.39356         0.001229      0.000745      0.002576
      1.19179      3.14058      3.82793         0.000343      0.000832      0.000381
      3.15376     10.76098      3.15269        -0.000504     -0.000487      0.002517
      4.77437      7.00721      6.58603         0.000606      0.003100      0.001657
      1.70155      5.28798      1.98227        -0.001416     -0.000149      0.000776
      2.99936      6.60765      8.80224         0.001263      0.004130     -0.000854
      5.27332      9.20966      4.40863        -0.000959     -0.000999      0.002363
      3.29236      7.63731      4.55608         0.000196      0.000913      0.003121
      6.93433      6.02622     10.23677        -0.000773      0.001739     -0.001025
      7.05991     10.91075      3.76393         0.001545     -0.000927      0.001605
      4.35082      6.28388     10.96503         0.001008      0.000730     -0.002008
      4.31888      5.92673      3.06683         0.001362      0.000292      0.000895
      2.75932      4.30191     10.05857        -0.000078      0.000687     -0.004757
      3.03767     12.45328     10.89679        -0.001324     -0.001407     -0.001928
      5.39139      3.98537      9.95902        -0.000940     -0.000080     -0.000170
      2.09588      2.78991      6.37963        -0.001457     -0.004056     -0.001495
      4.35392      4.28128      1.26641         0.001205     -0.001069     -0.002033
      6.33292     12.48116     11.22667         0.001023     -0.000907     -0.001875
      5.88775      2.81765      6.28267         0.002195      0.003845      0.006601
      5.59596      0.64977      0.10342        -0.000090      0.000378     -0.002075
      4.04391      2.32439      8.30335        -0.001982     -0.003567      0.000340
      4.05556      3.56219     12.24568         0.000971      0.001049     -0.001250
      0.26072      2.90103      0.21103        -0.000200     -0.000618     -0.002793
      6.45733      7.36717      2.90643        -0.000012      0.000302      0.001918
      3.95574      4.59078      7.02438        -0.002162      0.000683      0.002063
      2.49690      9.53448      6.68496         0.000178     -0.000351     -0.000552
      5.70558      8.76627      9.77265         0.000887     -0.000555     -0.000122
      6.95612     10.41636      7.19836        -0.001797     -0.000461      0.001513
      3.83225      9.70479      9.71484        -0.001182     -0.000510     -0.001738
      3.75036     10.60626      7.90585         0.000736     -0.000184     -0.000980
      6.89716     10.35180      9.21657        -0.000433     -0.000395     -0.000791
      6.04329      5.79729      1.16992        -0.003732      0.001322      0.000585
      0.86375      1.20773      1.78419         0.002382      0.000280      0.002579
      4.12652      2.35493      0.03060         0.000403      0.000023     -0.001717
      5.27778      5.76261      8.60809        -0.000330     -0.001391     -0.000999
      1.71093      8.86688      3.49238         0.000804     -0.001469      0.000847
      2.51461      6.60699      6.56222        -0.001143      0.001457     -0.002741
      3.96001      2.69113     10.42463        -0.000299      0.000225      0.000026
      5.07451     11.03123      3.53701        -0.000771     -0.000779      0.001834
      3.05351      4.26273      2.91536        -0.001866     -0.001864      0.003363
      5.28076      7.14420      4.57040        -0.000432      0.000595      0.000678
      6.22379      9.61299      0.12961        -0.000693     -0.000482      0.000996
      3.99081      2.79570      6.36662         0.004993      0.001769     -0.004089
      2.46999      6.15547     10.64598        -0.000479     -0.001115      0.001399
      7.18550      4.01678      5.55764         0.000834     -0.002603     -0.004430
 -----------------------------------------------------------------------------------
    total drift:                                0.009384     -0.021899     -0.025511
```

The levels, in eV, are:

```
on the mesh  k = 0.0000 0.5000 0.0000  spin 1  highest filled 1.9949  lowest empty 4.8583
on the mesh  k = 0.3333 0.5000 0.5000  spin 1  highest filled 1.7352  lowest empty 4.8395
```

The gap is 4.8395 − 1.9949 = 2.8446 eV.

Step 3:

```
point 1
DAV:  27    -0.525027209264E+03    0.35056E-06   -0.73586E-06  8232   0.342E-02
   1 F= -.52502721E+03 E0= -.52502721E+03  d E =-.488691E-54  mag=    11.9998
  in kB      -4.62564    -4.25414   -66.52658     0.12450     0.08221    -0.31319
  largest force 62.4 meV/Å
point 2
DAV:  15    -0.525030636342E+03    0.32368E-06   -0.43683E-06  7792   0.241E-02
   1 F= -.52503064E+03 E0= -.52503064E+03  d E =-.797032E-12  mag=    12.0000
  in kB      -5.62792    -5.63774   -67.53270     0.07884     0.06792    -0.00490
  largest force 68.3 meV/Å
point 3
DAV:  15    -0.525035045605E+03    0.22239E-05   -0.71142E-06  9208   0.209E-02
   1 F= -.52503505E+03 E0= -.52503505E+03  d E =-.283460E-16  mag=    12.0000
  in kB      -5.33395    -5.47685   -67.39579     0.03866     0.02435     0.06045
  largest force 20.4 meV/Å
point 4
DAV:  11    -0.525034910222E+03   -0.16497E-05   -0.47747E-06  7712   0.222E-02
   1 F= -.52503491E+03 E0= -.52503491E+03  d E =-.167714E-14  mag=    12.0000
  in kB      -5.39656    -5.36895   -67.24385    -0.00997     0.01451     0.02561
  largest force 14.2 meV/Å
point 5
DAV:  11    -0.525035262020E+03   -0.82809E-06   -0.37726E-06  7368   0.204E-02
   1 F= -.52503526E+03 E0= -.52503526E+03  d E =-.199741E-12  mag=    12.0000
  in kB      -5.35674    -5.36990   -67.25123     0.03161     0.01676     0.04178
  largest force 11.0 meV/Å
point 6
DAV:   9    -0.525035121392E+03    0.39182E-06   -0.49696E-06  7928   0.217E-02
   1 F= -.52503512E+03 E0= -.52503512E+03  d E =-.766829E-12  mag=    12.0000
  in kB      -5.57920    -5.45955   -67.23050     0.04313     0.00369     0.04394
  largest force 36.8 meV/Å
point 7
DAV:   9    -0.525035136403E+03    0.13267E-05   -0.29166E-06  7224   0.193E-02
   1 F= -.52503514E+03 E0= -.52503514E+03  d E =-.787865E-11  mag=    12.0000
  in kB      -5.53475    -5.48309   -67.29241     0.03208     0.01171     0.05676
  largest force 14.7 meV/Å
point 8
DAV:   9    -0.525035338323E+03   -0.19322E-05   -0.26589E-06  7168   0.189E-02
   1 F= -.52503534E+03 E0= -.52503534E+03  d E =-.826483E-65  mag=    12.0000
  in kB      -5.46560    -5.40429   -67.26644     0.00595     0.01750     0.02851
  largest force 11.9 meV/Å
point 9
DAV:   8    -0.525035206835E+03   -0.57746E-06   -0.35770E-06  7376   0.207E-02
   1 F= -.52503521E+03 E0= -.52503521E+03  d E =-.370437E-63  mag=    12.0000
  in kB      -5.49687    -5.49179   -67.31506     0.03136     0.00754     0.04543
  largest force 9.8 meV/Å
```

The last point's cell, positions and forces are:

```
  volume of cell :      850.06
      direct lattice vectors                 reciprocal lattice vectors
     6.258282869  0.062178859  0.093751160     0.160211314 -0.012589415 -0.019892281
     0.830527482 10.679576583 -0.069862621    -0.000632447  0.093556127 -0.019831015
     1.794236543  2.711480359 12.734640167    -0.001182929  0.000605934  0.078563624

 POSITION                                       TOTAL-FORCE (eV/Angst)
 -----------------------------------------------------------------------------------
      2.59894      2.57526      1.90825         0.000564     -0.000265     -0.000583
      4.92693      1.75772      2.55402        -0.000929      0.000782      0.001818
      2.19607      7.79361     11.69407        -0.001313      0.001653     -0.001614
      4.85487     11.65706      5.60177         0.001163      0.002888      0.001550
      4.01725      3.25094      4.75028         0.000354     -0.000615      0.002237
      5.22541      9.77985      1.81560         0.000702      0.000367      0.000694
      5.95261      5.11652      5.04906         0.001665     -0.000734      0.001952
      2.32867      5.08575      5.06280        -0.000800     -0.001649      0.000065
      1.47614      9.48380      1.35318        -0.000279     -0.000507     -0.000917
      6.11823      7.63384      0.23567         0.002862      0.000208     -0.000326
      7.10427      5.10190      7.42977         0.001570      0.000726     -0.000591
      7.13591      7.54746      5.58217        -0.000912     -0.000327     -0.000071
      1.33479      3.06543      4.04903        -0.000382      0.001213      0.001076
      3.22523     10.60428      3.23255        -0.000247     -0.000214      0.000724
      4.80908      6.92370      6.80678        -0.000700     -0.000037     -0.000117
      1.75996      5.15947      2.16184         0.000414     -0.000899      0.001627
      3.05481      6.46182      9.15039        -0.001457      0.000919     -0.001574
      5.37090      9.10485      4.49739        -0.000153      0.000579      0.000446
      3.34973      7.58958      4.76602         0.000604     -0.000549     -0.000716
      6.94001      5.95645     10.65250         0.000367      0.000077     -0.002399
      7.10602     10.81544      3.83332        -0.000738     -0.000198      0.000499
      4.39754      6.18077     11.36541        -0.000603     -0.000245     -0.001241
      4.33152      5.79676      3.29721         0.000398      0.000039     -0.000355
      2.81236      4.18739     10.46514         0.000080     -0.000039     -0.000629
      3.19395     12.24224     11.40036        -0.000549     -0.000445     -0.000239
      5.45098      3.87608     10.31037        -0.000285      0.000328     -0.000785
      2.15323      2.70682      6.65191         0.002383      0.000029     -0.004237
      4.36084      4.25353      1.38613        -0.000700     -0.001147      0.000241
      6.46305     12.27099     11.70579        -0.000941      0.000260     -0.000567
      5.93291      2.74366      6.52900        -0.002663      0.003531      0.001003
      5.52826      0.70638      0.18428         0.000663      0.000283     -0.000123
      4.09501      2.27814      8.60732         0.000535     -0.001044      0.001173
      4.12354      3.52893     12.65718        -0.000783     -0.000092      0.000535
      0.26949      2.90135      0.13135        -0.000798     -0.000410      0.001041
      6.46579      7.22714      3.06305        -0.000152     -0.000805     -0.000745
      4.00709      4.51198      7.29699        -0.000242     -0.002945     -0.001720
      2.45861      9.42538      6.92217         0.000484      0.002036     -0.000028
      5.60786      8.63509     10.06781        -0.002080      0.000596     -0.000662
      6.83162     10.26954      7.48356         0.000435      0.001341     -0.000519
      3.72274      9.56164      9.97400         0.002573     -0.000094      0.000067
      3.66276     10.50490      8.18645         0.000737     -0.000709     -0.001080
      6.78539     10.22351      9.50642        -0.003568      0.001353      0.000263
      6.11093      5.68785      1.24611         0.002534      0.003641      0.001730
      0.87786      1.16257      1.78800        -0.000667     -0.002740     -0.003020
      5.87399      5.13483     12.75910        -0.000325      0.000674      0.006086
      5.31422      5.63259      8.93074         0.001959     -0.000573      0.000566
      1.75322      8.71423      3.59501         0.000856      0.001074     -0.001797
      2.57982      6.51937      6.81923         0.004029     -0.001305      0.005219
      4.04154      2.61064     10.85063        -0.004498      0.001222     -0.003961
      5.12343     10.93377      3.65293         0.002363      0.001423     -0.003457
      3.11166      4.13798      3.11348        -0.000717      0.001711      0.000220
      5.31248      7.04217      4.76627         0.002586     -0.000324     -0.000425
      6.24840      9.50662      0.18510        -0.003353     -0.001489     -0.002419
      4.04109      2.71363      6.64040         0.000500     -0.000819     -0.001325
      2.52566      6.05190     11.02901         0.000112     -0.000918      0.000974
      7.22246      3.96494      5.81976        -0.002658     -0.006817      0.006439
 -----------------------------------------------------------------------------------
    total drift:                                0.003676      0.009095      0.009115
```

The levels, in eV, are:

```
on the mesh  k = 0.0000 0.5000 0.0000  spin 1  highest filled 1.9118  lowest empty 4.6874
on the mesh  k = 0.3333 0.5000 0.5000  spin 1  highest filled 1.6251  lowest empty 4.6849
```

The gap is 4.6849 − 1.9118 = 2.7731 eV.

Step 4:

```
point 1
DAV:  29    -0.523152708452E+03   -0.79071E-06   -0.10721E-05  9008   0.201E-02
   1 F= -.52315271E+03 E0= -.52315271E+03  d E =-.328472E-51  mag=    12.0000
  in kB     -24.55869   -24.59584  -117.08021     0.18059    -0.35185     0.64275
  largest force 835.5 meV/Å
point 2
DAV:  16    -0.523571657407E+03   -0.53396E-06   -0.40910E-06  7608   0.429E-02
   1 F= -.52357166E+03 E0= -.52357166E+03  d E =-.218583E-65  mag=    12.0000
  in kB      -8.27904    -8.64090   -83.71049     0.27902    -0.97312     0.41825
  largest force 248.7 meV/Å
point 3
DAV:  17    -0.523654290565E+03    0.54713E-06   -0.23712E-06  7360   0.175E-02
   1 F= -.52365429E+03 E0= -.52365429E+03  d E =-.426077E-43  mag=    12.0000
  in kB      -4.43776    -5.41855   -70.71048     0.05405    -0.94160     0.12177
  largest force 806.9 meV/Å
point 4
DAV:  16    -0.523598312547E+03    0.20791E-05   -0.17932E-05 10792   0.306E-02
   1 F= -.52359831E+03 E0= -.52359831E+03  d E =-.622479E-17  mag=    12.0000
  in kB       3.44307    -0.00165   -57.95421    -0.12318     0.17424    -0.83420
  largest force 1501.7 meV/Å
point 5
DAV:  17    -0.523702761053E+03   -0.26651E-05   -0.34195E-06  7448   0.195E-02
   1 F= -.52370276E+03 E0= -.52370276E+03  d E =-.151309E-21  mag=    12.0000
  in kB      -4.31742    -5.66941   -70.01784     0.06519    -0.34812    -0.03547
  largest force 147.5 meV/Å
point 6
DAV:  17    -0.523744517316E+03   -0.24397E-05   -0.97786E-06  8888   0.182E-02
   1 F= -.52374452E+03 E0= -.52374452E+03  d E =-.440669E-16  mag=    12.0000
  in kB      -4.08074    -5.40051   -65.43611    -0.09129    -0.25375    -0.22626
  largest force 73.2 meV/Å
point 7
DAV:  27    -0.523744540951E+03   -0.13052E-06   -0.82298E-06  8352   0.313E-02
   1 F= -.52374454E+03 E0= -.52374454E+03  d E =-.501757E-15  mag=    12.0001
  in kB      -4.10276    -5.42587   -65.45669    -0.09201    -0.24669    -0.22706
  largest force 73.3 meV/Å
point 8
DAV:  18    -0.523826334338E+03    0.14124E-05   -0.20018E-06  7368   0.144E-02
   1 F= -.52382633E+03 E0= -.52382633E+03  d E =-.309529E-29  mag=    12.0000
  in kB      -4.85876    -5.52719   -58.30982    -0.27665     0.01698    -0.46794
  largest force 68.1 meV/Å
point 9
DAV:  22    -0.523888943657E+03   -0.23363E-05   -0.16286E-06  7136   0.142E-02
   1 F= -.52388894E+03 E0= -.52388894E+03  d E =-.399541E-27  mag=    12.0000
  in kB      -6.08112    -6.08863   -51.11388    -0.17556     0.10781    -0.75124
  largest force 200.2 meV/Å
point 10
DAV:  16    -0.523931004001E+03   -0.78293E-06   -0.13524E-05  9976   0.273E-02
   1 F= -.52393100E+03 E0= -.52393100E+03  d E =-.260952E-33  mag=    12.0000
  in kB      -6.47393    -6.22580   -47.05468    -0.20987    -0.84585    -0.43509
  largest force 164.1 meV/Å
point 11
DAV:  18    -0.523997415812E+03    0.24487E-05   -0.27701E-06  7360   0.152E-02
   1 F= -.52399742E+03 E0= -.52399742E+03  d E =-.213052E-34  mag=    12.0000
  in kB      -5.68091    -6.12732   -43.57433    -0.29469    -1.48347     0.15894
  largest force 302.4 meV/Å
point 12
DAV:  13    -0.524046516178E+03   -0.24900E-05   -0.21900E-05 11144   0.356E-02
   1 F= -.52404652E+03 E0= -.52404652E+03  d E =-.255192E-38  mag=    12.0000
  in kB      -3.55584    -3.89128   -39.43310    -0.31201    -1.61109     1.14691
  largest force 309.0 meV/Å
point 13
DAV:  29    -0.524046509879E+03   -0.81101E-06   -0.70456E-06  8240   0.221E-02
   1 F= -.52404651E+03 E0= -.52404651E+03  d E =-.552545E-18  mag=    12.0000
  in kB      -3.57000    -3.91387   -39.43904    -0.31322    -1.60124     1.14820
  largest force 314.3 meV/Å
point 14
DAV:  18    -0.524125024524E+03    0.33331E-07   -0.34499E-06  7576   0.191E-02
   1 F= -.52412502E+03 E0= -.52412502E+03  d E =-.449990E-13  mag=    12.0000
  in kB      -4.91246    -5.39092   -36.36375    -0.21533    -0.32080    -0.47550
  largest force 81.7 meV/Å
point 15
DAV:  14    -0.524161693172E+03   -0.25698E-06   -0.18577E-05 10984   0.416E-02
   1 F= -.52416169E+03 E0= -.52416169E+03  d E =-.654712E-19  mag=    12.0000
  in kB      -5.06281    -5.92415   -34.99238    -0.14569     0.13865    -0.98887
  largest force 126.5 meV/Å
point 16
DAV:  15    -0.524199807365E+03    0.23886E-05   -0.68162E-06  8224   0.355E-02
   1 F= -.52419981E+03 E0= -.52419981E+03  d E =-.149760E-27  mag=    12.0000
  in kB      -5.12848    -5.38459   -33.61380     0.29463     0.35728    -0.87958
  largest force 141.1 meV/Å
point 17
DAV:  16    -0.524243675670E+03    0.26117E-06   -0.90755E-06  8352   0.271E-02
   1 F= -.52424368E+03 E0= -.52424368E+03  d E =-.259762E-38  mag=    12.0000
  in kB      -4.99063    -4.41417   -31.29062     0.28343     0.35252    -0.26147
  largest force 125.2 meV/Å
point 18
DAV:  16    -0.524285506575E+03    0.20627E-05   -0.21601E-05 11344   0.266E-02
   1 F= -.52428551E+03 E0= -.52428551E+03  d E =-.129674E-51  mag=    12.0000
  in kB      -5.21426    -4.65588   -29.96863     0.70210     0.78605     0.44938
  largest force 157.3 meV/Å
point 19
DAV:  16    -0.524329232824E+03    0.14183E-06   -0.12624E-05  9104   0.273E-02
   1 F= -.52432923E+03 E0= -.52432923E+03  d E =-.230859E-59  mag=    12.0000
  in kB      -6.65607    -7.02275   -30.62687    -0.27285     0.21745     1.30041
  largest force 269.1 meV/Å
point 20
DAV:  16    -0.524381966150E+03   -0.22348E-05   -0.19692E-05 11392   0.291E-02
   1 F= -.52438197E+03 E0= -.52438197E+03  d E =-.282834E-13  mag=    12.0000
  in kB      -6.39772    -6.62704   -29.46228    -0.24248    -0.12489     0.51890
  largest force 235.4 meV/Å
```

The last point's cell, positions and forces are:

```
  volume of cell :      880.71
      direct lattice vectors                 reciprocal lattice vectors
     6.355843506 -0.091101839 -0.224928911     0.156779029 -0.009885410 -0.011721236
     0.605004906 10.506773194 -0.768833870     0.000883821  0.094162535 -0.013163937
     1.086649279  1.808512821 13.009372641     0.002762904  0.005393944  0.075887032

 POSITION                                       TOTAL-FORCE (eV/Angst)
 -----------------------------------------------------------------------------------
      2.43263      2.39272      1.63489         0.020171      0.037097      0.008456
      4.75311      1.40508      2.14957        -0.016402     -0.034766      0.024880
      1.44360      6.59263     11.62193        -0.035564     -0.056392     -0.018573
      4.49030     11.21113      4.64940         0.014148      0.047383     -0.025910
      3.74042      2.89982      4.15307         0.020886      0.031276     -0.002589
      4.79802      9.28608      1.05618         0.013502     -0.004157     -0.012417
      5.72313      4.83894      4.36214         0.017019      0.008796     -0.008891
      2.07579      4.86507      4.47533        -0.027661      0.002001      0.051879
      0.98477      9.13190      0.91785        -0.018665     -0.012256      0.000793
      5.65877      7.07478     -0.44177        -0.006856      0.021631      0.019604
      0.85335      4.88000      6.78526        -0.027363     -0.076603     -0.041887
      6.97332      7.31548      4.87466         0.018293      0.031347     -0.010906
      0.85740      2.89081      3.54500        -0.008868      0.050795      0.038914
      2.85808     10.31952      2.52002        -0.053019     -0.011230      0.002129
      4.56461      6.73818      6.03124        -0.000667      0.021298      0.044315
      1.65891      5.00273      1.55429        -0.005701      0.014482     -0.013488
      2.35968      5.01556      9.45893        -0.101649     -0.034424      0.081457
      5.26459      8.77674      3.61857         0.046646      0.030803     -0.017641
      3.07844      7.59941      4.23018        -0.006777     -0.006778     -0.028405
      6.12917      4.47989     10.49296         0.132567      0.004900      0.107231
      6.81578     10.57627      2.95080        -0.007120     -0.048349      0.000415
      3.52296      4.78154     11.70314        -0.172300      0.016136     -0.111128
      3.95418      5.73699      2.80754        -0.007983     -0.000229      0.013756
      1.86283      2.79858     10.94618        -0.003540      0.009234     -0.022245
      1.96610     10.69125     11.29827        -0.080393     -0.039675      0.008253
      4.40575      2.34299     10.74058         0.069731     -0.001359     -0.036777
      1.90425      2.47795      6.05164         0.032172      0.005668     -0.011875
      4.28556      3.95024      1.10852         0.011435     -0.021549     -0.051131
      5.26519     10.73568     11.44390        -0.015646     -0.021651     -0.010603
      5.72101      2.56785      5.93484         0.000786      0.046771     -0.059569
      5.47329      0.28040     -0.01341        -0.017977     -0.050418      0.002388
      3.94059      2.07387      7.89764        -0.015422     -0.021055      0.055694
      2.14023      0.40156      0.24620         0.002489     -0.005970     -0.008713
      6.31607      2.67674     -0.12230         0.033498      0.001288     -0.067284
      6.30836      6.73423      2.38125         0.010504      0.041746      0.016751
      3.73583      4.32102      6.80373        -0.026342     -0.012269     -0.005779
      2.24479      9.44427      6.84607         0.031501      0.066520      0.059156
      5.37432      7.45443      9.23958         0.034987      0.126629     -0.072226
      6.75209      9.90942      7.35506         0.019883     -0.086146      0.218172
      3.58868      8.44020      9.71012         0.029801     -0.011509     -0.076998
      3.57703      9.98654      8.36559        -0.110460     -0.119434     -0.010830
      6.67599      9.02004      9.23313        -0.008175     -0.095853     -0.152404
      6.04026      5.19616      0.54675         0.006562      0.026352      0.051689
      0.66298      1.09921      1.98295         0.037970     -0.001005     -0.004710
      3.99423      1.99583     -0.05949         0.033019     -0.009923      0.044640
      4.27966      3.91938      9.17969         0.069594      0.061204     -0.106683
      1.34973      8.53567      3.14031         0.034265      0.020140     -0.003260
      2.38540      6.38177      6.15638         0.016913      0.020476     -0.008820
      3.61203     11.75995     10.84315        -0.018844     -0.005254      0.084652
      4.80581     10.54739      2.74397         0.035625      0.061345      0.004462
      2.89706      4.03206      2.66669         0.010401     -0.029124     -0.021970
      5.08887      6.80852      4.12570        -0.027985     -0.013163     -0.028357
      5.84240      8.93001     -0.50812         0.022453     -0.016119      0.000781
      3.80815      2.53260      6.06443         0.056711      0.037909      0.115841
      1.65282      4.76448     11.23899        -0.039446     -0.038724     -0.015088
      0.67342      3.74952      5.27899        -0.022706      0.042163      0.010850
 -----------------------------------------------------------------------------------
    total drift:                               -0.023391     -0.021039     -0.006197
```

The levels, in eV, are:

```
on the mesh  k = 0.0000 0.0000 0.0000  spin 1  highest filled 1.4225  lowest empty 4.0321
on the mesh  k = 0.0000 0.0000 0.5000  spin 1  highest filled 1.4223  lowest empty 4.0303
```

The gap is 4.0303 − 1.4225 = 2.6078 eV.

The table follows the longest of each kind of bond that the unstrained crystal has, which are the contacts within 1.2 times an atom's nearest distance and under 1 Å longer than the sum of the covalent radii, or else under 1.1 times that sum, counting only a cation's distances to anions. Together, the steps are:

| strain (%) | stress (GPa) | energy (meV/atom) | volume (Å³/atom) | space group | gap on the mesh (eV) | cell's moment (μB) | largest atom's moment (μB) | longest Ca–F (Å) | longest Ca–S (Å) | longest Cr–F (Å) | longest Sc–F (Å) |
| --- | --- | --- | --- | --- | --- | --- | --- | --- | --- | --- | --- |
| 0.00 | 0.020 | 0.00 | 14.526 | P1 | 2.737 | 12.00 | 2.41 | 2.548 | 3.027 | 1.979 | 2.173 |
| 4.00 | 2.462 | 4.47 | 14.732 | P1 | 2.780 | 12.00 | 2.42 | 2.562 | 2.979 | 1.985 | 2.197 |
| 8.16 | 4.390 | 16.78 | 14.948 | P1 | 2.845 | 12.00 | 2.42 | 2.832 | 2.930 | 1.997 | 2.248 |
| 12.49 | 6.196 | 36.45 | 15.180 | P1 | 2.773 | 12.00 | 2.42 | 2.990 | 2.910 | 2.015 | 2.305 |
| 17.15 | 2.429 | 48.12 | 15.727 | P1 | 2.608 | 12.00 | 2.40 | 4.236 | 3.142 | 2.000 | 3.917 |

At step 4 the atoms were still moving when the relaxation stopped, with a force of 235 meV/Å, so that row is no relaxed state. In the relaxed steps the other five stresses stay within 0.008 GPa of the unstrained cell's. The first step's rise in stress over its strain is 61.1 GPa, where the elastic tensor, calculated separately, gives 64.4 for a very small one. The work of a step is the mean of stress times volume at its two ends, times its logarithmic strain, summed over the components. Up to step 3 that comes to 36.4 meV per atom, against a rise in energy of 36.5.

The stress was at its highest in the last relaxed step, and the next step did not settle, so that stress, 6.20 GPa at a strain of 12.5%, is only a lower bound on this path's strength. By the last relaxed step a new bond has formed, Sc–F, from 3.13 Å at rest to 2.28, so the structure is rearranging and not only stretching. A contact that was no bond at rest counts as a new one once it comes from beyond 1.25 to within 1.15 times its atom's nearest distance at rest, or from beyond 1.5 to within 1.2, if it is then under 1 Å longer than the sum of the covalent radii.

### The shear on (0 0 −1) along [1 0 0]

In Cartesian axes the plane's normal is (0.00, 0.00, -1.00), and the side that it faces slides along (1.00, 0.00, 0.00). Each step adds a strain of 5.3% to the last cell.

Step 1:

```
point 1
DAV:  27    -0.526887133030E+03    0.18256E-05   -0.36266E-06  7520   0.247E-02
   1 F= -.52688713E+03 E0= -.52688713E+03  d E =-.145841E-13  mag=    11.9998
  in kB      -5.47108    -5.73020    -5.82117    -0.09621    -0.00379    13.05097
  largest force 46.3 meV/Å
point 2
DAV:  15    -0.526890683937E+03   -0.18803E-05   -0.34243E-06  7600   0.161E-02
   1 F= -.52689068E+03 E0= -.52689068E+03  d E =-.929572E-13  mag=    12.0000
  in kB      -5.68645    -5.74862    -5.76817     0.05337     0.10194    13.74535
  largest force 15.2 meV/Å
point 3
DAV:  13    -0.526891075918E+03   -0.14514E-05   -0.33265E-06  6840   0.189E-02
   1 F= -.52689108E+03 E0= -.52689108E+03  d E =-.638919E-56  mag=    12.0000
  in kB      -5.64209    -5.69422    -5.84439     0.03222     0.07636    13.73352
  largest force 9.6 meV/Å
point 4
DAV:  13    -0.526889723597E+03   -0.25075E-05   -0.40940E-06  7856   0.217E-02
   1 F= -.52688972E+03 E0= -.52688972E+03  d E =-.754471E-44  mag=    12.0000
  in kB      -5.62740    -5.59335    -5.87219     0.00648     0.03887    13.56657
  largest force 21.1 meV/Å
point 5
DAV:  12    -0.526891081501E+03   -0.22240E-05   -0.67840E-06  8192   0.208E-02
   1 F= -.52689108E+03 E0= -.52689108E+03  d E =-.306203E-41  mag=    12.0000
  in kB      -5.64403    -5.63265    -5.81831     0.01663     0.04192    13.66455
  largest force 12.8 meV/Å
point 6
DAV:   8    -0.526891182907E+03    0.14162E-05   -0.80055E-06  8560   0.276E-02
   1 F= -.52689118E+03 E0= -.52689118E+03  d E =-.847873E-40  mag=    12.0000
  in kB      -5.62055    -5.60139    -5.78133     0.01091     0.05813    13.61390
  largest force 9.4 meV/Å
point 7
DAV:  11    -0.526890589924E+03   -0.65236E-07   -0.83143E-06  9184   0.299E-02
   1 F= -.52689059E+03 E0= -.52689059E+03  d E =-.392521E-39  mag=    12.0000
  in kB      -5.71996    -5.77807    -5.87049     0.02270     0.07440    13.49610
  largest force 10.1 meV/Å
point 8
DAV:  10    -0.526891139066E+03   -0.24076E-05   -0.15940E-05 10592   0.260E-02
   1 F= -.52689114E+03 E0= -.52689114E+03  d E =-.719654E-38  mag=    12.0000
  in kB      -5.66504    -5.67863    -5.79225     0.02963     0.06149    13.61034
  largest force 14.4 meV/Å
point 9
DAV:   8    -0.526890941464E+03   -0.15114E-05   -0.15235E-05 10512   0.364E-02
   1 F= -.52689094E+03 E0= -.52689094E+03  d E =-.323815E-37  mag=    12.0000
  in kB      -5.72514    -5.74075    -5.81914     0.04601     0.07915    13.60164
  largest force 9.2 meV/Å
```

The last point's cell, positions and forces are:

```
  volume of cell :      813.68
      direct lattice vectors                 reciprocal lattice vectors
     6.422503918 -0.012051536 -0.001930852     0.155680162 -0.010064636 -0.011525123
     0.721546327 11.204791189 -0.038324289     0.000160467  0.089159418 -0.022741433
     1.022359471  2.879254228 11.295536294     0.000027156  0.000300786  0.088451418

 POSITION                                       TOTAL-FORCE (eV/Angst)
 -----------------------------------------------------------------------------------
      2.52987      2.87050      1.74445         0.000429      0.001160     -0.001491
      4.79675      1.58849      2.20214        -0.000282     -0.000490      0.001704
      1.52686      8.10641     10.31258        -0.000306      0.000211     -0.000277
      4.48550     12.35575      4.98295        -0.001458     -0.001270     -0.000596
      3.75651      3.54012      4.03122        -0.002958      0.000652     -0.000302
      5.15665     10.12609      1.56323         0.002179      0.000811     -0.000140
      5.61640      5.38954      4.26374         0.001642     -0.001586      0.000075
      1.82201      5.16107      4.21071        -0.001311     -0.000425      0.000247
      1.33109      9.93784      1.18419         0.000190      0.000291      0.000186
      7.16522     10.95063     11.24333         0.002143      0.001361     -0.002135
      6.82004      5.26613      6.53418        -0.001424      0.001256     -0.000829
      6.86448      7.83049      5.01400        -0.002774     -0.002172      0.002557
      6.82535      3.03671      3.43187         0.003450     -0.000056      0.000220
      2.96133     11.10921      2.96686        -0.001656     -0.000765     -0.000392
      4.45166      7.15995      6.05516        -0.000678      0.000341     -0.000474
      1.65283      5.58005      1.55551         0.002091      0.001181     -0.000449
      2.54329      6.80195      8.08405        -0.001156     -0.000609      0.001640
      4.90081      9.43220      4.13095        -0.000044     -0.001952     -0.000104
      2.99250      7.69749      4.07135         0.000345     -0.000743      0.000460
      6.46460      6.15951      9.38520         0.001669     -0.000028      0.000946
      6.88893     11.11829      3.57477        -0.001481     -0.000051      0.001119
      3.77463      6.45621     10.21113         0.000928      0.001007     -0.000312
      4.21197      6.36310      2.45609        -0.004257     -0.000396     -0.001944
      2.14899      4.46568      9.27917         0.000325      0.000267      0.001423
      2.27853     12.92677      9.87950         0.000851      0.001193     -0.000783
      4.76461      4.14657      9.25823         0.001413      0.001448      0.000657
      1.69211      2.87204      5.74430        -0.001545     -0.000463      0.000470
      4.50226      4.37081      1.07243         0.000799      0.000995      0.003205
      5.62982     12.93013     10.22959         0.002578      0.000435     -0.000329
      5.50595      3.02123      5.92570        -0.000747      0.002701      0.001179
      5.74571      0.62400      0.03831         0.000298      0.002143      0.000806
      3.51173      2.35993      7.67635        -0.000682     -0.000476      0.001862
      2.38779      0.76509      0.20025         0.001738      0.001049      0.000405
      0.26124      2.97281      0.30446        -0.000223      0.000235      0.000785
      6.40115      7.65000      2.58424         0.000510     -0.000884      0.002575
      3.49115      4.72603      6.45783         0.000657      0.001204      0.001060
      2.15365      9.68916      6.23697        -0.002334     -0.001854     -0.000831
      5.37443      9.06717      9.18235         0.002353     -0.000072      0.000075
      6.72515     10.60122      6.57629         0.000419     -0.000332      0.001095
      3.54359     10.07061      9.19703         0.002524      0.003520     -0.001024
      3.42095     10.86056      7.33504         0.000511     -0.000536      0.003787
      6.61137     10.62149      8.57489        -0.004115     -0.000132      0.001238
      6.03755      6.07544      0.87298        -0.000347     -0.000316     -0.004417
      0.77732      1.36477      1.85967        -0.005279     -0.006283     -0.002187
      4.24438      2.32382      0.06800         0.001271     -0.001439     -0.004613
      4.84125      5.91974      7.91691        -0.000321     -0.000225      0.001357
      1.54204      9.18645      3.25561         0.004849     -0.002964      0.004017
      2.13639      6.67066      5.93563         0.002687      0.001352      0.001601
      3.28636      2.82711      9.67451        -0.000551     -0.001146     -0.000344
      4.91053     11.28320      3.27622         0.003227      0.000343      0.003848
      3.05136      4.62029      2.46746         0.004016      0.003287      0.000698
      5.06585      7.39756      4.11304        -0.000734      0.002372     -0.001792
      6.27081      9.95440     -0.02005        -0.003502     -0.003902      0.001678
      3.60260      2.92071      5.82896         0.000223     -0.004253     -0.004235
      1.89618      6.32115      9.84918         0.000239      0.000754     -0.009197
      6.81002      4.06911      4.98983        -0.006390      0.004251     -0.003777
 -----------------------------------------------------------------------------------
    total drift:                               -0.009940     -0.009291     -0.009122
```

The levels, in eV, are:

```
on the mesh  k = 0.0000 0.5000 0.5000  spin 1  highest filled 2.2713  lowest empty 5.1963
on the mesh  k = 0.3333 0.0000 0.0000  spin 1  highest filled 1.9675  lowest empty 5.0248
```

The gap is 5.0248 − 2.2713 = 2.7535 eV.

Step 2:

```
point 1
DAV:  25    -0.526128734205E+03    0.16263E-05   -0.18351E-05 10304   0.300E-02
   1 F= -.52612873E+03 E0= -.52612873E+03  d E =-.569744E-34  mag=    12.0000
  in kB      -0.95000    -4.24682    -6.08180    -3.99800    -2.84181    42.76209
  largest force 607.9 meV/Å
point 2
DAV:  15    -0.526337052665E+03   -0.15878E-05   -0.27117E-05 12304   0.505E-02
   1 F= -.52633705E+03 E0= -.52633705E+03  d E =-.115291E-10  mag=    12.0000
  in kB      -5.59954    -5.70893    -5.90611    -0.26825    -0.49762    25.99505
  largest force 104.4 meV/Å
point 3
DAV:  14    -0.526343183730E+03   -0.21632E-05   -0.13629E-05 10240   0.246E-02
   1 F= -.52634318E+03 E0= -.52634318E+03  d E =-.188302E-49  mag=    12.0000
  in kB      -5.29133    -5.42814    -5.30454     0.07654     0.08866    26.64013
  largest force 45.2 meV/Å
point 4
DAV:  11    -0.526345367622E+03    0.27001E-06   -0.14849E-05 11328   0.291E-02
   1 F= -.52634537E+03 E0= -.52634537E+03  d E =-.254089E-40  mag=    12.0000
  in kB      -5.77483    -5.69133    -5.80120    -0.04807     0.05913    26.66121
  largest force 20.0 meV/Å
point 5
DAV:  10    -0.526345225196E+03    0.18445E-05   -0.26776E-05 13216   0.337E-02
   1 F= -.52634523E+03 E0= -.52634523E+03  d E =-.105939E-35  mag=    12.0000
  in kB      -5.71307    -5.80264    -5.93591    -0.02735    -0.04633    26.46387
  largest force 12.8 meV/Å
point 6
DAV:  10    -0.526345632883E+03   -0.58975E-06   -0.10184E-05  8936   0.224E-02
   1 F= -.52634563E+03 E0= -.52634563E+03  d E =-.667941E-34  mag=    12.0000
  in kB      -5.69686    -5.77591    -5.86503    -0.01214     0.01348    26.37704
  largest force 8.2 meV/Å
```

The last point's cell, positions and forces are:

```
  volume of cell :      813.77
      direct lattice vectors                 reciprocal lattice vectors
     6.395749911 -0.014878086 -0.001880094     0.156329669 -0.009975126 -0.003255548
     0.715443997 11.238692573 -0.080555828     0.000200007  0.088805243 -0.022370651
     0.416863173  2.845394276 11.299148487     0.000027438  0.000631466  0.088342214

 POSITION                                       TOTAL-FORCE (eV/Angst)
 -----------------------------------------------------------------------------------
      2.43188      2.90999      1.73456        -0.000061     -0.001946      0.002820
      4.67522      1.55160      2.20039        -0.001458      0.000896     -0.000689
      1.00456      8.12595     10.30323        -0.005165     -0.000452     -0.000885
      4.24261     12.33918      4.94961         0.000828     -0.000458     -0.001247
      3.49210      3.47756      4.03932         0.003722      0.003156     -0.000298
      5.09087     10.16030      1.50523        -0.002891     -0.000888      0.004339
      5.29384      5.35375      4.18408         0.000562      0.006205      0.004410
      1.55656      5.11574      4.18741         0.001293      0.000641     -0.004079
      1.29279      9.98345      1.16939        -0.000725     -0.002414     -0.000304
      6.55510     10.96446     11.21848        -0.002982     -0.000221      0.001301
      6.47652      5.24056      6.47869         0.003485     -0.002226      0.000191
      6.55572      7.82311      5.00857         0.001464     -0.000908     -0.002502
      6.55597      2.99647      3.39564         0.003235      0.003209      0.001148
      2.79658     11.16647      2.92508         0.001573     -0.001934      0.001471
      4.14793      7.12064      6.00997         0.000160     -0.000594     -0.001089
      1.53391      5.58093      1.56890        -0.002557     -0.004857     -0.005903
      2.13281      6.77124      8.08166        -0.001147      0.000486     -0.001042
      4.58468      9.41752      4.02767         0.004431      0.001395     -0.000324
      2.71902      7.62186      4.04222         0.004838      0.003423     -0.003570
      5.94172      6.19723      9.34447        -0.001150     -0.003678     -0.000676
      6.69135     11.08994      3.61346        -0.001148     -0.000193     -0.003443
      3.22535      6.49925     10.29001         0.000097     -0.000460     -0.001819
      4.01307      6.46066      2.34308         0.001355     -0.004519      0.004441
      1.59253      4.47327      9.27206        -0.000171      0.000626     -0.000488
      1.70228     12.96404      9.85680        -0.000639      0.000011     -0.001403
      4.19855      4.17685      9.29672        -0.001323     -0.001426     -0.001591
      1.37996      2.81128      5.70013         0.002780     -0.003467     -0.004128
      4.48171      4.36271      1.18345        -0.000960      0.003554     -0.002565
      5.02964     12.94080     10.15764        -0.000898      0.001882      0.001841
      5.18961      3.01849      5.93567         0.001984     -0.000254      0.004127
      5.71554      0.64040      0.04459        -0.001508     -0.000125      0.000512
      3.10260      2.34614      7.68236        -0.003259     -0.000063     -0.001139
      2.38670      0.77487      0.19841        -0.001254     -0.001856      0.000211
      0.25438      3.00433      0.26073        -0.000095      0.000656     -0.000445
      6.21763      7.65451      2.57700         0.000217     -0.001808     -0.000303
      3.12343      4.67910      6.42920        -0.000385     -0.000014     -0.001078
      1.76959      9.65855      6.24836         0.000493     -0.000660      0.002074
      4.88836      9.07318      9.18550        -0.000454      0.005080      0.002611
      6.27812     10.52385      6.55824        -0.003218     -0.003482      0.006492
      3.08263     10.11645      9.20756        -0.001487      0.003433      0.002135
      2.98131     10.88708      7.33453        -0.000073     -0.000383      0.003378
      6.14906     10.60681      8.55054        -0.003854     -0.002505     -0.001560
      5.93660      6.11238      0.81961         0.002542      0.000838     -0.001245
      0.70937      1.38483      1.84012        -0.002468      0.002389     -0.002076
      4.23450      2.35865      0.09327        -0.002228      0.000986      0.000362
      4.43239      5.86189      7.85632        -0.001402     -0.000926      0.000860
      1.38580      9.20079      3.23070         0.000745      0.000785      0.001497
      1.82450      6.64066      5.90583         0.001608     -0.002796     -0.000711
      2.71334      2.83242      9.66356        -0.001448      0.001988      0.000965
      4.74771     11.29795      3.22608         0.001619     -0.001545      0.002904
      2.94428      4.64948      2.48132         0.003286      0.000560      0.004179
      4.80689      7.39623      4.06067         0.001749      0.001599      0.001795
      6.24122     10.00159     -0.06191        -0.000340      0.002148      0.002469
      3.28731      2.86483      5.82614         0.007112      0.000314     -0.004085
      1.38354      6.34133      9.84215        -0.000899      0.003222     -0.003531
      6.49785      4.03475      4.94424        -0.003530     -0.002426     -0.004311
 -----------------------------------------------------------------------------------
    total drift:                                0.008404     -0.000525     -0.012261
```

The levels, in eV, are:

```
on the mesh  k = 0.0000 0.0000 0.5000  spin 1  highest filled 2.2675  lowest empty 5.1776
on the mesh  k = 0.3333 0.0000 0.0000  spin 1  highest filled 1.9734  lowest empty 4.9820
```

The gap is 4.9820 − 2.2675 = 2.7145 eV.

Step 3:

```
point 1
DAV:  24    -0.525228466772E+03   -0.20198E-05   -0.24566E-05 11728   0.422E-02
   1 F= -.52522847E+03 E0= -.52522847E+03  d E =-.161075E-17  mag=    12.0001
  in kB      -0.08085    -3.51041    -4.66574    -3.77535    -2.58223    56.18635
  largest force 713.7 meV/Å
point 2
DAV:  17    -0.525483875636E+03   -0.82063E-06   -0.57332E-06  7904   0.244E-02
   1 F= -.52548388E+03 E0= -.52548388E+03  d E =-.680195E-39  mag=    12.0000
  in kB      -6.77119    -5.73779    -5.74641    -0.13387    -0.37080    37.46618
  largest force 155.3 meV/Å
point 3
DAV:  14    -0.525513869127E+03   -0.92882E-06   -0.10044E-05  9152   0.265E-02
   1 F= -.52551387E+03 E0= -.52551387E+03  d E =-.493089E-19  mag=    12.0000
  in kB      -6.40779    -6.09050    -6.14912     0.11977     0.16371    35.62498
  largest force 123.7 meV/Å
point 4
DAV:  15    -0.525548385520E+03    0.13012E-05   -0.82146E-06  9344   0.306E-02
   1 F= -.52554839E+03 E0= -.52554839E+03  d E =-.104350E-19  mag=    12.0000
  in kB      -7.37232    -6.58416    -6.23231     0.67395     0.11303    34.45806
  largest force 115.5 meV/Å
point 5
DAV:  15    -0.525575688900E+03    0.59237E-06   -0.68459E-06  8856   0.225E-02
   1 F= -.52557569E+03 E0= -.52557569E+03  d E =-.344807E-12  mag=    12.0000
  in kB      -7.56820    -6.72688    -6.20555     0.89035    -0.07112    33.68315
  largest force 155.8 meV/Å
point 6
DAV:  15    -0.525534232281E+03   -0.10926E-05   -0.10429E-05  9344   0.368E-02
   1 F= -.52553423E+03 E0= -.52553423E+03  d E =-.451833E-65  mag=    12.0000
  in kB      -3.02435    -3.67263    -5.09602    -0.69641    -0.88289    34.63635
  largest force 437.6 meV/Å
point 7
DAV:  16    -0.525589746048E+03   -0.13701E-05   -0.56865E-06  7920   0.280E-02
   1 F= -.52558975E+03 E0= -.52558975E+03  d E =-.955896E-60  mag=    12.0000
  in kB      -5.69142    -5.96508    -5.67900     0.52807     0.03014    33.74880
  largest force 68.9 meV/Å
point 8
DAV:  11    -0.525597866261E+03   -0.54144E-06   -0.19810E-05 12400   0.349E-02
   1 F= -.52559787E+03 E0= -.52559787E+03  d E =-.386770E-58  mag=    12.0000
  in kB      -5.43305    -5.78701    -5.90472     0.18431     0.06537    33.72590
  largest force 41.6 meV/Å
point 9
DAV:  12    -0.525602940490E+03    0.10156E-05   -0.11519E-05  9480   0.368E-02
   1 F= -.52560294E+03 E0= -.52560294E+03  d E =-.476441E-58  mag=    12.0000
  in kB      -5.57496    -5.67577    -5.87709    -0.25398     0.18600    33.55718
  largest force 35.0 meV/Å
point 10
DAV:  12    -0.525603146145E+03   -0.26127E-05   -0.10288E-05  9112   0.302E-02
   1 F= -.52560315E+03 E0= -.52560315E+03  d E =-.272594E-56  mag=    12.0000
  in kB      -5.65886    -5.57151    -5.89635    -0.15866     0.17106    33.81517
  largest force 35.4 meV/Å
point 11
DAV:  12    -0.525603790991E+03   -0.17231E-05   -0.12914E-05  9624   0.249E-02
   1 F= -.52560379E+03 E0= -.52560379E+03  d E =-.303361E-55  mag=    12.0000
  in kB      -5.48730    -5.66204    -5.86999    -0.12951     0.28443    33.68934
  largest force 25.8 meV/Å
point 12
DAV:  11    -0.525604379100E+03   -0.20811E-05   -0.20188E-05 12008   0.387E-02
   1 F= -.52560438E+03 E0= -.52560438E+03  d E =-.627007E-51  mag=    12.0000
  in kB      -5.92527    -6.00863    -5.94950    -0.02989     0.16088    33.36882
  largest force 46.3 meV/Å
point 13
DAV:  10    -0.525605580826E+03   -0.20833E-05   -0.20579E-05 11248   0.335E-02
   1 F= -.52560558E+03 E0= -.52560558E+03  d E =-.198963E-51  mag=    12.0000
  in kB      -5.84317    -5.78394    -5.93470    -0.14586     0.17439    33.49914
  largest force 34.1 meV/Å
point 14
DAV:  10    -0.525605507163E+03    0.75226E-07   -0.58425E-06  7928   0.227E-02
   1 F= -.52560551E+03 E0= -.52560551E+03  d E =-.412489E-49  mag=    12.0000
  in kB      -5.68499    -5.72139    -5.91664    -0.12074     0.23523    33.39199
  largest force 22.3 meV/Å
point 15
DAV:   9    -0.525605868566E+03    0.26488E-05   -0.13889E-05 10504   0.316E-02
   1 F= -.52560587E+03 E0= -.52560587E+03  d E =-.283581E-49  mag=    12.0000
  in kB      -5.61143    -5.68831    -5.76753    -0.08604     0.23805    33.49099
  largest force 9.2 meV/Å
```

The last point's cell, positions and forces are:

```
  volume of cell :      811.70
      direct lattice vectors                 reciprocal lattice vectors
     6.321635192  0.044100211 -0.001777586     0.158267540 -0.011356404  0.004968164
     0.814867051 11.284131807 -0.165020296    -0.000622399  0.088349469 -0.021573826
    -0.157416492  2.768998801 11.344188641     0.000015746  0.001283412  0.087837812

 POSITION                                       TOTAL-FORCE (eV/Angst)
 -----------------------------------------------------------------------------------
      2.38924      3.11225      1.68777        -0.002178     -0.000780     -0.000579
      4.52636      1.47579      2.27200        -0.001474     -0.000488      0.001063
      0.61793      8.18281     10.32551        -0.000417      0.001711     -0.000746
      4.08746     12.28572      4.90359         0.000694     -0.000924      0.001993
      3.14217      3.35824      4.04090        -0.001897     -0.001358     -0.000158
      5.06664     10.22496      1.39500         0.000025      0.000278      0.001772
      4.79777      5.28606      4.07810         0.001036     -0.001260      0.003535
      1.19670      5.03007      4.17524         0.000716      0.000414     -0.000298
      1.40034     10.03600      1.14838        -0.000375     -0.000272     -0.000295
      6.25147      8.25877     -0.11803        -0.001342      0.000065     -0.000015
      6.07251      5.20280      6.41007         0.001769     -0.000368      0.001369
      6.20544      7.78235      5.09377         0.003462      0.001037      0.000538
      6.23661      2.96779      3.34987         0.001285     -0.000447     -0.001841
      2.64541     11.40541      2.87860         0.000214      0.000824     -0.000932
      3.84614      7.09747      5.95773         0.001276      0.000262      0.000275
      1.56042      5.67844      1.62774        -0.000454     -0.000513     -0.000907
      1.89524      6.72507      8.08650         0.003004      0.000946     -0.002142
      3.94820      9.34653      3.75833         0.004935      0.000213      0.002220
      2.48073      7.25264      3.93457         0.002165     -0.001153      0.002968
      5.57225      6.44347      9.07349         0.000131      0.006054     -0.006946
      6.37663     10.72548      3.77815         0.000120      0.002151     -0.000199
      2.75436      6.58700     10.43244         0.000867     -0.000441      0.001977
      3.98503      6.65971      2.14332        -0.001076      0.001209     -0.000695
      1.10913      4.50870      9.26622        -0.001574     -0.000758     -0.000985
      1.30718     13.04768      9.86460        -0.001540      0.000102      0.000672
      3.70565      4.25227      9.37919        -0.001124     -0.000850      0.001183
      1.03267      2.70475      5.67506        -0.000158     -0.002600     -0.002857
      4.55327      4.41853      1.36226        -0.000004      0.000863      0.000836
      4.59025     13.01248     10.08990        -0.000616      0.001713      0.000297
      4.82683      2.98376      5.94694         0.000025      0.000526      0.001001
      5.66032      0.74397      0.10136        -0.001243     -0.000708      0.000276
      2.69495      2.33718      7.71345        -0.000815      0.000366      0.000395
      2.39661      0.87407      0.18445        -0.001432     -0.001489     -0.001018
      0.23182      3.10704      0.09352        -0.002781     -0.000180     -0.001633
      6.13311      7.77529      2.64504        -0.000572     -0.001530     -0.001240
      2.74788      4.58978      6.38150        -0.000977     -0.001319     -0.000270
      1.46690      9.55998      6.29288         0.000077     -0.000029      0.001973
      4.43966      9.15699      9.24022         0.000034     -0.000308      0.000668
      5.85121     10.42754      6.55266         0.000317     -0.001395      0.001565
      2.67856     10.25607      9.24224        -0.000501      0.000414      0.001310
      2.58912     10.90696      7.31940        -0.000049      0.000077      0.000986
      5.72402     10.64301      8.53092         0.000573     -0.000570      0.001303
      5.93196      6.25437      0.77503        -0.001779     -0.001578      0.001688
      0.73284      1.56535      1.72664        -0.002758     -0.000798      0.000323
      4.17701      2.45944      0.19853         0.000998      0.001097     -0.003583
      4.12074      5.73177      7.74132         0.003391     -0.005460     -0.003759
      1.53944      9.17810      3.16992        -0.002040     -0.000930      0.000388
      1.54658      6.54244      5.89768         0.002700      0.000866      0.001900
      2.20664      2.86788      9.66501        -0.003863      0.001253     -0.001124
      4.61576     11.27549      3.13644         0.003002      0.000724      0.001756
      2.97560      4.79361      2.57908         0.000007      0.003670     -0.001745
      4.59353      7.42184      3.99914         0.003726      0.001109     -0.001260
      6.31876     10.13859     -0.11273        -0.001175     -0.001030      0.002812
      2.93615      2.76067      5.82326        -0.000136      0.000146     -0.001876
      0.98177      6.41261      9.80545        -0.000979     -0.000050      0.000860
      6.11004      3.99225      4.89253        -0.001220      0.001495     -0.002799
 -----------------------------------------------------------------------------------
    total drift:                               -0.016084      0.011302     -0.021251
```

The levels, in eV, are:

```
on the mesh  k = 0.0000 0.5000 0.0000  spin 1  highest filled 2.4650  lowest empty 5.1041
on the mesh  k = 0.3333 0.0000 0.0000  spin 1  highest filled 2.1588  lowest empty 4.9048
```

The gap is 4.9048 − 2.4650 = 2.4398 eV.

Step 4:

```
point 1
DAV:  25    -0.524267864558E+03   -0.17493E-05   -0.17221E-05 10296   0.439E-02
   1 F= -.52426786E+03 E0= -.52426786E+03  d E =-.998809E-42  mag=    12.0002
  in kB       1.74897    -2.90280    -4.32988    -3.48608    -1.74971    65.69503
  largest force 803.1 meV/Å
point 2
DAV:  16    -0.524549563244E+03   -0.80149E-06   -0.88598E-06  8152   0.297E-02
   1 F= -.52454956E+03 E0= -.52454956E+03  d E =-.187243E-46  mag=    12.0000
  in kB      -5.37064    -4.31281    -5.70064    -0.20156    -0.14856    46.73514
  largest force 142.9 meV/Å
point 3
DAV:  16    -0.524583362123E+03   -0.13768E-05   -0.52143E-06  7856   0.246E-02
   1 F= -.52458336E+03 E0= -.52458336E+03  d E =-.705997E-27  mag=    12.0000
  in kB      -7.15283    -6.17291    -7.29415    -0.31084     0.03273    41.44219
  largest force 246.3 meV/Å
point 4
DAV:  17    -0.524585241597E+03   -0.10327E-06   -0.41255E-06  7584   0.203E-02
   1 F= -.52458524E+03 E0= -.52458524E+03  d E =-.726477E-20  mag=    12.0000
  in kB      -8.47179    -6.61372    -6.98070     0.73056     0.38838    39.23503
  largest force 221.0 meV/Å
point 5
DAV:  13    -0.524605883953E+03   -0.12228E-05   -0.55860E-06  7920   0.231E-02
   1 F= -.52460588E+03 E0= -.52460588E+03  d E =-.123737E-15  mag=    12.0000
  in kB      -6.58891    -6.43775    -6.54205     0.03185     0.11329    39.82279
  largest force 175.5 meV/Å
point 6
DAV:  14    -0.524610196928E+03   -0.13168E-05   -0.31046E-06  7464   0.248E-02
   1 F= -.52461020E+03 E0= -.52461020E+03  d E =-.120538E-12  mag=    12.0000
  in kB      -5.29507    -5.63575    -5.92119    -0.32022    -0.05990    40.42403
  largest force 98.8 meV/Å
point 7
DAV:  15    -0.524612033892E+03   -0.26483E-05   -0.75578E-06  8696   0.291E-02
   1 F= -.52461203E+03 E0= -.52461203E+03  d E =-.683250E-77  mag=    12.0000
  in kB      -5.85469    -5.73547    -6.03152    -0.61333    -0.22520    40.06222
  largest force 175.4 meV/Å
point 8
DAV:  14    -0.524611164840E+03   -0.24864E-05   -0.36020E-06  7536   0.254E-02
   1 F= -.52461116E+03 E0= -.52461116E+03  d E =-.286668E-19  mag=    12.0000
  in kB      -5.13156    -4.96160    -5.27819     0.14034     0.35583    40.33140
  largest force 95.4 meV/Å
point 9
DAV:  15    -0.524620512561E+03   -0.15790E-05   -0.96395E-06  8680   0.256E-02
   1 F= -.52462051E+03 E0= -.52462051E+03  d E =-.820452E-17  mag=    12.0000
  in kB      -5.26217    -5.57771    -5.78914     0.02994    -0.05654    39.33661
  largest force 98.4 meV/Å
point 10
DAV:  26    -0.524620515218E+03   -0.14168E-05   -0.22756E-05 12152   0.296E-02
   1 F= -.52462052E+03 E0= -.52462052E+03  d E =-.255562E-63  mag=    12.0000
  in kB      -5.38402    -5.71150    -5.91807     0.02799    -0.05542    39.33835
  largest force 102.0 meV/Å
point 11
DAV:  13    -0.524637317462E+03   -0.10929E-05   -0.69599E-06  8456   0.237E-02
   1 F= -.52463732E+03 E0= -.52463732E+03  d E =-.741048E-31  mag=    12.0000
  in kB      -5.43434    -5.76597    -5.74260    -0.27133     0.14103    37.91144
  largest force 60.8 meV/Å
point 12
DAV:  14    -0.524659361404E+03   -0.11734E-05   -0.81912E-06  8656   0.236E-02
   1 F= -.52465936E+03 E0= -.52465936E+03  d E =-.103935E-10  mag=    12.0000
  in kB      -5.62639    -6.20837    -6.15272    -0.82183     0.30193    35.33320
  largest force 242.1 meV/Å
point 13
DAV:  14    -0.524676978759E+03   -0.12428E-05   -0.71682E-06  8528   0.271E-02
   1 F= -.52467698E+03 E0= -.52467698E+03  d E =-.479723E-11  mag=    12.0000
  in kB      -6.41694    -6.74116    -6.86930    -1.18050     0.42027    32.80938
  largest force 585.2 meV/Å
point 14
DAV:  15    -0.524708579180E+03   -0.13878E-05   -0.53743E-06  8024   0.282E-02
   1 F= -.52470858E+03 E0= -.52470858E+03  d E =-.376897E-49  mag=    12.0000
  in kB      -7.91869    -5.76821    -8.40178    -0.66602     1.12239    32.32051
  largest force 680.4 meV/Å
point 15
DAV:  25    -0.524708581395E+03   -0.25902E-05   -0.10673E-05  8592   0.442E-02
   1 F= -.52470858E+03 E0= -.52470858E+03  d E =-.122896E-38  mag=    12.0000
  in kB      -7.96894    -5.83694    -8.47351    -0.66292     1.12225    32.32010
  largest force 680.4 meV/Å
point 16
DAV:  16    -0.524831961648E+03    0.11946E-05   -0.71213E-06  9024   0.280E-02
   1 F= -.52483196E+03 E0= -.52483196E+03  d E =-.870902E-19  mag=    12.0000
  in kB      -5.99059    -5.63583    -6.36760    -0.17761     0.75782    31.67360
  largest force 136.5 meV/Å
point 17
DAV:  14    -0.524896603061E+03   -0.20864E-05   -0.27582E-05 12456   0.509E-02
   1 F= -.52489660E+03 E0= -.52489660E+03  d E =-.308567E-77  mag=    12.0000
  in kB      -6.09870    -6.01910    -6.69195    -0.11554     0.41482    30.55764
  largest force 142.3 meV/Å
point 18
DAV:  14    -0.524957490602E+03   -0.21338E-05   -0.16927E-05 10840   0.363E-02
   1 F= -.52495749E+03 E0= -.52495749E+03  d E =-.879813E-16  mag=    12.0000
  in kB      -6.17957    -6.36812    -6.98210    -0.13191     0.31714    30.09603
  largest force 135.9 meV/Å
point 19
DAV:  15    -0.525021177193E+03   -0.27417E-05   -0.13904E-05 10768   0.325E-02
   1 F= -.52502118E+03 E0= -.52502118E+03  d E =-.330805E-20  mag=    12.0000
  in kB      -5.95792    -6.36475    -6.87589    -0.09821     0.40249    30.17410
  largest force 151.2 meV/Å
point 20
DAV:  14    -0.525072180962E+03   -0.13179E-05   -0.14721E-05  9832   0.292E-02
   1 F= -.52507218E+03 E0= -.52507218E+03  d E =-.746001E-11  mag=    12.0000
  in kB      -5.72336    -6.26576    -6.83415     0.01305     0.41802    30.39530
  largest force 150.1 meV/Å
```

The last point's cell, positions and forces are:

```
  volume of cell :      808.32
      direct lattice vectors                 reciprocal lattice vectors
     6.300770295  0.028750967 -0.001039866     0.158763588 -0.011083133  0.013702407
     0.792039898 11.365392101  0.015840581    -0.000405594  0.088046995 -0.023192154
    -0.767433678  2.971810879 11.295642740     0.000015184 -0.000124494  0.088563497

 POSITION                                       TOTAL-FORCE (eV/Angst)
 -----------------------------------------------------------------------------------
      2.25022      3.11999      1.75165         0.017467     -0.005106     -0.002972
      4.38267      1.50990      2.19098         0.005876     -0.000914     -0.002713
     -0.27222      8.43733     10.41149        -0.019978     -0.010797      0.007270
      4.00569     12.47038      5.04827         0.015434      0.003095     -0.000388
      3.17627      3.45707      4.07777         0.020350      0.006340     -0.008196
      4.93720     10.33510      1.54442        -0.002247      0.007411     -0.008984
      4.82526      5.37580      4.10833         0.027692      0.008642      0.012602
      1.22359      5.07793      4.13954         0.015055     -0.005126      0.002008
      1.27642     10.21938      1.30269        -0.001699      0.020172     -0.004879
      6.14853      8.39142      0.01531         0.003500      0.007223      0.000881
     -0.05364      5.10581      6.35479         0.024014     -0.011555      0.009521
      6.16510      7.80580      5.19905         0.015409     -0.009345      0.009825
      6.06764      3.05037      3.24308         0.007885      0.000215      0.004011
      2.53178     11.49401      3.07166         0.018590     -0.001283      0.001951
      3.89565      6.88749      6.15944         0.003338      0.010758      0.016014
      1.41381      5.77289      1.65050        -0.000857     -0.000521     -0.014489
      0.61955      7.10937      8.09812        -0.142164     -0.048066     -0.002563
      3.92081      9.45684      3.91848         0.022932     -0.001967      0.002887
      2.40428      7.49964      4.24498         0.006867      0.004085      0.026369
      4.50242      6.57854      9.32246         0.035869     -0.017308      0.015805
      6.29834     10.93551      3.88661         0.014592      0.013020     -0.017500
      1.82209      6.81380     10.41309        -0.061269      0.005443     -0.041793
      3.77916      6.74767      2.35098        -0.002350     -0.010896      0.016934
      0.17478      4.72375      9.13175         0.007390     -0.005528      0.022753
      0.56600     13.40417      9.92728        -0.010581      0.000055     -0.007000
      2.94610      4.49095      9.25514        -0.030124     -0.008572     -0.023838
      0.95617      2.67099      5.49294         0.018408     -0.002431     -0.010499
      4.34768      4.56288      1.31086        -0.009486      0.016936     -0.021384
      3.82945     13.33026     10.20662         0.004323     -0.006692      0.005084
      4.72504      3.17594      6.06785         0.010308     -0.005263      0.007988
      5.49412      0.79138      0.02134        -0.002300      0.004629     -0.012525
      2.32856      2.44518      7.68399         0.000505     -0.007908     -0.007576
      2.25060      0.94517      0.08215        -0.004827     -0.000341     -0.009787
      6.37432      3.15435      0.24058         0.003230      0.015172      0.013568
      5.98324      7.87652      2.76314         0.007068      0.003897     -0.000001
      2.62152      4.62616      6.45567         0.026807      0.004318     -0.009534
      1.04228      9.72854      6.51651        -0.001670     -0.015296      0.009364
      3.70566      9.47188      9.39511        -0.002605      0.006011     -0.000843
      5.30557     10.36300      6.67297        -0.004093     -0.015772      0.008739
      2.05353     10.70162      9.41136        -0.010368      0.011519     -0.005853
      1.95168     11.26538      7.44486        -0.004762      0.000183     -0.005959
      5.07595     10.84611      8.59392        -0.003878      0.001592     -0.018951
      5.73570      6.40352      0.91218         0.002468      0.000844      0.007061
      0.59330      1.52971      1.72293        -0.003964     -0.015603      0.010329
      4.04962      2.59707      0.10177        -0.026164      0.003865      0.008098
      4.47438      5.16408      7.68566         0.012404      0.033624      0.021474
      1.40307      9.30271      3.33895         0.003709      0.002944      0.004040
      1.57125      6.66551      6.15599        -0.015582      0.013618      0.074288
      1.51039      3.11815      9.55095        -0.017317      0.008700      0.003069
      4.50338     11.40113      3.28796         0.011470      0.012606      0.000286
      2.80300      4.82924      2.58226        -0.005251     -0.020203     -0.026008
      4.49984      7.48351      4.18540         0.008155      0.002139      0.008370
      6.17553     10.26794      0.03311        -0.006785      0.021351     -0.012236
      2.82352      2.82328      5.82127        -0.008189     -0.006679     -0.007861
      0.04706      6.68607      9.85784         0.026317     -0.005462     -0.033206
      6.07642      4.03912      4.80071         0.001079     -0.011775     -0.013050
 -----------------------------------------------------------------------------------
    total drift:                               -0.002988      0.021354     -0.012361
```

The levels, in eV, are:

```
on the mesh  k = 0.0000 0.5000 0.0000  spin 1  highest filled 2.7673  lowest empty 4.9970
on the mesh  k = 0.3333 0.5000 0.5000  spin 1  highest filled 2.4768  lowest empty 4.7956
```

The gap is 4.7956 − 2.7673 = 2.0283 eV.

The table follows the longest of each kind of bond that the unstrained crystal has, which are the contacts within 1.2 times an atom's nearest distance and under 1 Å longer than the sum of the covalent radii, or else under 1.1 times that sum, counting only a cation's distances to anions. Together, the steps are:

| strain (%) | stress (GPa) | energy (meV/atom) | volume (Å³/atom) | space group | gap on the mesh (eV) | cell's moment (μB) | largest atom's moment (μB) | longest Ca–F (Å) | longest Ca–S (Å) | longest Cr–F (Å) | longest Sc–F (Å) |
| --- | --- | --- | --- | --- | --- | --- | --- | --- | --- | --- | --- |
| 0.00 | 0.002 | 0.00 | 14.526 | P1 | 2.737 | 12.00 | 2.41 | 2.548 | 3.027 | 1.979 | 2.173 |
| 5.32 | 1.360 | 3.31 | 14.530 | P1 | 2.753 | 12.00 | 2.40 | 2.586 | 3.034 | 1.986 | 2.201 |
| 10.61 | 2.638 | 13.05 | 14.532 | P1 | 2.715 | 12.00 | 2.40 | 2.790 | 3.038 | 1.999 | 2.248 |
| 15.76 | 3.349 | 26.26 | 14.495 | P1 | 2.440 | 12.00 | 2.39 | 3.442 | 3.044 | 2.015 | 2.402 |
| 21.06 | 3.040 | 35.79 | 14.434 | P1 | 2.028 | 12.00 | 2.38 | 4.338 | 3.129 | 2.096 | 2.232 |

At step 4 the atoms were still moving when the relaxation stopped, with a force of 150 meV/Å, so that row is no relaxed state. In the relaxed steps the other five stresses stay within 0.019 GPa of the unstrained cell's. The first step's rise in stress over its strain is 25.5 GPa, where the elastic tensor, calculated separately, gives 25.7 for a very small one. The work of a step is the mean of stress times volume at its two ends, times its logarithmic strain, summed over the components. Up to step 3 that comes to 27.3 meV per atom, against a rise in energy of 26.3.

The stress was at its highest in the last relaxed step, and the next step did not settle, so that stress, 3.35 GPa at a strain of 15.8%, is only a lower bound on this path's strength. By the last relaxed step a new bond has formed, Ca–F, from 3.57 Å at rest to 2.49, so the structure is rearranging and not only stretching. A contact that was no bond at rest counts as a new one once it comes from beyond 1.25 to within 1.15 times its atom's nearest distance at rest, or from beyond 1.5 to within 1.2, if it is then under 1 Å longer than the sum of the covalent radii.

### All the loads

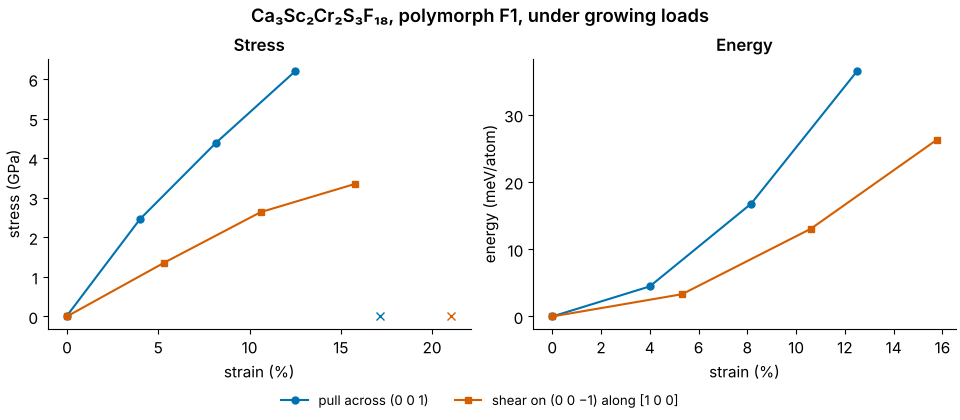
The stress (left) and the energy (right) of polymorph F1 along each load, with the other strains and the atoms relaxed at every step. A curve that ends without a peak gives only a lower bound on its strength. A cross at zero stress marks the strain of a further step, which isn't drawn since its atoms didn't settle.

In the pull across (0 0 1), the atoms were still moving when the last step stopped, with a force of 235 meV/Å. By then the volume had changed by +3.6% in that step and one Ca–F contact had come from 3.83 Å at rest to a bond's 2.27, so the structure may have been changing into another. In the shear on (0 0 −1) along [1 0 0], the atoms were still moving when the last step stopped, with a force of 150 meV/Å. By then one Ca–F contact had come from 4.36 Å at rest to a bond's 2.50, so the structure may have been changing into another. These strengths are for a perfect crystal at 0 K, with its symmetry kept, and along these loads alone. The weakest direction may be another, and vibrations and flaws would lower them all. Their ranges come from the steps' size alone, and leave out the k-mesh and the functional's error.

## Vibrations at the zone centre, in DFT: polymorph F1 of Ca3Sc2Cr2S3F18

The state of this polymorph that was run is F1-1.

### The relaxed cell

A calculation with spin can converge on a state that isn't the lowest. With a U, here 3.11 eV on Cr, several fillings of a partly filled shell can each be self-consistent too. So a single point in r²SCAN+rVV10+U came before the relaxation, on a coarse k-mesh and with scf.lower_state_search set to standard. At that setting our DFT code can try other magnetic orders of the same cell and keep a lower one. It doesn't always try any, and no setting proves that a state is the lowest.

That run ended at an energy of -67663.6705 eV, with a net moment of 12.00 μB in its cell. The magnetic atoms kept the relative signs that they started with. The relaxed cell has a net moment of 12.00 μB, with parallel moments on 4 Cr. The table has each atom that was given a starting moment or ended either run with at least 0.3 μB. These moments needn't add up to the cell's.

| Atom | Start (μB) | After the single point (μB) | Relaxed (μB) |
|---|---:|---:|---:|
| Cr1 | 2.69 | 2.39 | 2.40 |
| Cr2 | 2.69 | 2.42 | 2.43 |
| Cr3 | 2.69 | 2.39 | 2.40 |
| Cr4 | 2.69 | 2.38 | 2.39 |

Frequencies are curvatures of the energy at its minimum, and a low one moves a lot with a small error in the structure. So the cell and the atoms were relaxed again with the settings that give the forces: r²SCAN+rVV10 with a Hubbard U of 3.11 eV on Cr in our DFT code, with projector-augmented waves up to 500 eV and a mesh of 4×2×2 k-points through Γ. All the runs here are without spin–orbit coupling. Our DFT code's steps follow, between which the energy can also shift slightly as the basis follows the cell. The aim was forces under 0.004 eV/Å and stresses under 0.01 GPa.

| Step | Energy above the lowest (meV/atom) | Largest force component (eV/Å) | Pressure (GPa) |
| --- | --- | --- | --- |
| 1 | 0.318 | 0.1768 | 0.556 |
| 2 | 0.107 | 0.0842 | 0.191 |
| 3 | 0.077 | 0.0555 | -0.055 |
| 4 | 0.058 | 0.0251 | -0.034 |
| 5 | 0.053 | 0.0111 | -0.010 |
| 6 | 0.050 | 0.0033 | 0.003 |
| 7 | 0.000 | 0.0033 | -0.001 |

The volume went from 14.464 to 14.533 Å³ per atom. The total energy at rest is -1208.2802 eV per atom, which compares only with runs of the same build and settings and the same U. The space group is P1 and the point group 1. The gap on this mesh is 2.40 eV. The primitive cell that it returned, averaged over that symmetry, has these vectors, as rows in Å. They fix the Cartesian axes x, y and z of every tensor below:

```
 6.4329  -0.0019  -0.0012
 0.7404  11.1724  -0.0049
 1.6333   2.9057  11.3218
```

| Atom | Fractional coordinates in the primitive cell | Moment (μB) |
| --- | --- | --- |
| F1 | 0.34625 0.21493 0.15430 | 0.00 |
| F2 | 0.70298 0.09375 0.19530 | 0.00 |
| F3 | 0.03279 0.48662 0.91418 | 0.01 |
| F4 | 0.51146 0.99047 0.44501 | 0.01 |
| F5 | 0.50545 0.22684 0.35635 | 0.01 |
| F6 | 0.67666 0.86578 0.14394 | 0.00 |
| F7 | 0.77579 0.38473 0.38433 | 0.01 |
| F8 | 0.18643 0.36797 0.37594 | 0.00 |
| F9 | 0.09015 0.85836 0.10612 | 0.00 |
| F10 | 0.87423 0.71923 0.99842 | 0.02 |
| F11 | 0.92722 0.32253 0.58264 | 0.01 |
| F12 | 0.93222 0.58646 0.44468 | 0.00 |
| F13 | 0.00165 0.19703 0.30660 | 0.02 |
| F14 | 0.31190 0.92391 0.26647 | 0.00 |
| F15 | 0.54468 0.50396 0.53937 | 0.00 |
| F16 | 0.18824 0.46221 0.13958 | 0.00 |
| F17 | 0.23339 0.42418 0.71649 | 0.01 |
| F18 | 0.62352 0.74810 0.37278 | 0.00 |
| F19 | 0.34615 0.59845 0.36224 | 0.00 |
| F20 | 0.83672 0.33416 0.83286 | 0.01 |
| F21 | 0.91415 0.91372 0.31575 | 0.00 |
| F22 | 0.40310 0.34193 0.90049 | 0.01 |
| F23 | 0.57221 0.50279 0.22633 | 0.00 |
| F24 | 0.19056 0.18555 0.82241 | 0.01 |
| F25 | 0.11845 0.92540 0.87747 | 0.00 |
| F26 | 0.60294 0.15752 0.81570 | 0.00 |
| F27 | 0.16533 0.12738 0.51160 | 0.01 |
| F28 | 0.64001 0.37045 0.08783 | 0.00 |
| F29 | 0.63294 0.91968 0.91231 | 0.01 |
| F30 | 0.75452 0.13504 0.52424 | 0.01 |
| F31 | 0.88846 0.05423 0.00311 | 0.01 |
| F32 | 0.43096 0.03676 0.67937 | 0.01 |
| F33 | 0.35932 0.06467 0.01666 | 0.00 |
| F34 | 0.00307 0.25672 0.02940 | 0.01 |
| F35 | 0.89450 0.62534 0.23003 | 0.00 |
| F36 | 0.41927 0.27724 0.57271 | 0.01 |
| S1 | 0.17198 0.72653 0.55145 | 0.00 |
| S2 | 0.63406 0.59917 0.81176 | 0.00 |
| S3 | 0.87179 0.80352 0.58446 | 0.00 |
| S4 | 0.33599 0.68539 0.81310 | 0.00 |
| S5 | 0.34181 0.80125 0.65019 | 0.00 |
| S6 | 0.81732 0.75364 0.76164 | 0.00 |
| Ca1 | 0.87536 0.51985 0.08241 | 0.00 |
| Ca2 | 0.08206 0.07972 0.16511 | 0.00 |
| Ca3 | 0.63565 0.20537 0.00414 | 0.00 |
| Ca4 | 0.60005 0.34972 0.70323 | 0.00 |
| Ca5 | 0.11055 0.74581 0.28947 | 0.00 |
| Ca6 | 0.19349 0.46251 0.52890 | 0.00 |
| Sc1 | 0.37964 0.03013 0.85696 | 0.00 |
| Sc2 | 0.60726 0.93201 0.29467 | 0.00 |
| Sc3 | 0.39854 0.35434 0.21922 | 0.00 |
| Sc4 | 0.66881 0.56674 0.36799 | 0.00 |
| Cr1 | 0.87736 0.88682 0.00248 | 2.40 |
| Cr2 | 0.46099 0.13088 0.51643 | 2.43 |
| Cr3 | 0.11593 0.33790 0.87257 | 2.40 |
| Cr4 | 0.96296 0.25163 0.44542 | 2.39 |

The spins are collinear and parallel, with 12.0 μB in the cell: parallel moments on 4 Cr; the lowest order of the magnetic calculations needs a larger cell.

The U is the same as in the magnetic calculations, where it is calculated by linear response. A U belongs to its program's projectors, so this one is our DFT code's alone.

### Displaced cells and force constants

Each atom that symmetry doesn't relate to an earlier one was moved by 0.015 Å, in as many directions as its site's symmetry needs, and in both senses unless symmetry turns one into the other. That takes 336 cells, where there would be 336 without symmetry. Our DFT code returned these energies in eV (at zero smearing) and forces along x, y and z in eV/Å, with the shifts in Å:

```
at rest; energy -67663.689086
F1 -0.00079 -0.00052 0.00059
F2 0.00029 0.00042 -0.00036
F3 -0.00010 -0.00018 0.00115
F4 0.00033 0.00022 -0.00005
F5 0.00043 0.00073 -0.00012
F6 -0.00012 0.00054 0.00095
F7 0.00006 -0.00077 -0.00008
F8 0.00079 0.00024 0.00011
F9 0.00026 0.00028 0.00100
F10 -0.00087 -0.00108 0.00075
F11 -0.00024 -0.00020 0.00076
F12 0.00073 -0.00049 0.00097
F13 -0.00095 0.00000 -0.00043
F14 -0.00048 -0.00043 0.00041
F15 0.00001 -0.00040 -0.00075
F16 0.00052 0.00032 -0.00068
F17 -0.00151 -0.00005 0.00075
F18 0.00202 0.00034 -0.00034
F19 0.00081 0.00119 -0.00114
F20 0.00002 -0.00055 0.00053
F21 0.00142 0.00095 -0.00073
F22 0.00071 -0.00006 0.00026
F23 -0.00016 -0.00162 0.00028
F24 0.00052 0.00015 0.00013
F25 0.00031 -0.00038 -0.00004
F26 -0.00017 0.00015 0.00006
F27 0.00064 0.00020 -0.00046
F28 -0.00088 -0.00004 0.00085
F29 0.00001 0.00051 -0.00027
F30 0.00000 -0.00005 0.00079
F31 -0.00105 0.00054 -0.00032
F32 -0.00043 0.00049 0.00000
F33 -0.00020 0.00075 0.00034
F34 0.00015 -0.00014 0.00135
F35 0.00012 -0.00024 -0.00048
F36 -0.00035 0.00074 -0.00049
S1 -0.00208 -0.00074 0.00176
S2 -0.00258 0.00040 -0.00288
S3 -0.00097 0.00333 -0.00307
S4 0.00085 0.00130 0.00224
S5 0.00230 0.00000 -0.00170
S6 0.00260 -0.00228 0.00193
Ca1 0.00031 0.00121 -0.00014
Ca2 -0.00040 0.00001 -0.00047
Ca3 0.00103 -0.00151 -0.00062
Ca4 0.00099 0.00059 -0.00027
Ca5 -0.00181 -0.00048 0.00131
Ca6 -0.00042 -0.00216 0.00132
Sc1 0.00024 -0.00064 -0.00029
Sc2 -0.00164 -0.00072 0.00110
Sc3 0.00106 0.00024 -0.00090
Sc4 0.00110 0.00154 -0.00040
Cr1 0.00091 0.00019 -0.00093
Cr2 -0.00009 -0.00146 -0.00018
Cr3 -0.00091 -0.00032 -0.00217
Cr4 -0.00216 -0.00007 -0.00093

F1 moved by 0.01500 0.00000 0.00000; energy -67663.688305
F1 -0.10318 -0.05193 -0.00069
F2 0.01768 -0.01217 0.00449
F3 0.00047 -0.00127 0.00073
F4 0.00020 -0.00028 0.00005
F5 0.00292 0.00054 0.01014
F6 -0.00010 0.00031 0.00076
F7 0.00121 -0.00201 0.00041
F8 -0.00230 -0.00054 0.00271
F9 0.00072 0.00152 0.00141
F10 -0.00074 -0.00003 0.00047
F11 -0.00033 -0.00130 -0.00019
F12 0.00093 -0.00038 0.00108
F13 0.01132 -0.00502 -0.01727
F14 -0.00285 0.00136 -0.00078
F15 -0.00001 -0.00043 -0.00048
F16 -0.00443 -0.00310 -0.00316
F17 -0.00181 -0.00026 0.00150
F18 0.00212 0.00060 -0.00036
F19 0.00045 0.00171 -0.00089
F20 0.00149 -0.00017 -0.00010
F21 0.00358 0.00199 -0.00188
F22 -0.00166 -0.00009 0.00008
F23 0.00272 0.00103 0.00114
F24 0.00042 0.00018 0.00058
F25 0.00043 -0.00020 0.00009
F26 -0.00100 -0.00064 -0.00049
F27 -0.00062 0.00028 -0.00093
F28 0.01742 0.01795 -0.00768
F29 -0.00020 0.00075 -0.00011
F30 0.00114 0.00000 0.00033
F31 0.00149 -0.00002 0.00077
F32 -0.00051 0.00036 0.00106
F33 -0.00381 0.00379 0.00438
F34 0.01156 -0.00178 0.01084
F35 0.00063 0.00041 -0.00024
F36 -0.00037 0.00089 -0.00002
S1 -0.00209 -0.00077 0.00168
S2 -0.00255 0.00055 -0.00285
S3 -0.00100 0.00335 -0.00313
S4 0.00101 0.00123 0.00223
S5 0.00233 0.00005 -0.00171
S6 0.00245 -0.00246 0.00202
Ca1 -0.00325 0.00011 0.00052
Ca2 0.01392 0.01012 -0.00134
Ca3 0.01142 0.00033 -0.00528
Ca4 0.00101 0.00066 0.00005
Ca5 -0.00184 -0.00232 0.00188
Ca6 -0.00011 -0.00219 0.00064
Sc1 0.00103 -0.00123 -0.00271
Sc2 -0.00018 0.00313 -0.00085
Sc3 0.02463 0.03012 0.01073
Sc4 0.00009 0.00045 -0.00213
Cr1 0.00001 -0.00076 -0.00126
Cr2 0.00036 0.00015 -0.00363
Cr3 -0.00057 0.00182 -0.00727
Cr4 -0.00147 0.00559 0.00463

F1 moved by -0.01500 0.00000 0.00000; energy -67663.688325
F1 0.10243 0.05209 0.00238
F2 -0.01667 0.01263 -0.00506
F3 -0.00066 0.00092 0.00158
F4 0.00044 0.00075 -0.00015
F5 -0.00212 0.00096 -0.01040
F6 -0.00015 0.00075 0.00116
F7 -0.00110 0.00047 -0.00059
F8 0.00391 0.00102 -0.00254
F9 -0.00021 -0.00099 0.00058
F10 -0.00101 -0.00214 0.00103
F11 -0.00013 0.00090 0.00171
F12 0.00053 -0.00062 0.00085
F13 -0.01347 0.00513 0.01685
F14 0.00192 -0.00220 0.00160
F15 0.00003 -0.00037 -0.00103
F16 0.00559 0.00367 0.00181
F17 -0.00120 0.00016 -0.00002
F18 0.00193 0.00006 -0.00031
F19 0.00118 0.00065 -0.00140
F20 -0.00146 -0.00091 0.00114
F21 -0.00077 -0.00013 0.00047
F22 0.00309 -0.00002 0.00050
F23 -0.00319 -0.00444 -0.00058
F24 0.00061 0.00011 -0.00034
F25 0.00019 -0.00056 -0.00017
F26 0.00065 0.00094 0.00059
F27 0.00190 0.00012 0.00000
F28 -0.01887 -0.01747 0.00919
F29 0.00019 0.00027 -0.00044
F30 -0.00115 -0.00010 0.00125
F31 -0.00361 0.00108 -0.00144
F32 -0.00034 0.00064 -0.00108
F33 0.00348 -0.00218 -0.00361
F34 -0.01157 0.00155 -0.00844
F35 -0.00042 -0.00092 -0.00072
F36 -0.00033 0.00058 -0.00097
S1 -0.00206 -0.00070 0.00184
S2 -0.00261 0.00024 -0.00291
S3 -0.00093 0.00332 -0.00300
S4 0.00070 0.00137 0.00225
S5 0.00227 -0.00006 -0.00170
S6 0.00275 -0.00210 0.00184
Ca1 0.00385 0.00230 -0.00084
Ca2 -0.01613 -0.01149 0.00048
Ca3 -0.00861 -0.00368 0.00318
Ca4 0.00098 0.00053 -0.00056
Ca5 -0.00179 0.00141 0.00073
Ca6 -0.00074 -0.00211 0.00202
Sc1 -0.00054 -0.00005 0.00214
Sc2 -0.00301 -0.00457 0.00301
Sc3 -0.02283 -0.02930 -0.01250
Sc4 0.00213 0.00268 0.00138
Cr1 0.00182 0.00120 -0.00057
Cr2 -0.00053 -0.00308 0.00334
Cr3 -0.00133 -0.00251 0.00298
Cr4 -0.00289 -0.00581 -0.00650

F1 moved by 0.00099 0.01497 -0.00001; energy -67663.687719
F1 -0.06082 -0.17946 -0.05435
F2 -0.00944 0.00355 -0.00446
F3 0.00041 -0.00287 -0.00161
F4 0.00033 -0.00268 -0.00319
F5 0.00487 -0.00791 0.01328
F6 -0.00077 0.00283 0.00143
F7 0.00103 -0.00158 0.00165
F8 -0.00489 -0.00020 0.00853
F9 0.00084 0.00337 0.00084
F10 -0.00065 0.00404 -0.00045
F11 -0.00067 -0.00036 0.00199
F12 0.00143 0.00092 0.00148
F13 -0.00167 -0.00857 -0.00360
F14 -0.00157 0.00699 -0.00355
F15 -0.00012 -0.00022 0.00092
F16 -0.01278 0.01510 -0.00650
F17 -0.00167 -0.00049 0.00229
F18 0.00163 0.00571 -0.00167
F19 -0.00014 0.00392 -0.00018
F20 -0.00029 -0.00199 0.00178
F21 0.00186 0.00414 -0.00385
F22 0.00078 -0.00279 -0.00039
F23 0.01312 0.01332 0.00157
F24 0.00145 -0.00211 0.00153
F25 0.00086 0.00087 0.00072
F26 -0.00082 -0.00108 0.00267
F27 0.00082 -0.00104 0.00006
F28 0.02193 0.00566 -0.01284
F29 -0.00093 0.00213 0.00049
F30 -0.00050 -0.00112 0.00167
F31 -0.00009 0.00308 0.00168
F32 -0.00047 0.00040 0.00466
F33 0.00199 0.01857 0.02084
F34 0.00266 -0.00600 0.00494
F35 0.00121 0.00352 0.00052
F36 -0.00002 0.00033 0.00091
S1 -0.00219 -0.00080 0.00152
S2 -0.00254 0.00086 -0.00273
S3 -0.00096 0.00350 -0.00304
S4 0.00111 0.00098 0.00238
S5 0.00235 0.00011 -0.00166
S6 0.00230 -0.00289 0.00193
Ca1 0.00053 -0.00300 0.00587
Ca2 0.00467 0.01405 0.00084
Ca3 0.00574 0.01260 -0.00419
Ca4 0.00080 0.00198 -0.00313
Ca5 -0.00234 -0.00876 0.00304
Ca6 -0.00057 -0.00388 -0.00232
Sc1 -0.00043 -0.00464 -0.01225
Sc2 0.00296 -0.00979 0.01101
Sc3 0.03063 0.11877 0.04613
Sc4 -0.00120 -0.00686 -0.00725
Cr1 0.00060 -0.00729 -0.00233
Cr2 0.00039 0.00418 -0.00608
Cr3 -0.00064 0.00628 -0.00433
Cr4 0.00004 0.00665 -0.00323

F1 moved by -0.00099 -0.01497 0.00001; energy -67663.687777
F1 0.05678 0.17045 0.05154
F2 0.01005 -0.00253 0.00369
F3 -0.00060 0.00245 0.00389
F4 0.00032 0.00313 0.00308
F5 -0.00402 0.00916 -0.01349
F6 0.00054 -0.00173 0.00047
F7 -0.00087 -0.00002 -0.00179
F8 0.00635 0.00064 -0.00816
F9 -0.00033 -0.00279 0.00115
F10 -0.00109 -0.00616 0.00193
F11 0.00019 -0.00005 -0.00047
F12 0.00005 -0.00191 0.00048
F13 -0.00006 0.00849 0.00251
F14 0.00061 -0.00794 0.00442
F15 0.00014 -0.00059 -0.00238
F16 0.01349 -0.01412 0.00497
F17 -0.00135 0.00038 -0.00075
F18 0.00242 -0.00498 0.00099
F19 0.00176 -0.00152 -0.00207
F20 0.00033 0.00088 -0.00067
F21 0.00095 -0.00224 0.00240
F22 0.00066 0.00264 0.00105
F23 -0.01317 -0.01628 -0.00105
F24 -0.00043 0.00245 -0.00127
F25 -0.00025 -0.00162 -0.00080
F26 0.00050 0.00142 -0.00253
F27 0.00045 0.00143 -0.00099
F28 -0.02328 -0.00582 0.01424
F29 0.00094 -0.00110 -0.00104
F30 0.00050 0.00101 -0.00010
F31 -0.00205 -0.00192 -0.00235
F32 -0.00038 0.00059 -0.00465
F33 -0.00244 -0.01746 -0.02065
F34 -0.00223 0.00575 -0.00214
F35 -0.00097 -0.00398 -0.00147
F36 -0.00067 0.00115 -0.00188
S1 -0.00196 -0.00067 0.00201
S2 -0.00262 -0.00006 -0.00303
S3 -0.00097 0.00317 -0.00309
S4 0.00060 0.00161 0.00211
S5 0.00225 -0.00012 -0.00175
S6 0.00289 -0.00167 0.00193
Ca1 0.00010 0.00548 -0.00605
Ca2 -0.00683 -0.01514 -0.00166
Ca3 -0.00345 -0.01578 0.00274
Ca4 0.00118 -0.00079 0.00253
Ca5 -0.00127 0.00776 -0.00044
Ca6 -0.00028 -0.00044 0.00488
Sc1 0.00091 0.00330 0.01171
Sc2 -0.00630 0.00824 -0.00878
Sc3 -0.02531 -0.10908 -0.04302
Sc4 0.00335 0.00988 0.00633
Cr1 0.00123 0.00762 0.00050
Cr2 -0.00056 -0.00709 0.00571
Cr3 -0.00125 -0.00688 -0.00016
Cr4 -0.00431 -0.00663 0.00143

F1 moved by 0.00208 0.00369 0.01439; energy -67663.688263
F1 -0.03016 -0.10260 -0.08415
F2 0.00271 -0.00139 -0.00564
F3 0.00067 -0.00315 -0.00027
F4 0.00072 -0.00232 -0.00077
F5 0.00947 0.00092 0.01839
F6 0.00002 0.00105 -0.00062
F7 0.00027 0.00060 0.00075
F8 -0.00204 0.00159 0.00466
F9 0.00022 0.00194 -0.00028
F10 -0.00069 0.00145 0.00005
F11 -0.00067 0.00122 0.00353
F12 0.00133 0.00053 0.00152
F13 -0.01259 -0.00117 0.00579
F14 -0.00133 -0.00014 -0.00155
F15 -0.00015 -0.00024 0.00126
F16 -0.00791 0.00424 -0.00826
F17 -0.00147 -0.00064 0.00433
F18 0.00195 0.00242 -0.00074
F19 0.00019 0.00278 -0.00044
F20 0.00018 -0.00188 0.00334
F21 0.00192 0.00173 -0.00229
F22 0.00162 -0.00299 0.00910
F23 0.00992 0.00891 0.00051
F24 0.00096 0.00029 0.00179
F25 0.00112 0.00080 0.00031
F26 -0.00018 0.00067 0.00316
F27 0.00078 -0.00043 0.00091
F28 0.00100 -0.00674 -0.01029
F29 -0.00117 0.00203 0.00001
F30 -0.00030 -0.00072 0.00241
F31 -0.00174 0.00431 -0.00077
F32 -0.00046 0.00028 0.00606
F33 0.00268 0.01966 0.01464
F34 0.00823 -0.00222 0.00554
F35 0.00107 0.00153 -0.00076
F36 0.00000 0.00205 0.00196
S1 -0.00212 -0.00068 0.00199
S2 -0.00265 0.00067 -0.00280
S3 -0.00083 0.00355 -0.00300
S4 0.00084 0.00116 0.00243
S5 0.00223 0.00025 -0.00215
S6 0.00271 -0.00258 0.00148
Ca1 0.00001 0.00163 0.00525
Ca2 -0.00105 0.00290 0.01037
Ca3 0.00229 0.00240 0.00714
Ca4 0.00122 0.00086 -0.00647
Ca5 -0.00167 -0.00375 0.00262
Ca6 -0.00079 -0.00431 -0.00278
Sc1 -0.00055 -0.00650 -0.01066
Sc2 -0.00219 0.00029 0.00658
Sc3 0.02128 0.07346 0.04936
Sc4 -0.00030 -0.00421 -0.00446
Cr1 0.00068 -0.00499 0.00026
Cr2 -0.00016 0.00245 -0.01142
Cr3 -0.00437 0.00406 -0.00928
Cr4 -0.00057 -0.00105 -0.00766

F1 moved by -0.00208 -0.00369 -0.01439; energy -67663.688259
F1 0.02697 0.09802 0.08535
F2 -0.00226 0.00233 0.00486
F3 -0.00087 0.00279 0.00258
F4 -0.00007 0.00273 0.00062
F5 -0.00830 0.00063 -0.01817
F6 -0.00027 0.00005 0.00256
F7 -0.00013 -0.00216 -0.00091
F8 0.00359 -0.00111 -0.00442
F9 0.00030 -0.00136 0.00230
F10 -0.00105 -0.00359 0.00145
F11 0.00020 -0.00164 -0.00203
F12 0.00014 -0.00151 0.00041
F13 0.01052 0.00109 -0.00671
F14 0.00036 -0.00065 0.00234
F15 0.00017 -0.00056 -0.00276
F16 0.00888 -0.00368 0.00682
F17 -0.00156 0.00054 -0.00285
F18 0.00209 -0.00169 0.00005
F19 0.00143 -0.00039 -0.00184
F20 -0.00014 0.00080 -0.00228
F21 0.00091 0.00020 0.00081
F22 -0.00020 0.00295 -0.00880
F23 -0.01010 -0.01202 0.00008
F24 0.00007 0.00000 -0.00154
F25 -0.00052 -0.00156 -0.00038
F26 -0.00016 -0.00037 -0.00305
F27 0.00047 0.00082 -0.00185
F28 -0.00292 0.00645 0.01201
F29 0.00119 -0.00102 -0.00055
F30 0.00032 0.00062 -0.00084
F31 -0.00034 -0.00324 0.00016
F32 -0.00039 0.00070 -0.00606
F33 -0.00313 -0.01871 -0.01421
F34 -0.00809 0.00196 -0.00281
F35 -0.00083 -0.00201 -0.00020
F36 -0.00070 -0.00057 -0.00294
S1 -0.00204 -0.00079 0.00153
S2 -0.00251 0.00011 -0.00296
S3 -0.00111 0.00312 -0.00313
S4 0.00087 0.00143 0.00206
S5 0.00237 -0.00026 -0.00125
S6 0.00249 -0.00198 0.00238
Ca1 0.00061 0.00082 -0.00552
Ca2 0.00018 -0.00297 -0.01135
Ca3 0.00046 -0.00564 -0.00912
Ca4 0.00075 0.00032 0.00597
Ca5 -0.00195 0.00274 0.00001
Ca6 -0.00005 -0.00002 0.00541
Sc1 0.00105 0.00526 0.01012
Sc2 -0.00105 -0.00185 -0.00430
Sc3 -0.01791 -0.06872 -0.05037
Sc4 0.00248 0.00724 0.00364
Cr1 0.00114 0.00538 -0.00215
Cr2 -0.00001 -0.00529 0.01101
Cr3 0.00261 -0.00472 0.00492
Cr4 -0.00374 0.00096 0.00586

F2 moved by 0.01500 0.00000 0.00000; energy -67663.688531
F1 0.01619 -0.01118 0.00344
F2 -0.07475 -0.00987 0.01663
F3 -0.00016 0.00056 0.00108
F4 0.00006 -0.00198 -0.00514
F5 0.00027 -0.00162 -0.00232
F6 -0.00382 0.00469 0.00493
F7 -0.00067 0.00047 -0.00022
F8 0.00165 0.00078 -0.00012
F9 0.00045 -0.00114 0.00099
F10 -0.00111 -0.00180 0.00094
F11 -0.00026 0.00045 0.00134
F12 0.00024 -0.00030 0.00075
F13 0.00424 0.00618 0.00538
F14 0.00756 0.00189 0.00047
F15 0.00011 -0.00007 -0.00125
F16 0.00142 -0.00016 -0.00042
F17 -0.00119 0.00018 -0.00021
F18 0.00088 0.01053 -0.00336
F19 0.00145 0.00148 -0.00122
F20 -0.00093 -0.00064 0.00060
F21 0.00430 -0.01548 0.01126
F22 0.00170 -0.00018 0.00060
F23 -0.00048 -0.00169 0.00046
F24 0.00099 -0.00022 -0.00014
F25 0.00056 -0.00078 -0.00025
F26 -0.00015 0.00038 0.00024
F27 0.00167 -0.00019 -0.00015
F28 -0.00240 -0.00026 0.00116
F29 -0.00041 0.00035 -0.00023
F30 -0.00099 -0.00031 0.00115
F31 -0.00233 -0.00675 -0.01188
F32 -0.00038 0.00044 -0.00061
F33 0.00368 0.00078 0.00018
F34 0.00306 0.00370 -0.00548
F35 -0.00034 0.00003 -0.00010
F36 -0.00033 0.00024 -0.00086
S1 -0.00202 -0.00072 0.00173
S2 -0.00260 0.00033 -0.00289
S3 -0.00109 0.00348 -0.00323
S4 0.00095 0.00135 0.00222
S5 0.00217 -0.00015 -0.00147
S6 0.00268 -0.00225 0.00197
Ca1 0.00052 0.00022 -0.00048
Ca2 0.00414 -0.00171 -0.00047
Ca3 0.01002 -0.00331 0.00517
Ca4 0.00117 0.00044 -0.00004
Ca5 -0.00363 0.00087 0.00084
Ca6 -0.00071 -0.00256 0.00181
Sc1 -0.00073 -0.00040 -0.00021
Sc2 0.02637 0.02187 -0.01853
Sc3 0.00120 0.00503 -0.00004
Sc4 0.00185 -0.00204 -0.00022
Cr1 0.00408 0.00466 -0.00249
Cr2 0.00022 0.00063 0.00219
Cr3 -0.00220 -0.00153 0.00123
Cr4 -0.00221 -0.00271 -0.00473

F2 moved by -0.01500 0.00000 0.00000; energy -67663.688534
F1 -0.01816 0.01063 -0.00239
F2 0.07285 0.01093 -0.01715
F3 -0.00005 -0.00092 0.00121
F4 0.00063 0.00239 0.00497
F5 0.00063 0.00306 0.00207
F6 0.00361 -0.00349 -0.00296
F7 0.00079 -0.00200 0.00005
F8 -0.00006 -0.00029 0.00035
F9 0.00004 0.00168 0.00100
F10 -0.00064 -0.00035 0.00056
F11 -0.00021 -0.00084 0.00018
F12 0.00122 -0.00069 0.00119
F13 -0.00605 -0.00602 -0.00610
F14 -0.00848 -0.00289 0.00045
F15 -0.00008 -0.00073 -0.00025
F16 -0.00037 0.00081 -0.00095
F17 -0.00182 -0.00027 0.00169
F18 0.00312 -0.00974 0.00265
F19 0.00018 0.00091 -0.00106
F20 0.00096 -0.00045 0.00046
F21 -0.00149 0.01713 -0.01252
F22 -0.00026 0.00006 -0.00008
F23 0.00017 -0.00155 0.00010
F24 0.00004 0.00051 0.00038
F25 0.00004 0.00002 0.00018
F26 -0.00018 -0.00007 -0.00012
F27 -0.00038 0.00058 -0.00077
F28 0.00066 0.00014 0.00054
F29 0.00043 0.00066 -0.00032
F30 0.00097 0.00020 0.00042
F31 0.00008 0.00783 0.01121
F32 -0.00047 0.00054 0.00060
F33 -0.00403 0.00069 0.00039
F34 -0.00276 -0.00390 0.00805
F35 0.00057 -0.00051 -0.00085
F36 -0.00036 0.00123 -0.00013
S1 -0.00213 -0.00075 0.00180
S2 -0.00256 0.00046 -0.00287
S3 -0.00085 0.00318 -0.00291
S4 0.00076 0.00125 0.00226
S5 0.00243 0.00013 -0.00193
S6 0.00252 -0.00231 0.00189
Ca1 0.00012 0.00219 0.00021
Ca2 -0.00293 0.00148 -0.00074
Ca3 -0.00793 0.00036 -0.00660
Ca4 0.00081 0.00074 -0.00049
Ca5 0.00002 -0.00181 0.00176
Ca6 -0.00014 -0.00177 0.00083
Sc1 0.00121 -0.00084 -0.00031
Sc2 -0.02918 -0.02369 0.02100
Sc3 0.00082 -0.00458 -0.00178
Sc4 0.00035 0.00507 -0.00058
Cr1 -0.00221 -0.00430 0.00059
Cr2 -0.00041 -0.00350 -0.00250
Cr3 0.00037 0.00087 -0.00553
Cr4 -0.00208 0.00254 0.00281

F2 moved by 0.00099 0.01497 -0.00001; energy -67663.688043
F1 -0.01209 0.00254 -0.00037
F2 -0.01378 -0.13790 0.06321
F3 -0.00023 0.00150 0.00053
F4 0.00166 -0.00942 -0.00812
F5 -0.00251 0.00378 0.00902
F6 -0.00108 0.01621 0.01149
F7 -0.00076 0.00242 -0.00001
F8 0.00031 0.00183 0.00153
F9 -0.00002 0.00020 0.00283
F10 -0.00106 0.00131 0.00092
F11 -0.00018 0.00085 0.00144
F12 -0.00001 0.00126 -0.00010
F13 0.00364 0.00304 0.00560
F14 0.00993 -0.00132 0.00259
F15 0.00026 0.00094 -0.00217
F16 -0.00097 0.00275 -0.00135
F17 -0.00115 0.00068 -0.00139
F18 -0.00046 0.01897 -0.00559
F19 0.00106 0.00355 -0.00187
F20 -0.00002 0.00006 -0.00136
F21 -0.01460 0.00896 -0.01058
F22 -0.00036 0.00086 -0.00163
F23 0.00136 0.00231 0.00183
F24 0.00096 -0.00174 -0.00009
F25 -0.00159 -0.00121 0.00148
F26 -0.00107 -0.00176 -0.00095
F27 0.00133 -0.00072 0.00035
F28 -0.00224 0.00771 -0.00149
F29 0.00162 -0.00046 0.00134
F30 -0.00075 -0.00086 0.00163
F31 -0.00382 -0.00341 0.00815
F32 -0.00048 -0.00044 0.00086
F33 -0.00025 -0.00218 0.00047
F34 0.00477 0.00142 -0.00596
F35 0.00017 0.00267 0.00032
F36 -0.00034 0.00046 -0.00030
S1 -0.00227 -0.00109 0.00140
S2 -0.00243 0.00053 -0.00276
S3 -0.00095 0.00362 -0.00274
S4 0.00118 0.00109 0.00202
S5 0.00245 0.00043 -0.00121
S6 0.00209 -0.00257 0.00206
Ca1 -0.00047 -0.00530 0.00045
Ca2 -0.00847 0.01679 -0.00394
Ca3 0.00344 0.00596 0.00488
Ca4 0.00132 -0.00044 0.00166
Ca5 -0.00086 -0.00651 0.00178
Ca6 -0.00063 -0.00487 0.00239
Sc1 0.00061 0.00400 -0.00165
Sc2 0.02875 0.08453 -0.05448
Sc3 0.00637 -0.01222 -0.00465
Sc4 0.00124 -0.01051 -0.00031
Cr1 0.00501 0.00003 -0.01048
Cr2 0.00009 0.00555 -0.00409
Cr3 -0.00172 -0.00132 0.00367
Cr4 -0.00189 -0.00259 -0.00628

F2 moved by -0.00099 -0.01497 0.00001; energy -67663.688002
F1 0.01038 -0.00373 0.00152
F2 0.01688 0.14418 -0.06922
F3 0.00003 -0.00189 0.00177
F4 -0.00100 0.01001 0.00804
F5 0.00329 -0.00227 -0.00910
F6 0.00082 -0.01561 -0.00982
F7 0.00090 -0.00400 -0.00015
F8 0.00126 -0.00136 -0.00131
F9 0.00053 0.00041 -0.00086
F10 -0.00068 -0.00342 0.00057
F11 -0.00029 -0.00127 0.00008
F12 0.00148 -0.00226 0.00204
F13 -0.00547 -0.00306 -0.00644
F14 -0.01106 0.00053 -0.00184
F15 -0.00025 -0.00176 0.00070
F16 0.00202 -0.00214 -0.00002
F17 -0.00187 -0.00079 0.00290
F18 0.00456 -0.01853 0.00495
F19 0.00055 -0.00119 -0.00040
F20 0.00005 -0.00117 0.00244
F21 0.01773 -0.00705 0.00927
F22 0.00179 -0.00099 0.00216
F23 -0.00169 -0.00557 -0.00128
F24 0.00007 0.00202 0.00036
F25 0.00221 0.00048 -0.00155
F26 0.00073 0.00205 0.00109
F27 -0.00006 0.00112 -0.00128
F28 0.00043 -0.00765 0.00309
F29 -0.00162 0.00150 -0.00189
F30 0.00075 0.00076 -0.00006
F31 0.00170 0.00471 -0.00870
F32 -0.00037 0.00143 -0.00083
F33 -0.00013 0.00371 0.00028
F34 -0.00443 -0.00172 0.00861
F35 0.00007 -0.00317 -0.00129
F36 -0.00035 0.00101 -0.00067
S1 -0.00188 -0.00038 0.00212
S2 -0.00273 0.00026 -0.00301
S3 -0.00099 0.00305 -0.00339
S4 0.00053 0.00151 0.00246
S5 0.00215 -0.00044 -0.00221
S6 0.00310 -0.00199 0.00179
Ca1 0.00108 0.00772 -0.00071
Ca2 0.00779 -0.01670 0.00301
Ca3 -0.00142 -0.00883 -0.00629
Ca4 0.00064 0.00164 -0.00222
Ca5 -0.00275 0.00554 0.00086
Ca6 -0.00021 0.00057 0.00023
Sc1 -0.00012 -0.00533 0.00101
Sc2 -0.03467 -0.09129 0.06201
Sc3 -0.00413 0.01274 0.00285
Sc4 0.00094 0.01368 -0.00050
Cr1 -0.00326 0.00017 0.00871
Cr2 -0.00028 -0.00846 0.00371
Cr3 -0.00010 0.00071 -0.00803
Cr4 -0.00242 0.00247 0.00443

F2 moved by 0.00208 0.00369 0.01439; energy -67663.688446
F1 0.00315 -0.00534 -0.00408
F2 0.00388 0.02698 -0.09579
F3 0.00012 -0.00181 0.00108
F4 -0.00295 0.00134 0.00895
F5 -0.00308 0.00691 0.00234
F6 0.00157 0.00648 -0.00545
F7 0.00003 -0.00022 -0.00019
F8 0.00108 0.00101 -0.00039
F9 -0.00114 0.00131 -0.00199
F10 -0.00067 0.00154 0.00079
F11 -0.00044 0.00066 0.00234
F12 0.00124 -0.00091 0.00138
F13 0.00359 0.00358 0.00059
F14 -0.00531 -0.00032 -0.00328
F15 -0.00012 -0.00080 0.00050
F16 0.00019 0.00011 -0.00155
F17 -0.00174 -0.00059 0.00313
F18 0.00355 -0.00956 0.00313
F19 0.00058 0.00059 -0.00101
F20 -0.00072 -0.00188 0.00309
F21 0.01225 -0.01237 0.00202
F22 0.00308 -0.00201 0.00221
F23 -0.00052 -0.00241 -0.00108
F24 0.00026 0.00005 0.00128
F25 -0.00044 0.00102 0.00102
F26 0.00083 0.00096 0.00295
F27 0.00018 0.00066 0.00014
F28 -0.00032 -0.00344 -0.00165
F29 0.00050 0.00162 0.00043
F30 0.00043 0.00062 0.00160
F31 -0.01151 0.01666 0.02098
F32 -0.00043 0.00075 0.00412
F33 0.00279 0.00252 0.00162
F34 -0.00339 -0.00264 0.00356
F35 0.00023 -0.00070 -0.00185
F36 -0.00025 0.00246 0.00110
S1 -0.00204 -0.00055 0.00229
S2 -0.00267 0.00040 -0.00258
S3 -0.00093 0.00364 -0.00337
S4 0.00062 0.00111 0.00243
S5 0.00235 0.00022 -0.00254
S6 0.00291 -0.00253 0.00106
Ca1 0.00052 0.00230 0.00157
Ca2 0.00019 -0.00080 0.01264
Ca3 0.00333 -0.00105 0.01587
Ca4 0.00056 0.00144 -0.00459
Ca5 -0.00245 0.00223 0.00364
Ca6 -0.00050 -0.00223 -0.00048
Sc1 -0.00020 -0.00399 -0.00589
Sc2 -0.01012 -0.02053 0.03693
Sc3 0.00211 0.00092 0.00733
Sc4 0.00102 0.00487 0.00063
Cr1 0.00119 -0.01120 -0.00001
Cr2 0.00099 -0.00605 -0.00785
Cr3 -0.00047 0.00238 -0.00577
Cr4 -0.00275 -0.00340 -0.00335

F2 moved by -0.00208 -0.00369 -0.01439; energy -67663.688438
F1 -0.00466 0.00423 0.00533
F2 -0.00295 -0.02588 0.09778
F3 -0.00032 0.00146 0.00123
F4 0.00352 -0.00098 -0.00893
F5 0.00386 -0.00532 -0.00250
F6 -0.00182 -0.00542 0.00745
F7 0.00010 -0.00132 0.00002
F8 0.00050 -0.00052 0.00061
F9 0.00167 -0.00073 0.00403
F10 -0.00107 -0.00370 0.00072
F11 -0.00003 -0.00107 -0.00084
F12 0.00021 -0.00007 0.00054
F13 -0.00540 -0.00354 -0.00147
F14 0.00438 -0.00049 0.00409
F15 0.00015 0.00001 -0.00201
F16 0.00086 0.00051 0.00019
F17 -0.00128 0.00050 -0.00165
F18 0.00049 0.01038 -0.00381
F19 0.00105 0.00179 -0.00128
F20 0.00079 0.00080 -0.00206
F21 -0.00939 0.01417 -0.00359
F22 -0.00173 0.00194 -0.00172
F23 0.00020 -0.00083 0.00164
F24 0.00078 0.00025 -0.00104
F25 0.00105 -0.00179 -0.00110
F26 -0.00119 -0.00068 -0.00286
F27 0.00108 -0.00026 -0.00107
F28 -0.00144 0.00336 0.00339
F29 -0.00049 -0.00062 -0.00097
F30 -0.00043 -0.00071 -0.00003
F31 0.00987 -0.01607 -0.02239
F32 -0.00042 0.00024 -0.00413
F33 -0.00325 -0.00104 -0.00090
F34 0.00372 0.00237 -0.00081
F35 0.00000 0.00022 0.00090
F36 -0.00045 -0.00099 -0.00209
S1 -0.00212 -0.00093 0.00122
S2 -0.00249 0.00038 -0.00318
S3 -0.00101 0.00304 -0.00276
S4 0.00109 0.00149 0.00205
S5 0.00226 -0.00022 -0.00086
S6 0.00228 -0.00203 0.00280
Ca1 0.00011 0.00012 -0.00187
Ca2 -0.00099 0.00085 -0.01367
Ca3 -0.00181 -0.00130 -0.01893
Ca4 0.00142 -0.00027 0.00411
Ca5 -0.00116 -0.00324 -0.00102
Ca6 -0.00034 -0.00209 0.00314
Sc1 0.00070 0.00275 0.00533
Sc2 0.00655 0.01847 -0.03497
Sc3 0.00002 -0.00040 -0.00912
Sc4 0.00118 -0.00184 -0.00141
Cr1 0.00065 0.01169 -0.00195
Cr2 -0.00116 0.00313 0.00750
Cr3 -0.00134 -0.00304 0.00141
Cr4 -0.00157 0.00326 0.00153

F3 moved by 0.01500 0.00000 0.00000; energy -67663.688698
F1 -0.00023 -0.00005 0.00119
F2 0.00024 0.00029 -0.00010
F3 -0.05157 0.02907 0.02870
F4 0.00041 0.00002 -0.00034
F5 0.00047 0.00091 -0.00046
F6 -0.00006 0.00022 0.00093
F7 -0.00013 -0.00040 -0.00050
F8 0.00090 0.00017 -0.00011
F9 0.00013 -0.00004 0.00110
F10 -0.00115 -0.00458 0.00120
F11 -0.00032 -0.00027 0.00047
F12 0.00038 -0.00035 0.00054
F13 -0.00104 0.00006 -0.00040
F14 -0.00046 -0.00064 0.00052
F15 0.00038 -0.00006 -0.00158
F16 0.00089 0.00116 0.00399
F17 -0.00094 -0.00202 -0.00505
F18 0.00212 0.00009 -0.00035
F19 0.00103 0.00125 -0.00149
F20 0.00106 0.01204 0.00517
F21 0.00144 0.00076 -0.00060
F22 0.00846 -0.00828 -0.00135
F23 0.00116 -0.00148 -0.00097
F24 -0.00144 -0.00786 -0.00152
F25 -0.00038 -0.00114 0.00037
F26 0.00065 -0.00033 -0.00009
F27 0.00052 0.00017 -0.00058
F28 0.00295 0.00192 -0.00198
F29 0.00084 -0.00014 0.00008
F30 0.00010 -0.00009 0.00068
F31 -0.00119 -0.00039 -0.00014
F32 -0.00033 0.00007 -0.00054
F33 -0.00003 0.00033 0.00092
F34 -0.00424 0.00208 0.00357
F35 -0.00033 -0.00186 -0.00244
F36 -0.00023 0.00030 -0.00105
S1 -0.00259 -0.00173 0.00137
S2 0.00120 -0.00144 -0.00395
S3 -0.00064 0.00339 -0.00290
S4 0.00092 0.00708 -0.00168
S5 0.00547 0.00066 0.00118
S6 0.00423 -0.00197 0.00149
Ca1 0.01053 -0.00587 -0.01696
Ca2 -0.00021 0.00061 -0.00137
Ca3 -0.00137 -0.00250 -0.00178
Ca4 -0.00187 0.00039 0.00112
Ca5 -0.00147 -0.00006 0.00145
Ca6 0.00012 -0.00261 0.00322
Sc1 -0.00151 0.00288 -0.00101
Sc2 -0.00181 -0.00006 0.00101
Sc3 -0.00262 -0.00018 -0.00075
Sc4 0.00060 0.00161 0.00165
Cr1 0.00123 0.00291 -0.00152
Cr2 -0.00018 -0.00095 0.00062
Cr3 0.03199 -0.02285 -0.00864
Cr4 -0.00189 -0.00026 -0.00035

F3 moved by -0.01500 0.00000 0.00000; energy -67663.688699
F1 -0.00136 -0.00099 -0.00001
F2 0.00035 0.00055 -0.00064
F3 0.05170 -0.02994 -0.02640
F4 0.00024 0.00044 0.00022
F5 0.00039 0.00055 0.00022
F6 -0.00018 0.00087 0.00098
F7 0.00026 -0.00115 0.00034
F8 0.00067 0.00031 0.00033
F9 0.00038 0.00062 0.00089
F10 -0.00059 0.00244 0.00031
F11 -0.00015 -0.00013 0.00105
F12 0.00108 -0.00066 0.00140
F13 -0.00086 -0.00006 -0.00047
F14 -0.00051 -0.00021 0.00029
F15 -0.00036 -0.00075 0.00009
F16 0.00015 -0.00053 -0.00532
F17 -0.00214 0.00188 0.00658
F18 0.00193 0.00060 -0.00034
F19 0.00060 0.00112 -0.00079
F20 -0.00105 -0.01340 -0.00422
F21 0.00140 0.00115 -0.00088
F22 -0.00690 0.00785 0.00181
F23 -0.00147 -0.00177 0.00152
F24 0.00238 0.00829 0.00180
F25 0.00100 0.00041 -0.00045
F26 -0.00100 0.00063 0.00021
F27 0.00075 0.00024 -0.00035
F28 -0.00475 -0.00203 0.00375
F29 -0.00084 0.00118 -0.00063
F30 -0.00010 -0.00001 0.00089
F31 -0.00090 0.00151 -0.00051
F32 -0.00053 0.00094 0.00056
F33 -0.00037 0.00118 -0.00024
F34 0.00458 -0.00220 -0.00096
F35 0.00056 0.00137 0.00148
F36 -0.00047 0.00118 0.00007
S1 -0.00157 0.00025 0.00215
S2 -0.00656 0.00228 -0.00182
S3 -0.00131 0.00328 -0.00324
S4 0.00086 -0.00434 0.00600
S5 -0.00085 -0.00063 -0.00460
S6 0.00094 -0.00260 0.00237
Ca1 -0.00973 0.00841 0.01691
Ca2 -0.00059 -0.00063 0.00047
Ca3 0.00341 -0.00051 0.00055
Ca4 0.00385 0.00082 -0.00165
Ca5 -0.00215 -0.00091 0.00118
Ca6 -0.00097 -0.00168 -0.00061
Sc1 0.00205 -0.00425 0.00044
Sc2 -0.00147 -0.00140 0.00122
Sc3 0.00476 0.00067 -0.00106
Sc4 0.00160 0.00148 -0.00245
Cr1 0.00059 -0.00255 -0.00033
Cr2 0.00000 -0.00199 -0.00098
Cr3 -0.03414 0.02270 0.00435
Cr4 -0.00242 0.00012 -0.00151

F3 moved by 0.00099 0.01497 -0.00001; energy -67663.687456
F1 -0.00184 -0.00305 -0.00163
F2 0.00102 0.00206 -0.00257
F3 0.02431 -0.21677 -0.05087
F4 0.00039 0.00167 -0.00050
F5 0.00055 0.00010 0.00089
F6 -0.00022 0.00179 0.00085
F7 0.00064 -0.00215 0.00109
F8 0.00042 -0.00018 0.00143
F9 0.00035 0.00196 0.00052
F10 -0.00187 0.01010 0.00132
F11 -0.00039 0.00031 0.00322
F12 0.00086 -0.00164 0.00166
F13 -0.00095 -0.00052 -0.00107
F14 -0.00071 0.00070 -0.00052
F15 -0.00059 -0.00202 0.00187
F16 0.00558 -0.00374 0.00384
F17 -0.00501 -0.00417 0.01361
F18 0.00192 0.00106 -0.00086
F19 0.00073 0.00062 -0.00039
F20 0.01478 0.00703 0.00765
F21 0.00127 0.00208 -0.00186
F22 -0.01131 -0.00138 -0.00112
F23 -0.00290 -0.00276 0.00309
F24 -0.00898 0.02657 0.00626
F25 0.00249 0.00300 -0.00092
F26 -0.00028 0.00275 0.00031
F27 0.00073 0.00063 -0.00015
F28 -0.00157 -0.00480 -0.00094
F29 -0.00279 0.00344 -0.00133
F30 -0.00008 0.00036 0.00110
F31 -0.00041 0.00600 -0.00118
F32 -0.00076 0.00277 0.00236
F33 -0.00084 0.00254 -0.00135
F34 0.00312 0.01618 -0.01503
F35 0.00017 0.00186 0.00258
F36 -0.00037 0.00207 0.00154
S1 -0.00192 -0.00150 0.00105
S2 -0.00394 0.00353 -0.00287
S3 -0.00259 0.00323 -0.00127
S4 0.00471 0.00310 -0.00328
S5 0.00427 0.00028 -0.00087
S6 0.00342 -0.00174 0.00049
Ca1 -0.00336 0.01182 0.01118
Ca2 0.00039 -0.00406 0.00521
Ca3 -0.00074 -0.00350 0.00544
Ca4 0.00139 0.00284 -0.00724
Ca5 -0.00214 -0.00207 0.00188
Ca6 -0.00112 0.00091 -0.00436
Sc1 0.00587 -0.01577 0.00151
Sc2 -0.00162 -0.00386 0.00375
Sc3 0.00021 0.00785 -0.00202
Sc4 0.00199 0.00245 -0.00487
Cr1 0.00016 -0.01142 0.00064
Cr2 0.00010 -0.00444 -0.00263
Cr3 -0.01995 0.15762 0.02855
Cr4 -0.00243 0.00024 -0.00320

F3 moved by -0.00099 -0.01497 0.00001; energy -67663.687387
F1 0.00028 0.00206 0.00282
F2 -0.00044 -0.00122 0.00185
F3 -0.02769 0.23169 0.05719
F4 0.00026 -0.00122 0.00040
F5 0.00029 0.00137 -0.00117
F6 -0.00002 -0.00071 0.00109
F7 -0.00052 0.00060 -0.00127
F8 0.00116 0.00066 -0.00124
F9 0.00018 -0.00140 0.00150
F10 0.00008 -0.01216 0.00025
F11 -0.00008 -0.00071 -0.00172
F12 0.00060 0.00065 0.00027
F13 -0.00094 0.00053 0.00019
F14 -0.00025 -0.00156 0.00135
F15 0.00062 0.00123 -0.00339
F16 -0.00460 0.00435 -0.00531
F17 0.00199 0.00428 -0.01220
F18 0.00213 -0.00038 0.00019
F19 0.00090 0.00175 -0.00190
F20 -0.01508 -0.00825 -0.00674
F21 0.00156 -0.00019 0.00040
F22 0.01287 0.00144 0.00171
F23 0.00256 -0.00050 -0.00255
F24 0.01021 -0.02683 -0.00619
F25 -0.00189 -0.00378 0.00085
F26 -0.00003 -0.00244 -0.00019
F27 0.00053 -0.00022 -0.00078
F28 -0.00014 0.00475 0.00258
F29 0.00282 -0.00244 0.00079
F30 0.00009 -0.00046 0.00046
F31 -0.00171 -0.00491 0.00054
F32 -0.00009 -0.00179 -0.00241
F33 0.00046 -0.00104 0.00208
F34 -0.00289 -0.01683 0.01817
F35 0.00005 -0.00239 -0.00357
F36 -0.00033 -0.00059 -0.00255
S1 -0.00223 0.00002 0.00247
S2 -0.00119 -0.00275 -0.00293
S3 0.00063 0.00345 -0.00484
S4 -0.00292 -0.00045 0.00770
S5 0.00036 -0.00028 -0.00255
S6 0.00179 -0.00275 0.00332
Ca1 0.00377 -0.00926 -0.01090
Ca2 -0.00120 0.00406 -0.00621
Ca3 0.00281 0.00039 -0.00672
Ca4 0.00057 -0.00170 0.00674
Ca5 -0.00148 0.00113 0.00072
Ca6 0.00028 -0.00525 0.00702
Sc1 -0.00550 0.01465 -0.00212
Sc2 -0.00166 0.00242 -0.00157
Sc3 0.00194 -0.00744 0.00033
Sc4 0.00020 0.00064 0.00410
Cr1 0.00166 0.01181 -0.00252
Cr2 -0.00028 0.00153 0.00233
Cr3 0.02157 -0.17321 -0.03732
Cr4 -0.00189 -0.00039 0.00139

F3 moved by 0.00208 0.00369 0.01439; energy -67663.688159
F1 -0.00139 -0.00373 -0.00059
F2 0.00041 0.00022 -0.00080
F3 0.02690 -0.10497 -0.10746
F4 0.00025 0.00058 0.00074
F5 0.00095 -0.00091 0.00315
F6 -0.00020 0.00138 0.00090
F7 0.00059 -0.00165 0.00177
F8 0.00000 0.00019 0.00311
F9 0.00029 0.00132 0.00051
F10 -0.00135 0.00848 -0.00185
F11 -0.00024 0.00098 0.00340
F12 0.00187 -0.00047 0.00303
F13 -0.00101 -0.00032 0.00076
F14 -0.00044 -0.00019 0.00051
F15 -0.00086 -0.00104 0.00271
F16 0.01034 -0.00204 0.00973
F17 -0.00711 0.00610 0.01278
F18 0.00178 0.00134 0.00029
F19 0.00027 0.00163 0.00073
F20 0.01052 0.00966 0.00266
F21 0.00141 0.00123 -0.00040
F22 -0.00555 -0.00199 -0.00376
F23 -0.00319 -0.00137 0.00519
F24 -0.00552 0.01738 -0.00070
F25 0.00208 0.00106 -0.00148
F26 -0.00007 0.00182 -0.00050
F27 0.00104 -0.00003 0.00029
F28 -0.00437 -0.00459 0.00066
F29 -0.00219 0.00180 -0.00185
F30 -0.00040 -0.00023 0.00155
F31 -0.00100 0.00240 -0.00131
F32 -0.00061 0.00097 0.00172
F33 -0.00040 0.00082 -0.00181
F34 0.00193 -0.01094 -0.00687
F35 0.00053 0.00405 0.00483
F36 -0.00042 0.00227 0.00147
S1 -0.00213 -0.00074 0.00196
S2 -0.00187 0.00096 -0.00306
S3 -0.00113 0.00344 -0.00396
S4 -0.00220 -0.00128 0.00288
S5 0.00277 0.00040 -0.00249
S6 0.00338 -0.00358 0.00360
Ca1 -0.01625 0.02144 0.04981
Ca2 -0.00023 0.00057 0.00105
Ca3 0.00113 -0.00054 0.00586
Ca4 0.00152 -0.00008 -0.00458
Ca5 -0.00264 -0.00283 -0.00055
Ca6 -0.00115 -0.00225 -0.00596
Sc1 0.00348 -0.00763 0.00288
Sc2 -0.00150 -0.00150 0.00016
Sc3 -0.00162 0.00822 -0.00765
Sc4 0.00215 -0.00045 -0.00893
Cr1 0.00054 -0.00668 0.00197
Cr2 0.00009 -0.00212 -0.00424
Cr3 -0.00677 0.06285 0.04384
Cr4 -0.00220 0.00053 -0.00570

F3 moved by -0.00208 -0.00369 -0.01439; energy -67663.688142
F1 -0.00020 0.00265 0.00174
F2 0.00018 0.00062 0.00006
F3 -0.02615 0.10584 0.10617
F4 0.00040 -0.00014 -0.00084
F5 -0.00009 0.00233 -0.00335
F6 -0.00004 -0.00028 0.00102
F7 -0.00045 0.00008 -0.00191
F8 0.00156 0.00028 -0.00286
F9 0.00023 -0.00073 0.00148
F10 -0.00039 -0.01048 0.00328
F11 -0.00024 -0.00139 -0.00186
F12 -0.00038 -0.00051 -0.00107
F13 -0.00088 0.00031 -0.00162
F14 -0.00052 -0.00065 0.00031
F15 0.00088 0.00024 -0.00417
F16 -0.00905 0.00264 -0.01083
F17 0.00427 -0.00648 -0.01151
F18 0.00226 -0.00062 -0.00096
F19 0.00135 0.00076 -0.00299
F20 -0.01060 -0.01096 -0.00155
F21 0.00142 0.00068 -0.00106
F22 0.00688 0.00197 0.00429
F23 0.00277 -0.00189 -0.00453
F24 0.00654 -0.01707 0.00101
F25 -0.00145 -0.00181 0.00138
F26 -0.00027 -0.00150 0.00063
F27 0.00024 0.00042 -0.00121
F28 0.00259 0.00442 0.00097
F29 0.00218 -0.00077 0.00128
F30 0.00040 0.00012 0.00004
F31 -0.00110 -0.00126 0.00066
F32 -0.00025 0.00001 -0.00170
F33 0.00000 0.00068 0.00248
F34 -0.00167 0.01076 0.00945
F35 -0.00028 -0.00446 -0.00569
F36 -0.00027 -0.00080 -0.00244
S1 -0.00202 -0.00073 0.00156
S2 -0.00329 -0.00020 -0.00274
S3 -0.00080 0.00323 -0.00218
S4 0.00387 0.00388 0.00171
S5 0.00181 -0.00043 -0.00093
S6 0.00181 -0.00097 0.00027
Ca1 0.01517 -0.01721 -0.04649
Ca2 -0.00056 -0.00058 -0.00195
Ca3 0.00093 -0.00251 -0.00704
Ca4 0.00045 0.00126 0.00398
Ca5 -0.00100 0.00181 0.00314
Ca6 0.00030 -0.00208 0.00856
Sc1 -0.00297 0.00630 -0.00343
Sc2 -0.00178 0.00003 0.00203
Sc3 0.00371 -0.00759 0.00582
Sc4 0.00007 0.00348 0.00799
Cr1 0.00127 0.00697 -0.00378
Cr2 -0.00026 -0.00077 0.00384
Cr3 0.00571 -0.06629 -0.04832
Cr4 -0.00212 -0.00064 0.00380

F4 moved by 0.01500 0.00000 0.00000; energy -67663.688787
F1 -0.00090 -0.00050 0.00102
F2 -0.00001 0.00177 -0.00404
F3 -0.00001 -0.00013 0.00104
F4 -0.04013 0.01070 0.01466
F5 -0.00240 -0.00022 0.00108
F6 0.00090 -0.00123 -0.00227
F7 0.00045 -0.00146 0.00019
F8 0.00100 0.00007 0.00029
F9 0.00068 0.00012 0.00074
F10 -0.00082 -0.00144 0.00070
F11 0.00017 -0.00031 0.00072
F12 0.00099 -0.00075 0.00123
F13 0.00011 0.00050 0.00005
F14 -0.00005 0.00376 0.00567
F15 -0.00012 -0.00081 -0.00042
F16 0.00069 0.00018 -0.00059
F17 -0.00147 -0.00006 0.00056
F18 0.00143 -0.00218 0.00006
F19 0.00071 0.00091 -0.00095
F20 0.00000 -0.00050 0.00036
F21 0.00632 -0.00285 -0.00439
F22 0.00062 0.00000 0.00015
F23 -0.00029 -0.00188 0.00032
F24 0.00054 0.00014 -0.00009
F25 0.00076 -0.00030 -0.00050
F26 -0.00028 0.00018 -0.00017
F27 0.00622 -0.00901 -0.00273
F28 -0.00104 0.00010 0.00093
F29 -0.00037 0.00059 -0.00062
F30 0.00279 0.00906 0.00387
F31 -0.00091 0.00055 -0.00075
F32 -0.00105 0.00078 -0.00141
F33 -0.00025 0.00070 0.00015
F34 0.00031 0.00008 0.00103
F35 0.00014 -0.00058 -0.00047
F36 -0.00448 -0.00158 -0.00159
S1 -0.00135 -0.00089 0.00198
S2 -0.00261 0.00012 -0.00278
S3 -0.00085 0.00374 -0.00301
S4 0.00100 0.00211 0.00194
S5 0.00219 -0.00042 -0.00279
S6 0.00306 -0.00238 0.00164
Ca1 0.00023 0.00148 -0.00003
Ca2 -0.00317 -0.00066 -0.00023
Ca3 0.00155 -0.00210 0.00024
Ca4 0.00131 0.00074 0.00010
Ca5 -0.00352 0.00027 0.00102
Ca6 -0.00058 -0.00148 0.00103
Sc1 0.00045 -0.00068 0.00099
Sc2 0.01177 -0.00602 -0.00778
Sc3 0.00121 0.00095 -0.00199
Sc4 0.00117 0.00333 -0.00084
Cr1 0.00018 0.00051 0.00071
Cr2 0.02612 -0.00313 -0.00050
Cr3 -0.00103 -0.00043 -0.00171
Cr4 -0.00720 0.00052 -0.00183

F4 moved by -0.01500 0.00000 0.00000; energy -67663.688777
F1 -0.00066 -0.00053 0.00016
F2 0.00056 -0.00095 0.00331
F3 -0.00019 -0.00025 0.00126
F4 0.04094 -0.00990 -0.01498
F5 0.00327 0.00155 -0.00125
F6 -0.00114 0.00235 0.00425
F7 -0.00034 -0.00007 -0.00037
F8 0.00059 0.00041 -0.00007
F9 -0.00016 0.00044 0.00125
F10 -0.00092 -0.00071 0.00080
F11 -0.00064 -0.00008 0.00080
F12 0.00047 -0.00024 0.00070
F13 -0.00200 -0.00048 -0.00092
F14 -0.00090 -0.00468 -0.00493
F15 0.00014 0.00000 -0.00108
F16 0.00036 0.00045 -0.00077
F17 -0.00155 -0.00005 0.00092
F18 0.00261 0.00290 -0.00075
F19 0.00092 0.00146 -0.00134
F20 0.00003 -0.00060 0.00070
F21 -0.00342 0.00465 0.00282
F22 0.00080 -0.00011 0.00037
F23 -0.00003 -0.00137 0.00024
F24 0.00050 0.00015 0.00034
F25 -0.00015 -0.00045 0.00043
F26 -0.00006 0.00012 0.00029
F27 -0.00509 0.00968 0.00190
F28 -0.00072 -0.00019 0.00077
F29 0.00038 0.00043 0.00008
F30 -0.00271 -0.00893 -0.00219
F31 -0.00119 0.00054 0.00010
F32 0.00020 0.00022 0.00137
F33 -0.00014 0.00079 0.00053
F34 -0.00002 -0.00036 0.00166
F35 0.00009 0.00010 -0.00049
F36 0.00380 0.00297 0.00056
S1 -0.00281 -0.00061 0.00156
S2 -0.00255 0.00066 -0.00297
S3 -0.00105 0.00291 -0.00311
S4 0.00073 0.00048 0.00254
S5 0.00241 0.00045 -0.00066
S6 0.00213 -0.00218 0.00221
Ca1 0.00039 0.00094 -0.00025
Ca2 0.00237 0.00066 -0.00068
Ca3 0.00051 -0.00092 -0.00148
Ca4 0.00068 0.00047 -0.00062
Ca5 -0.00011 -0.00122 0.00161
Ca6 -0.00028 -0.00281 0.00161
Sc1 0.00004 -0.00060 -0.00155
Sc2 -0.01531 0.00482 0.01040
Sc3 0.00089 -0.00046 0.00017
Sc4 0.00104 -0.00026 0.00005
Cr1 0.00166 -0.00013 -0.00258
Cr2 -0.02627 -0.00056 -0.00012
Cr3 -0.00079 -0.00021 -0.00263
Cr4 0.00290 -0.00072 0.00000

F4 moved by 0.00099 0.01497 -0.00001; energy -67663.687809
F1 -0.00131 -0.00341 -0.00120
F2 -0.00191 -0.00903 0.00341
F3 -0.00030 0.00128 0.00117
F4 0.00799 -0.17294 -0.07064
F5 -0.00207 0.02336 -0.01714
F6 -0.00310 0.00773 0.01395
F7 -0.00128 0.00497 -0.00197
F8 0.00095 0.00290 -0.00180
F9 0.00050 0.00060 0.00277
F10 -0.00098 0.00019 0.00069
F11 -0.00017 0.00247 0.00171
F12 0.00009 0.00238 -0.00030
F13 -0.00098 -0.00281 -0.00450
F14 0.00854 0.00088 0.00673
F15 0.00088 0.00328 -0.00264
F16 -0.00154 0.00213 -0.00244
F17 -0.00217 0.00184 0.00236
F18 0.00037 0.01484 -0.00050
F19 0.00095 0.00442 -0.00242
F20 0.00044 0.00004 0.00154
F21 -0.00607 0.00134 0.00071
F22 0.00086 0.00039 0.00083
F23 0.00079 0.00101 -0.00031
F24 0.00019 0.00061 0.00191
F25 -0.00210 -0.00180 0.00213
F26 -0.00003 -0.00018 0.00261
F27 -0.01106 0.00367 -0.00082
F28 0.00016 -0.00011 -0.00082
F29 0.00216 -0.00081 0.00183
F30 0.01225 0.00650 0.00188
F31 -0.00116 -0.00087 0.00094
F32 -0.00071 -0.00370 0.01426
F33 -0.00011 0.00056 0.00323
F34 -0.00015 -0.00103 0.00227
F35 0.00046 0.00237 -0.00053
F36 -0.00136 0.02433 0.01081
S1 -0.00212 -0.00098 0.00070
S2 -0.00257 0.00016 -0.00267
S3 -0.00114 0.00448 -0.00228
S4 0.00284 0.00139 0.00120
S5 0.00156 0.00404 -0.00434
S6 0.00204 -0.00209 0.00192
Ca1 0.00049 -0.00150 0.00149
Ca2 0.00047 0.00691 -0.00253
Ca3 -0.00004 0.00073 -0.00297
Ca4 -0.00146 -0.00466 -0.00524
Ca5 -0.00201 -0.00690 0.00156
Ca6 0.00145 -0.01111 0.00278
Sc1 0.00049 0.00165 -0.01144
Sc2 -0.00358 0.02640 0.02064
Sc3 0.00432 -0.00463 0.01112
Sc4 0.00136 -0.01317 0.00232
Cr1 0.00350 0.00087 -0.00830
Cr2 -0.00179 0.09098 0.02416
Cr3 -0.00037 -0.00237 -0.00471
Cr4 -0.00225 -0.00765 0.00685

F4 moved by -0.00099 -0.01497 0.00001; energy -67663.687846
F1 -0.00027 0.00233 0.00238
F2 0.00248 0.00992 -0.00405
F3 0.00010 -0.00164 0.00113
F4 -0.00710 0.16449 0.06817
F5 0.00288 -0.02122 0.01646
F6 0.00285 -0.00669 -0.01203
F7 0.00142 -0.00651 0.00179
F8 0.00062 -0.00241 0.00200
F9 0.00002 -0.00002 -0.00076
F10 -0.00076 -0.00234 0.00080
F11 -0.00030 -0.00287 -0.00020
F12 0.00138 -0.00335 0.00223
F13 -0.00091 0.00276 0.00360
F14 -0.00955 -0.00165 -0.00593
F15 -0.00085 -0.00405 0.00114
F16 0.00258 -0.00150 0.00106
F17 -0.00086 -0.00192 -0.00084
F18 0.00371 -0.01431 -0.00026
F19 0.00066 -0.00202 0.00013
F20 -0.00039 -0.00113 -0.00046
F21 0.00892 0.00063 -0.00214
F22 0.00057 -0.00050 -0.00031
F23 -0.00111 -0.00426 0.00086
F24 0.00083 -0.00032 -0.00164
F25 0.00270 0.00104 -0.00221
F26 -0.00031 0.00047 -0.00247
F27 0.01218 -0.00335 -0.00014
F28 -0.00191 0.00001 0.00250
F29 -0.00215 0.00182 -0.00237
F30 -0.01203 -0.00656 -0.00027
F31 -0.00094 0.00197 -0.00157
F32 -0.00014 0.00454 -0.01416
F33 -0.00028 0.00094 -0.00252
F34 0.00044 0.00075 0.00044
F35 -0.00022 -0.00286 -0.00045
F36 0.00063 -0.02234 -0.01153
S1 -0.00205 -0.00050 0.00282
S2 -0.00259 0.00063 -0.00311
S3 -0.00078 0.00215 -0.00384
S4 -0.00114 0.00122 0.00329
S5 0.00301 -0.00411 0.00103
S6 0.00315 -0.00246 0.00196
Ca1 0.00014 0.00391 -0.00174
Ca2 -0.00127 -0.00688 0.00153
Ca3 0.00211 -0.00375 0.00170
Ca4 0.00338 0.00580 0.00464
Ca5 -0.00162 0.00588 0.00106
Ca6 -0.00225 0.00671 -0.00013
Sc1 0.00000 -0.00290 0.01081
Sc2 0.00074 -0.02882 -0.02059
Sc3 -0.00216 0.00514 -0.01282
Sc4 0.00083 0.01625 -0.00309
Cr1 -0.00168 -0.00049 0.00643
Cr2 0.00098 -0.08487 -0.02006
Cr3 -0.00145 0.00171 0.00032
Cr4 -0.00207 0.00753 -0.00863

F4 moved by 0.00208 0.00369 0.01439; energy -67663.687954
F1 -0.00083 -0.00422 0.00028
F2 -0.00507 -0.00908 0.01155
F3 -0.00041 -0.00023 0.00207
F4 0.01088 -0.10765 -0.13056
F5 -0.00056 -0.00265 -0.01218
F6 -0.00449 0.01069 0.01976
F7 -0.00139 0.00327 -0.00216
F8 0.00189 0.00165 -0.00255
F9 0.00064 0.00128 0.00343
F10 -0.00094 0.00136 0.00197
F11 -0.00015 0.00140 0.00073
F12 -0.00069 0.00120 -0.00138
F13 -0.00114 -0.00377 -0.00536
F14 0.01270 0.00563 0.00777
F15 0.00101 0.00213 -0.00343
F16 0.00000 0.00067 -0.00109
F17 -0.00214 0.00069 0.00252
F18 0.00074 0.01533 -0.00481
F19 0.00118 0.00369 -0.00334
F20 0.00044 -0.00073 0.00203
F21 -0.00879 0.00356 -0.00173
F22 0.00105 -0.00042 0.00161
F23 0.00011 -0.00047 -0.00017
F24 0.00017 0.00058 0.00205
F25 -0.00274 -0.00097 0.00336
F26 0.00021 0.00017 0.00301
F27 -0.00913 0.00332 -0.00318
F28 -0.00059 -0.00107 0.00078
F29 0.00265 -0.00009 0.00296
F30 0.01116 0.00738 -0.00043
F31 -0.00143 0.00025 0.00226
F32 -0.00124 0.00224 0.01498
F33 0.00003 0.00138 0.00511
F34 -0.00047 -0.00182 0.00409
F35 0.00050 0.00222 -0.00076
F36 -0.00169 0.02140 0.00390
S1 -0.00217 -0.00215 0.00163
S2 -0.00262 0.00064 -0.00255
S3 -0.00106 0.00453 -0.00223
S4 -0.00033 -0.00050 0.00314
S5 0.00347 0.00030 0.00341
S6 0.00260 -0.00273 0.00051
Ca1 0.00056 -0.00031 -0.00113
Ca2 0.00093 0.00630 -0.00506
Ca3 -0.00038 0.00169 -0.00703
Ca4 -0.00106 -0.00255 -0.00424
Ca5 -0.00205 -0.00858 0.00421
Ca6 0.00124 -0.00735 0.00400
Sc1 0.00019 -0.00104 -0.01454
Sc2 -0.00741 0.03145 0.05772
Sc3 0.00164 0.00197 0.00522
Sc4 0.00149 -0.01023 0.00442
Cr1 0.00470 -0.00199 -0.01251
Cr2 0.00185 0.03805 0.03871
Cr3 -0.00024 -0.00011 -0.00645
Cr4 -0.00265 -0.00572 0.00966

F4 moved by -0.00208 -0.00369 -0.01439; energy -67663.687931
F1 -0.00074 0.00323 0.00093
F2 0.00578 0.01016 -0.01249
F3 0.00020 -0.00013 0.00022
F4 -0.01136 0.10854 0.13502
F5 0.00145 0.00377 0.01202
F6 0.00432 -0.00984 -0.01826
F7 0.00153 -0.00487 0.00200
F8 -0.00031 -0.00119 0.00278
F9 -0.00012 -0.00072 -0.00144
F10 -0.00080 -0.00356 -0.00049
F11 -0.00032 -0.00182 0.00077
F12 0.00217 -0.00220 0.00334
F13 -0.00076 0.00378 0.00454
F14 -0.01401 -0.00660 -0.00708
F15 -0.00099 -0.00293 0.00195
F16 0.00107 -0.00005 -0.00026
F17 -0.00088 -0.00078 -0.00104
F18 0.00332 -0.01483 0.00428
F19 0.00044 -0.00134 0.00108
F20 -0.00041 -0.00035 -0.00097
F21 0.01180 -0.00163 0.00038
F22 0.00037 0.00032 -0.00110
F23 -0.00044 -0.00280 0.00073
F24 0.00085 -0.00027 -0.00181
F25 0.00339 0.00021 -0.00348
F26 -0.00054 0.00014 -0.00290
F27 0.01042 -0.00304 0.00219
F28 -0.00118 0.00100 0.00093
F29 -0.00266 0.00110 -0.00354
F30 -0.01108 -0.00745 0.00195
F31 -0.00066 0.00085 -0.00294
F32 0.00036 -0.00111 -0.01481
F33 -0.00043 0.00013 -0.00444
F34 0.00077 0.00157 -0.00141
F35 -0.00027 -0.00275 -0.00019
F36 0.00096 -0.01975 -0.00496
S1 -0.00199 0.00069 0.00185
S2 -0.00255 0.00015 -0.00323
S3 -0.00086 0.00212 -0.00390
S4 0.00206 0.00307 0.00139
S5 0.00105 -0.00039 -0.00669
S6 0.00258 -0.00181 0.00337
Ca1 0.00007 0.00276 0.00086
Ca2 -0.00177 -0.00639 0.00410
Ca3 0.00247 -0.00478 0.00586
Ca4 0.00302 0.00372 0.00372
Ca5 -0.00157 0.00769 -0.00167
Ca6 -0.00208 0.00304 -0.00137
Sc1 0.00031 -0.00025 0.01402
Sc2 0.00562 -0.03728 -0.06163
Sc3 0.00046 -0.00145 -0.00714
Sc4 0.00070 0.01344 -0.00526
Cr1 -0.00297 0.00243 0.01082
Cr2 -0.00237 -0.03664 -0.03721
Cr3 -0.00158 -0.00058 0.00213
Cr4 -0.00169 0.00566 -0.01153

F5 moved by 0.01500 0.00000 0.00000; energy -67663.688542
F1 0.00174 0.00376 0.00833
F2 0.00010 -0.00249 -0.00322
F3 -0.00006 -0.00006 0.00165
F4 -0.00252 -0.00201 -0.00010
F5 -0.07298 0.02743 -0.02362
F6 -0.00009 0.00016 0.00057
F7 0.00956 0.00991 0.00156
F8 0.02038 -0.01609 -0.00574
F9 0.00035 0.00020 0.00099
F10 -0.00084 -0.00156 0.00094
F11 0.00076 0.00022 0.00074
F12 0.00131 -0.00044 0.00091
F13 0.00515 0.00002 -0.00142
F14 -0.00094 -0.00018 0.00016
F15 -0.00028 -0.00001 -0.00061
F16 0.00593 -0.00220 0.00117
F17 -0.00167 0.00004 0.00094
F18 0.00202 0.00011 -0.00032
F19 0.00024 0.00070 -0.00135
F20 0.00019 -0.00049 0.00087
F21 0.00185 0.00054 -0.00088
F22 0.00073 0.00002 0.00088
F23 -0.00286 -0.00297 -0.00130
F24 0.00040 0.00053 0.00036
F25 0.00020 -0.00043 0.00013
F26 -0.00016 0.00034 0.00052
F27 0.00434 0.00258 -0.00872
F28 -0.00446 0.00090 0.00209
F29 0.00006 0.00047 -0.00015
F30 0.00725 -0.00225 0.01154
F31 -0.00098 0.00064 -0.00050
F32 -0.00438 0.00000 0.00269
F33 -0.00015 0.00144 0.00101
F34 0.00045 0.00015 0.00155
F35 0.00051 -0.00052 -0.00112
F36 -0.00224 0.00212 -0.00010
S1 -0.00209 -0.00086 0.00184
S2 -0.00259 0.00034 -0.00285
S3 -0.00098 0.00345 -0.00303
S4 0.00078 0.00131 0.00221
S5 0.00240 0.00016 -0.00181
S6 0.00267 -0.00222 0.00174
Ca1 -0.00071 0.00177 -0.00019
Ca2 -0.00306 -0.00117 0.00026
Ca3 0.00236 -0.00286 -0.00116
Ca4 0.00088 -0.00009 -0.00140
Ca5 -0.00205 0.00025 0.00154
Ca6 0.00027 -0.00116 0.00332
Sc1 0.00037 -0.00113 -0.00184
Sc2 -0.00017 0.00176 0.00209
Sc3 0.02351 -0.01917 0.02843
Sc4 0.00224 -0.00129 0.00117
Cr1 0.00076 0.00055 -0.00093
Cr2 0.02684 0.00369 -0.01721
Cr3 -0.00113 -0.00083 -0.00321
Cr4 -0.01909 -0.00312 0.00058

F5 moved by -0.01500 0.00000 0.00000; energy -67663.688531
F1 -0.00330 -0.00483 -0.00725
F2 0.00046 0.00331 0.00248
F3 -0.00014 -0.00031 0.00065
F4 0.00315 0.00258 -0.00001
F5 0.07351 -0.02758 0.02477
F6 -0.00014 0.00092 0.00134
F7 -0.00925 -0.01110 -0.00167
F8 -0.01925 0.01722 0.00607
F9 0.00017 0.00036 0.00101
F10 -0.00090 -0.00059 0.00055
F11 -0.00123 -0.00061 0.00080
F12 0.00016 -0.00053 0.00104
F13 -0.00699 -0.00004 0.00054
F14 -0.00002 -0.00067 0.00067
F15 0.00030 -0.00079 -0.00087
F16 -0.00483 0.00280 -0.00253
F17 -0.00135 -0.00014 0.00055
F18 0.00203 0.00059 -0.00035
F19 0.00139 0.00168 -0.00093
F20 -0.00016 -0.00061 0.00019
F21 0.00098 0.00135 -0.00058
F22 0.00069 -0.00014 -0.00037
F23 0.00253 -0.00029 0.00187
F24 0.00064 -0.00025 -0.00011
F25 0.00042 -0.00033 -0.00021
F26 -0.00018 -0.00004 -0.00040
F27 -0.00317 -0.00228 0.00806
F28 0.00271 -0.00099 -0.00040
F29 -0.00006 0.00055 -0.00041
F30 -0.00713 0.00203 -0.00960
F31 -0.00112 0.00044 -0.00015
F32 0.00353 0.00101 -0.00282
F33 -0.00025 0.00005 -0.00034
F34 -0.00016 -0.00042 0.00113
F35 -0.00028 0.00004 0.00015
F36 0.00154 -0.00071 -0.00095
S1 -0.00207 -0.00061 0.00168
S2 -0.00257 0.00045 -0.00291
S3 -0.00095 0.00322 -0.00310
S4 0.00093 0.00129 0.00227
S5 0.00220 -0.00018 -0.00159
S6 0.00252 -0.00234 0.00211
Ca1 0.00133 0.00065 -0.00007
Ca2 0.00225 0.00121 -0.00118
Ca3 -0.00029 -0.00015 -0.00006
Ca4 0.00111 0.00129 0.00087
Ca5 -0.00158 -0.00123 0.00108
Ca6 -0.00116 -0.00315 -0.00071
Sc1 0.00012 -0.00013 0.00133
Sc2 -0.00309 -0.00321 0.00008
Sc3 -0.02123 0.02020 -0.03106
Sc4 0.00000 0.00432 -0.00197
Cr1 0.00106 -0.00016 -0.00091
Cr2 -0.02669 -0.00631 0.01590
Cr3 -0.00070 0.00019 -0.00112
Cr4 0.01471 0.00295 -0.00255

F5 moved by 0.00099 0.01497 -0.00001; energy -67663.688388
F1 -0.00082 -0.00877 0.00350
F2 -0.00202 0.00338 0.00527
F3 0.00008 -0.00083 -0.00036
F4 -0.00073 0.02201 -0.00873
F5 0.02342 -0.09553 0.07463
F6 -0.00037 0.00188 0.00208
F7 0.01095 0.00487 0.00378
F8 -0.02024 0.00785 0.00702
F9 0.00012 0.00094 0.00077
F10 -0.00085 0.00085 -0.00019
F11 -0.00050 -0.00138 0.00181
F12 0.00142 0.00099 0.00177
F13 -0.00120 -0.00254 0.00038
F14 0.00068 0.00082 0.00121
F15 -0.00027 -0.00024 0.00094
F16 -0.00963 0.00640 -0.00509
F17 -0.00138 -0.00014 0.00095
F18 0.00175 0.00433 -0.00056
F19 0.00024 0.00314 -0.00040
F20 -0.00019 -0.00081 0.00021
F21 0.00033 0.00221 -0.00040
F22 0.00067 -0.00049 -0.00031
F23 0.00294 0.00449 -0.00106
F24 0.00100 -0.00142 -0.00024
F25 0.00090 -0.00004 -0.00069
F26 -0.00064 -0.00098 -0.00037
F27 0.00839 -0.00302 -0.00174
F28 0.00244 -0.00196 -0.00421
F29 -0.00060 0.00084 -0.00080
F30 -0.00709 -0.00387 0.00054
F31 -0.00110 0.00058 0.00002
F32 -0.00045 -0.00090 -0.01303
F33 -0.00034 -0.00018 -0.00055
F34 0.00031 -0.00118 0.00111
F35 0.00056 0.00177 -0.00017
F36 -0.00024 -0.00571 0.00631
S1 -0.00210 -0.00044 0.00142
S2 -0.00260 0.00067 -0.00301
S3 -0.00076 0.00305 -0.00309
S4 0.00126 0.00138 0.00238
S5 0.00179 -0.00094 -0.00128
S6 0.00234 -0.00243 0.00251
Ca1 0.00040 -0.00074 0.00386
Ca2 0.00048 0.00167 -0.00230
Ca3 0.00071 0.00202 -0.00029
Ca4 0.00120 0.00192 -0.00075
Ca5 -0.00184 -0.00449 0.00116
Ca6 -0.00060 -0.00377 -0.00285
Sc1 0.00021 0.00124 0.00464
Sc2 -0.00016 -0.01062 -0.00490
Sc3 -0.00944 0.03056 -0.03244
Sc4 0.00008 -0.00684 -0.00431
Cr1 0.00123 -0.00154 -0.00036
Cr2 0.00299 0.03518 -0.02382
Cr3 -0.00102 0.00157 -0.00084
Cr4 -0.00150 0.01518 -0.00914

F5 moved by -0.00099 -0.01497 0.00001; energy -67663.688366
F1 -0.00072 0.00772 -0.00226
F2 0.00267 -0.00259 -0.00613
F3 -0.00028 0.00045 0.00266
F4 0.00140 -0.02239 0.00917
F5 -0.02177 0.09689 -0.07457
F6 0.00013 -0.00080 -0.00018
F7 -0.01052 -0.00629 -0.00388
F8 0.02137 -0.00730 -0.00672
F9 0.00040 -0.00037 0.00123
F10 -0.00090 -0.00299 0.00168
F11 0.00003 0.00096 -0.00029
F12 0.00005 -0.00199 0.00017
F13 -0.00071 0.00254 -0.00124
F14 -0.00164 -0.00167 -0.00040
F15 0.00029 -0.00057 -0.00242
F16 0.01062 -0.00571 0.00370
F17 -0.00164 0.00004 0.00054
F18 0.00230 -0.00364 -0.00013
F19 0.00138 -0.00076 -0.00187
F20 0.00022 -0.00029 0.00086
F21 0.00251 -0.00030 -0.00106
F22 0.00076 0.00037 0.00083
F23 -0.00322 -0.00764 0.00155
F24 0.00004 0.00170 0.00048
F25 -0.00028 -0.00070 0.00060
F26 0.00030 0.00128 0.00048
F27 -0.00710 0.00345 0.00080
F28 -0.00417 0.00184 0.00588
F29 0.00059 0.00018 0.00025
F30 0.00703 0.00380 0.00098
F31 -0.00100 0.00053 -0.00067
F32 -0.00040 0.00197 0.01300
F33 -0.00005 0.00168 0.00124
F34 -0.00001 0.00090 0.00159
F35 -0.00033 -0.00225 -0.00079
F36 -0.00046 0.00717 -0.00727
S1 -0.00205 -0.00102 0.00210
S2 -0.00256 0.00012 -0.00275
S3 -0.00117 0.00363 -0.00304
S4 0.00045 0.00121 0.00211
S5 0.00282 0.00093 -0.00213
S6 0.00286 -0.00212 0.00135
Ca1 0.00022 0.00317 -0.00412
Ca2 -0.00129 -0.00168 0.00135
Ca3 0.00136 -0.00504 -0.00094
Ca4 0.00078 -0.00071 0.00023
Ca5 -0.00179 0.00352 0.00145
Ca6 -0.00025 -0.00053 0.00547
Sc1 0.00028 -0.00253 -0.00516
Sc2 -0.00314 0.00920 0.00717
Sc3 0.01083 -0.02973 0.02913
Sc4 0.00210 0.00991 0.00346
Cr1 0.00059 0.00192 -0.00148
Cr2 -0.00314 -0.03806 0.02420
Cr3 -0.00081 -0.00220 -0.00350
Cr4 -0.00280 -0.01521 0.00728

F5 moved by 0.00208 0.00369 0.01439; energy -67663.687646
F1 0.00921 0.01010 0.01577
F2 -0.00237 0.00960 0.00113
F3 -0.00038 0.00069 0.00387
F4 0.00083 -0.01072 -0.01050
F5 -0.02500 0.05434 -0.21159
F6 -0.00021 0.00072 0.00102
F7 0.00279 0.00624 -0.00439
F8 0.00177 0.00212 -0.01120
F9 0.00055 0.00028 0.00159
F10 -0.00082 -0.00308 0.00210
F11 0.00008 0.00130 0.00022
F12 -0.00002 -0.00017 -0.00051
F13 0.00032 -0.00146 -0.00723
F14 -0.00090 0.00048 -0.00080
F15 0.00069 0.00142 -0.00265
F16 0.01900 -0.01010 0.00679
F17 -0.00226 0.00074 0.00335
F18 0.00207 0.00020 -0.00123
F19 0.00115 0.00080 -0.00320
F20 0.00080 -0.00023 0.00280
F21 0.00150 0.00141 -0.00223
F22 0.00122 0.00031 0.00320
F23 -0.00565 -0.00972 -0.00293
F24 -0.00044 0.00278 0.00227
F25 -0.00149 -0.00100 0.00202
F26 0.00073 0.00160 0.00307
F27 -0.01106 0.00160 -0.00220
F28 -0.00626 -0.00055 0.00935
F29 0.00166 -0.00005 0.00153
F30 0.01487 0.00029 0.00493
F31 -0.00131 0.00209 0.00097
F32 -0.00140 -0.00708 0.02757
F33 0.00030 0.00391 0.00498
F34 -0.00008 0.00044 0.00455
F35 0.00031 -0.00183 -0.00248
F36 -0.00137 0.01320 0.01329
S1 -0.00209 -0.00126 0.00212
S2 -0.00254 0.00011 -0.00276
S3 -0.00106 0.00373 -0.00257
S4 0.00052 0.00126 0.00185
S5 0.00259 0.00166 -0.00195
S6 0.00290 -0.00198 0.00104
Ca1 -0.00029 0.00578 -0.00397
Ca2 -0.00267 -0.00488 0.00011
Ca3 0.00253 -0.00685 -0.00896
Ca4 -0.00117 -0.00360 -0.00530
Ca5 -0.00181 0.00061 0.00310
Ca6 0.00159 -0.00644 0.00416
Sc1 0.00038 -0.00400 -0.01534
Sc2 -0.00249 -0.00375 0.01125
Sc3 0.01019 -0.01656 0.04634
Sc4 0.00260 0.00166 0.00822
Cr1 0.00081 0.00034 -0.00427
Cr2 -0.00161 -0.02487 0.10868
Cr3 -0.00051 -0.00305 -0.00939
Cr4 -0.00649 -0.00857 0.01442

F5 moved by -0.00208 -0.00369 -0.01439; energy -67663.687668
F1 -0.01111 -0.01134 -0.01499
F2 0.00303 -0.00887 -0.00188
F3 0.00018 -0.00105 -0.00157
F4 -0.00018 0.01134 0.01011
F5 0.02821 -0.05138 0.20514
F6 -0.00003 0.00037 0.00091
F7 -0.00269 -0.00786 0.00415
F8 0.00008 -0.00185 0.01136
F9 -0.00003 0.00029 0.00043
F10 -0.00092 0.00094 -0.00059
F11 -0.00054 -0.00172 0.00125
F12 0.00147 -0.00084 0.00244
F13 -0.00225 0.00148 0.00639
F14 -0.00005 -0.00132 0.00164
F15 -0.00066 -0.00222 0.00112
F16 -0.01824 0.01085 -0.00829
F17 -0.00076 -0.00083 -0.00188
F18 0.00197 0.00048 0.00055
F19 0.00049 0.00155 0.00092
F20 -0.00076 -0.00086 -0.00174
F21 0.00132 0.00050 0.00077
F22 0.00020 -0.00042 -0.00269
F23 0.00538 0.00649 0.00358
F24 0.00146 -0.00247 -0.00202
F25 0.00209 0.00024 -0.00208
F26 -0.00105 -0.00129 -0.00294
F27 0.01222 -0.00114 0.00109
F28 0.00455 0.00049 -0.00774
F29 -0.00163 0.00106 -0.00206
F30 -0.01456 -0.00043 -0.00328
F31 -0.00079 -0.00100 -0.00160
F32 0.00052 0.00790 -0.02714
F33 -0.00069 -0.00241 -0.00427
F34 0.00036 -0.00072 -0.00184
F35 -0.00009 0.00134 0.00155
F36 0.00062 -0.01145 -0.01386
S1 -0.00207 -0.00022 0.00139
S2 -0.00261 0.00068 -0.00301
S3 -0.00089 0.00294 -0.00356
S4 0.00119 0.00133 0.00263
S5 0.00202 -0.00165 -0.00145
S6 0.00229 -0.00258 0.00282
Ca1 0.00094 -0.00339 0.00365
Ca2 0.00191 0.00489 -0.00114
Ca3 -0.00049 0.00386 0.00772
Ca4 0.00311 0.00476 0.00480
Ca5 -0.00181 -0.00158 -0.00050
Ca6 -0.00241 0.00216 -0.00143
Sc1 0.00011 0.00271 0.01465
Sc2 -0.00078 0.00219 -0.00911
Sc3 -0.00964 0.01964 -0.05111
Sc4 -0.00042 0.00153 -0.00903
Cr1 0.00101 0.00004 0.00238
Cr2 0.00080 0.01811 -0.09970
Cr3 -0.00130 0.00240 0.00506
Cr4 0.00215 0.00834 -0.01604

F6 moved by 0.01500 0.00000 0.00000; energy -67663.688367
F1 -0.00076 -0.00117 0.00091
F2 -0.00344 -0.00034 0.00213
F3 -0.00004 -0.00029 0.00109
F4 0.00135 -0.00288 -0.00407
F5 0.00045 0.00047 -0.00015
F6 -0.09614 0.00516 0.06765
F7 -0.00013 -0.00061 -0.00010
F8 0.00087 0.00024 0.00009
F9 0.02339 -0.00165 -0.00179
F10 -0.00244 -0.00796 0.00038
F11 -0.00018 -0.00027 0.00042
F12 0.00034 -0.00041 0.00090
F13 -0.00091 -0.00022 -0.00050
F14 0.01180 -0.00700 -0.00831
F15 0.00002 -0.00019 -0.00128
F16 0.00111 0.00001 -0.00032
F17 -0.00146 0.00003 0.00032
F18 -0.00140 0.00332 -0.00421
F19 0.00137 0.00181 -0.00194
F20 -0.00007 -0.00037 0.00043
F21 0.00281 0.00467 0.00541
F22 0.00079 -0.00003 0.00037
F23 -0.00041 -0.00109 0.00051
F24 0.00082 0.00100 0.00012
F25 0.00961 0.00125 -0.01110
F26 -0.00005 0.00075 -0.00013
F27 0.00078 0.00006 -0.00070
F28 -0.00121 -0.00011 0.00128
F29 -0.00499 0.00104 0.00505
F30 -0.00014 -0.00012 0.00058
F31 0.00040 0.00900 -0.00478
F32 -0.00013 0.00060 -0.00145
F33 0.00245 0.00019 0.00388
F34 0.00042 0.00026 0.00182
F35 -0.00043 -0.00260 0.00171
F36 -0.00038 0.00038 -0.00089
S1 -0.00200 -0.00084 0.00151
S2 -0.00262 0.00025 -0.00319
S3 -0.00132 0.00333 -0.00314
S4 0.00082 0.00155 0.00216
S5 0.00238 -0.00009 -0.00117
S6 0.00289 -0.00200 0.00255
Ca1 0.00096 0.00279 -0.00129
Ca2 -0.00482 -0.00136 -0.00340
Ca3 0.00311 -0.00163 -0.00258
Ca4 0.00111 0.00033 0.00053
Ca5 -0.00941 -0.00048 -0.00195
Ca6 -0.00060 -0.00228 0.00206
Sc1 -0.00505 -0.00425 -0.00183
Sc2 0.01310 0.00537 0.00688
Sc3 0.00079 0.00073 -0.00161
Sc4 0.00356 -0.00169 -0.00011
Cr1 0.05666 -0.00205 -0.04809
Cr2 0.00001 0.00015 0.00184
Cr3 -0.00126 -0.00097 -0.00211
Cr4 -0.00218 0.00022 -0.00043

F6 moved by -0.01500 0.00000 0.00000; energy -67663.688380
F1 -0.00081 0.00014 0.00027
F2 0.00398 0.00108 -0.00285
F3 -0.00016 -0.00007 0.00121
F4 -0.00069 0.00322 0.00384
F5 0.00041 0.00098 -0.00009
F6 0.09398 -0.00360 -0.06193
F7 0.00025 -0.00093 -0.00007
F8 0.00071 0.00024 0.00014
F9 -0.02203 0.00213 0.00353
F10 0.00066 0.00578 0.00115
F11 -0.00029 -0.00013 0.00110
F12 0.00111 -0.00058 0.00103
F13 -0.00099 0.00022 -0.00037
F14 -0.01300 0.00639 0.00945
F15 0.00001 -0.00060 -0.00022
F16 -0.00007 0.00062 -0.00104
F17 -0.00156 -0.00013 0.00117
F18 0.00548 -0.00256 0.00340
F19 0.00027 0.00056 -0.00033
F20 0.00010 -0.00072 0.00064
F21 0.00002 -0.00271 -0.00676
F22 0.00063 -0.00008 0.00015
F23 0.00009 -0.00215 0.00005
F24 0.00021 -0.00070 0.00013
F25 -0.00892 -0.00198 0.01086
F26 -0.00028 -0.00044 0.00025
F27 0.00050 0.00034 -0.00023
F28 -0.00054 0.00002 0.00041
F29 0.00500 -0.00002 -0.00555
F30 0.00013 0.00001 0.00099
F31 -0.00255 -0.00781 0.00408
F32 -0.00072 0.00039 0.00143
F33 -0.00286 0.00137 -0.00323
F34 -0.00013 -0.00053 0.00088
F35 0.00065 0.00209 -0.00266
F36 -0.00031 0.00109 -0.00010
S1 -0.00215 -0.00063 0.00201
S2 -0.00254 0.00054 -0.00258
S3 -0.00061 0.00334 -0.00299
S4 0.00089 0.00105 0.00232
S5 0.00222 0.00007 -0.00224
S6 0.00230 -0.00255 0.00131
Ca1 -0.00033 -0.00037 0.00101
Ca2 0.00408 0.00132 0.00243
Ca3 -0.00106 -0.00139 0.00131
Ca4 0.00086 0.00086 -0.00105
Ca5 0.00587 -0.00046 0.00447
Ca6 -0.00025 -0.00203 0.00058
Sc1 0.00550 0.00295 0.00132
Sc2 -0.01650 -0.00706 -0.00499
Sc3 0.00133 -0.00024 -0.00019
Sc4 -0.00138 0.00471 -0.00069
Cr1 -0.05343 0.00202 0.04302
Cr2 -0.00019 -0.00302 -0.00217
Cr3 -0.00056 0.00031 -0.00223
Cr4 -0.00213 -0.00036 -0.00142

F6 moved by 0.00099 0.01497 -0.00001; energy -67663.688552
F1 -0.00101 0.00173 0.00057
F2 0.00420 0.01630 0.00145
F3 -0.00042 0.00107 0.00173
F4 -0.00140 0.00739 0.00877
F5 0.00005 0.00208 -0.00022
F6 -0.00191 -0.07199 -0.03322
F7 -0.00042 0.00086 -0.00070
F8 0.00095 0.00109 -0.00009
F9 -0.00275 -0.00385 -0.00073
F10 -0.00567 0.00373 0.00825
F11 -0.00022 0.00038 0.00101
F12 0.00036 -0.00056 0.00004
F13 -0.00057 0.00148 0.00056
F14 -0.00888 -0.00300 0.00254
F15 0.00019 -0.00002 -0.00167
F16 -0.00058 0.00190 -0.00123
F17 -0.00146 0.00021 0.00041
F18 0.00255 -0.00715 -0.00502
F19 0.00118 0.00136 -0.00218
F20 0.00008 -0.00020 0.00011
F21 0.00755 -0.00151 0.00296
F22 0.00044 0.00035 -0.00018
F23 0.00084 0.00073 -0.00037
F24 0.00078 -0.00033 -0.00017
F25 -0.00328 -0.00539 0.00239
F26 -0.00056 -0.00072 -0.00012
F27 0.00011 0.00067 -0.00026
F28 -0.00052 0.00176 0.00072
F29 0.00256 -0.00257 0.00301
F30 0.00048 0.00041 0.00102
F31 0.00652 -0.00028 -0.01152
F32 -0.00051 0.00022 0.00161
F33 -0.00181 -0.00024 -0.00271
F34 0.00049 0.00082 0.00000
F35 -0.00258 0.00468 -0.00450
F36 -0.00036 0.00203 -0.00005
S1 -0.00209 -0.00068 0.00232
S2 -0.00250 0.00027 -0.00235
S3 -0.00083 0.00374 -0.00330
S4 0.00077 0.00098 0.00220
S5 0.00236 0.00040 -0.00236
S6 0.00246 -0.00265 0.00080
Ca1 0.00087 -0.00476 -0.00051
Ca2 -0.00342 -0.00100 0.00194
Ca3 0.00204 -0.00488 0.00413
Ca4 0.00097 -0.00006 -0.00007
Ca5 -0.00074 0.00505 0.00500
Ca6 -0.00043 -0.00316 0.00209
Sc1 0.00016 0.00438 -0.00042
Sc2 -0.00148 0.03281 0.02426
Sc3 0.00134 -0.00563 -0.00008
Sc4 0.00010 -0.00064 0.00643
Cr1 0.00910 0.03215 -0.00643
Cr2 0.00010 -0.00526 -0.00333
Cr3 -0.00104 -0.00173 -0.00104
Cr4 -0.00199 -0.00278 -0.00150

F6 moved by -0.00099 -0.01497 0.00001; energy -67663.688541
F1 -0.00057 -0.00277 0.00060
F2 -0.00348 -0.01488 -0.00206
F3 0.00022 -0.00145 0.00056
F4 0.00203 -0.00687 -0.00880
F5 0.00081 -0.00062 0.00000
F6 0.00204 0.07204 0.03274
F7 0.00055 -0.00241 0.00054
F8 0.00062 -0.00061 0.00031
F9 0.00309 0.00446 0.00271
F10 0.00408 -0.00591 -0.00698
F11 -0.00025 -0.00079 0.00052
F12 0.00111 -0.00042 0.00190
F13 -0.00132 -0.00148 -0.00142
F14 0.00785 0.00209 -0.00174
F15 -0.00017 -0.00078 0.00019
F16 0.00163 -0.00127 -0.00014
F17 -0.00156 -0.00031 0.00109
F18 0.00151 0.00787 0.00429
F19 0.00044 0.00102 -0.00010
F20 -0.00004 -0.00090 0.00096
F21 -0.00465 0.00335 -0.00442
F22 0.00097 -0.00047 0.00070
F23 -0.00117 -0.00399 0.00094
F24 0.00026 0.00060 0.00042
F25 0.00378 0.00464 -0.00237
F26 0.00021 0.00099 0.00025
F27 0.00115 -0.00027 -0.00066
F28 -0.00124 -0.00185 0.00096
F29 -0.00248 0.00360 -0.00346
F30 -0.00048 -0.00050 0.00056
F31 -0.00843 0.00144 0.01061
F32 -0.00035 0.00077 -0.00156
F33 0.00139 0.00172 0.00337
F34 -0.00020 -0.00111 0.00268
F35 0.00292 -0.00529 0.00362
F36 -0.00033 -0.00055 -0.00092
S1 -0.00207 -0.00079 0.00120
S2 -0.00266 0.00052 -0.00341
S3 -0.00111 0.00293 -0.00284
S4 0.00094 0.00160 0.00229
S5 0.00225 -0.00040 -0.00106
S6 0.00274 -0.00191 0.00305
Ca1 -0.00026 0.00720 0.00026
Ca2 0.00258 0.00106 -0.00283
Ca3 0.00004 0.00188 -0.00529
Ca4 0.00101 0.00126 -0.00048
Ca5 -0.00285 -0.00606 -0.00233
Ca6 -0.00042 -0.00116 0.00053
Sc1 0.00035 -0.00557 -0.00021
Sc2 -0.00204 -0.03351 -0.02017
Sc3 0.00080 0.00610 -0.00171
Sc4 0.00210 0.00371 -0.00730
Cr1 -0.00775 -0.03202 0.00511
Cr2 -0.00028 0.00232 0.00291
Cr3 -0.00078 0.00111 -0.00329
Cr4 -0.00233 0.00264 -0.00038

F6 moved by 0.00208 0.00369 0.01439; energy -67663.687772
F1 -0.00103 0.00043 -0.00107
F2 0.00460 0.01422 -0.00932
F3 -0.00020 0.00000 0.00126
F4 -0.00314 0.01446 0.01804
F5 -0.00004 0.00215 -0.00035
F6 0.04819 -0.05429 -0.17696
F7 0.00042 -0.00148 0.00000
F8 0.00090 0.00049 -0.00007
F9 -0.00645 -0.00092 -0.01299
F10 -0.00323 0.01407 0.00379
F11 -0.00043 0.00018 0.00214
F12 0.00218 -0.00129 0.00193
F13 -0.00053 0.00140 -0.00011
F14 -0.01702 0.00204 0.00081
F15 -0.00030 -0.00130 0.00134
F16 -0.00069 0.00129 -0.00201
F17 -0.00161 -0.00038 0.00228
F18 0.00190 -0.01525 0.02004
F19 -0.00031 -0.00023 -0.00071
F20 0.00015 -0.00113 0.00086
F21 0.01478 0.00325 0.00515
F22 0.00058 -0.00062 0.00013
F23 -0.00015 -0.00174 -0.00166
F24 0.00125 -0.00354 0.00092
F25 -0.01789 -0.00364 0.01191
F26 -0.00108 -0.00341 0.00199
F27 0.00014 0.00076 0.00033
F28 -0.00014 0.00050 -0.00060
F29 0.00936 -0.00169 0.01801
F30 0.00049 0.00049 0.00167
F31 -0.00489 -0.01367 -0.00139
F32 -0.00063 0.00036 0.00676
F33 0.00075 -0.00291 -0.00311
F34 -0.00003 -0.00072 -0.00068
F35 0.00100 -0.00234 -0.00429
F36 -0.00025 0.00237 0.00112
S1 -0.00211 -0.00012 0.00303
S2 -0.00253 0.00048 -0.00162
S3 -0.00044 0.00388 -0.00366
S4 0.00070 0.00059 0.00256
S5 0.00206 0.00032 -0.00367
S6 0.00264 -0.00350 -0.00052
Ca1 0.00047 -0.00409 0.00396
Ca2 -0.00175 -0.00117 0.01089
Ca3 0.00031 0.00284 0.00547
Ca4 0.00069 0.00206 -0.00375
Ca5 -0.00355 0.00598 0.00629
Ca6 -0.00034 -0.00183 -0.00088
Sc1 0.00032 0.01026 -0.00780
Sc2 -0.00259 0.02316 0.04737
Sc3 0.00180 -0.00265 0.00242
Sc4 -0.00006 0.01273 0.00091
Cr1 -0.01909 0.01131 0.06696
Cr2 0.00023 -0.00860 -0.00818
Cr3 -0.00082 0.00222 -0.00209
Cr4 -0.00246 -0.00180 -0.00289

F6 moved by -0.00208 -0.00369 -0.01439; energy -67663.687747
F1 -0.00055 -0.00147 0.00224
F2 -0.00397 -0.01326 0.00833
F3 -0.00001 -0.00037 0.00105
F4 0.00371 -0.01372 -0.01774
F5 0.00089 -0.00067 0.00007
F6 -0.05193 0.05208 0.17899
F7 -0.00029 -0.00005 -0.00018
F8 0.00069 0.00001 0.00027
F9 0.00671 0.00150 0.01520
F10 0.00153 -0.01634 -0.00228
F11 -0.00004 -0.00057 -0.00062
F12 -0.00071 0.00029 -0.00002
F13 -0.00136 -0.00139 -0.00077
F14 0.01580 -0.00295 -0.00015
F15 0.00032 0.00049 -0.00285
F16 0.00173 -0.00064 0.00064
F17 -0.00141 0.00028 -0.00078
F18 0.00212 0.01549 -0.02016
F19 0.00192 0.00261 -0.00161
F20 -0.00011 0.00003 0.00021
F21 -0.01160 -0.00130 -0.00651
F22 0.00084 0.00050 0.00039
F23 -0.00017 -0.00148 0.00220
F24 -0.00022 0.00383 -0.00066
F25 0.01871 0.00296 -0.01199
F26 0.00075 0.00372 -0.00185
F27 0.00111 -0.00034 -0.00127
F28 -0.00162 -0.00058 0.00229
F29 -0.00949 0.00274 -0.01909
F30 -0.00047 -0.00057 -0.00010
F31 0.00270 0.01478 0.00094
F32 -0.00023 0.00064 -0.00672
F33 -0.00111 0.00439 0.00387
F34 0.00032 0.00043 0.00338
F35 -0.00080 0.00195 0.00324
F36 -0.00045 -0.00085 -0.00209
S1 -0.00205 -0.00135 0.00049
S2 -0.00263 0.00031 -0.00414
S3 -0.00150 0.00279 -0.00248
S4 0.00100 0.00200 0.00193
S5 0.00255 -0.00032 0.00025
S6 0.00256 -0.00105 0.00437
Ca1 0.00016 0.00644 -0.00427
Ca2 0.00094 0.00124 -0.01172
Ca3 0.00176 -0.00578 -0.00672
Ca4 0.00128 -0.00088 0.00320
Ca5 -0.00006 -0.00689 -0.00348
Ca6 -0.00050 -0.00249 0.00353
Sc1 0.00016 -0.01160 0.00708
Sc2 -0.00133 -0.02070 -0.03982
Sc3 0.00033 0.00306 -0.00417
Sc4 0.00223 -0.00960 -0.00150
Cr1 0.02525 -0.01167 -0.07500
Cr2 -0.00040 0.00554 0.00777
Cr3 -0.00100 -0.00285 -0.00228
Cr4 -0.00186 0.00160 0.00106

F7 moved by 0.01500 0.00000 0.00000; energy -67663.688107
F1 0.00037 0.00035 0.00040
F2 -0.00044 -0.00037 -0.00010
F3 -0.00030 0.00041 0.00157
F4 0.00072 -0.00117 -0.00128
F5 0.00974 0.01069 -0.00124
F6 -0.00031 0.00006 0.00148
F7 -0.13108 0.08455 -0.05819
F8 0.02513 -0.00070 -0.00261
F9 0.00035 -0.00019 0.00140
F10 -0.00103 -0.00166 0.00123
F11 0.00221 0.00257 0.01383
F12 -0.00150 0.00538 0.00048
F13 -0.00036 -0.00720 -0.00770
F14 -0.00007 -0.00138 0.00053
F15 0.00290 -0.00583 -0.01020
F16 0.00169 0.00108 -0.00167
F17 -0.00081 0.00036 0.00042
F18 0.00244 -0.00968 0.00005
F19 0.00517 0.00011 -0.00165
F20 -0.00006 -0.00025 0.00099
F21 0.00092 -0.00028 -0.00069
F22 0.00082 0.00012 0.00030
F23 0.01336 -0.00826 0.02199
F24 0.00065 0.00040 0.00041
F25 -0.00004 -0.00069 0.00040
F26 -0.00034 0.00035 0.00037
F27 0.01273 -0.01096 0.00586
F28 -0.00046 0.00145 0.00147
F29 0.00037 0.00019 0.00009
F30 -0.00770 -0.00038 0.00162
F31 -0.00117 0.00009 -0.00026
F32 -0.00026 0.00031 0.00114
F33 -0.00005 0.00066 0.00048
F34 0.00004 0.00004 0.00091
F35 -0.00364 0.00115 0.00092
F36 0.00273 0.00417 -0.00271
S1 -0.00217 -0.00079 0.00189
S2 -0.00261 0.00013 -0.00278
S3 -0.00103 0.00356 -0.00289
S4 0.00077 0.00123 0.00217
S5 0.00238 0.00046 -0.00174
S6 0.00268 -0.00217 0.00152
Ca1 0.00336 -0.00042 -0.00181
Ca2 -0.00055 0.00248 0.00153
Ca3 0.00100 -0.00189 -0.00093
Ca4 0.00366 -0.00184 0.00165
Ca5 -0.00230 0.00100 0.00132
Ca6 -0.00807 -0.00682 0.00132
Sc1 0.00015 -0.00011 -0.00178
Sc2 -0.00143 0.00400 0.00044
Sc3 -0.01093 -0.00558 0.00040
Sc4 0.01609 -0.00119 0.00189
Cr1 0.00114 0.00133 -0.00207
Cr2 -0.00477 -0.00573 0.00314
Cr3 -0.00129 -0.00137 -0.00230
Cr4 0.07135 -0.05176 0.02896

F7 moved by -0.01500 0.00000 0.00000; energy -67663.688122
F1 -0.00195 -0.00140 0.00077
F2 0.00102 0.00121 -0.00063
F3 0.00010 -0.00078 0.00074
F4 -0.00007 0.00160 0.00116
F5 -0.00906 -0.00957 0.00096
F6 0.00008 0.00101 0.00043
F7 0.12796 -0.08179 0.05609
F8 -0.02267 0.00104 0.00280
F9 0.00016 0.00076 0.00061
F10 -0.00071 -0.00049 0.00028
F11 -0.00275 -0.00294 -0.01217
F12 0.00291 -0.00636 0.00146
F13 -0.00159 0.00719 0.00675
F14 -0.00089 0.00052 0.00029
F15 -0.00280 0.00509 0.00875
F16 -0.00067 -0.00044 0.00029
F17 -0.00221 -0.00046 0.00107
F18 0.00159 0.01034 -0.00072
F19 -0.00352 0.00230 -0.00064
F20 0.00009 -0.00084 0.00008
F21 0.00192 0.00217 -0.00078
F22 0.00059 -0.00024 0.00022
F23 -0.01378 0.00528 -0.02198
F24 0.00038 -0.00010 -0.00016
F25 0.00065 -0.00007 -0.00048
F26 0.00001 -0.00004 -0.00024
F27 -0.01135 0.01118 -0.00667
F28 -0.00128 -0.00154 0.00022
F29 -0.00036 0.00083 -0.00064
F30 0.00761 0.00033 -0.00007
F31 -0.00093 0.00100 -0.00039
F32 -0.00059 0.00068 -0.00112
F33 -0.00035 0.00084 0.00021
F34 0.00025 -0.00031 0.00179
F35 0.00385 -0.00171 -0.00184
F36 -0.00345 -0.00271 0.00180
S1 -0.00199 -0.00068 0.00163
S2 -0.00255 0.00066 -0.00298
S3 -0.00091 0.00312 -0.00325
S4 0.00093 0.00136 0.00231
S5 0.00223 -0.00046 -0.00166
S6 0.00251 -0.00239 0.00233
Ca1 -0.00275 0.00284 0.00146
Ca2 -0.00025 -0.00246 -0.00247
Ca3 0.00106 -0.00113 -0.00030
Ca4 -0.00170 0.00301 -0.00216
Ca5 -0.00129 -0.00193 0.00129
Ca6 0.00728 0.00244 0.00129
Sc1 0.00034 -0.00117 0.00119
Sc2 -0.00186 -0.00539 0.00177
Sc3 0.01305 0.00607 -0.00206
Sc4 -0.01394 0.00452 -0.00270
Cr1 0.00068 -0.00093 0.00020
Cr2 0.00451 0.00285 -0.00353
Cr3 -0.00053 0.00072 -0.00205
Cr4 -0.07286 0.04738 -0.02859

F7 moved by 0.00099 0.01497 -0.00001; energy -67663.687788
F1 -0.00195 -0.00114 0.00238
F2 0.00148 0.00353 -0.00076
F3 0.00026 -0.00156 0.00059
F4 -0.00034 0.00595 0.00273
F5 0.01140 0.00624 0.00435
F6 0.00004 0.00215 -0.00021
F7 0.07368 -0.17803 0.04145
F8 -0.00511 -0.01023 0.00434
F9 -0.00008 0.00194 -0.00069
F10 -0.00084 -0.00005 -0.00052
F11 0.00013 -0.01216 -0.00423
F12 0.01323 0.01044 0.00728
F13 -0.00708 0.01289 0.00921
F14 -0.00083 0.00246 0.00006
F15 -0.00787 0.00230 0.01507
F16 0.00182 -0.00295 0.00070
F17 -0.00214 -0.00130 0.00222
F18 0.00127 0.02225 -0.00144
F19 -0.00734 0.00152 -0.00050
F20 0.00003 -0.00116 0.00035
F21 0.00189 0.00464 -0.00108
F22 0.00073 -0.00057 0.00054
F23 -0.01370 -0.00871 -0.01473
F24 0.00057 -0.00051 -0.00056
F25 0.00130 0.00052 -0.00110
F26 -0.00005 -0.00024 -0.00076
F27 -0.01779 0.00885 -0.00793
F28 -0.00143 -0.00241 0.00150
F29 -0.00108 0.00143 -0.00119
F30 0.00485 0.00718 -0.00494
F31 -0.00095 0.00205 -0.00037
F32 -0.00038 0.00196 -0.00494
F33 -0.00036 0.00124 0.00010
F34 0.00017 -0.00045 0.00271
F35 0.00615 0.00557 -0.01062
F36 0.00048 -0.00430 -0.00286
S1 -0.00199 -0.00062 0.00155
S2 -0.00267 0.00072 -0.00311
S3 -0.00073 0.00268 -0.00302
S4 0.00096 0.00144 0.00262
S5 0.00179 -0.00104 -0.00187
S6 0.00267 -0.00226 0.00242
Ca1 -0.00108 0.00715 0.00390
Ca2 -0.00032 -0.00594 -0.00424
Ca3 0.00132 -0.00167 -0.00133
Ca4 -0.00072 0.00702 -0.00166
Ca5 -0.00391 -0.00795 0.00363
Ca6 0.00141 0.00796 -0.00349
Sc1 0.00012 -0.00225 0.00394
Sc2 -0.00155 -0.01493 0.00238
Sc3 0.00379 0.01424 -0.01048
Sc4 -0.01320 0.05621 -0.00835
Cr1 0.00093 -0.00300 0.00225
Cr2 0.00038 -0.00491 0.00458
Cr3 -0.00054 0.00219 -0.00302
Cr4 -0.03662 0.06559 -0.02287

F7 moved by -0.00099 -0.01497 0.00001; energy -67663.687825
F1 0.00039 0.00014 -0.00119
F2 -0.00089 -0.00263 0.00001
F3 -0.00047 0.00117 0.00172
F4 0.00099 -0.00544 -0.00281
F5 -0.01081 -0.00487 -0.00466
F6 -0.00027 -0.00105 0.00209
F7 -0.07521 0.17381 -0.04305
F8 0.00643 0.01081 -0.00417
F9 0.00059 -0.00136 0.00267
F10 -0.00090 -0.00211 0.00201
F11 -0.00085 0.01183 0.00547
F12 -0.01142 -0.01117 -0.00517
F13 0.00536 -0.01306 -0.01016
F14 -0.00014 -0.00328 0.00075
F15 0.00775 -0.00317 -0.01625
F16 -0.00078 0.00356 -0.00203
F17 -0.00089 0.00118 -0.00072
F18 0.00277 -0.02106 0.00075
F19 0.00877 0.00081 -0.00177
F20 0.00001 0.00006 0.00070
F21 0.00095 -0.00270 -0.00040
F22 0.00069 0.00045 -0.00002
F23 0.01336 0.00510 0.01528
F24 0.00046 0.00081 0.00080
F25 -0.00067 -0.00126 0.00101
F26 -0.00029 0.00055 0.00086
F27 0.01923 -0.00841 0.00708
F28 -0.00033 0.00232 0.00023
F29 0.00108 -0.00040 0.00063
F30 -0.00482 -0.00741 0.00663
F31 -0.00116 -0.00094 -0.00028
F32 -0.00047 -0.00095 0.00491
F33 -0.00003 0.00027 0.00058
F34 0.00012 0.00019 -0.00001
F35 -0.00576 -0.00601 0.00940
F36 -0.00114 0.00581 0.00182
S1 -0.00216 -0.00086 0.00196
S2 -0.00249 0.00007 -0.00265
S3 -0.00120 0.00398 -0.00312
S4 0.00075 0.00116 0.00187
S5 0.00281 0.00102 -0.00154
S6 0.00253 -0.00229 0.00143
Ca1 0.00171 -0.00462 -0.00429
Ca2 -0.00049 0.00590 0.00331
Ca3 0.00076 -0.00139 0.00010
Ca4 0.00265 -0.00575 0.00120
Ca5 0.00026 0.00693 -0.00097
Ca6 -0.00220 -0.01207 0.00612
Sc1 0.00037 0.00093 -0.00448
Sc2 -0.00173 0.01329 -0.00011
Sc3 -0.00173 -0.01381 0.00851
Sc4 0.01312 -0.04668 0.00675
Cr1 0.00089 0.00337 -0.00406
Cr2 -0.00060 0.00183 -0.00487
Cr3 -0.00127 -0.00282 -0.00133
Cr4 0.03656 -0.06979 0.02340

F7 moved by 0.00208 0.00369 0.01439; energy -67663.688512
F1 -0.00045 0.00105 0.00136
F2 0.00036 0.00116 -0.00053
F3 -0.00044 0.00072 0.00266
F4 0.00048 -0.00037 -0.00117
F5 0.00583 0.00689 -0.00451
F6 -0.00012 0.00028 0.00099
F7 -0.05216 0.01039 -0.07465
F8 0.00257 0.00019 -0.00520
F9 0.00028 0.00003 0.00119
F10 -0.00094 -0.00227 0.00166
F11 0.01396 -0.00491 0.01806
F12 0.00322 0.00618 -0.00078
F13 -0.00613 0.00520 -0.00562
F14 -0.00056 -0.00028 0.00016
F15 -0.00607 0.00806 0.00329
F16 -0.00020 0.00053 0.00007
F17 -0.00177 0.00011 0.00236
F18 0.00204 0.00024 -0.00059
F19 0.00095 0.00091 -0.00321
F20 0.00047 -0.00034 0.00196
F21 0.00143 0.00114 -0.00112
F22 0.00081 0.00008 0.00131
F23 0.01726 -0.01312 0.01551
F24 0.00061 0.00019 0.00084
F25 -0.00010 -0.00056 0.00048
F26 -0.00045 -0.00042 0.00118
F27 0.00472 -0.00423 -0.00281
F28 -0.00036 0.00122 0.00260
F29 0.00041 0.00029 0.00024
F30 -0.00098 -0.00241 0.00086
F31 -0.00104 0.00052 0.00002
F32 -0.00045 0.00029 0.00028
F33 -0.00020 0.00107 0.00119
F34 -0.00010 0.00005 0.00270
F35 -0.00059 -0.00556 -0.00095
F36 -0.00216 -0.00113 0.00007
S1 -0.00216 -0.00082 0.00192
S2 -0.00256 0.00040 -0.00275
S3 -0.00083 0.00340 -0.00290
S4 0.00088 0.00131 0.00213
S5 0.00218 0.00014 -0.00181
S6 0.00262 -0.00221 0.00160
Ca1 0.00157 0.00315 -0.00827
Ca2 -0.00047 -0.00115 -0.00098
Ca3 0.00099 -0.00264 -0.00269
Ca4 0.00253 0.00024 -0.00575
Ca5 -0.00159 0.00015 0.00335
Ca6 -0.00237 -0.00390 0.00322
Sc1 0.00040 0.00010 -0.00225
Sc2 -0.00177 -0.00135 0.00266
Sc3 -0.00432 -0.00464 -0.00068
Sc4 0.00005 0.01461 0.01432
Cr1 0.00092 0.00112 -0.00218
Cr2 -0.00031 0.00004 0.00472
Cr3 -0.00086 -0.00122 -0.00553
Cr4 0.02518 -0.01791 0.04194

F7 moved by -0.00208 -0.00369 -0.01439; energy -67663.688519
F1 -0.00112 -0.00209 -0.00017
F2 0.00022 -0.00033 -0.00019
F3 0.00024 -0.00109 -0.00036
F4 0.00017 0.00081 0.00106
F5 -0.00504 -0.00549 0.00437
F6 -0.00011 0.00080 0.00093
F7 0.05236 -0.01151 0.07459
F8 -0.00110 0.00032 0.00544
F9 0.00025 0.00054 0.00082
F10 -0.00080 0.00012 -0.00017
F11 -0.01385 0.00435 -0.01579
F12 -0.00174 -0.00710 0.00268
F13 0.00431 -0.00530 0.00480
F14 -0.00040 -0.00058 0.00066
F15 0.00594 -0.00867 -0.00471
F16 0.00127 0.00011 -0.00144
F17 -0.00125 -0.00020 -0.00088
F18 0.00200 0.00034 -0.00009
F19 0.00071 0.00147 0.00093
F20 -0.00044 -0.00076 -0.00089
F21 0.00141 0.00075 -0.00034
F22 0.00062 -0.00019 -0.00079
F23 -0.01810 0.01031 -0.01531
F24 0.00042 0.00009 -0.00059
F25 0.00071 -0.00019 -0.00056
F26 0.00011 0.00072 -0.00106
F27 -0.00347 0.00463 0.00186
F28 -0.00142 -0.00131 -0.00092
F29 -0.00040 0.00073 -0.00078
F30 0.00099 0.00231 0.00070
F31 -0.00105 0.00057 -0.00067
F32 -0.00040 0.00070 -0.00028
F33 -0.00020 0.00043 -0.00050
F34 0.00040 -0.00033 -0.00001
F35 0.00082 0.00511 0.00004
F36 0.00144 0.00260 -0.00104
S1 -0.00200 -0.00065 0.00160
S2 -0.00260 0.00040 -0.00302
S3 -0.00110 0.00327 -0.00324
S4 0.00083 0.00129 0.00235
S5 0.00242 -0.00016 -0.00160
S6 0.00258 -0.00235 0.00226
Ca1 -0.00096 -0.00079 0.00809
Ca2 -0.00033 0.00118 0.00002
Ca3 0.00108 -0.00038 0.00146
Ca4 -0.00054 0.00094 0.00522
Ca5 -0.00203 -0.00110 -0.00076
Ca6 0.00151 -0.00043 -0.00053
Sc1 0.00009 -0.00136 0.00167
Sc2 -0.00151 -0.00005 -0.00049
Sc3 0.00651 0.00514 -0.00117
Sc4 0.00223 -0.01196 -0.01529
Cr1 0.00090 -0.00073 0.00031
Cr2 0.00013 -0.00296 -0.00508
Cr3 -0.00097 0.00058 0.00119
Cr4 -0.02953 0.01748 -0.04436

F8 moved by 0.01500 0.00000 0.00000; energy -67663.688094
F1 -0.00391 -0.00597 -0.00051
F2 0.00115 -0.00012 -0.00005
F3 0.00002 -0.00056 0.00042
F4 0.00053 0.00036 0.00102
F5 0.02047 -0.02179 0.00357
F6 -0.00003 0.00070 0.00101
F7 0.02354 -0.00809 0.00031
F8 -0.13236 -0.03152 0.04598
F9 0.00015 0.00051 0.00087
F10 -0.00082 -0.00041 0.00042
F11 0.00201 -0.00448 -0.00911
F12 0.00071 -0.00293 0.00091
F13 0.00140 0.01091 0.00820
F14 -0.00059 -0.00015 0.00057
F15 0.00158 -0.00084 -0.00025
F16 -0.00576 0.00163 -0.00089
F17 -0.00137 -0.00031 0.00122
F18 0.00262 0.00034 -0.00021
F19 0.00297 0.00856 -0.00097
F20 -0.00019 -0.00082 -0.00046
F21 0.00160 0.00160 -0.00046
F22 0.00056 -0.00024 -0.00043
F23 0.00629 0.00198 -0.00064
F24 0.00044 -0.00027 -0.00020
F25 0.00049 -0.00023 -0.00038
F26 0.00013 0.00009 -0.00069
F27 -0.00693 0.00147 -0.00102
F28 0.00490 -0.00061 -0.00420
F29 -0.00018 0.00066 -0.00058
F30 0.01509 0.01049 -0.00684
F31 -0.00089 0.00045 -0.00041
F32 0.00003 0.00036 -0.00044
F33 -0.00043 0.00028 -0.00017
F34 0.00033 -0.00057 0.00134
F35 0.00043 -0.00039 0.00052
F36 0.00402 -0.00241 0.00518
S1 -0.00194 -0.00045 0.00162
S2 -0.00255 0.00056 -0.00298
S3 -0.00098 0.00320 -0.00325
S4 0.00091 0.00126 0.00236
S5 0.00225 -0.00022 -0.00168
S6 0.00247 -0.00241 0.00236
Ca1 -0.00092 0.00051 -0.00007
Ca2 0.00076 -0.00119 -0.00312
Ca3 0.00052 0.00039 0.00108
Ca4 -0.00184 0.00185 0.00146
Ca5 -0.00025 -0.00189 0.00112
Ca6 0.00656 0.00232 0.00095
Sc1 0.00006 -0.00063 0.00130
Sc2 -0.00220 -0.00084 0.00003
Sc3 0.01418 0.00064 -0.00520
Sc4 -0.00855 0.00596 -0.00409
Cr1 0.00088 -0.00031 -0.00036
Cr2 -0.00506 0.00496 -0.00871
Cr3 -0.00037 0.00071 -0.00098
Cr4 0.05831 0.02787 -0.02448

F8 moved by -0.01500 0.00000 0.00000; energy -67663.688050
F1 0.00231 0.00489 0.00168
F2 -0.00056 0.00095 -0.00069
F3 -0.00022 0.00019 0.00188
F4 0.00012 0.00006 -0.00113
F5 -0.01916 0.02255 -0.00386
F6 -0.00020 0.00038 0.00090
F7 -0.02426 0.00662 -0.00040
F8 0.13796 0.03682 -0.04766
F9 0.00037 0.00005 0.00113
F10 -0.00092 -0.00174 0.00108
F11 -0.00241 0.00414 0.01070
F12 0.00080 0.00193 0.00104
F13 -0.00321 -0.01098 -0.00916
F14 -0.00037 -0.00070 0.00025
F15 -0.00158 0.00005 -0.00123
F16 0.00678 -0.00097 -0.00034
F17 -0.00166 0.00022 0.00023
F18 0.00143 0.00035 -0.00047
F19 -0.00141 -0.00613 -0.00131
F20 0.00023 -0.00028 0.00153
F21 0.00124 0.00029 -0.00101
F22 0.00085 0.00013 0.00094
F23 -0.00653 -0.00517 0.00111
F24 0.00059 0.00057 0.00045
F25 0.00012 -0.00052 0.00030
F26 -0.00047 0.00022 0.00081
F27 0.00830 -0.00095 0.00001
F28 -0.00664 0.00052 0.00590
F29 0.00019 0.00035 0.00003
F30 -0.01522 -0.01080 0.00861
F31 -0.00121 0.00064 -0.00024
F32 -0.00089 0.00063 0.00047
F33 0.00004 0.00121 0.00086
F34 -0.00003 0.00031 0.00135
F35 -0.00017 -0.00010 -0.00148
F36 -0.00472 0.00388 -0.00605
S1 -0.00221 -0.00103 0.00189
S2 -0.00260 0.00023 -0.00279
S3 -0.00096 0.00347 -0.00288
S4 0.00079 0.00133 0.00213
S5 0.00236 0.00021 -0.00172
S6 0.00273 -0.00215 0.00149
Ca1 0.00149 0.00191 -0.00021
Ca2 -0.00156 0.00121 0.00218
Ca3 0.00155 -0.00342 -0.00230
Ca4 0.00382 -0.00068 -0.00199
Ca5 -0.00338 0.00097 0.00149
Ca6 -0.00743 -0.00665 0.00169
Sc1 0.00044 -0.00065 -0.00189
Sc2 -0.00108 -0.00057 0.00218
Sc3 -0.01150 -0.00050 0.00242
Sc4 0.01070 -0.00301 0.00327
Cr1 0.00094 0.00070 -0.00150
Cr2 0.00503 -0.00788 0.00830
Cr3 -0.00146 -0.00137 -0.00335
Cr4 -0.06698 -0.03175 0.02534

F8 moved by 0.00099 0.01497 -0.00001; energy -67663.688163
F1 -0.00176 -0.00121 0.00214
F2 0.00088 0.00195 -0.00003
F3 -0.00016 -0.00063 0.00118
F4 0.00017 0.00291 0.00084
F5 -0.01470 0.00792 0.00233
F6 -0.00011 0.00141 0.00099
F7 0.00086 -0.01173 0.00265
F8 -0.04092 -0.12071 -0.00201
F9 -0.00005 0.00118 0.00019
F10 -0.00085 -0.00045 0.00040
F11 -0.00372 -0.00840 -0.00094
F12 -0.00321 0.00423 0.00170
F13 0.00878 0.01217 0.00449
F14 -0.00030 0.00131 0.00029
F15 0.00201 -0.00101 0.00076
F16 0.00121 -0.00386 -0.00368
F17 -0.00074 -0.00120 0.00623
F18 0.00230 0.00369 -0.00096
F19 0.00797 0.01337 -0.00249
F20 -0.00017 -0.00092 0.00088
F21 0.00119 0.00308 -0.00089
F22 0.00108 -0.00045 0.00092
F23 0.00169 -0.00398 -0.00235
F24 0.00068 -0.00071 0.00007
F25 0.00064 0.00005 -0.00041
F26 -0.00015 -0.00033 -0.00008
F27 -0.00072 0.00758 -0.00677
F28 -0.00306 -0.00058 0.00318
F29 -0.00039 0.00095 -0.00056
F30 0.01216 0.00317 -0.00537
F31 -0.00101 0.00128 -0.00012
F32 -0.00018 0.00120 -0.00303
F33 -0.00029 0.00106 0.00063
F34 -0.00011 -0.00060 0.00295
F35 -0.00067 0.00011 -0.00180
F36 0.00047 -0.00484 -0.00109
S1 -0.00197 -0.00010 0.00175
S2 -0.00266 0.00057 -0.00302
S3 -0.00068 0.00314 -0.00305
S4 0.00093 0.00130 0.00256
S5 0.00186 -0.00046 -0.00195
S6 0.00255 -0.00233 0.00223
Ca1 0.00081 0.00345 0.00108
Ca2 -0.00025 -0.00365 -0.00366
Ca3 0.00115 -0.00160 -0.00201
Ca4 -0.00011 0.00331 -0.00113
Ca5 -0.00056 -0.00693 0.00371
Ca6 0.00241 0.01607 0.00953
Sc1 0.00005 -0.00091 0.00146
Sc2 -0.00182 -0.00678 0.00085
Sc3 -0.00525 0.02221 0.00811
Sc4 -0.00205 0.00378 0.00067
Cr1 0.00109 -0.00143 -0.00008
Cr2 0.00017 -0.00098 0.00486
Cr3 -0.00006 0.00154 -0.00499
Cr4 0.03578 0.06277 -0.01718

F8 moved by -0.00099 -0.01497 0.00001; energy -67663.688148
F1 0.00021 0.00025 -0.00094
F2 -0.00030 -0.00110 -0.00071
F3 -0.00004 0.00026 0.00114
F4 0.00048 -0.00244 -0.00095
F5 0.01590 -0.00649 -0.00265
F6 -0.00013 -0.00032 0.00092
F7 -0.00056 0.01017 -0.00288
F8 0.04525 0.12224 -0.00070
F9 0.00056 -0.00061 0.00180
F10 -0.00089 -0.00171 0.00110
F11 0.00335 0.00799 0.00236
F12 0.00458 -0.00512 0.00026
F13 -0.01101 -0.01248 -0.00548
F14 -0.00066 -0.00215 0.00053
F15 -0.00197 0.00019 -0.00225
F16 -0.00012 0.00442 0.00244
F17 -0.00227 0.00108 -0.00464
F18 0.00175 -0.00298 0.00028
F19 -0.00611 -0.01062 0.00017
F20 0.00021 -0.00018 0.00019
F21 0.00164 -0.00117 -0.00058
F22 0.00035 0.00034 -0.00039
F23 -0.00202 0.00067 0.00287
F24 0.00035 0.00100 0.00018
F25 -0.00003 -0.00080 0.00033
F26 -0.00018 0.00064 0.00020
F27 0.00197 -0.00740 0.00605
F28 0.00122 0.00049 -0.00141
F29 0.00039 0.00007 0.00001
F30 -0.01232 -0.00326 0.00703
F31 -0.00109 -0.00018 -0.00053
F32 -0.00067 -0.00020 0.00303
F33 -0.00010 0.00045 0.00007
F34 0.00040 0.00033 -0.00024
F35 0.00089 -0.00061 0.00081
F36 -0.00121 0.00632 0.00003
S1 -0.00219 -0.00137 0.00177
S2 -0.00250 0.00021 -0.00274
S3 -0.00125 0.00354 -0.00308
S4 0.00078 0.00129 0.00193
S5 0.00274 0.00045 -0.00146
S6 0.00264 -0.00223 0.00162
Ca1 -0.00021 -0.00099 -0.00138
Ca2 -0.00057 0.00364 0.00274
Ca3 0.00092 -0.00146 0.00076
Ca4 0.00207 -0.00209 0.00059
Ca5 -0.00305 0.00592 -0.00105
Ca6 -0.00305 -0.01953 -0.00577
Sc1 0.00044 -0.00038 -0.00203
Sc2 -0.00145 0.00530 0.00137
Sc3 0.00762 -0.02152 -0.01018
Sc4 0.00421 -0.00060 -0.00141
Cr1 0.00073 0.00181 -0.00177
Cr2 -0.00032 -0.00203 -0.00514
Cr3 -0.00175 -0.00218 0.00060
Cr4 -0.04347 -0.06488 0.01717

F8 moved by 0.00208 0.00369 0.01439; energy -67663.688223
F1 0.00108 0.00644 0.00299
F2 0.00032 0.00211 -0.00105
F3 -0.00032 0.00096 0.00374
F4 0.00048 -0.00091 -0.00192
F5 -0.00666 0.00684 -0.01121
F6 -0.00013 0.00059 0.00086
F7 0.00068 -0.00018 -0.00538
F8 0.01748 -0.03826 -0.11302
F9 0.00031 0.00031 0.00095
F10 -0.00079 -0.00251 0.00168
F11 -0.01144 -0.00317 0.01045
F12 -0.00258 0.00296 -0.00175
F13 0.00915 0.00853 -0.00772
F14 -0.00062 0.00037 -0.00017
F15 0.00226 0.00082 -0.00233
F16 0.00492 -0.00430 0.01729
F17 -0.00090 -0.00050 0.00779
F18 0.00201 0.00152 -0.00123
F19 0.00250 0.00387 -0.00554
F20 0.00047 -0.00036 0.00279
F21 0.00142 0.00173 -0.00141
F22 0.00125 0.00014 0.00260
F23 -0.00484 -0.00712 -0.00240
F24 0.00055 0.00026 0.00140
F25 -0.00017 -0.00051 0.00066
F26 -0.00036 -0.00037 0.00186
F27 0.00064 -0.00478 0.00000
F28 -0.00958 0.00094 0.00997
F29 0.00045 0.00037 0.00039
F30 -0.00530 -0.00436 -0.00213
F31 -0.00110 0.00110 0.00019
F32 -0.00041 0.00010 0.00080
F33 -0.00007 0.00186 0.00208
F34 -0.00033 0.00032 0.00400
F35 0.00078 -0.00195 -0.00299
F36 0.00645 -0.00408 0.00495
S1 -0.00203 0.00009 0.00229
S2 -0.00266 0.00028 -0.00278
S3 -0.00065 0.00351 -0.00286
S4 0.00086 0.00129 0.00215
S5 0.00194 0.00037 -0.00218
S6 0.00272 -0.00213 0.00145
Ca1 -0.00188 0.00493 -0.00357
Ca2 -0.00153 -0.00326 -0.00104
Ca3 0.00168 -0.00474 -0.00482
Ca4 0.00125 -0.00045 -0.00525
Ca5 -0.00149 -0.00099 0.00413
Ca6 0.00132 0.01518 0.02680
Sc1 0.00031 -0.00019 -0.00382
Sc2 -0.00181 -0.00305 0.00396
Sc3 -0.00043 0.00595 0.02269
Sc4 0.00158 0.00264 0.00931
Cr1 0.00088 0.00063 -0.00218
Cr2 -0.00161 0.00382 0.00768
Cr3 -0.00021 -0.00141 -0.00963
Cr4 -0.00560 0.00874 0.04042

F8 moved by -0.00208 -0.00369 -0.01439; energy -67663.688215
F1 -0.00271 -0.00759 -0.00182
F2 0.00027 -0.00128 0.00035
F3 0.00011 -0.00132 -0.00146
F4 0.00017 0.00140 0.00182
F5 0.00738 -0.00525 0.01116
F6 -0.00011 0.00050 0.00106
F7 -0.00032 -0.00148 0.00524
F8 -0.01802 0.03741 0.11374
F9 0.00022 0.00025 0.00107
F10 -0.00095 0.00037 -0.00018
F11 0.01064 0.00263 -0.00871
F12 0.00402 -0.00397 0.00363
F13 -0.01121 -0.00867 0.00701
F14 -0.00034 -0.00122 0.00100
F15 -0.00219 -0.00163 0.00079
F16 -0.00399 0.00512 -0.01927
F17 -0.00210 0.00038 -0.00623
F18 0.00204 -0.00084 0.00055
F19 -0.00090 -0.00155 0.00323
F20 -0.00044 -0.00074 -0.00173
F21 0.00142 0.00017 -0.00004
F22 0.00018 -0.00026 -0.00209
F23 0.00459 0.00394 0.00303
F24 0.00049 0.00001 -0.00115
F25 0.00078 -0.00024 -0.00075
F26 0.00002 0.00066 -0.00175
F27 0.00055 0.00522 -0.00101
F28 0.00800 -0.00105 -0.00847
F29 -0.00045 0.00065 -0.00094
F30 0.00550 0.00436 0.00358
F31 -0.00099 -0.00001 -0.00083
F32 -0.00043 0.00090 -0.00085
F33 -0.00033 -0.00038 -0.00140
F34 0.00062 -0.00062 -0.00129
F35 -0.00055 0.00146 0.00206
F36 -0.00696 0.00544 -0.00581
S1 -0.00212 -0.00154 0.00124
S2 -0.00250 0.00051 -0.00298
S3 -0.00128 0.00316 -0.00328
S4 0.00085 0.00131 0.00233
S5 0.00265 -0.00039 -0.00123
S6 0.00247 -0.00243 0.00241
Ca1 0.00253 -0.00256 0.00326
Ca2 0.00075 0.00328 0.00004
Ca3 0.00038 0.00177 0.00360
Ca4 0.00070 0.00166 0.00475
Ca5 -0.00214 0.00004 -0.00153
Ca6 -0.00173 -0.01739 -0.02199
Sc1 0.00018 -0.00107 0.00329
Sc2 -0.00147 0.00159 -0.00180
Sc3 0.00427 -0.00623 -0.02693
Sc4 0.00057 0.00056 -0.01012
Cr1 0.00094 -0.00025 0.00032
Cr2 0.00142 -0.00675 -0.00795
Cr3 -0.00159 0.00080 0.00528
Cr4 0.00130 -0.00884 -0.04226

F9 moved by 0.01500 0.00000 0.00000; energy -67663.688045
F1 -0.00033 0.00004 0.00034
F2 0.00051 0.00013 -0.00178
F3 -0.00023 -0.00009 0.00118
F4 0.00075 0.00044 0.00023
F5 0.00052 0.00058 0.00021
F6 0.02221 -0.00383 -0.00794
F7 0.00016 -0.00111 0.00000
F8 0.00068 -0.00005 0.00025
F9 -0.13792 0.00415 -0.06955
F10 0.00114 0.00983 0.00207
F11 -0.00036 -0.00031 0.00120
F12 -0.00037 -0.00182 0.00241
F13 -0.00108 0.00045 -0.00001
F14 0.00984 0.00549 0.00805
F15 0.00003 -0.00059 0.00001
F16 0.00005 -0.00012 -0.00090
F17 -0.00152 -0.00020 0.00130
F18 0.00240 0.00073 -0.00095
F19 0.00259 -0.00026 0.00052
F20 -0.00001 -0.00087 0.00072
F21 -0.00083 0.00088 -0.00338
F22 0.00078 -0.00014 0.00014
F23 0.00028 -0.00213 -0.00010
F24 0.00047 -0.00099 0.00007
F25 -0.00921 -0.00103 -0.00071
F26 0.00022 -0.00105 0.00037
F27 0.00080 0.00014 -0.00020
F28 -0.00044 -0.00021 0.00034
F29 0.01831 -0.00211 0.01083
F30 -0.00017 -0.00016 0.00106
F31 0.00143 -0.01232 0.00339
F32 -0.00030 0.00042 0.00125
F33 0.00481 0.00603 -0.00548
F34 -0.00048 -0.00052 0.00062
F35 -0.00115 0.00100 -0.00310
F36 -0.00026 0.00061 -0.00016
S1 -0.00186 -0.00034 0.00219
S2 -0.00262 0.00049 -0.00258
S3 -0.00052 0.00345 -0.00311
S4 0.00101 0.00151 0.00257
S5 0.00188 -0.00040 -0.00210
S6 0.00241 -0.00287 0.00101
Ca1 0.00071 -0.00087 0.00179
Ca2 0.00571 -0.00663 0.00079
Ca3 -0.00181 0.00070 0.00038
Ca4 0.00087 0.00124 -0.00130
Ca5 0.00414 0.00073 0.00020
Ca6 -0.00058 -0.00147 -0.00014
Sc1 -0.00387 0.00284 0.00543
Sc2 -0.00890 0.00187 0.00683
Sc3 0.00050 0.00091 -0.00055
Sc4 0.00020 0.00196 0.00001
Cr1 0.09225 -0.00328 0.05189
Cr2 -0.00017 -0.00151 -0.00164
Cr3 -0.00041 0.00045 -0.00215
Cr4 -0.00203 0.00019 -0.00182

F9 moved by -0.01500 0.00000 0.00000; energy -67663.688001
F1 -0.00126 -0.00107 0.00084
F2 0.00010 0.00071 0.00106
F3 0.00002 -0.00027 0.00113
F4 -0.00009 0.00001 -0.00033
F5 0.00033 0.00088 -0.00045
F6 -0.02321 0.00503 0.01005
F7 -0.00003 -0.00042 -0.00017
F8 0.00090 0.00054 -0.00003
F9 0.14564 -0.00415 0.07768
F10 -0.00284 -0.01214 -0.00057
F11 -0.00010 -0.00009 0.00031
F12 0.00184 0.00084 -0.00049
F13 -0.00082 -0.00046 -0.00087
F14 -0.01074 -0.00622 -0.00704
F15 0.00000 -0.00020 -0.00152
F16 0.00099 0.00076 -0.00046
F17 -0.00150 0.00010 0.00018
F18 0.00166 -0.00006 0.00028
F19 -0.00100 0.00267 -0.00281
F20 0.00004 -0.00022 0.00035
F21 0.00378 0.00095 0.00182
F22 0.00064 0.00004 0.00038
F23 -0.00059 -0.00111 0.00067
F24 0.00055 0.00131 0.00018
F25 0.00992 0.00025 0.00085
F26 -0.00055 0.00138 -0.00026
F27 0.00047 0.00026 -0.00074
F28 -0.00132 0.00013 0.00136
F29 -0.01859 0.00318 -0.01162
F30 0.00017 0.00006 0.00050
F31 -0.00341 0.01357 -0.00403
F32 -0.00055 0.00057 -0.00127
F33 -0.00519 -0.00439 0.00614
F34 0.00078 0.00024 0.00209
F35 0.00145 -0.00146 0.00212
F36 -0.00044 0.00087 -0.00082
S1 -0.00230 -0.00114 0.00132
S2 -0.00254 0.00030 -0.00318
S3 -0.00142 0.00321 -0.00301
S4 0.00070 0.00108 0.00190
S5 0.00273 0.00040 -0.00130
S6 0.00278 -0.00168 0.00285
Ca1 -0.00010 0.00328 -0.00209
Ca2 -0.00643 0.00681 -0.00174
Ca3 0.00387 -0.00375 -0.00164
Ca4 0.00110 -0.00006 0.00079
Ca5 -0.00773 -0.00167 0.00227
Ca6 -0.00027 -0.00286 0.00280
Sc1 0.00448 -0.00419 -0.00593
Sc2 0.00547 -0.00335 -0.00472
Sc3 0.00163 -0.00044 -0.00125
Sc4 0.00196 0.00111 -0.00078
Cr1 -0.09712 0.00375 -0.05991
Cr2 -0.00001 -0.00140 0.00130
Cr3 -0.00141 -0.00112 -0.00220
Cr4 -0.00228 -0.00035 -0.00001

F9 moved by 0.00099 0.01497 -0.00001; energy -67663.688730
F1 0.00051 0.00253 0.00134
F2 -0.00111 0.00038 0.00081
F3 -0.00044 0.00152 0.00182
F4 0.00019 0.00056 0.00095
F5 0.00036 0.00137 -0.00026
F6 -0.00043 -0.00381 0.00037
F7 -0.00040 0.00088 -0.00070
F8 0.00101 0.00110 -0.00011
F9 -0.00519 -0.04761 0.01799
F10 0.00698 -0.00035 0.00688
F11 -0.00013 0.00036 0.00062
F12 0.00086 0.00012 -0.00059
F13 -0.00102 0.00216 0.00162
F14 0.00425 -0.00153 0.00559
F15 0.00019 0.00008 -0.00218
F16 -0.00047 0.00246 -0.00120
F17 -0.00140 0.00043 -0.00025
F18 0.00230 -0.00263 0.00002
F19 -0.00032 0.00215 -0.00245
F20 -0.00004 0.00014 -0.00012
F21 -0.00107 -0.00021 0.00734
F22 0.00055 0.00077 -0.00027
F23 0.00068 0.00015 0.00022
F24 0.00043 0.00083 -0.00063
F25 -0.00089 -0.00443 -0.00091
F26 -0.00020 0.00040 -0.00120
F27 0.00051 0.00040 -0.00044
F28 -0.00065 0.00166 0.00125
F29 0.00084 -0.00483 0.00008
F30 0.00012 0.00013 0.00078
F31 -0.01631 0.00758 -0.01263
F32 -0.00045 0.00010 -0.00092
F33 0.00584 0.00498 -0.00506
F34 0.00013 0.00182 -0.00029
F35 0.00567 0.00529 -0.00615
F36 -0.00042 0.00126 -0.00069
S1 -0.00236 -0.00102 0.00179
S2 -0.00247 0.00027 -0.00255
S3 -0.00102 0.00362 -0.00315
S4 0.00082 0.00090 0.00180
S5 0.00251 0.00055 -0.00185
S6 0.00246 -0.00232 0.00132
Ca1 -0.00080 -0.00405 -0.00131
Ca2 -0.00182 -0.01036 -0.00486
Ca3 0.00161 -0.00516 -0.00004
Ca4 0.00106 -0.00071 0.00119
Ca5 -0.00363 0.01296 -0.01287
Ca6 -0.00031 -0.00344 0.00294
Sc1 -0.00066 0.00323 0.00583
Sc2 -0.00044 0.00319 -0.00186
Sc3 0.00120 -0.00525 -0.00100
Sc4 -0.00106 0.00092 0.00394
Cr1 0.00777 0.03848 0.00218
Cr2 -0.00006 -0.00214 -0.00029
Cr3 -0.00111 -0.00342 -0.00043
Cr4 -0.00196 -0.00248 -0.00143

F9 moved by -0.00099 -0.01497 0.00001; energy -67663.688726
F1 -0.00206 -0.00354 -0.00016
F2 0.00167 0.00044 -0.00153
F3 0.00023 -0.00189 0.00047
F4 0.00046 -0.00012 -0.00106
F5 0.00050 0.00008 0.00003
F6 0.00034 0.00484 0.00145
F7 0.00053 -0.00243 0.00054
F8 0.00056 -0.00062 0.00034
F9 0.00523 0.04739 -0.01654
F10 -0.00892 -0.00182 -0.00554
F11 -0.00034 -0.00076 0.00090
F12 0.00062 -0.00110 0.00253
F13 -0.00088 -0.00212 -0.00244
F14 -0.00514 0.00065 -0.00471
F15 -0.00016 -0.00088 0.00069
F16 0.00152 -0.00183 -0.00017
F17 -0.00162 -0.00053 0.00174
F18 0.00175 0.00333 -0.00071
F19 0.00193 0.00024 0.00016
F20 0.00007 -0.00124 0.00118
F21 0.00387 0.00206 -0.00874
F22 0.00087 -0.00089 0.00078
F23 -0.00100 -0.00339 0.00034
F24 0.00061 -0.00056 0.00087
F25 0.00147 0.00364 0.00099
F26 -0.00014 -0.00012 0.00132
F27 0.00077 -0.00001 -0.00048
F28 -0.00111 -0.00174 0.00044
F29 -0.00069 0.00581 -0.00054
F30 -0.00013 -0.00024 0.00080
F31 0.01377 -0.00627 0.01160
F32 -0.00040 0.00089 0.00094
F33 -0.00606 -0.00339 0.00561
F34 0.00016 -0.00208 0.00296
F35 -0.00556 -0.00590 0.00533
F36 -0.00028 0.00021 -0.00029
S1 -0.00179 -0.00045 0.00173
S2 -0.00269 0.00052 -0.00321
S3 -0.00091 0.00306 -0.00299
S4 0.00089 0.00169 0.00269
S5 0.00209 -0.00056 -0.00156
S6 0.00273 -0.00225 0.00253
Ca1 0.00144 0.00646 0.00106
Ca2 0.00104 0.01071 0.00397
Ca3 0.00046 0.00214 -0.00118
Ca4 0.00091 0.00190 -0.00172
Ca5 0.00007 -0.01378 0.01566
Ca6 -0.00053 -0.00088 -0.00030
Sc1 0.00115 -0.00437 -0.00639
Sc2 -0.00285 -0.00455 0.00411
Sc3 0.00091 0.00572 -0.00081
Sc4 0.00327 0.00214 -0.00477
Cr1 -0.00525 -0.03795 -0.00350
Cr2 -0.00011 -0.00076 -0.00010
Cr3 -0.00072 0.00278 -0.00389
Cr4 -0.00236 0.00233 -0.00046

F9 moved by 0.00208 0.00369 0.01439; energy -67663.687888
F1 -0.00002 0.00012 -0.00057
F2 -0.00003 0.00216 -0.00373
F3 -0.00010 -0.00024 0.00095
F4 0.00009 0.00206 0.00226
F5 0.00041 0.00065 0.00052
F6 0.00012 -0.00258 -0.01363
F7 0.00034 -0.00206 0.00032
F8 0.00071 -0.00035 0.00022
F9 -0.08646 0.01063 -0.15762
F10 0.00447 0.01177 0.00165
F11 -0.00049 -0.00040 0.00191
F12 -0.00075 -0.00303 0.00443
F13 -0.00092 0.00124 0.00037
F14 0.01140 0.00670 0.00715
F15 -0.00017 -0.00102 0.00157
F16 -0.00007 0.00031 -0.00172
F17 -0.00151 -0.00042 0.00218
F18 0.00149 -0.00033 0.00011
F19 0.00510 -0.00286 0.00174
F20 0.00003 -0.00108 0.00082
F21 -0.00734 0.00950 0.01156
F22 0.00073 -0.00056 0.00016
F23 -0.00033 -0.00289 -0.00119
F24 0.00114 -0.00330 0.00049
F25 -0.00180 -0.00398 0.02305
F26 -0.00093 -0.00272 0.00137
F27 0.00106 0.00007 0.00029
F28 -0.00029 -0.00028 -0.00031
F29 0.01738 -0.00281 0.00648
F30 -0.00041 -0.00019 0.00156
F31 0.00112 -0.01217 -0.00279
F32 -0.00066 0.00039 0.00442
F33 -0.00024 -0.00216 -0.00471
F34 -0.00040 -0.00037 -0.00052
F35 -0.00376 -0.00493 -0.00239
F36 -0.00019 0.00056 0.00045
S1 -0.00142 0.00040 0.00329
S2 -0.00257 0.00059 -0.00193
S3 -0.00021 0.00367 -0.00352
S4 0.00101 0.00060 0.00295
S5 0.00129 -0.00042 -0.00335
S6 0.00246 -0.00334 0.00015
Ca1 0.00024 -0.00159 0.00449
Ca2 0.00050 -0.00977 0.00857
Ca3 -0.00030 0.00185 0.00255
Ca4 0.00088 0.00218 -0.00312
Ca5 0.00590 -0.00874 0.04474
Ca6 -0.00085 -0.00059 -0.00219
Sc1 0.00327 0.01027 -0.00520
Sc2 -0.00033 -0.00231 0.00450
Sc3 0.00084 0.00077 0.00096
Sc4 0.00177 0.00518 -0.00184
Cr1 0.05214 0.00563 0.07188
Cr2 0.00001 -0.00221 -0.00466
Cr3 -0.00087 0.00205 -0.00187
Cr4 -0.00230 0.00038 -0.00329

F9 moved by -0.00208 -0.00369 -0.01439; energy -67663.687850
F1 -0.00156 -0.00116 0.00173
F2 0.00062 -0.00131 0.00296
F3 -0.00011 -0.00014 0.00136
F4 0.00055 -0.00160 -0.00237
F5 0.00044 0.00081 -0.00077
F6 -0.00011 0.00361 0.01553
F7 -0.00021 0.00050 -0.00049
F8 0.00087 0.00083 -0.00001
F9 0.09201 -0.00942 0.16016
F10 -0.00627 -0.01402 -0.00013
F11 0.00002 -0.00001 -0.00040
F12 0.00216 0.00199 -0.00245
F13 -0.00097 -0.00124 -0.00125
F14 -0.01208 -0.00738 -0.00619
F15 0.00019 0.00021 -0.00306
F16 0.00112 0.00033 0.00034
F17 -0.00151 0.00031 -0.00067
F18 0.00256 0.00102 -0.00081
F19 -0.00338 0.00516 -0.00400
F20 0.00001 -0.00002 0.00026
F21 0.00996 -0.00737 -0.01271
F22 0.00069 0.00044 0.00037
F23 0.00001 -0.00036 0.00173
F24 -0.00011 0.00359 -0.00022
F25 0.00236 0.00335 -0.02401
F26 0.00059 0.00303 -0.00123
F27 0.00021 0.00034 -0.00122
F28 -0.00147 0.00018 0.00200
F29 -0.01759 0.00388 -0.00702
F30 0.00041 0.00010 0.00002
F31 -0.00307 0.01326 0.00232
F32 -0.00018 0.00061 -0.00441
F33 -0.00023 0.00358 0.00549
F34 0.00069 0.00009 0.00323
F35 0.00401 0.00447 0.00132
F36 -0.00051 0.00092 -0.00143
S1 -0.00273 -0.00187 0.00023
S2 -0.00259 0.00020 -0.00383
S3 -0.00172 0.00300 -0.00262
S4 0.00070 0.00199 0.00154
S5 0.00331 0.00041 -0.00007
S6 0.00274 -0.00122 0.00371
Ca1 0.00036 0.00399 -0.00478
Ca2 -0.00128 0.01003 -0.00933
Ca3 0.00237 -0.00483 -0.00378
Ca4 0.00109 -0.00098 0.00256
Ca5 -0.00892 0.00638 -0.03868
Ca6 -0.00001 -0.00370 0.00480
Sc1 -0.00278 -0.01160 0.00445
Sc2 -0.00295 0.00089 -0.00214
Sc3 0.00130 -0.00028 -0.00272
Sc4 0.00041 -0.00207 0.00111
Cr1 -0.05608 -0.00501 -0.07768
Cr2 -0.00019 -0.00071 0.00430
Cr3 -0.00095 -0.00268 -0.00250
Cr4 -0.00202 -0.00052 0.00145

F10 moved by 0.01500 0.00000 0.00000; energy -67663.688858
F1 -0.00065 -0.00031 0.00070
F2 0.00006 0.00024 -0.00009
F3 -0.00038 -0.00115 0.00094
F4 0.00038 0.00011 -0.00011
F5 0.00046 0.00075 -0.00008
F6 -0.00164 -0.00423 -0.00009
F7 -0.00009 -0.00074 -0.00014
F8 0.00084 0.00025 0.00018
F9 0.00224 0.00822 0.00432
F10 -0.02943 -0.01171 -0.00578
F11 -0.00025 -0.00016 0.00076
F12 0.00071 -0.00047 0.00131
F13 -0.00097 0.00012 -0.00026
F14 0.00012 -0.00034 0.00071
F15 0.00004 -0.00030 -0.00049
F16 0.00067 -0.00071 -0.00011
F17 -0.00142 0.00005 0.00053
F18 0.00193 0.00039 -0.00029
F19 0.00110 0.00107 -0.00114
F20 -0.00016 -0.00046 0.00039
F21 0.00101 0.00109 -0.00021
F22 0.00088 0.00008 0.00015
F23 0.00003 -0.00073 -0.00085
F24 0.00073 0.00021 0.00001
F25 0.00327 0.00539 -0.00244
F26 0.00002 -0.00005 0.00002
F27 0.00064 0.00018 -0.00047
F28 -0.00110 0.00021 0.00073
F29 0.00281 -0.00901 0.00273
F30 -0.00001 -0.00009 0.00081
F31 -0.00599 0.00427 -0.00035
F32 -0.00024 0.00042 -0.00019
F33 0.00039 0.00074 0.00008
F34 0.00018 0.00007 0.00132
F35 -0.00306 -0.00102 0.00310
F36 -0.00033 0.00075 -0.00052
S1 -0.00196 -0.00088 0.00178
S2 -0.00094 0.00098 -0.00158
S3 -0.00116 0.00408 -0.00236
S4 -0.00077 0.00229 0.00272
S5 0.00276 -0.00024 -0.00149
S6 0.00321 -0.00316 0.00154
Ca1 0.00528 0.00135 -0.00034
Ca2 -0.00066 -0.00112 -0.00112
Ca3 0.00147 -0.00200 -0.00059
Ca4 0.00095 0.00019 -0.00013
Ca5 -0.00268 -0.00048 -0.00143
Ca6 -0.00050 -0.00232 0.00131
Sc1 -0.00450 -0.00053 -0.00006
Sc2 -0.00159 -0.00001 0.00144
Sc3 -0.00024 -0.00037 -0.00116
Sc4 0.00227 0.00166 -0.00016
Cr1 0.02981 0.00913 -0.00065
Cr2 -0.00014 -0.00138 -0.00012
Cr3 -0.00113 -0.00025 -0.00175
Cr4 -0.00208 -0.00014 -0.00105

F10 moved by -0.01500 0.00000 0.00000; energy -67663.688883
F1 -0.00092 -0.00073 0.00047
F2 0.00053 0.00059 -0.00066
F3 0.00017 0.00078 0.00137
F4 0.00027 0.00034 -0.00001
F5 0.00040 0.00070 -0.00016
F6 0.00146 0.00534 0.00198
F7 0.00022 -0.00081 -0.00003
F8 0.00074 0.00023 0.00004
F9 -0.00174 -0.00744 -0.00227
F10 0.02793 0.00987 0.00762
F11 -0.00022 -0.00025 0.00076
F12 0.00075 -0.00052 0.00061
F13 -0.00092 -0.00012 -0.00061
F14 -0.00108 -0.00051 0.00011
F15 -0.00001 -0.00051 -0.00101
F16 0.00037 0.00132 -0.00125
F17 -0.00161 -0.00016 0.00098
F18 0.00212 0.00031 -0.00040
F19 0.00053 0.00131 -0.00114
F20 0.00019 -0.00064 0.00069
F21 0.00182 0.00081 -0.00126
F22 0.00054 -0.00020 0.00037
F23 -0.00035 -0.00254 0.00142
F24 0.00030 0.00008 0.00024
F25 -0.00268 -0.00601 0.00233
F26 -0.00035 0.00036 0.00010
F27 0.00063 0.00022 -0.00046
F28 -0.00064 -0.00030 0.00096
F29 -0.00282 0.01024 -0.00336
F30 0.00000 -0.00001 0.00077
F31 0.00385 -0.00334 -0.00031
F32 -0.00061 0.00058 0.00020
F33 -0.00079 0.00076 0.00062
F34 0.00010 -0.00036 0.00139
F35 0.00326 0.00054 -0.00413
F36 -0.00037 0.00072 -0.00046
S1 -0.00220 -0.00060 0.00172
S2 -0.00423 -0.00022 -0.00423
S3 -0.00075 0.00258 -0.00377
S4 0.00251 0.00030 0.00177
S5 0.00184 0.00022 -0.00192
S6 0.00197 -0.00139 0.00240
Ca1 -0.00468 0.00155 -0.00020
Ca2 -0.00012 0.00114 0.00020
Ca3 0.00057 -0.00099 -0.00065
Ca4 0.00102 0.00102 -0.00040
Ca5 -0.00092 -0.00050 0.00405
Ca6 -0.00034 -0.00199 0.00133
Sc1 0.00501 -0.00078 -0.00052
Sc2 -0.00170 -0.00143 0.00080
Sc3 0.00236 0.00087 -0.00063
Sc4 -0.00010 0.00141 -0.00062
Cr1 -0.02818 -0.00993 -0.00122
Cr2 -0.00004 -0.00153 -0.00024
Cr3 -0.00068 -0.00037 -0.00261
Cr4 -0.00224 -0.00001 -0.00080

F10 moved by 0.00099 0.01497 -0.00001; energy -67663.687078
F1 0.00027 0.00453 0.00178
F2 -0.00045 0.00281 0.00189
F3 -0.00359 0.01106 0.00852
F4 -0.00003 0.00150 0.00223
F5 -0.00005 0.00267 -0.00262
F6 -0.00714 0.00545 0.01644
F7 -0.00053 0.00031 -0.00151
F8 0.00145 0.00084 -0.00162
F9 0.01145 0.00073 0.01314
F10 -0.01433 -0.26862 0.02095
F11 -0.00008 0.00028 0.00009
F12 0.00015 -0.00111 0.00062
F13 -0.00090 0.00192 0.00006
F14 -0.00068 -0.00008 0.00263
F15 0.00018 0.00000 -0.00146
F16 -0.00715 0.00375 -0.00444
F17 -0.00174 0.00103 0.00074
F18 0.00239 -0.00350 0.00185
F19 0.00171 -0.00042 -0.00115
F20 0.00092 0.00175 0.00024
F21 0.00196 0.00080 0.00199
F22 -0.00025 0.00220 0.00020
F23 0.00245 -0.00152 -0.00442
F24 -0.00058 0.00658 -0.00062
F25 0.01230 0.00288 -0.00948
F26 0.00036 0.00399 -0.00240
F27 0.00004 0.00071 -0.00100
F28 0.00426 0.00656 0.00062
F29 -0.01493 0.00605 -0.00935
F30 0.00060 0.00044 0.00018
F31 0.00062 0.03489 0.00190
F32 -0.00034 0.00008 -0.00452
F33 0.00015 0.00353 0.00093
F34 0.00132 0.00570 0.00049
F35 -0.00125 -0.00643 -0.00802
F36 -0.00049 0.00165 -0.00109
S1 -0.00188 -0.00088 0.00188
S2 -0.00112 0.00006 -0.00071
S3 0.00059 0.00286 -0.00271
S4 -0.00025 0.00285 0.00182
S5 0.00234 0.00028 -0.00115
S6 0.00147 0.00023 0.00067
Ca1 0.00094 0.04605 -0.02185
Ca2 -0.00353 -0.00766 -0.00587
Ca3 0.00501 -0.01404 -0.00152
Ca4 0.00105 -0.00311 0.00142
Ca5 -0.00185 0.00672 -0.00519
Ca6 -0.00035 -0.00296 0.00212
Sc1 -0.00038 -0.00844 0.00844
Sc2 -0.00085 -0.00381 -0.01057
Sc3 0.00092 -0.00885 0.00482
Sc4 -0.00008 0.00616 0.00465
Cr1 0.01219 0.17149 -0.00048
Cr2 -0.00005 -0.00335 0.00288
Cr3 0.00003 -0.01364 -0.00363
Cr4 -0.00208 -0.00300 0.00116

F10 moved by -0.00099 -0.01497 0.00001; energy -67663.687179
F1 -0.00185 -0.00556 -0.00059
F2 0.00102 -0.00199 -0.00256
F3 0.00344 -0.01154 -0.00634
F4 0.00068 -0.00107 -0.00232
F5 0.00091 -0.00123 0.00241
F6 0.00677 -0.00446 -0.01432
F7 0.00066 -0.00183 0.00135
F8 0.00012 -0.00034 0.00186
F9 -0.01074 -0.00032 -0.01095
F10 0.01117 0.25302 -0.02207
F11 -0.00038 -0.00068 0.00143
F12 0.00131 0.00014 0.00130
F13 -0.00099 -0.00191 -0.00090
F14 -0.00028 -0.00079 -0.00178
F15 -0.00016 -0.00078 -0.00005
F16 0.00831 -0.00310 0.00310
F17 -0.00127 -0.00111 0.00071
F18 0.00166 0.00416 -0.00251
F19 -0.00009 0.00281 -0.00113
F20 -0.00091 -0.00282 0.00079
F21 0.00089 0.00107 -0.00342
F22 0.00168 -0.00229 0.00030
F23 -0.00279 -0.00165 0.00503
F24 0.00163 -0.00630 0.00084
F25 -0.01152 -0.00371 0.00925
F26 -0.00071 -0.00369 0.00249
F27 0.00122 -0.00032 0.00008
F28 -0.00612 -0.00668 0.00108
F29 0.01471 -0.00509 0.00868
F30 -0.00060 -0.00055 0.00140
F31 -0.00265 -0.03298 -0.00251
F32 -0.00051 0.00089 0.00450
F33 -0.00054 -0.00205 -0.00025
F34 -0.00100 -0.00595 0.00219
F35 0.00149 0.00606 0.00682
F36 -0.00021 -0.00017 0.00011
S1 -0.00227 -0.00059 0.00166
S2 -0.00407 0.00072 -0.00505
S3 -0.00249 0.00386 -0.00337
S4 0.00199 -0.00029 0.00263
S5 0.00225 -0.00026 -0.00228
S6 0.00365 -0.00485 0.00314
Ca1 -0.00029 -0.04814 0.02403
Ca2 0.00267 0.00768 0.00482
Ca3 -0.00285 0.01094 0.00030
Ca4 0.00092 0.00424 -0.00191
Ca5 -0.00175 -0.00761 0.00780
Ca6 -0.00049 -0.00142 0.00054
Sc1 0.00083 0.00725 -0.00896
Sc2 -0.00243 0.00244 0.01266
Sc3 0.00122 0.00929 -0.00671
Sc4 0.00221 -0.00317 -0.00540
Cr1 -0.00904 -0.15357 -0.00105
Cr2 -0.00012 0.00046 -0.00326
Cr3 -0.00189 0.01298 -0.00061
Cr4 -0.00223 0.00284 -0.00305

F10 moved by 0.00208 0.00369 0.01439; energy -67663.688572
F1 -0.00078 -0.00037 0.00052
F2 0.00027 0.00115 0.00017
F3 -0.00058 0.00295 0.00023
F4 0.00019 0.00049 0.00175
F5 0.00050 0.00030 0.00081
F6 -0.00242 0.00862 0.00583
F7 0.00036 -0.00176 0.00072
F8 0.00064 0.00007 0.00074
F9 0.00454 0.00734 0.00356
F10 -0.01391 -0.04580 -0.05783
F11 -0.00024 0.00006 0.00127
F12 0.00192 0.00033 0.00368
F13 -0.00093 0.00023 0.00021
F14 -0.00047 0.00011 0.00158
F15 -0.00034 -0.00011 0.00141
F16 0.00113 -0.00051 -0.00097
F17 -0.00145 0.00065 0.00072
F18 0.00179 0.00106 0.00161
F19 0.00045 0.00133 0.00028
F20 -0.00004 0.00036 0.00000
F21 0.00171 0.00132 0.00149
F22 0.00058 0.00078 -0.00039
F23 -0.00109 -0.00290 0.00065
F24 0.00049 0.00097 -0.00022
F25 0.00150 -0.00417 -0.00300
F26 -0.00029 0.00032 -0.00058
F27 0.00085 -0.00023 -0.00010
F28 -0.00134 -0.00026 0.00010
F29 -0.00079 -0.00469 -0.00244
F30 -0.00019 -0.00047 0.00115
F31 -0.00146 0.00891 -0.00489
F32 -0.00040 -0.00032 -0.00018
F33 0.00006 0.00093 -0.00090
F34 0.00063 0.00106 0.00016
F35 0.00093 -0.00386 0.01816
F36 -0.00032 0.00078 -0.00022
S1 -0.00168 -0.00113 0.00184
S2 -0.00139 0.00130 -0.00070
S3 0.00252 0.00487 0.00038
S4 0.00068 0.00151 0.00211
S5 0.00196 0.00066 -0.00217
S6 0.00063 -0.00269 0.01001
Ca1 0.00094 -0.00899 0.01146
Ca2 -0.00117 -0.00219 -0.00157
Ca3 0.00221 -0.00382 0.00081
Ca4 0.00091 -0.00105 -0.00073
Ca5 -0.00409 -0.00209 -0.00467
Ca6 -0.00059 -0.00330 -0.00054
Sc1 -0.00029 0.00036 0.00294
Sc2 -0.00151 -0.00340 -0.00530
Sc3 0.00103 0.00150 -0.00122
Sc4 0.00432 0.00210 -0.00823
Cr1 0.00759 0.04495 0.02556
Cr2 -0.00008 -0.00060 -0.00164
Cr3 -0.00096 -0.00353 -0.00084
Cr4 -0.00237 0.00086 -0.00263

F10 moved by -0.00208 -0.00369 -0.01439; energy -67663.688559
F1 -0.00080 -0.00066 0.00065
F2 0.00032 -0.00030 -0.00093
F3 0.00038 -0.00335 0.00211
F4 0.00045 -0.00003 -0.00187
F5 0.00035 0.00116 -0.00106
F6 0.00214 -0.00736 -0.00392
F7 -0.00022 0.00020 -0.00089
F8 0.00094 0.00041 -0.00053
F9 -0.00395 -0.00660 -0.00159
F10 0.01225 0.04329 0.06020
F11 -0.00023 -0.00047 0.00024
F12 -0.00045 -0.00133 -0.00174
F13 -0.00096 -0.00023 -0.00109
F14 -0.00049 -0.00096 -0.00078
F15 0.00036 -0.00071 -0.00291
F16 -0.00012 0.00116 -0.00042
F17 -0.00157 -0.00077 0.00079
F18 0.00225 -0.00037 -0.00232
F19 0.00117 0.00104 -0.00258
F20 0.00008 -0.00147 0.00108
F21 0.00112 0.00059 -0.00299
F22 0.00083 -0.00091 0.00092
F23 0.00077 -0.00036 -0.00013
F24 0.00054 -0.00069 0.00048
F25 -0.00092 0.00340 0.00298
F26 -0.00005 -0.00004 0.00072
F27 0.00042 0.00063 -0.00083
F28 -0.00039 0.00019 0.00160
F29 0.00086 0.00568 0.00197
F30 0.00019 0.00038 0.00042
F31 -0.00066 -0.00794 0.00417
F32 -0.00046 0.00132 0.00020
F33 -0.00046 0.00057 0.00159
F34 -0.00035 -0.00135 0.00255
F35 -0.00062 0.00322 -0.01853
F36 -0.00037 0.00069 -0.00076
S1 -0.00250 -0.00032 0.00170
S2 -0.00381 -0.00055 -0.00511
S3 -0.00454 0.00176 -0.00671
S4 0.00104 0.00107 0.00237
S5 0.00264 -0.00068 -0.00124
S6 0.00457 -0.00187 -0.00660
Ca1 -0.00035 0.01148 -0.01205
Ca2 0.00037 0.00220 0.00067
Ca3 -0.00016 0.00082 -0.00206
Ca4 0.00106 0.00228 0.00018
Ca5 0.00045 0.00112 0.00736
Ca6 -0.00026 -0.00099 0.00318
Sc1 0.00078 -0.00161 -0.00358
Sc2 -0.00176 0.00195 0.00759
Sc3 0.00109 -0.00104 -0.00053
Sc4 -0.00208 0.00101 0.00746
Cr1 -0.00580 -0.04427 -0.02797
Cr2 -0.00010 -0.00233 0.00128
Cr3 -0.00085 0.00291 -0.00355
Cr4 -0.00195 -0.00101 0.00080

F11 moved by 0.01500 0.00000 0.00000; energy -67663.688523
F1 -0.00090 -0.00094 0.00027
F2 0.00027 0.00048 -0.00059
F3 -0.00019 -0.00033 0.00121
F4 0.00073 0.00026 -0.00004
F5 0.00142 0.00039 0.00014
F6 -0.00006 0.00056 0.00075
F7 0.00259 -0.00047 0.01387
F8 0.00297 -0.00348 -0.01085
F9 0.00013 0.00040 0.00073
F10 -0.00089 -0.00093 0.00071
F11 -0.07489 -0.01777 0.00644
F12 -0.00228 0.00019 0.00016
F13 -0.00566 -0.00030 -0.00067
F14 -0.00042 -0.00031 0.00029
F15 0.00687 -0.00364 0.00229
F16 0.00026 0.00036 -0.00131
F17 0.00306 0.00072 0.00542
F18 0.00210 0.00028 -0.00032
F19 0.00279 0.00274 -0.00363
F20 -0.00263 -0.00106 -0.00104
F21 0.00132 0.00111 -0.00078
F22 0.00214 -0.00053 -0.00134
F23 0.00080 -0.00186 0.00051
F24 0.00139 -0.00024 0.00108
F25 0.00056 -0.00021 -0.00008
F26 0.00135 0.00258 -0.00261
F27 0.00214 -0.00436 -0.00356
F28 -0.00049 -0.00025 0.00031
F29 -0.00013 0.00089 -0.00050
F30 0.00298 0.00699 0.00581
F31 -0.00122 0.00073 -0.00050
F32 0.00017 0.00062 0.00046
F33 0.00011 0.00079 -0.00005
F34 -0.00003 -0.00021 0.00138
F35 -0.00031 -0.00050 -0.00044
F36 0.00892 -0.00043 0.00072
S1 -0.00204 -0.00008 0.00216
S2 -0.00275 0.00015 -0.00281
S3 -0.00082 0.00348 -0.00306
S4 0.00076 0.00117 0.00230
S5 0.00209 0.00016 -0.00202
S6 0.00274 -0.00237 0.00166
Ca1 0.00054 0.00132 -0.00017
Ca2 -0.00042 0.00003 -0.00009
Ca3 0.00131 -0.00138 0.00096
Ca4 0.00744 -0.00040 -0.00265
Ca5 -0.00134 -0.00137 0.00201
Ca6 0.01880 0.01078 -0.00582
Sc1 -0.00227 -0.00183 -0.00008
Sc2 -0.00179 -0.00095 0.00135
Sc3 -0.00111 0.00147 0.00177
Sc4 -0.00035 0.00553 -0.00295
Cr1 0.00113 -0.00020 -0.00047
Cr2 -0.00712 -0.00061 -0.00059
Cr3 -0.00045 -0.00017 -0.00493
Cr4 0.03087 0.00298 -0.00080

F11 moved by -0.01500 0.00000 0.00000; energy -67663.688533
F1 -0.00070 -0.00009 0.00094
F2 0.00032 0.00037 -0.00014
F3 -0.00002 -0.00003 0.00111
F4 -0.00008 0.00018 -0.00008
F5 -0.00056 0.00106 -0.00039
F6 -0.00017 0.00053 0.00117
F7 -0.00236 -0.00115 -0.01423
F8 -0.00146 0.00390 0.01092
F9 0.00039 0.00017 0.00128
F10 -0.00085 -0.00123 0.00079
F11 0.07387 0.01537 -0.00522
F12 0.00372 -0.00123 0.00179
F13 0.00375 0.00048 0.00004
F14 -0.00054 -0.00053 0.00053
F15 -0.00686 0.00292 -0.00386
F16 0.00079 0.00026 -0.00004
F17 -0.00609 -0.00078 -0.00385
F18 0.00195 0.00042 -0.00037
F19 -0.00115 -0.00034 0.00127
F20 0.00269 -0.00005 0.00210
F21 0.00151 0.00080 -0.00068
F22 -0.00074 0.00042 0.00191
F23 -0.00112 -0.00140 0.00006
F24 -0.00036 0.00052 -0.00082
F25 0.00004 -0.00055 0.00000
F26 -0.00169 -0.00233 0.00277
F27 -0.00098 0.00472 0.00257
F28 -0.00127 0.00016 0.00140
F29 0.00015 0.00012 -0.00004
F30 -0.00289 -0.00721 -0.00434
F31 -0.00088 0.00036 -0.00014
F32 -0.00102 0.00036 -0.00048
F33 -0.00051 0.00072 0.00076
F34 0.00032 -0.00007 0.00135
F35 0.00054 0.00001 -0.00052
F36 -0.00955 0.00179 -0.00175
S1 -0.00212 -0.00139 0.00137
S2 -0.00240 0.00065 -0.00295
S3 -0.00111 0.00319 -0.00308
S4 0.00095 0.00142 0.00218
S5 0.00251 -0.00018 -0.00138
S6 0.00246 -0.00219 0.00220
Ca1 0.00009 0.00111 -0.00014
Ca2 -0.00038 -0.00007 -0.00091
Ca3 0.00075 -0.00164 -0.00223
Ca4 -0.00648 0.00200 0.00287
Ca5 -0.00227 0.00039 0.00062
Ca6 -0.01821 -0.01369 0.00794
Sc1 0.00278 0.00058 -0.00051
Sc2 -0.00150 -0.00052 0.00086
Sc3 0.00326 -0.00096 -0.00360
Sc4 0.00245 -0.00239 0.00222
Cr1 0.00069 0.00058 -0.00139
Cr2 0.00695 -0.00218 0.00031
Cr3 -0.00132 -0.00046 0.00052
Cr4 -0.03510 -0.00291 -0.00071

F11 moved by 0.00099 0.01497 -0.00001; energy -67663.688353
F1 -0.00189 -0.00062 0.00223
F2 0.00093 0.00145 0.00017
F3 -0.00017 0.00031 0.00227
F4 0.00023 0.00291 0.00095
F5 0.00091 -0.00049 0.00172
F6 -0.00018 0.00113 0.00119
F7 0.00301 -0.01292 -0.00112
F8 -0.00339 -0.00789 -0.00090
F9 0.00014 0.00086 0.00065
F10 -0.00082 -0.00059 0.00089
F11 -0.02225 -0.09595 -0.04437
F12 -0.00091 0.00628 -0.00644
F13 -0.00182 0.00809 0.01733
F14 -0.00042 0.00093 0.00030
F15 -0.00049 0.00073 -0.00362
F16 0.00111 -0.00083 0.00036
F17 0.00102 0.00006 0.00569
F18 0.00165 0.00265 -0.00134
F19 0.00171 0.00254 -0.00464
F20 0.00026 -0.00131 0.00562
F21 0.00132 0.00271 -0.00100
F22 0.00110 -0.00049 0.00203
F23 -0.00061 -0.00351 -0.00006
F24 0.00086 -0.00206 -0.00014
F25 0.00042 0.00006 -0.00033
F26 0.00020 -0.00184 -0.00031
F27 -0.00715 0.00721 0.00140
F28 -0.00136 -0.00043 0.00208
F29 -0.00017 0.00089 -0.00039
F30 0.01050 0.01005 0.00405
F31 -0.00091 0.00076 -0.00001
F32 -0.00023 0.00132 -0.00305
F33 -0.00040 0.00079 0.00076
F34 0.00001 -0.00096 0.00421
F35 0.00021 -0.00081 -0.00209
F36 0.00029 -0.00532 -0.00218
S1 -0.00212 -0.00020 0.00177
S2 -0.00268 0.00080 -0.00302
S3 -0.00063 0.00300 -0.00313
S4 0.00118 0.00139 0.00258
S5 0.00186 -0.00059 -0.00191
S6 0.00234 -0.00252 0.00231
Ca1 0.00016 0.00230 -0.00160
Ca2 -0.00023 -0.00354 -0.00442
Ca3 0.00144 -0.00044 -0.00321
Ca4 0.00249 0.01058 -0.00136
Ca5 -0.00199 -0.00356 0.00385
Ca6 0.01158 0.01744 -0.00015
Sc1 -0.00001 -0.00014 0.00177
Sc2 -0.00171 -0.00548 0.00075
Sc3 0.00259 0.00426 -0.00488
Sc4 0.00289 0.00555 0.00814
Cr1 0.00096 -0.00096 -0.00076
Cr2 -0.00117 -0.00072 0.00166
Cr3 -0.00202 0.00220 -0.00881
Cr4 0.00255 0.05492 0.02849

F11 moved by -0.00099 -0.01497 0.00001; energy -67663.688352
F1 0.00032 -0.00041 -0.00106
F2 -0.00035 -0.00060 -0.00090
F3 -0.00003 -0.00070 0.00003
F4 0.00041 -0.00246 -0.00106
F5 -0.00005 0.00195 -0.00196
F6 -0.00005 -0.00005 0.00072
F7 -0.00280 0.01139 0.00120
F8 0.00492 0.00842 0.00128
F9 0.00037 -0.00029 0.00134
F10 -0.00092 -0.00156 0.00061
F11 0.02073 0.09725 0.05004
F12 0.00235 -0.00713 0.00822
F13 -0.00006 -0.00807 -0.01840
F14 -0.00054 -0.00177 0.00051
F15 0.00053 -0.00155 0.00213
F16 -0.00006 0.00146 -0.00172
F17 -0.00399 -0.00019 -0.00414
F18 0.00239 -0.00196 0.00065
F19 -0.00007 -0.00015 0.00233
F20 -0.00024 0.00017 -0.00457
F21 0.00151 -0.00081 -0.00047
F22 0.00033 0.00037 -0.00152
F23 0.00030 0.00024 0.00063
F24 0.00016 0.00235 0.00037
F25 0.00020 -0.00081 0.00025
F26 -0.00052 0.00217 0.00041
F27 0.00855 -0.00697 -0.00242
F28 -0.00041 0.00034 -0.00038
F29 0.00017 0.00014 -0.00017
F30 -0.01075 -0.01044 -0.00263
F31 -0.00119 0.00034 -0.00065
F32 -0.00062 -0.00031 0.00307
F33 0.00001 0.00071 -0.00008
F34 0.00028 0.00069 -0.00152
F35 0.00002 0.00031 0.00111
F36 -0.00100 0.00682 0.00122
S1 -0.00204 -0.00128 0.00176
S2 -0.00248 -0.00001 -0.00275
S3 -0.00130 0.00367 -0.00300
S4 0.00053 0.00120 0.00191
S5 0.00274 0.00059 -0.00151
S6 0.00285 -0.00205 0.00154
Ca1 0.00047 0.00013 0.00131
Ca2 -0.00057 0.00356 0.00351
Ca3 0.00063 -0.00259 0.00200
Ca4 -0.00061 -0.00931 0.00089
Ca5 -0.00164 0.00258 -0.00121
Ca6 -0.01120 -0.02092 0.00233
Sc1 0.00050 -0.00119 -0.00232
Sc2 -0.00157 0.00403 0.00147
Sc3 -0.00046 -0.00380 0.00306
Sc4 -0.00069 -0.00237 -0.00890
Cr1 0.00086 0.00133 -0.00108
Cr2 0.00101 -0.00228 -0.00206
Cr3 0.00022 -0.00280 0.00447
Cr4 -0.00695 -0.05743 -0.03391

F11 moved by 0.00208 0.00369 0.01439; energy -67663.687923
F1 -0.00197 0.00065 0.00354
F2 0.00099 0.00129 0.00110
F3 -0.00040 0.00232 0.00349
F4 0.00031 0.00182 -0.00004
F5 0.00064 0.00139 -0.00038
F6 -0.00045 0.00094 0.00235
F7 0.01334 -0.00913 0.01759
F8 -0.00936 -0.00313 0.00964
F9 0.00064 0.00028 0.00202
F10 -0.00086 -0.00158 0.00146
F11 -0.00865 -0.06866 -0.14176
F12 -0.00064 -0.00200 -0.00162
F13 -0.00215 0.01662 0.01930
F14 -0.00055 0.00044 0.00060
F15 -0.00007 0.00027 -0.00668
F16 0.00128 -0.00066 0.00165
F17 0.00090 0.00246 0.00244
F18 0.00210 -0.00009 -0.00086
F19 0.00143 0.00093 -0.00324
F20 0.00113 0.00187 0.01209
F21 0.00151 0.00214 -0.00084
F22 0.00110 0.00031 0.00336
F23 0.00018 -0.00310 0.00188
F24 0.00224 -0.00213 0.00191
F25 -0.00048 -0.00102 0.00059
F26 -0.00253 -0.00373 0.00297
F27 -0.00707 0.00480 -0.00461
F28 -0.00197 0.00058 0.00386
F29 0.00078 -0.00021 0.00054
F30 0.00880 0.00615 -0.00352
F31 -0.00073 -0.00002 0.00104
F32 -0.00031 0.00043 -0.00431
F33 -0.00064 0.00086 0.00272
F34 0.00008 -0.00100 0.00617
F35 -0.00005 -0.00137 -0.00021
F36 -0.00020 -0.00403 -0.00518
S1 -0.00206 -0.00054 0.00142
S2 -0.00247 0.00067 -0.00316
S3 -0.00093 0.00295 -0.00311
S4 0.00118 0.00156 0.00231
S5 0.00223 -0.00043 -0.00137
S6 0.00221 -0.00224 0.00260
Ca1 0.00029 0.00167 -0.00491
Ca2 -0.00017 -0.00431 -0.00714
Ca3 0.00177 -0.00114 -0.00765
Ca4 0.00595 0.00295 0.00554
Ca5 -0.00158 -0.00034 0.00177
Ca6 -0.00479 -0.00210 0.01685
Sc1 0.00079 0.00478 -0.00121
Sc2 -0.00189 -0.00354 -0.00001
Sc3 0.00426 0.00055 -0.00938
Sc4 -0.00158 0.01100 0.00414
Cr1 0.00082 0.00115 -0.00363
Cr2 -0.00074 -0.00010 0.00651
Cr3 -0.00508 -0.00242 -0.01286
Cr4 0.00365 0.04517 0.08421

F11 moved by -0.00208 -0.00369 -0.01439; energy -67663.687856
F1 0.00042 -0.00168 -0.00238
F2 -0.00043 -0.00047 -0.00182
F3 0.00021 -0.00268 -0.00119
F4 0.00034 -0.00136 -0.00005
F5 0.00022 0.00006 0.00018
F6 0.00021 0.00013 -0.00044
F7 -0.01365 0.00775 -0.01834
F8 0.01115 0.00371 -0.00956
F9 -0.00012 0.00028 -0.00002
F10 -0.00088 -0.00057 0.00004
F11 0.00904 0.07482 0.15146
F12 0.00212 0.00093 0.00364
F13 0.00031 -0.01702 -0.02066
F14 -0.00040 -0.00131 0.00023
F15 0.00011 -0.00111 0.00520
F16 -0.00022 0.00131 -0.00302
F17 -0.00386 -0.00251 -0.00100
F18 0.00195 0.00074 0.00020
F19 0.00018 0.00143 0.00102
F20 -0.00112 -0.00289 -0.01076
F21 0.00132 -0.00027 -0.00061
F22 0.00033 -0.00042 -0.00286
F23 -0.00051 -0.00011 -0.00131
F24 -0.00120 0.00240 -0.00167
F25 0.00109 0.00027 -0.00068
F26 0.00219 0.00402 -0.00287
F27 0.00842 -0.00436 0.00384
F28 0.00021 -0.00066 -0.00217
F29 -0.00078 0.00122 -0.00110
F30 -0.00887 -0.00623 0.00525
F31 -0.00137 0.00110 -0.00169
F32 -0.00054 0.00056 0.00430
F33 0.00025 0.00062 -0.00205
F34 0.00022 0.00073 -0.00349
F35 0.00028 0.00089 -0.00072
F36 -0.00053 0.00557 0.00420
S1 -0.00209 -0.00094 0.00210
S2 -0.00269 0.00011 -0.00261
S3 -0.00101 0.00372 -0.00303
S4 0.00052 0.00103 0.00218
S5 0.00238 0.00042 -0.00204
S6 0.00299 -0.00232 0.00126
Ca1 0.00034 0.00072 0.00464
Ca2 -0.00064 0.00440 0.00626
Ca3 0.00031 -0.00187 0.00642
Ca4 -0.00441 -0.00160 -0.00564
Ca5 -0.00205 -0.00059 0.00081
Ca6 0.00395 -0.00223 -0.01412
Sc1 -0.00030 -0.00604 0.00068
Sc2 -0.00138 0.00216 0.00218
Sc3 -0.00217 -0.00013 0.00759
Sc4 0.00375 -0.00796 -0.00510
Cr1 0.00100 -0.00075 0.00178
Cr2 0.00057 -0.00291 -0.00694
Cr3 0.00319 0.00176 0.00852
Cr4 -0.00815 -0.05189 -0.09409

F12 moved by 0.01500 0.00000 0.00000; energy -67663.688098
F1 -0.00059 0.00015 0.00100
F2 -0.00020 -0.00029 0.00043
F3 -0.00045 -0.00003 0.00233
F4 0.00059 -0.00045 -0.00142
F5 0.00100 0.00137 -0.00114
F6 -0.00050 0.00019 0.00260
F7 -0.00207 0.01164 -0.00037
F8 0.00072 -0.00366 -0.00232
F9 -0.00084 0.00047 -0.00040
F10 -0.00089 -0.00166 0.00213
F11 -0.00324 -0.00159 0.00011
F12 -0.13203 0.00095 -0.03835
F13 -0.00137 0.00030 -0.00057
F14 0.00132 0.00000 0.00053
F15 0.02066 0.00613 -0.01370
F16 0.00037 0.00067 -0.00051
F17 -0.00013 -0.00037 0.00450
F18 0.01400 -0.01809 0.00631
F19 0.03494 -0.00219 -0.00890
F20 -0.00033 -0.00080 0.00074
F21 -0.00055 0.00121 -0.00080
F22 0.00108 -0.00030 0.00071
F23 0.00451 0.00430 0.00655
F24 0.00057 -0.00007 0.00036
F25 -0.00011 -0.00017 0.00049
F26 -0.00002 0.00048 0.00007
F27 -0.00020 0.00069 -0.00100
F28 -0.00076 0.00097 0.00186
F29 0.00030 0.00065 0.00022
F30 0.00026 0.00027 0.00030
F31 -0.00119 0.00055 -0.00004
F32 -0.00021 0.00147 -0.00026
F33 -0.00011 0.00096 0.00086
F34 -0.00010 -0.00029 0.00224
F35 -0.00743 -0.00016 0.01362
F36 0.00191 -0.00124 -0.00065
S1 0.00574 0.00267 0.00702
S2 -0.00286 0.00013 -0.00318
S3 -0.00078 0.00272 -0.00331
S4 0.00067 0.00037 0.00378
S5 0.00081 0.00239 -0.00401
S6 0.00263 -0.00225 0.00192
Ca1 0.00123 -0.00036 -0.00439
Ca2 -0.00026 -0.00035 -0.00094
Ca3 0.00096 -0.00168 -0.00170
Ca4 0.00076 -0.00109 0.00296
Ca5 0.00721 0.00014 0.00296
Ca6 0.01977 -0.01421 0.01157
Sc1 -0.00015 -0.00130 -0.00138
Sc2 -0.00178 0.00629 -0.00128
Sc3 -0.00224 -0.00270 0.00008
Sc4 0.03510 0.00958 0.01547
Cr1 0.00204 0.00072 -0.00288
Cr2 -0.00050 -0.00134 0.00215
Cr3 -0.00029 0.00040 -0.00455
Cr4 0.00324 -0.00220 0.00215

F12 moved by -0.01500 0.00000 0.00000; energy -67663.688061
F1 -0.00099 -0.00120 0.00017
F2 0.00079 0.00114 -0.00116
F3 0.00024 -0.00033 -0.00003
F4 0.00006 0.00089 0.00131
F5 -0.00015 0.00008 0.00091
F6 0.00027 0.00089 -0.00070
F7 0.00235 -0.01334 0.00024
F8 0.00081 0.00414 0.00254
F9 0.00137 0.00009 0.00241
F10 -0.00085 -0.00049 -0.00064
F11 0.00275 0.00128 0.00138
F12 0.13649 0.00036 0.04218
F13 -0.00052 -0.00030 -0.00030
F14 -0.00231 -0.00086 0.00028
F15 -0.02109 -0.00712 0.01261
F16 0.00066 -0.00004 -0.00086
F17 -0.00291 0.00027 -0.00293
F18 -0.01012 0.01925 -0.00715
F19 -0.03296 0.00462 0.00641
F20 0.00036 -0.00029 0.00032
F21 0.00341 0.00067 -0.00065
F22 0.00035 0.00020 -0.00019
F23 -0.00492 -0.00774 -0.00620
F24 0.00046 0.00035 -0.00010
F25 0.00072 -0.00058 -0.00057
F26 -0.00032 -0.00018 0.00005
F27 0.00146 -0.00029 0.00008
F28 -0.00100 -0.00108 -0.00019
F29 -0.00029 0.00036 -0.00077
F30 -0.00025 -0.00037 0.00128
F31 -0.00091 0.00054 -0.00061
F32 -0.00064 -0.00048 0.00027
F33 -0.00029 0.00053 -0.00017
F34 0.00039 0.00001 0.00047
F35 0.00803 -0.00026 -0.01442
F36 -0.00258 0.00264 -0.00032
S1 -0.00973 -0.00405 -0.00342
S2 -0.00229 0.00068 -0.00260
S3 -0.00116 0.00393 -0.00289
S4 0.00104 0.00222 0.00070
S5 0.00382 -0.00233 0.00064
S6 0.00254 -0.00232 0.00199
Ca1 -0.00064 0.00276 0.00415
Ca2 -0.00054 0.00038 -0.00001
Ca3 0.00111 -0.00134 0.00047
Ca4 0.00113 0.00227 -0.00351
Ca5 -0.01055 -0.00077 -0.00079
Ca6 -0.01864 0.00851 -0.00780
Sc1 0.00064 0.00004 0.00080
Sc2 -0.00154 -0.00779 0.00351
Sc3 0.00444 0.00327 -0.00187
Sc4 -0.03833 -0.00789 -0.01896
Cr1 -0.00023 -0.00032 0.00102
Cr2 0.00032 -0.00153 -0.00251
Cr3 -0.00151 -0.00105 0.00019
Cr4 -0.00758 0.00200 -0.00404

F12 moved by 0.00099 0.01497 -0.00001; energy -67663.688626
F1 -0.00065 0.00094 0.00130
F2 0.00045 0.00212 -0.00123
F3 0.00003 -0.00133 0.00153
F4 0.00009 0.00306 0.00092
F5 0.00051 0.00226 -0.00023
F6 -0.00006 0.00044 0.00025
F7 0.00567 0.01033 0.00322
F8 -0.00160 0.00479 0.00265
F9 -0.00115 0.00100 -0.00171
F10 -0.00085 -0.00174 0.00188
F11 0.00028 0.00630 -0.00257
F12 -0.00807 -0.06053 0.00107
F13 -0.00101 0.00268 0.00172
F14 0.00027 0.00160 -0.00014
F15 0.00528 -0.00284 -0.00420
F16 0.00092 -0.00009 0.00072
F17 -0.00163 -0.00081 -0.00297
F18 -0.00908 0.00235 -0.00518
F19 0.00700 -0.00512 0.00019
F20 -0.00007 -0.00100 -0.00034
F21 0.00041 0.00351 -0.00170
F22 0.00046 -0.00041 -0.00009
F23 0.00059 -0.00125 0.00228
F24 0.00025 0.00087 -0.00046
F25 0.00075 0.00041 -0.00027
F26 0.00026 0.00127 -0.00093
F27 -0.00090 0.00223 -0.00118
F28 -0.00137 0.00027 0.00213
F29 -0.00058 0.00130 -0.00048
F30 0.00146 0.00188 0.00005
F31 -0.00117 0.00151 -0.00055
F32 -0.00026 0.00215 -0.00148
F33 -0.00010 0.00133 0.00002
F34 0.00024 0.00030 0.00109
F35 -0.00155 -0.00802 0.00417
F36 -0.00099 0.00339 -0.00106
S1 0.00384 0.00267 0.00578
S2 -0.00311 -0.00077 -0.00306
S3 -0.00127 0.00598 0.00156
S4 0.00052 0.00102 0.00360
S5 0.00076 -0.00013 -0.00351
S6 0.00399 -0.00072 -0.00048
Ca1 0.00023 0.00243 -0.00352
Ca2 -0.00068 -0.00328 -0.00014
Ca3 0.00123 -0.00266 -0.00033
Ca4 -0.00009 0.00099 0.00502
Ca5 0.00049 0.00794 -0.00050
Ca6 -0.01189 0.01445 -0.00423
Sc1 -0.00003 -0.00367 0.00118
Sc2 -0.00073 -0.00580 0.00305
Sc3 0.00178 -0.00217 -0.00586
Sc4 0.01157 0.02793 0.00330
Cr1 0.00171 -0.00043 -0.00009
Cr2 -0.00011 -0.00728 0.00097
Cr3 -0.00107 0.00036 -0.00010
Cr4 -0.00080 -0.01200 -0.00108

F12 moved by -0.00099 -0.01497 0.00001; energy -67663.688641
F1 -0.00092 -0.00196 -0.00012
F2 0.00013 -0.00128 0.00049
F3 -0.00024 0.00096 0.00078
F4 0.00056 -0.00261 -0.00103
F5 0.00034 -0.00080 -0.00002
F6 -0.00018 0.00063 0.00167
F7 -0.00577 -0.01216 -0.00352
F8 0.00325 -0.00437 -0.00246
F9 0.00165 -0.00043 0.00368
F10 -0.00089 -0.00042 -0.00035
F11 -0.00074 -0.00683 0.00418
F12 0.00907 0.05927 0.00080
F13 -0.00088 -0.00267 -0.00259
F14 -0.00122 -0.00244 0.00095
F15 -0.00519 0.00213 0.00264
F16 0.00012 0.00074 -0.00208
F17 -0.00139 0.00071 0.00445
F18 0.01294 -0.00170 0.00444
F19 -0.00545 0.00745 -0.00243
F20 0.00010 -0.00009 0.00140
F21 0.00241 -0.00160 0.00023
F22 0.00096 0.00030 0.00061
F23 -0.00088 -0.00193 -0.00166
F24 0.00078 -0.00057 0.00071
F25 -0.00014 -0.00116 0.00020
F26 -0.00060 -0.00096 0.00105
F27 0.00218 -0.00183 0.00025
F28 -0.00039 -0.00034 -0.00043
F29 0.00059 -0.00028 -0.00007
F30 -0.00147 -0.00198 0.00153
F31 -0.00093 -0.00041 -0.00010
F32 -0.00059 -0.00115 0.00148
F33 -0.00030 0.00017 0.00067
F34 0.00006 -0.00057 0.00160
F35 0.00184 0.00758 -0.00482
F36 0.00029 -0.00188 0.00008
S1 -0.00786 -0.00408 -0.00219
S2 -0.00206 0.00153 -0.00271
S3 -0.00070 0.00081 -0.00755
S4 0.00118 0.00158 0.00091
S5 0.00383 0.00011 0.00010
S6 0.00123 -0.00379 0.00430
Ca1 0.00040 -0.00004 0.00319
Ca2 -0.00013 0.00328 -0.00079
Ca3 0.00084 -0.00038 -0.00090
Ca4 0.00207 0.00016 -0.00551
Ca5 -0.00377 -0.00850 0.00258
Ca6 0.01166 -0.01895 0.00724
Sc1 0.00052 0.00238 -0.00175
Sc2 -0.00253 0.00439 -0.00085
Sc3 0.00033 0.00259 0.00409
Sc4 -0.00967 -0.02468 -0.00427
Cr1 0.00012 0.00083 -0.00177
Cr2 -0.00007 0.00435 -0.00133
Cr3 -0.00076 -0.00102 -0.00424
Cr4 -0.00353 0.01188 -0.00077

F12 moved by 0.00208 0.00369 0.01439; energy -67663.688363
F1 -0.00062 0.00039 0.00124
F2 0.00006 -0.00027 0.00024
F3 -0.00052 0.00024 0.00332
F4 0.00055 -0.00039 -0.00207
F5 0.00046 0.00196 -0.00194
F6 -0.00021 -0.00041 0.00220
F7 0.00073 0.00952 -0.00247
F8 0.00012 0.00160 -0.00241
F9 0.00118 -0.00111 0.00383
F10 -0.00053 -0.00165 0.00394
F11 -0.00126 -0.00575 -0.00090
F12 -0.05536 -0.01249 -0.08981
F13 -0.00109 0.00012 -0.00126
F14 -0.00111 -0.00218 0.00004
F15 -0.00250 -0.00130 -0.00934
F16 -0.00030 0.00179 0.00012
F17 -0.00084 -0.00091 0.00354
F18 0.00683 -0.00929 -0.00173
F19 0.00552 -0.00026 -0.00614
F20 0.00020 -0.00110 0.00171
F21 0.00162 -0.00085 -0.00175
F22 0.00091 -0.00050 0.00134
F23 0.00257 0.00244 0.00331
F24 0.00067 -0.00043 0.00061
F25 -0.00056 -0.00018 0.00140
F26 -0.00028 -0.00032 0.00081
F27 -0.00009 0.00083 -0.00139
F28 -0.00089 0.00106 0.00233
F29 0.00098 0.00061 0.00105
F30 0.00045 0.00044 -0.00013
F31 -0.00097 -0.00009 0.00033
F32 -0.00027 0.00160 -0.00019
F33 -0.00029 0.00080 0.00156
F34 -0.00013 -0.00052 0.00298
F35 0.01064 0.00326 0.03721
F36 0.00074 -0.00170 -0.00120
S1 0.00321 0.00237 0.00699
S2 -0.00312 -0.00021 -0.00254
S3 0.00002 0.00613 0.00024
S4 0.00090 0.00038 0.00282
S5 0.00145 0.00234 -0.00414
S6 0.00303 -0.00186 -0.00067
Ca1 -0.00006 -0.00297 -0.00765
Ca2 -0.00043 0.00100 -0.00141
Ca3 0.00095 -0.00123 -0.00282
Ca4 0.00234 0.00302 -0.00156
Ca5 -0.00125 0.00344 0.01264
Ca6 0.00632 -0.00579 0.01443
Sc1 0.00019 -0.00073 -0.00305
Sc2 -0.00175 0.00421 0.00238
Sc3 0.00042 -0.00468 -0.00113
Sc4 0.02193 0.01151 0.03764
Cr1 0.00026 0.00150 -0.00595
Cr2 -0.00028 -0.00144 0.00337
Cr3 -0.00063 0.00068 -0.00607
Cr4 0.00025 -0.00265 0.00613

F12 moved by -0.00208 -0.00369 -0.01439; energy -67663.688322
F1 -0.00096 -0.00143 -0.00005
F2 0.00052 0.00110 -0.00096
F3 0.00032 -0.00063 -0.00102
F4 0.00010 0.00084 0.00195
F5 0.00040 -0.00050 0.00170
F6 -0.00003 0.00150 -0.00027
F7 -0.00061 -0.01111 0.00235
F8 0.00145 -0.00109 0.00264
F9 -0.00065 0.00167 -0.00179
F10 -0.00121 -0.00048 -0.00246
F11 0.00079 0.00534 0.00237
F12 0.05887 0.01171 0.09417
F13 -0.00081 -0.00011 0.00040
F14 0.00015 0.00132 0.00078
F15 0.00262 0.00051 0.00778
F16 0.00137 -0.00117 -0.00147
F17 -0.00218 0.00080 -0.00207
F18 -0.00270 0.00992 0.00114
F19 -0.00415 0.00269 0.00391
F20 -0.00016 0.00000 -0.00064
F21 0.00121 0.00272 0.00029
F22 0.00051 0.00038 -0.00082
F23 -0.00290 -0.00567 -0.00271
F24 0.00036 0.00072 -0.00036
F25 0.00117 -0.00056 -0.00148
F26 -0.00006 0.00063 -0.00070
F27 0.00136 -0.00042 0.00046
F28 -0.00088 -0.00116 -0.00062
F29 -0.00097 0.00042 -0.00159
F30 -0.00044 -0.00053 0.00170
F31 -0.00113 0.00119 -0.00097
F32 -0.00058 -0.00059 0.00018
F33 -0.00011 0.00070 -0.00086
F34 0.00042 0.00024 -0.00027
F35 -0.01084 -0.00383 -0.03971
F36 -0.00143 0.00317 0.00022
S1 -0.00724 -0.00377 -0.00340
S2 -0.00205 0.00100 -0.00322
S3 -0.00194 0.00062 -0.00632
S4 0.00081 0.00220 0.00166
S5 0.00318 -0.00227 0.00072
S6 0.00216 -0.00269 0.00451
Ca1 0.00069 0.00544 0.00738
Ca2 -0.00037 -0.00098 0.00045
Ca3 0.00112 -0.00179 0.00157
Ca4 -0.00036 -0.00182 0.00106
Ca5 -0.00209 -0.00396 -0.01049
Ca6 -0.00682 0.00122 -0.01166
Sc1 0.00029 -0.00057 0.00247
Sc2 -0.00154 -0.00561 -0.00020
Sc3 0.00171 0.00515 -0.00071
Sc4 -0.02208 -0.00899 -0.03921
Cr1 0.00156 -0.00114 0.00408
Cr2 0.00010 -0.00149 -0.00370
Cr3 -0.00119 -0.00130 0.00172
Cr4 -0.00457 0.00243 -0.00797

F13 moved by 0.01500 0.00000 0.00000; energy -67663.688772
F1 0.01175 -0.00219 -0.01305
F2 0.00539 0.00459 0.00246
F3 -0.00019 -0.00019 0.00109
F4 0.00138 0.00012 -0.00037
F5 0.00646 0.00010 0.00055
F6 -0.00007 0.00091 0.00128
F7 0.00071 -0.00703 -0.00397
F8 0.00308 0.01013 0.00797
F9 0.00013 0.00023 0.00106
F10 -0.00090 -0.00103 0.00075
F11 -0.00494 -0.00082 0.00025
F12 0.00031 -0.00054 0.00090
F13 -0.04092 -0.00056 0.00038
F14 0.00032 -0.00139 0.00044
F15 0.00032 -0.00056 -0.00105
F16 -0.00017 0.00172 -0.00175
F17 -0.00153 -0.00008 0.00083
F18 0.00213 0.00052 -0.00046
F19 0.00122 0.00153 -0.00116
F20 0.00002 -0.00053 0.00041
F21 0.00096 0.00226 -0.00057
F22 0.00064 -0.00001 -0.00019
F23 0.00104 -0.00103 0.00063
F24 0.00048 0.00015 0.00010
F25 0.00022 -0.00041 0.00000
F26 -0.00011 0.00011 -0.00014
F27 0.00330 0.00216 0.00845
F28 0.00119 0.00004 0.00066
F29 0.00010 0.00046 -0.00026
F30 0.00185 -0.00207 -0.00555
F31 -0.00128 0.00051 -0.00019
F32 -0.00002 0.00049 -0.00020
F33 -0.00031 0.00023 -0.00005
F34 -0.00055 -0.00010 0.00215
F35 -0.00013 -0.00025 -0.00022
F36 0.00038 0.00059 -0.00042
S1 -0.00208 -0.00068 0.00176
S2 -0.00257 0.00041 -0.00289
S3 -0.00092 0.00324 -0.00304
S4 0.00087 0.00128 0.00224
S5 0.00225 0.00002 -0.00169
S6 0.00256 -0.00228 0.00199
Ca1 0.00096 0.00191 -0.00093
Ca2 0.00598 -0.00135 -0.00253
Ca3 -0.00105 -0.00081 -0.00053
Ca4 0.00080 0.00078 0.00027
Ca5 -0.00134 -0.00074 0.00121
Ca6 -0.00052 -0.00295 0.00022
Sc1 0.00014 -0.00038 0.00015
Sc2 -0.00521 -0.00320 0.00182
Sc3 -0.01227 -0.00793 0.00239
Sc4 0.00028 0.00330 -0.00087
Cr1 0.00110 0.00010 -0.00121
Cr2 -0.00738 -0.00134 0.00022
Cr3 -0.00042 -0.00020 -0.00212
Cr4 0.02670 0.00277 0.00273

F13 moved by -0.01500 0.00000 0.00000; energy -67663.688800
F1 -0.01305 0.00107 0.01380
F2 -0.00489 -0.00386 -0.00326
F3 -0.00001 -0.00019 0.00120
F4 -0.00073 0.00033 0.00028
F5 -0.00567 0.00139 -0.00071
F6 -0.00016 0.00017 0.00063
F7 -0.00052 0.00553 0.00388
F8 -0.00153 -0.00941 -0.00758
F9 0.00039 0.00035 0.00094
F10 -0.00084 -0.00112 0.00074
F11 0.00448 0.00032 0.00117
F12 0.00116 -0.00046 0.00105
F13 0.03903 0.00118 -0.00010
F14 -0.00130 0.00054 0.00038
F15 -0.00029 -0.00025 -0.00044
F16 0.00120 -0.00107 0.00038
F17 -0.00149 -0.00002 0.00066
F18 0.00191 0.00015 -0.00022
F19 0.00040 0.00085 -0.00112
F20 0.00002 -0.00057 0.00064
F21 0.00189 -0.00035 -0.00089
F22 0.00077 -0.00010 0.00069
F23 -0.00134 -0.00220 -0.00006
F24 0.00055 0.00015 0.00014
F25 0.00040 -0.00034 -0.00008
F26 -0.00023 0.00020 0.00025
F27 -0.00209 -0.00174 -0.00920
F28 -0.00294 -0.00012 0.00101
F29 -0.00009 0.00056 -0.00029
F30 -0.00179 0.00201 0.00724
F31 -0.00082 0.00058 -0.00046
F32 -0.00083 0.00050 0.00021
F33 -0.00010 0.00126 0.00073
F34 0.00085 -0.00017 0.00055
F35 0.00036 -0.00024 -0.00073
F36 -0.00108 0.00089 -0.00056
S1 -0.00207 -0.00080 0.00176
S2 -0.00259 0.00038 -0.00287
S3 -0.00102 0.00343 -0.00309
S4 0.00084 0.00131 0.00225
S5 0.00235 -0.00003 -0.00171
S6 0.00264 -0.00228 0.00186
Ca1 -0.00035 0.00050 0.00065
Ca2 -0.00683 0.00147 0.00166
Ca3 0.00311 -0.00221 -0.00066
Ca4 0.00114 0.00042 -0.00078
Ca5 -0.00228 -0.00022 0.00140
Ca6 -0.00030 -0.00134 0.00240
Sc1 0.00035 -0.00090 -0.00071
Sc2 0.00193 0.00182 0.00036
Sc3 0.01435 0.00822 -0.00409
Sc4 0.00190 -0.00020 0.00005
Cr1 0.00071 0.00029 -0.00063
Cr2 0.00720 -0.00156 -0.00070
Cr3 -0.00139 -0.00044 -0.00221
Cr4 -0.03110 -0.00368 -0.00582

F13 moved by 0.00099 0.01497 -0.00001; energy -67663.688292
F1 -0.00508 -0.00877 0.00143
F2 0.00667 0.00336 0.00195
F3 -0.00005 -0.00072 0.00095
F4 0.00088 -0.00257 -0.00333
F5 0.00087 -0.00187 -0.00096
F6 -0.00034 0.00206 0.00207
F7 -0.00712 0.01234 0.00280
F8 0.01200 0.01264 0.00516
F9 0.00070 0.00238 0.00168
F10 -0.00075 0.00083 0.00048
F11 -0.00094 0.00785 0.01625
F12 0.00100 0.00215 0.00036
F13 -0.00457 -0.10607 -0.10748
F14 -0.00252 0.00295 -0.00047
F15 -0.00041 0.00098 -0.00011
F16 0.00191 0.00121 -0.00322
F17 -0.00151 0.00009 0.00311
F18 0.00205 0.00547 -0.00162
F19 0.00045 0.00363 -0.00208
F20 0.00047 -0.00064 0.00244
F21 0.00386 0.00758 -0.00175
F22 0.00078 -0.00049 0.00130
F23 -0.00076 -0.00132 -0.00127
F24 0.00079 -0.00047 0.00128
F25 -0.00020 -0.00025 0.00088
F26 -0.00065 -0.00080 0.00191
F27 0.00438 -0.00730 -0.00253
F28 -0.00061 -0.00198 -0.00048
F29 0.00048 0.00070 0.00057
F30 -0.00523 -0.00707 -0.00052
F31 0.00029 0.00184 0.00175
F32 -0.00050 0.00002 0.00198
F33 -0.00217 0.00169 0.00454
F34 0.00032 -0.00306 0.00562
F35 0.00084 0.00180 -0.00154
F36 0.00001 -0.00058 0.00021
S1 -0.00212 -0.00082 0.00159
S2 -0.00252 0.00066 -0.00296
S3 -0.00094 0.00312 -0.00271
S4 0.00097 0.00122 0.00223
S5 0.00229 0.00026 -0.00159
S6 0.00242 -0.00234 0.00204
Ca1 0.00117 -0.00005 0.00350
Ca2 0.00030 0.01035 0.00036
Ca3 0.00050 0.00101 -0.00422
Ca4 0.00324 -0.00018 -0.00483
Ca5 -0.00157 -0.00729 0.00315
Ca6 -0.00348 -0.00748 -0.00091
Sc1 0.00043 -0.00061 -0.00549
Sc2 -0.00478 -0.00711 0.00515
Sc3 -0.00622 0.00849 0.00823
Sc4 0.00292 -0.00894 0.00168
Cr1 0.00036 -0.00316 -0.00339
Cr2 -0.00012 0.00427 0.00158
Cr3 -0.00067 0.00121 -0.00671
Cr4 0.00264 0.07974 0.07191

F13 moved by -0.00099 -0.01497 0.00001; energy -67663.688300
F1 0.00340 0.00783 -0.00011
F2 -0.00619 -0.00250 -0.00273
F3 -0.00016 0.00035 0.00136
F4 -0.00024 0.00307 0.00326
F5 0.00001 0.00331 0.00071
F6 0.00010 -0.00098 -0.00017
F7 0.00713 -0.01371 -0.00280
F8 -0.01015 -0.01185 -0.00467
F9 -0.00019 -0.00183 0.00031
F10 -0.00099 -0.00300 0.00102
F11 0.00046 -0.00827 -0.01461
F12 0.00046 -0.00315 0.00158
F13 0.00256 0.10474 0.10282
F14 0.00160 -0.00383 0.00130
F15 0.00043 -0.00179 -0.00138
F16 -0.00084 -0.00059 0.00184
F17 -0.00151 -0.00020 -0.00162
F18 0.00199 -0.00481 0.00095
F19 0.00119 -0.00126 -0.00020
F20 -0.00044 -0.00046 -0.00138
F21 -0.00109 -0.00581 0.00029
F22 0.00064 0.00038 -0.00078
F23 0.00043 -0.00196 0.00183
F24 0.00023 0.00077 -0.00104
F25 0.00082 -0.00050 -0.00097
F26 0.00032 0.00110 -0.00180
F27 -0.00317 0.00768 0.00144
F28 -0.00115 0.00188 0.00220
F29 -0.00048 0.00032 -0.00113
F30 0.00526 0.00695 0.00198
F31 -0.00242 -0.00075 -0.00243
F32 -0.00035 0.00099 -0.00202
F33 0.00182 -0.00020 -0.00391
F34 -0.00003 0.00283 -0.00291
F35 -0.00062 -0.00231 0.00058
F36 -0.00070 0.00203 -0.00120
S1 -0.00204 -0.00065 0.00193
S2 -0.00264 0.00013 -0.00281
S3 -0.00100 0.00355 -0.00343
S4 0.00074 0.00137 0.00226
S5 0.00231 -0.00027 -0.00182
S6 0.00277 -0.00222 0.00182
Ca1 -0.00055 0.00251 -0.00379
Ca2 -0.00101 -0.01133 -0.00227
Ca3 0.00159 -0.00409 0.00298
Ca4 -0.00127 0.00139 0.00432
Ca5 -0.00206 0.00638 -0.00054
Ca6 0.00263 0.00319 0.00353
Sc1 0.00006 -0.00067 0.00500
Sc2 0.00154 0.00566 -0.00298
Sc3 0.00840 -0.00787 -0.01009
Sc4 -0.00073 0.01207 -0.00248
Cr1 0.00147 0.00358 0.00157
Cr2 -0.00005 -0.00723 -0.00189
Cr3 -0.00116 -0.00187 0.00236
Cr4 -0.00696 -0.07809 -0.06929

F13 moved by 0.00208 0.00369 0.01439; energy -67663.687288
F1 -0.01659 -0.00458 0.00825
F2 0.00795 0.00706 -0.00058
F3 -0.00007 -0.00091 0.00244
F4 0.00105 -0.00441 -0.00493
F5 0.00035 0.00084 -0.00718
F6 -0.00024 0.00192 0.00138
F7 -0.00859 0.01143 -0.00671
F8 0.01218 0.00866 -0.00754
F9 0.00076 0.00270 0.00144
F10 -0.00067 -0.00016 0.00120
F11 -0.00133 0.01915 0.02031
F12 0.00062 0.00224 -0.00055
F13 -0.00678 -0.13161 -0.21710
F14 -0.00252 0.00270 -0.00183
F15 -0.00033 0.00134 -0.00099
F16 -0.00094 -0.00253 -0.00131
F17 -0.00178 0.00010 0.00510
F18 0.00194 0.00484 -0.00193
F19 0.00066 0.00327 -0.00288
F20 0.00128 -0.00058 0.00433
F21 0.00272 0.00514 -0.00362
F22 0.00059 -0.00048 0.00282
F23 -0.00168 -0.00314 -0.00291
F24 0.00054 0.00066 0.00240
F25 -0.00052 -0.00022 0.00159
F26 -0.00076 -0.00053 0.00341
F27 0.01481 -0.00479 0.01020
F28 0.00008 -0.00266 0.00084
F29 0.00078 0.00074 0.00115
F30 -0.01179 -0.00515 0.00763
F31 0.00049 0.00308 0.00223
F32 -0.00052 -0.00030 0.00477
F33 -0.00232 0.00307 0.00635
F34 0.00020 -0.00241 0.01195
F35 0.00102 0.00065 -0.00265
F36 0.00003 0.00139 0.00049
S1 -0.00222 -0.00083 0.00197
S2 -0.00260 0.00043 -0.00269
S3 -0.00074 0.00361 -0.00257
S4 0.00090 0.00120 0.00209
S5 0.00222 0.00073 -0.00192
S6 0.00260 -0.00232 0.00119
Ca1 -0.00069 0.00569 -0.00042
Ca2 0.00045 0.00260 0.00569
Ca3 0.00044 -0.00138 -0.00766
Ca4 0.00465 -0.00178 -0.00800
Ca5 -0.00164 -0.00560 0.00442
Ca6 -0.00498 -0.00950 0.00079
Sc1 0.00068 -0.00182 -0.00983
Sc2 -0.00401 -0.00701 0.01032
Sc3 0.00608 0.01363 0.01410
Sc4 0.00303 -0.00765 0.00518
Cr1 0.00014 -0.00360 -0.00417
Cr2 -0.00132 0.00328 0.00383
Cr3 0.00004 0.00103 -0.01304
Cr4 0.00651 0.09275 0.16307

F13 moved by -0.00208 -0.00369 -0.01439; energy -67663.687376
F1 0.01521 0.00361 -0.00702
F2 -0.00748 -0.00627 -0.00012
F3 -0.00014 0.00057 -0.00012
F4 -0.00040 0.00486 0.00479
F5 0.00052 0.00060 0.00687
F6 -0.00001 -0.00084 0.00055
F7 0.00863 -0.01299 0.00631
F8 -0.01050 -0.00823 0.00746
F9 -0.00025 -0.00217 0.00057
F10 -0.00107 -0.00201 0.00031
F11 0.00083 -0.01912 -0.01841
F12 0.00084 -0.00322 0.00246
F13 0.00440 0.12324 0.20360
F14 0.00157 -0.00353 0.00269
F15 0.00035 -0.00213 -0.00054
F16 0.00199 0.00312 -0.00002
F17 -0.00124 -0.00018 -0.00361
F18 0.00211 -0.00414 0.00125
F19 0.00097 -0.00089 0.00058
F20 -0.00124 -0.00050 -0.00324
F21 0.00012 -0.00319 0.00220
F22 0.00084 0.00037 -0.00228
F23 0.00134 -0.00014 0.00346
F24 0.00050 -0.00037 -0.00215
F25 0.00113 -0.00054 -0.00167
F26 0.00042 0.00083 -0.00328
F27 -0.01324 0.00505 -0.01089
F28 -0.00186 0.00258 0.00090
F29 -0.00076 0.00027 -0.00170
F30 0.01160 0.00492 -0.00600
F31 -0.00262 -0.00200 -0.00289
F32 -0.00033 0.00129 -0.00480
F33 0.00197 -0.00157 -0.00570
F34 0.00008 0.00216 -0.00938
F35 -0.00079 -0.00115 0.00169
F36 -0.00073 0.00006 -0.00150
S1 -0.00194 -0.00065 0.00154
S2 -0.00256 0.00036 -0.00308
S3 -0.00120 0.00305 -0.00356
S4 0.00081 0.00139 0.00239
S5 0.00238 -0.00073 -0.00148
S6 0.00260 -0.00224 0.00267
Ca1 0.00131 -0.00325 0.00008
Ca2 -0.00109 -0.00412 -0.00803
Ca3 0.00166 -0.00168 0.00637
Ca4 -0.00262 0.00294 0.00743
Ca5 -0.00198 0.00463 -0.00181
Ca6 0.00406 0.00513 0.00192
Sc1 -0.00019 0.00058 0.00928
Sc2 0.00071 0.00550 -0.00818
Sc3 -0.00373 -0.01296 -0.01607
Sc4 -0.00083 0.01073 -0.00593
Cr1 0.00170 0.00404 0.00230
Cr2 0.00113 -0.00616 -0.00397
Cr3 -0.00189 -0.00173 0.00869
Cr4 -0.01092 -0.08318 -0.15095

F14 moved by 0.01500 0.00000 0.00000; energy -67663.687522
F1 -0.00318 -0.00150 0.00030
F2 0.00834 0.01054 -0.00926
F3 -0.00008 -0.00041 0.00124
F4 0.00068 0.00935 0.01159
F5 -0.00004 0.00193 -0.00081
F6 0.01235 -0.00880 -0.01577
F7 0.00048 -0.00115 -0.00013
F8 0.00068 0.00043 -0.00007
F9 0.01055 0.00426 0.01065
F10 -0.00027 -0.00133 0.00073
F11 -0.00017 -0.00015 0.00066
F12 0.00255 0.00012 -0.00010
F13 -0.00012 -0.00212 -0.00213
F14 -0.20983 -0.01187 -0.02466
F15 -0.00014 -0.00065 -0.00050
F16 0.00021 0.00055 -0.00083
F17 -0.00169 -0.00001 0.00111
F18 0.00728 -0.01379 0.00514
F19 -0.00196 0.00222 -0.00222
F20 0.00031 -0.00052 0.00066
F21 0.06350 -0.00455 -0.00630
F22 0.00038 -0.00006 0.00031
F23 -0.00026 -0.00157 0.00008
F24 0.00051 0.00024 0.00043
F25 0.00124 -0.00025 -0.00011
F26 -0.00036 0.00005 0.00036
F27 -0.00045 0.00046 -0.00069
F28 -0.00088 0.00026 0.00062
F29 0.00010 0.00059 -0.00042
F30 0.00102 0.00055 0.00072
F31 0.00093 0.00076 -0.00037
F32 -0.00052 0.00050 0.00145
F33 -0.00260 0.00063 0.00277
F34 0.00097 -0.00213 0.00388
F35 0.00373 0.00122 -0.00049
F36 -0.00045 0.00203 0.00004
S1 -0.00249 -0.00093 0.00060
S2 -0.00254 0.00039 -0.00281
S3 -0.00176 0.00342 -0.00287
S4 0.00060 0.00112 0.00178
S5 0.00327 0.00091 -0.00174
S6 0.00274 -0.00228 0.00176
Ca1 -0.00014 0.00118 -0.00024
Ca2 0.00120 0.00192 -0.00006
Ca3 0.00177 -0.00251 0.00216
Ca4 0.00083 0.00045 -0.00080
Ca5 -0.00027 -0.00118 0.00346
Ca6 -0.00004 -0.00275 0.00163
Sc1 0.00081 -0.00130 -0.00293
Sc2 0.11146 0.01443 0.02496
Sc3 0.00271 -0.00055 0.00026
Sc4 -0.00020 0.00750 0.00042
Cr1 -0.00810 0.00102 0.00235
Cr2 0.00079 -0.00680 -0.00313
Cr3 -0.00057 -0.00001 -0.00345
Cr4 -0.00267 0.00009 0.00072

F14 moved by -0.01500 0.00000 0.00000; energy -67663.687586
F1 0.00159 0.00038 0.00090
F2 -0.00770 -0.00942 0.00828
F3 -0.00013 0.00005 0.00105
F4 -0.00017 -0.00873 -0.01148
F5 0.00088 -0.00046 0.00055
F6 -0.01245 0.00962 0.01729
F7 -0.00035 -0.00040 -0.00004
F8 0.00090 0.00006 0.00028
F9 -0.01003 -0.00379 -0.00878
F10 -0.00147 -0.00084 0.00076
F11 -0.00029 -0.00025 0.00086
F12 -0.00107 -0.00112 0.00205
F13 -0.00174 0.00213 0.00127
F14 0.19888 0.01008 0.02345
F15 0.00016 -0.00016 -0.00099
F16 0.00084 0.00008 -0.00054
F17 -0.00133 -0.00008 0.00037
F18 -0.00327 0.01414 -0.00570
F19 0.00357 0.00019 -0.00008
F20 -0.00028 -0.00058 0.00040
F21 -0.06113 0.00633 0.00515
F22 0.00104 -0.00005 0.00021
F23 -0.00008 -0.00168 0.00048
F24 0.00053 0.00005 -0.00017
F25 -0.00060 -0.00050 0.00001
F26 0.00001 0.00024 -0.00023
F27 0.00171 -0.00007 -0.00024
F28 -0.00089 -0.00034 0.00107
F29 -0.00012 0.00044 -0.00014
F30 -0.00101 -0.00064 0.00086
F31 -0.00303 0.00033 -0.00030
F32 -0.00033 0.00049 -0.00142
F33 0.00222 0.00084 -0.00193
F34 -0.00066 0.00189 -0.00123
F35 -0.00349 -0.00172 -0.00048
F36 -0.00025 -0.00054 -0.00100
S1 -0.00164 -0.00054 0.00289
S2 -0.00262 0.00039 -0.00295
S3 -0.00022 0.00326 -0.00328
S4 0.00110 0.00148 0.00269
S5 0.00136 -0.00091 -0.00165
S6 0.00246 -0.00228 0.00209
Ca1 0.00076 0.00125 -0.00003
Ca2 -0.00295 -0.00122 -0.00140
Ca3 0.00037 -0.00052 -0.00335
Ca4 0.00115 0.00073 0.00025
Ca5 -0.00409 -0.00057 -0.00074
Ca6 -0.00082 -0.00159 0.00102
Sc1 -0.00033 0.00000 0.00226
Sc2 -0.10274 -0.01448 -0.02031
Sc3 -0.00055 0.00105 -0.00204
Sc4 0.00244 -0.00435 -0.00121
Cr1 0.00988 -0.00062 -0.00413
Cr2 -0.00094 0.00382 0.00274
Cr3 -0.00127 -0.00064 -0.00087
Cr4 -0.00167 -0.00024 -0.00257

F14 moved by 0.00099 0.01497 -0.00001; energy -67663.688730
F1 0.00084 0.00681 -0.00133
F2 0.00322 -0.00005 -0.00090
F3 -0.00031 0.00094 0.00113
F4 0.00459 0.00176 0.00619
F5 0.00065 0.00202 0.00043
F6 -0.00600 -0.00211 0.00400
F7 -0.00085 0.00213 -0.00054
F8 0.00105 0.00196 0.00045
F9 0.00674 -0.00090 0.00845
F10 -0.00075 -0.00073 0.00120
F11 -0.00012 0.00114 0.00131
F12 0.00128 0.00153 -0.00147
F13 -0.00186 0.00331 0.00195
F14 -0.02387 -0.04525 0.00080
F15 0.00010 0.00060 -0.00235
F16 -0.00059 0.00240 -0.00119
F17 -0.00140 0.00052 -0.00044
F18 -0.00427 -0.00048 -0.00225
F19 -0.00112 0.00480 -0.00374
F20 -0.00014 -0.00017 -0.00011
F21 0.01064 -0.00622 -0.00020
F22 0.00063 0.00044 -0.00058
F23 0.00095 0.00130 0.00097
F24 0.00047 0.00000 -0.00017
F25 -0.00076 -0.00129 0.00102
F26 -0.00016 -0.00006 -0.00035
F27 0.00033 0.00089 0.00013
F28 -0.00013 0.00160 0.00047
F29 0.00147 -0.00059 0.00060
F30 0.00033 0.00033 0.00119
F31 -0.00147 -0.00268 -0.00127
F32 -0.00048 -0.00004 0.00106
F33 -0.00016 -0.00137 -0.00461
F34 -0.00008 0.00171 -0.00177
F35 0.00336 0.00351 0.00073
F36 -0.00039 0.00234 -0.00005
S1 -0.00215 -0.00137 0.00036
S2 -0.00250 0.00022 -0.00262
S3 -0.00181 0.00422 -0.00337
S4 0.00081 0.00103 0.00159
S5 0.00333 0.00132 -0.00145
S6 0.00273 -0.00245 0.00144
Ca1 0.00043 -0.00217 -0.00086
Ca2 -0.00336 0.01183 -0.00179
Ca3 -0.00007 -0.00199 0.00318
Ca4 0.00102 -0.00078 0.00066
Ca5 0.00078 0.01288 0.00029
Ca6 -0.00048 -0.00512 0.00341
Sc1 0.00051 0.00283 0.00042
Sc2 0.01189 0.02119 0.00232
Sc3 -0.00016 -0.00913 -0.00141
Sc4 0.00172 -0.00489 0.00164
Cr1 -0.00106 0.00358 -0.00556
Cr2 -0.00067 -0.00460 -0.00428
Cr3 -0.00111 -0.00190 0.00046
Cr4 -0.00137 -0.00482 -0.00321

F14 moved by -0.00099 -0.01497 0.00001; energy -67663.688736
F1 -0.00240 -0.00776 0.00246
F2 -0.00261 0.00080 0.00023
F3 0.00011 -0.00132 0.00117
F4 -0.00389 -0.00141 -0.00633
F5 0.00022 -0.00059 -0.00065
F6 0.00571 0.00331 -0.00200
F7 0.00099 -0.00369 0.00038
F8 0.00052 -0.00149 -0.00022
F9 -0.00629 0.00152 -0.00653
F10 -0.00100 -0.00140 0.00030
F11 -0.00035 -0.00155 0.00021
F12 0.00017 -0.00254 0.00346
F13 -0.00005 -0.00330 -0.00281
F14 0.02501 0.04575 0.00030
F15 -0.00008 -0.00140 0.00088
F16 0.00164 -0.00178 -0.00018
F17 -0.00162 -0.00062 0.00194
F18 0.00840 0.00128 0.00159
F19 0.00279 -0.00247 0.00151
F20 0.00018 -0.00093 0.00118
F21 -0.00786 0.00825 -0.00131
F22 0.00079 -0.00055 0.00109
F23 -0.00127 -0.00457 -0.00042
F24 0.00057 0.00028 0.00042
F25 0.00137 0.00054 -0.00110
F26 -0.00018 0.00036 0.00048
F27 0.00095 -0.00050 -0.00106
F28 -0.00162 -0.00170 0.00122
F29 -0.00146 0.00161 -0.00114
F30 -0.00034 -0.00044 0.00039
F31 -0.00065 0.00376 0.00062
F32 -0.00037 0.00104 -0.00106
F33 -0.00023 0.00285 0.00534
F34 0.00037 -0.00198 0.00446
F35 -0.00321 -0.00406 -0.00172
F36 -0.00031 -0.00088 -0.00093
S1 -0.00200 -0.00009 0.00316
S2 -0.00266 0.00057 -0.00315
S3 -0.00012 0.00245 -0.00275
S4 0.00090 0.00157 0.00289
S5 0.00127 -0.00133 -0.00195
S6 0.00247 -0.00211 0.00242
Ca1 0.00020 0.00459 0.00061
Ca2 0.00203 -0.01141 0.00042
Ca3 0.00213 -0.00100 -0.00442
Ca4 0.00095 0.00198 -0.00120
Ca5 -0.00550 -0.01533 0.00258
Ca6 -0.00037 0.00082 -0.00081
Sc1 -0.00003 -0.00411 -0.00102
Sc2 -0.01559 -0.02309 -0.00020
Sc3 0.00227 0.00960 -0.00040
Sc4 0.00047 0.00795 -0.00247
Cr1 0.00294 -0.00321 0.00367
Cr2 0.00048 0.00175 0.00392
Cr3 -0.00071 0.00126 -0.00480
Cr4 -0.00294 0.00471 0.00133

F14 moved by 0.00208 0.00369 0.01439; energy -67663.688678
F1 -0.00182 -0.00260 -0.00072
F2 0.00198 0.00365 -0.00579
F3 -0.00005 -0.00083 0.00148
F4 0.00662 0.00755 0.00819
F5 0.00018 0.00199 -0.00147
F6 -0.00853 0.00136 0.00075
F7 0.00000 -0.00043 -0.00038
F8 0.00100 0.00057 -0.00040
F9 0.01023 0.00488 0.00842
F10 -0.00048 0.00107 0.00146
F11 -0.00031 0.00004 0.00110
F12 0.00121 -0.00045 -0.00003
F13 -0.00104 -0.00030 -0.00211
F14 -0.05464 -0.01129 -0.04597
F15 0.00006 -0.00067 -0.00078
F16 0.00025 0.00055 -0.00096
F17 -0.00162 -0.00053 0.00177
F18 0.00515 -0.00631 -0.00019
F19 -0.00013 0.00152 -0.00238
F20 0.00022 -0.00099 0.00110
F21 0.00992 -0.00174 -0.00364
F22 0.00066 -0.00069 0.00075
F23 -0.00025 -0.00147 -0.00032
F24 0.00098 -0.00087 0.00105
F25 -0.00024 -0.00004 0.00171
F26 -0.00067 -0.00065 0.00147
F27 -0.00005 0.00118 -0.00031
F28 -0.00077 -0.00036 0.00052
F29 0.00080 0.00090 0.00137
F30 0.00073 0.00072 0.00090
F31 -0.00031 -0.00044 0.00005
F32 -0.00046 0.00088 0.00317
F33 -0.00062 -0.00119 0.00921
F34 0.00037 -0.00173 0.00295
F35 0.00128 0.00053 -0.00160
F36 -0.00034 0.00207 0.00027
S1 -0.00295 -0.00136 0.00471
S2 -0.00257 0.00045 -0.00247
S3 0.00016 0.00317 -0.00333
S4 0.00068 0.00100 0.00260
S5 0.00176 -0.00015 -0.00345
S6 0.00248 -0.00259 0.00126
Ca1 0.00014 0.00036 -0.00015
Ca2 0.00063 0.00179 0.00836
Ca3 0.00213 0.00108 -0.00046
Ca4 0.00086 0.00130 -0.00179
Ca5 -0.00194 0.00034 0.01050
Ca6 -0.00031 -0.00183 0.00151
Sc1 0.00014 -0.00168 -0.00840
Sc2 0.03221 0.00682 0.02087
Sc3 0.00184 0.00001 0.00171
Sc4 0.00069 0.00391 0.00202
Cr1 -0.00210 -0.00100 -0.00624
Cr2 -0.00016 -0.00730 -0.00389
Cr3 -0.00084 0.00164 -0.00400
Cr4 -0.00195 -0.00186 -0.00003

F14 moved by -0.00208 -0.00369 -0.01439; energy -67663.688668
F1 0.00025 0.00154 0.00192
F2 -0.00143 -0.00283 0.00509
F3 -0.00016 0.00047 0.00082
F4 -0.00576 -0.00695 -0.00814
F5 0.00067 -0.00053 0.00121
F6 0.00837 -0.00029 0.00122
F7 0.00013 -0.00110 0.00021
F8 0.00059 -0.00008 0.00062
F9 -0.00999 -0.00446 -0.00661
F10 -0.00127 -0.00324 0.00004
F11 -0.00016 -0.00044 0.00041
F12 0.00025 -0.00054 0.00196
F13 -0.00085 0.00030 0.00123
F14 0.05337 0.01034 0.04764
F15 -0.00004 -0.00013 -0.00072
F16 0.00080 0.00008 -0.00040
F17 -0.00140 0.00043 -0.00028
F18 -0.00111 0.00701 -0.00053
F19 0.00175 0.00088 0.00008
F20 -0.00019 -0.00011 -0.00004
F21 -0.00702 0.00366 0.00217
F22 0.00077 0.00058 -0.00022
F23 -0.00007 -0.00177 0.00088
F24 0.00005 0.00117 -0.00080
F25 0.00084 -0.00072 -0.00179
F26 0.00034 0.00096 -0.00136
F27 0.00131 -0.00078 -0.00062
F28 -0.00099 0.00027 0.00118
F29 -0.00080 0.00012 -0.00193
F30 -0.00072 -0.00082 0.00066
F31 -0.00179 0.00154 -0.00069
F32 -0.00039 0.00010 -0.00317
F33 0.00023 0.00277 -0.00871
F34 -0.00007 0.00145 -0.00025
F35 -0.00103 -0.00100 0.00065
F36 -0.00036 -0.00057 -0.00125
S1 -0.00122 -0.00014 -0.00114
S2 -0.00258 0.00034 -0.00330
S3 -0.00209 0.00350 -0.00280
S4 0.00103 0.00160 0.00188
S5 0.00284 0.00014 0.00003
S6 0.00272 -0.00197 0.00260
Ca1 0.00048 0.00207 -0.00014
Ca2 -0.00161 -0.00158 -0.00941
Ca3 -0.00007 -0.00412 -0.00080
Ca4 0.00111 -0.00013 0.00127
Ca5 -0.00167 -0.00127 -0.00791
Ca6 -0.00053 -0.00250 0.00115
Sc1 0.00035 0.00041 0.00786
Sc2 -0.03514 -0.00840 -0.01927
Sc3 0.00029 0.00047 -0.00350
Sc4 0.00152 -0.00087 -0.00281
Cr1 0.00397 0.00138 0.00438
Cr2 -0.00001 0.00433 0.00353
Cr3 -0.00098 -0.00230 -0.00035
Cr4 -0.00236 0.00170 -0.00179

F15 moved by 0.01500 0.00000 0.00000; energy -67663.688490
F1 -0.00081 -0.00065 0.00046
F2 0.00038 0.00067 -0.00058
F3 0.00027 -0.00082 0.00036
F4 0.00019 0.00110 0.00078
F5 0.00014 0.00046 0.00069
F6 -0.00012 0.00072 0.00059
F7 0.00287 -0.00878 -0.00472
F8 0.00236 0.00210 0.00169
F9 0.00027 0.00046 0.00077
F10 -0.00084 -0.00091 0.00034
F11 0.00661 -0.00126 -0.00007
F12 0.02178 0.00348 -0.00590
F13 -0.00064 -0.00044 -0.00073
F14 -0.00063 -0.00032 0.00046
F15 -0.07906 -0.00418 0.01691
F16 0.00080 0.00008 -0.00070
F17 0.00425 0.00272 -0.01191
F18 0.00048 0.00450 -0.00139
F19 0.00756 -0.00529 0.01773
F20 0.00132 -0.00045 0.00102
F21 0.00167 0.00116 -0.00072
F22 -0.00033 0.00024 0.00016
F23 -0.00276 -0.00361 -0.00113
F24 0.00031 0.00096 -0.00022
F25 0.00046 -0.00032 -0.00026
F26 -0.00048 -0.00136 0.00090
F27 0.00175 -0.00015 -0.00009
F28 -0.00097 -0.00038 0.00059
F29 -0.00021 0.00046 -0.00045
F30 -0.00075 -0.00035 0.00109
F31 -0.00099 0.00073 -0.00041
F32 -0.00051 0.00072 -0.00046
F33 -0.00029 0.00077 0.00017
F34 0.00052 0.00023 0.00013
F35 0.00345 0.00018 -0.00293
F36 -0.00120 0.01140 -0.00143
S1 -0.00065 -0.00150 0.00072
S2 -0.00245 0.00113 -0.00228
S3 -0.00137 0.00214 -0.00235
S4 0.00118 0.00154 0.00234
S5 0.00259 0.00007 -0.00130
S6 0.00235 -0.00226 0.00185
Ca1 -0.00001 0.00205 0.00161
Ca2 -0.00045 -0.00016 -0.00009
Ca3 0.00101 -0.00166 -0.00051
Ca4 0.00896 -0.00310 0.00581
Ca5 -0.00507 -0.00087 0.00148
Ca6 0.01125 0.00074 0.00079
Sc1 0.00108 -0.00071 0.00045
Sc2 -0.00131 -0.00264 0.00130
Sc3 0.00201 0.00087 -0.00198
Sc4 0.02127 0.00329 -0.01738
Cr1 0.00082 -0.00015 -0.00021
Cr2 0.00051 -0.00433 -0.00215
Cr3 -0.00243 -0.00155 0.00257
Cr4 -0.00600 0.00320 -0.00145

F15 moved by -0.01500 0.00000 0.00000; energy -67663.688475
F1 -0.00076 -0.00038 0.00072
F2 0.00019 0.00017 -0.00015
F3 -0.00047 0.00045 0.00196
F4 0.00046 -0.00066 -0.00090
F5 0.00072 0.00099 -0.00093
F6 -0.00012 0.00036 0.00133
F7 -0.00283 0.00726 0.00451
F8 -0.00079 -0.00167 -0.00153
F9 0.00024 0.00011 0.00123
F10 -0.00090 -0.00125 0.00116
F11 -0.00712 0.00068 0.00161
F12 -0.01997 -0.00424 0.00744
F13 -0.00125 0.00044 -0.00015
F14 -0.00032 -0.00053 0.00036
F15 0.08193 0.00386 -0.01764
F16 0.00025 0.00056 -0.00067
F17 -0.00734 -0.00287 0.01369
F18 0.00355 -0.00390 0.00076
F19 -0.00594 0.00778 -0.02036
F20 -0.00132 -0.00066 0.00004
F21 0.00115 0.00074 -0.00074
F22 0.00177 -0.00036 0.00036
F23 0.00246 0.00037 0.00171
F24 0.00072 -0.00068 0.00047
F25 0.00015 -0.00043 0.00018
F26 0.00015 0.00169 -0.00080
F27 -0.00047 0.00054 -0.00084
F28 -0.00079 0.00029 0.00111
F29 0.00022 0.00056 -0.00010
F30 0.00074 0.00025 0.00048
F31 -0.00112 0.00036 -0.00024
F32 -0.00034 0.00027 0.00046
F33 -0.00010 0.00073 0.00052
F34 -0.00024 -0.00050 0.00258
F35 -0.00336 -0.00070 0.00208
F36 0.00060 -0.00993 0.00046
S1 -0.00355 0.00005 0.00282
S2 -0.00272 -0.00035 -0.00348
S3 -0.00056 0.00455 -0.00379
S4 0.00052 0.00105 0.00216
S5 0.00201 -0.00008 -0.00212
S6 0.00284 -0.00230 0.00199
Ca1 0.00064 0.00035 -0.00192
Ca2 -0.00036 0.00018 -0.00086
Ca3 0.00106 -0.00136 -0.00073
Ca4 -0.00709 0.00426 -0.00630
Ca5 0.00146 -0.00011 0.00118
Ca6 -0.01489 -0.00565 0.00171
Sc1 -0.00061 -0.00057 -0.00103
Sc2 -0.00197 0.00125 0.00089
Sc3 0.00008 -0.00041 0.00021
Sc4 -0.01912 -0.00014 0.01623
Cr1 0.00100 0.00054 -0.00165
Cr2 -0.00069 0.00141 0.00179
Cr3 0.00062 0.00092 -0.00698
Cr4 0.00175 -0.00331 -0.00034

F15 moved by 0.00099 0.01497 -0.00001; energy -67663.688628
F1 -0.00082 -0.00034 0.00071
F2 0.00063 0.00177 -0.00119
F3 0.00027 -0.00188 0.00081
F4 -0.00008 0.00396 0.00174
F5 0.00080 0.00086 0.00172
F6 0.00009 0.00092 -0.00013
F7 -0.00514 0.00178 0.00823
F8 0.00045 -0.00019 0.00170
F9 0.00007 0.00079 0.00025
F10 -0.00076 -0.00068 0.00093
F11 -0.00303 0.00111 0.00154
F12 0.00870 -0.00321 -0.00062
F13 -0.00108 0.00137 0.00102
F14 -0.00074 0.00059 -0.00009
F15 -0.00928 -0.06001 0.03444
F16 0.00097 -0.00057 -0.00011
F17 0.00098 -0.00237 -0.00240
F18 0.00284 0.00674 -0.00669
F19 -0.00449 -0.00290 -0.00603
F20 -0.00179 -0.00142 -0.00114
F21 0.00165 0.00221 -0.00131
F22 0.00107 -0.00079 -0.00103
F23 -0.00140 -0.00455 -0.00035
F24 0.00062 0.00050 -0.00073
F25 0.00110 0.00059 -0.00041
F26 0.00057 0.00333 -0.00240
F27 0.00096 0.00141 -0.00028
F28 -0.00112 -0.00069 0.00107
F29 -0.00077 0.00155 -0.00074
F30 -0.00041 0.00106 0.00097
F31 -0.00112 0.00150 -0.00068
F32 -0.00032 0.00240 -0.00161
F33 -0.00009 0.00108 -0.00045
F34 0.00027 0.00007 0.00066
F35 0.00202 0.00005 -0.00255
F36 0.00709 0.02361 -0.00190
S1 -0.00338 -0.00065 0.00233
S2 -0.00227 0.00115 -0.00189
S3 -0.00037 0.00360 -0.00374
S4 0.00117 0.00124 0.00158
S5 0.00189 -0.00086 -0.00163
S6 0.00244 -0.00298 0.00181
Ca1 -0.00005 0.00314 -0.00043
Ca2 -0.00058 -0.00179 0.00000
Ca3 0.00139 -0.00187 0.00105
Ca4 -0.00174 0.01686 -0.01365
Ca5 -0.00184 -0.00171 0.00314
Ca6 0.00407 0.01024 -0.00151
Sc1 -0.00075 -0.00442 0.00229
Sc2 -0.00144 -0.00702 0.00306
Sc3 0.00114 0.00220 -0.00414
Sc4 0.00197 0.01860 -0.00477
Cr1 0.00086 -0.00154 0.00038
Cr2 0.00045 -0.01154 -0.00360
Cr3 -0.00118 0.00135 0.00020
Cr4 -0.00030 -0.00368 -0.00345

F15 moved by -0.00099 -0.01497 0.00001; energy -67663.688634
F1 -0.00076 -0.00069 0.00048
F2 -0.00004 -0.00092 0.00045
F3 -0.00047 0.00150 0.00150
F4 0.00073 -0.00354 -0.00186
F5 0.00005 0.00061 -0.00199
F6 -0.00032 0.00016 0.00203
F7 0.00537 -0.00335 -0.00855
F8 0.00113 0.00070 -0.00148
F9 0.00045 -0.00023 0.00176
F10 -0.00098 -0.00147 0.00059
F11 0.00261 -0.00149 -0.00004
F12 -0.00728 0.00213 0.00254
F13 -0.00081 -0.00136 -0.00189
F14 -0.00023 -0.00145 0.00091
F15 0.00939 0.06039 -0.03747
F16 0.00008 0.00121 -0.00125
F17 -0.00396 0.00231 0.00381
F18 0.00124 -0.00598 0.00584
F19 0.00621 0.00515 0.00387
F20 0.00185 0.00032 0.00222
F21 0.00119 -0.00032 -0.00016
F22 0.00034 0.00068 0.00156
F23 0.00109 0.00134 0.00094
F24 0.00041 -0.00019 0.00098
F25 -0.00049 -0.00134 0.00033
F26 -0.00091 -0.00303 0.00252
F27 0.00028 -0.00101 -0.00066
F28 -0.00064 0.00061 0.00063
F29 0.00078 -0.00054 0.00020
F30 0.00043 -0.00115 0.00060
F31 -0.00098 -0.00041 0.00004
F32 -0.00053 -0.00142 0.00163
F33 -0.00031 0.00042 0.00114
F34 0.00002 -0.00034 0.00204
F35 -0.00190 -0.00055 0.00169
F36 -0.00812 -0.02293 0.00103
S1 -0.00080 -0.00082 0.00119
S2 -0.00289 -0.00036 -0.00386
S3 -0.00157 0.00308 -0.00240
S4 0.00054 0.00135 0.00289
S5 0.00271 0.00086 -0.00177
S6 0.00276 -0.00159 0.00204
Ca1 0.00067 -0.00074 0.00012
Ca2 -0.00023 0.00180 -0.00094
Ca3 0.00068 -0.00116 -0.00229
Ca4 0.00395 -0.01596 0.01401
Ca5 -0.00179 0.00081 -0.00053
Ca6 -0.00504 -0.01452 0.00421
Sc1 0.00125 0.00314 -0.00289
Sc2 -0.00184 0.00558 -0.00082
Sc3 0.00098 -0.00178 0.00235
Sc4 0.00019 -0.01563 0.00455
Cr1 0.00095 0.00193 -0.00226
Cr2 -0.00065 0.00870 0.00331
Cr3 -0.00065 -0.00201 -0.00453
Cr4 -0.00401 0.00349 0.00163

F15 moved by 0.00208 0.00369 0.01439; energy -67663.688018
F1 -0.00053 0.00107 0.00217
F2 -0.00009 -0.00056 0.00108
F3 -0.00076 0.00190 0.00385
F4 0.00052 -0.00056 -0.00175
F5 0.00061 0.00233 -0.00185
F6 -0.00057 -0.00019 0.00303
F7 -0.00988 0.01441 0.00271
F8 0.00137 0.00178 -0.00126
F9 0.00095 -0.00099 0.00336
F10 -0.00059 -0.00164 0.00303
F11 0.00285 -0.00292 -0.00477
F12 -0.00737 -0.00316 -0.00623
F13 -0.00123 0.00092 -0.00044
F14 -0.00033 -0.00172 0.00064
F15 0.00345 0.01755 -0.15173
F16 0.00051 0.00156 0.00078
F17 -0.01322 -0.00353 0.01022
F18 0.00215 -0.01158 0.00005
F19 0.02121 -0.00875 0.01523
F20 0.00273 -0.00060 0.00378
F21 0.00119 -0.00064 -0.00113
F22 0.00036 -0.00006 0.00352
F23 0.00310 0.00415 0.00575
F24 0.00061 -0.00165 0.00070
F25 -0.00093 -0.00079 0.00123
F26 -0.00161 -0.00652 0.00444
F27 -0.00070 0.00110 -0.00173
F28 -0.00128 0.00173 0.00351
F29 0.00122 -0.00023 0.00116
F30 0.00091 0.00066 -0.00055
F31 -0.00087 -0.00055 0.00068
F32 -0.00055 0.00054 -0.00172
F33 -0.00050 0.00057 0.00224
F34 -0.00037 -0.00090 0.00481
F35 -0.01244 -0.00208 0.01151
F36 -0.00140 -0.00021 -0.00679
S1 -0.00295 -0.00085 0.00197
S2 -0.00157 0.00295 -0.00125
S3 -0.00091 0.00361 -0.00388
S4 0.00233 0.00110 0.00103
S5 0.00240 -0.00066 -0.00074
S6 0.00141 -0.00316 0.00286
Ca1 0.00074 -0.00210 -0.00817
Ca2 -0.00044 0.00083 -0.00297
Ca3 0.00066 -0.00106 -0.00572
Ca4 0.00390 -0.00372 0.01731
Ca5 -0.00205 0.00690 0.00118
Ca6 0.00914 -0.00101 0.02006
Sc1 0.00197 0.00321 -0.00265
Sc2 -0.00155 0.00524 0.00004
Sc3 -0.00075 -0.00701 -0.00449
Sc4 -0.00244 -0.00090 0.08015
Cr1 0.00055 0.00199 -0.00597
Cr2 -0.00026 -0.00107 0.00455
Cr3 0.00018 0.00053 -0.01035
Cr4 0.00136 -0.00525 0.00747

F15 moved by -0.00208 -0.00369 -0.01439; energy -67663.688015
F1 -0.00105 -0.00212 -0.00099
F2 0.00068 0.00141 -0.00180
F3 0.00056 -0.00228 -0.00157
F4 0.00012 0.00105 0.00168
F5 0.00025 -0.00089 0.00166
F6 0.00033 0.00129 -0.00111
F7 0.01020 -0.01622 -0.00289
F8 0.00021 -0.00128 0.00154
F9 -0.00043 0.00157 -0.00137
F10 -0.00115 -0.00049 -0.00155
F11 -0.00332 0.00259 0.00626
F12 0.00883 0.00212 0.00840
F13 -0.00066 -0.00091 -0.00040
F14 -0.00063 0.00088 0.00019
F15 -0.00546 -0.01863 0.15619
F16 0.00055 -0.00096 -0.00214
F17 0.01000 0.00336 -0.00869
F18 0.00188 0.01237 -0.00065
F19 -0.02016 0.01141 -0.01790
F20 -0.00267 -0.00049 -0.00271
F21 0.00164 0.00255 -0.00033
F22 0.00105 -0.00005 -0.00299
F23 -0.00347 -0.00748 -0.00523
F24 0.00042 0.00193 -0.00046
F25 0.00155 0.00004 -0.00132
F26 0.00125 0.00674 -0.00428
F27 0.00199 -0.00069 0.00082
F28 -0.00048 -0.00183 -0.00181
F29 -0.00122 0.00124 -0.00172
F30 -0.00092 -0.00076 0.00214
F31 -0.00123 0.00165 -0.00133
F32 -0.00030 0.00046 0.00168
F33 0.00011 0.00093 -0.00156
F34 0.00067 0.00063 -0.00211
F35 0.01298 0.00162 -0.01275
F36 0.00076 0.00199 0.00579
S1 -0.00119 -0.00062 0.00152
S2 -0.00357 -0.00212 -0.00449
S3 -0.00104 0.00304 -0.00226
S4 -0.00060 0.00149 0.00345
S5 0.00221 0.00064 -0.00266
S6 0.00377 -0.00140 0.00103
Ca1 -0.00011 0.00457 0.00795
Ca2 -0.00037 -0.00083 0.00201
Ca3 0.00141 -0.00197 0.00447
Ca4 -0.00151 0.00380 -0.01643
Ca5 -0.00160 -0.00792 0.00138
Ca6 -0.01034 -0.00333 -0.01736
Sc1 -0.00146 -0.00447 0.00212
Sc2 -0.00172 -0.00672 0.00213
Sc3 0.00290 0.00756 0.00263
Sc4 0.00687 0.00515 -0.08798
Cr1 0.00127 -0.00162 0.00415
Cr2 0.00010 -0.00196 -0.00497
Cr3 -0.00201 -0.00118 0.00604
Cr4 -0.00571 0.00508 -0.00943

F16 moved by 0.01500 0.00000 0.00000; energy -67663.687818
F1 -0.00588 -0.01335 -0.00419
F2 0.00118 -0.00114 -0.00044
F3 0.00031 0.00487 0.00985
F4 0.00049 -0.00187 -0.00011
F5 0.00587 -0.00985 0.02138
F6 0.00047 -0.00060 -0.00010
F7 0.00125 0.00045 -0.00132
F8 -0.00551 0.00137 0.00527
F9 -0.00020 -0.00069 0.00070
F10 -0.00071 -0.00876 0.00334
F11 -0.00050 0.00040 0.00142
F12 0.00060 -0.00008 0.00002
F13 -0.00161 0.00143 -0.00224
F14 -0.00080 -0.00152 0.00045
F15 0.00028 0.00003 -0.00091
F16 -0.16970 0.08455 -0.08202
F17 -0.00196 0.00035 0.00201
F18 0.00256 -0.00044 -0.00056
F19 0.00055 0.00236 -0.00062
F20 0.00112 0.00008 0.00067
F21 0.00178 0.00009 -0.00060
F22 -0.00090 0.00023 -0.00082
F23 0.01783 0.00859 0.00260
F24 -0.00003 0.00147 0.00056
F25 -0.00045 -0.00099 0.00045
F26 -0.00023 0.00003 0.00012
F27 -0.00049 0.00013 -0.00010
F28 0.01588 0.00039 -0.00857
F29 0.00085 -0.00017 0.00016
F30 0.00084 -0.00017 0.00136
F31 -0.00077 -0.00093 -0.00063
F32 -0.00055 -0.00022 0.00289
F33 -0.00058 -0.00036 -0.00072
F34 0.00105 0.00266 0.00160
F35 0.00614 -0.00785 -0.00802
F36 -0.00021 0.00207 0.00079
S1 -0.00210 -0.00074 0.00204
S2 -0.00239 0.00034 -0.00241
S3 -0.00071 0.00362 -0.00314
S4 0.00112 0.00138 0.00229
S5 0.00224 0.00035 -0.00196
S6 0.00230 -0.00238 0.00119
Ca1 0.03916 -0.01045 0.01514
Ca2 0.00222 0.00123 0.00066
Ca3 -0.00157 0.00118 0.00325
Ca4 0.00077 -0.00046 -0.00119
Ca5 0.00047 0.00136 0.00264
Ca6 -0.00005 -0.00431 -0.00027
Sc1 0.00086 0.00030 -0.00115
Sc2 -0.00242 0.00349 0.00161
Sc3 0.09576 -0.05530 0.05093
Sc4 -0.00599 -0.00181 0.00155
Cr1 0.00078 0.00562 -0.00098
Cr2 0.00052 0.00133 -0.00913
Cr3 0.00120 -0.00639 -0.00533
Cr4 0.00003 -0.00091 0.00058

F16 moved by -0.01500 0.00000 0.00000; energy -67663.687808
F1 0.00415 0.01231 0.00528
F2 -0.00060 0.00198 -0.00029
F3 -0.00042 -0.00531 -0.00764
F4 0.00016 0.00230 0.00000
F5 -0.00490 0.01114 -0.02128
F6 -0.00071 0.00169 0.00202
F7 -0.00109 -0.00201 0.00118
F8 0.00702 -0.00081 -0.00527
F9 0.00074 0.00125 0.00131
F10 -0.00099 0.00677 -0.00189
F11 0.00004 -0.00081 0.00008
F12 0.00089 -0.00091 0.00192
F13 -0.00025 -0.00141 0.00135
F14 -0.00017 0.00067 0.00037
F15 -0.00027 -0.00083 -0.00058
F16 0.16976 -0.08047 0.07788
F17 -0.00106 -0.00045 -0.00052
F18 0.00148 0.00113 -0.00012
F19 0.00103 0.00001 -0.00168
F20 -0.00108 -0.00118 0.00039
F21 0.00106 0.00181 -0.00087
F22 0.00231 -0.00032 0.00137
F23 -0.01800 -0.01172 -0.00186
F24 0.00106 -0.00117 -0.00031
F25 0.00107 0.00025 -0.00054
F26 -0.00011 0.00028 0.00000
F27 0.00174 0.00028 -0.00083
F28 -0.01758 -0.00062 0.01022
F29 -0.00085 0.00119 -0.00071
F30 -0.00082 0.00008 0.00021
F31 -0.00133 0.00204 -0.00001
F32 -0.00030 0.00121 -0.00287
F33 0.00019 0.00187 0.00141
F34 -0.00072 -0.00295 0.00109
F35 -0.00585 0.00749 0.00714
F36 -0.00050 -0.00058 -0.00177
S1 -0.00205 -0.00072 0.00148
S2 -0.00277 0.00045 -0.00336
S3 -0.00123 0.00305 -0.00300
S4 0.00061 0.00121 0.00218
S5 0.00235 -0.00035 -0.00145
S6 0.00289 -0.00218 0.00268
Ca1 -0.04308 0.01402 -0.01699
Ca2 -0.00305 -0.00124 -0.00160
Ca3 0.00367 -0.00419 -0.00446
Ca4 0.00120 0.00165 0.00065
Ca5 -0.00412 -0.00225 0.00001
Ca6 -0.00078 0.00001 0.00295
Sc1 -0.00037 -0.00159 0.00057
Sc2 -0.00085 -0.00492 0.00059
Sc3 -0.08833 0.05105 -0.04842
Sc4 0.00818 0.00484 -0.00243
Cr1 0.00102 -0.00530 -0.00088
Cr2 -0.00068 -0.00422 0.00867
Cr3 -0.00309 0.00574 0.00095
Cr4 -0.00443 0.00073 -0.00238

F16 moved by 0.00099 0.01497 -0.00001; energy -67663.688614
F1 -0.00441 0.01331 0.00110
F2 -0.00013 0.00280 -0.00114
F3 0.00078 -0.00394 0.00025
F4 0.00020 0.00192 -0.00013
F5 -0.00172 0.00625 -0.01087
F6 -0.00038 0.00208 0.00152
F7 0.00091 -0.00400 0.00079
F8 0.00166 -0.00389 -0.00361
F9 -0.00022 0.00241 0.00047
F10 -0.00188 0.00189 -0.00070
F11 -0.00020 -0.00131 0.00006
F12 0.00108 -0.00091 0.00251
F13 0.00039 0.00091 -0.00388
F14 -0.00026 0.00158 0.00009
F15 -0.00021 -0.00125 0.00082
F16 0.07042 -0.06797 0.03743
F17 -0.00158 -0.00066 0.00163
F18 0.00168 0.00240 -0.00022
F19 0.00172 0.00096 0.00075
F20 0.00012 -0.00103 0.00126
F21 0.00104 0.00277 -0.00108
F22 0.00090 -0.00033 0.00191
F23 0.00019 -0.00906 0.00318
F24 0.00048 0.00047 0.00025
F25 0.00101 0.00055 -0.00061
F26 -0.00002 0.00066 0.00025
F27 0.00084 0.00031 -0.00104
F28 -0.00742 -0.00336 0.00607
F29 -0.00086 0.00151 -0.00083
F30 -0.00012 0.00010 0.00014
F31 -0.00110 0.00311 -0.00008
F32 -0.00036 0.00121 -0.00162
F33 0.00000 0.00257 0.00162
F34 0.00107 0.00115 0.00427
F35 -0.00844 0.00585 0.00630
F36 -0.00041 -0.00027 -0.00109
S1 -0.00209 -0.00077 0.00136
S2 -0.00270 0.00068 -0.00330
S3 -0.00101 0.00311 -0.00308
S4 0.00059 0.00153 0.00298
S5 0.00243 -0.00054 -0.00144
S6 0.00267 -0.00238 0.00242
Ca1 0.00056 0.01059 -0.00042
Ca2 -0.00277 -0.00602 -0.00060
Ca3 0.00290 -0.00415 -0.00401
Ca4 0.00102 0.00182 -0.00096
Ca5 -0.00221 -0.00703 -0.00183
Ca6 -0.00032 0.00053 0.00008
Sc1 0.00001 -0.00352 0.00008
Sc2 -0.00120 -0.00659 0.00173
Sc3 -0.05225 0.05308 -0.03495
Sc4 0.00338 0.00415 -0.00639
Cr1 0.00163 -0.00523 0.00042
Cr2 -0.00018 -0.00316 0.00525
Cr3 -0.00163 0.00209 -0.00598
Cr4 -0.00345 0.00306 0.00288

F16 moved by -0.00099 -0.01497 0.00001; energy -67663.688602
F1 0.00300 -0.01467 0.00012
F2 0.00072 -0.00195 0.00041
F3 -0.00095 0.00359 0.00211
F4 0.00045 -0.00146 0.00003
F5 0.00256 -0.00480 0.01058
F6 0.00014 -0.00099 0.00039
F7 -0.00076 0.00244 -0.00096
F8 -0.00010 0.00441 0.00371
F9 0.00072 -0.00182 0.00152
F10 0.00012 -0.00406 0.00220
F11 -0.00026 0.00090 0.00145
F12 0.00039 -0.00009 -0.00056
F13 -0.00230 -0.00091 0.00305
F14 -0.00069 -0.00242 0.00073
F15 0.00023 0.00044 -0.00230
F16 -0.07172 0.06903 -0.04020
F17 -0.00144 0.00056 -0.00013
F18 0.00236 -0.00171 -0.00045
F19 -0.00008 0.00141 -0.00300
F20 -0.00008 -0.00006 -0.00019
F21 0.00179 -0.00086 -0.00038
F22 0.00051 0.00022 -0.00139
F23 -0.00050 0.00578 -0.00264
F24 0.00055 -0.00016 -0.00001
F25 -0.00040 -0.00130 0.00052
F26 -0.00032 -0.00035 -0.00013
F27 0.00042 0.00010 0.00011
F28 0.00565 0.00330 -0.00439
F29 0.00086 -0.00048 0.00028
F30 0.00013 -0.00019 0.00143
F31 -0.00100 -0.00200 -0.00057
F32 -0.00049 -0.00021 0.00161
F33 -0.00040 -0.00107 -0.00094
F34 -0.00080 -0.00143 -0.00159
F35 0.00847 -0.00625 -0.00714
F36 -0.00029 0.00175 0.00011
S1 -0.00206 -0.00070 0.00216
S2 -0.00246 0.00010 -0.00247
S3 -0.00092 0.00356 -0.00306
S4 0.00111 0.00107 0.00152
S5 0.00217 0.00053 -0.00197
S6 0.00252 -0.00217 0.00144
Ca1 0.00037 -0.00820 0.00023
Ca2 0.00198 0.00603 -0.00034
Ca3 -0.00085 0.00110 0.00280
Ca4 0.00096 -0.00063 0.00043
Ca5 -0.00141 0.00601 0.00439
Ca6 -0.00052 -0.00481 0.00256
Sc1 0.00048 0.00223 -0.00062
Sc2 -0.00209 0.00514 0.00045
Sc3 0.05647 -0.05270 0.03448
Sc4 -0.00117 -0.00102 0.00556
Cr1 0.00021 0.00560 -0.00225
Cr2 0.00000 0.00023 -0.00560
Cr3 -0.00019 -0.00279 0.00162
Cr4 -0.00090 -0.00324 -0.00471

F16 moved by 0.00208 0.00369 0.01439; energy -67663.688541
F1 -0.00472 -0.00396 -0.00568
F2 0.00055 0.00016 -0.00130
F3 0.00454 0.00358 0.01044
F4 0.00040 -0.00130 -0.00008
F5 0.00232 -0.00350 0.00819
F6 0.00023 0.00023 -0.00026
F7 -0.00052 -0.00005 0.00051
F8 0.00000 -0.00365 0.01920
F9 -0.00012 0.00020 -0.00004
F10 -0.00056 -0.00495 0.00130
F11 -0.00087 0.00063 0.00282
F12 0.00096 0.00079 0.00165
F13 -0.00172 -0.00197 -0.00142
F14 -0.00060 -0.00054 0.00019
F15 -0.00002 -0.00001 0.00093
F16 -0.07979 0.03649 -0.07311
F17 -0.00183 0.00023 0.00364
F18 0.00202 0.00166 -0.00023
F19 0.00130 0.00289 -0.00019
F20 0.00135 0.00023 0.00149
F21 0.00151 0.00089 -0.00072
F22 -0.00046 0.00160 0.00166
F23 0.00873 0.00245 -0.00149
F24 -0.00002 0.00213 0.00087
F25 0.00011 -0.00069 0.00006
F26 -0.00022 0.00049 0.00063
F27 0.00094 -0.00085 0.00045
F28 0.00360 0.00181 -0.00782
F29 0.00018 0.00020 -0.00022
F30 -0.00083 -0.00097 0.00179
F31 -0.00098 0.00050 -0.00068
F32 -0.00050 -0.00011 0.00254
F33 -0.00026 0.00071 -0.00025
F34 0.00136 0.00285 0.00113
F35 -0.00267 0.00267 -0.00190
F36 0.00018 0.00122 0.00115
S1 -0.00197 -0.00049 0.00227
S2 -0.00267 0.00018 -0.00294
S3 -0.00065 0.00343 -0.00295
S4 0.00127 0.00174 0.00184
S5 0.00174 0.00028 -0.00232
S6 0.00278 -0.00192 0.00143
Ca1 0.01224 -0.00054 0.01251
Ca2 0.00036 0.00007 0.00237
Ca3 0.00066 -0.00265 0.00164
Ca4 0.00119 -0.00052 -0.00386
Ca5 -0.00142 -0.00337 0.00179
Ca6 -0.00112 -0.00532 -0.00378
Sc1 0.00076 -0.00095 -0.00146
Sc2 -0.00187 0.00018 0.00225
Sc3 0.05355 -0.03019 0.04702
Sc4 0.00026 -0.00244 -0.00255
Cr1 0.00092 0.00257 0.00041
Cr2 -0.00031 0.00157 -0.00546
Cr3 -0.00132 -0.00776 -0.00809
Cr4 0.00220 0.00406 -0.00538

F16 moved by -0.00208 -0.00369 -0.01439; energy -67663.688557
F1 0.00310 0.00299 0.00687
F2 0.00003 0.00069 0.00057
F3 -0.00492 -0.00401 -0.00840
F4 0.00025 0.00175 -0.00004
F5 -0.00149 0.00502 -0.00853
F6 -0.00047 0.00085 0.00218
F7 0.00065 -0.00150 -0.00069
F8 0.00162 0.00397 -0.01842
F9 0.00065 0.00036 0.00205
F10 -0.00118 0.00280 0.00021
F11 0.00039 -0.00104 -0.00131
F12 0.00049 -0.00178 0.00027
F13 -0.00017 0.00198 0.00051
F14 -0.00036 -0.00031 0.00062
F15 0.00005 -0.00079 -0.00244
F16 0.07984 -0.03456 0.07144
F17 -0.00118 -0.00033 -0.00216
F18 0.00203 -0.00097 -0.00045
F19 0.00033 -0.00051 -0.00210
F20 -0.00133 -0.00134 -0.00043
F21 0.00132 0.00101 -0.00075
F22 0.00189 -0.00173 -0.00116
F23 -0.00901 -0.00571 0.00203
F24 0.00106 -0.00186 -0.00062
F25 0.00050 -0.00006 -0.00014
F26 -0.00012 -0.00019 -0.00051
F27 0.00033 0.00125 -0.00138
F28 -0.00538 -0.00187 0.00952
F29 -0.00017 0.00082 -0.00032
F30 0.00082 0.00087 -0.00022
F31 -0.00112 0.00059 0.00004
F32 -0.00036 0.00110 -0.00255
F33 -0.00014 0.00079 0.00095
F34 -0.00109 -0.00316 0.00159
F35 0.00289 -0.00315 0.00091
F36 -0.00087 0.00024 -0.00214
S1 -0.00218 -0.00098 0.00125
S2 -0.00249 0.00061 -0.00282
S3 -0.00129 0.00324 -0.00318
S4 0.00043 0.00085 0.00265
S5 0.00287 -0.00029 -0.00108
S6 0.00241 -0.00264 0.00242
Ca1 -0.01188 0.00308 -0.01273
Ca2 -0.00118 -0.00008 -0.00333
Ca3 0.00142 -0.00038 -0.00291
Ca4 0.00078 0.00172 0.00334
Ca5 -0.00220 0.00242 0.00085
Ca6 0.00027 0.00099 0.00642
Sc1 -0.00027 -0.00032 0.00088
Sc2 -0.00141 -0.00163 -0.00004
Sc3 -0.04996 0.02926 -0.04878
Sc4 0.00192 0.00553 0.00180
Cr1 0.00090 -0.00219 -0.00228
Cr2 0.00012 -0.00447 0.00514
Cr3 -0.00049 0.00721 0.00377
Cr4 -0.00646 -0.00417 0.00357

F17 moved by 0.01500 0.00000 0.00000; energy -67663.688579
F1 -0.00110 -0.00066 0.00071
F2 0.00061 0.00076 -0.00074
F3 0.00052 -0.00376 -0.00396
F4 0.00037 -0.00044 -0.00055
F5 0.00027 0.00087 -0.00092
F6 -0.00007 0.00059 0.00083
F7 0.00076 -0.00145 -0.00029
F8 0.00094 0.00101 0.00052
F9 0.00025 0.00039 0.00098
F10 -0.00077 -0.00132 0.00086
F11 0.00436 0.00197 0.00194
F12 0.00214 -0.00071 0.00152
F13 -0.00096 0.00000 -0.00073
F14 -0.00067 -0.00031 0.00029
F15 0.00586 0.00171 -0.01438
F16 0.00007 0.00028 -0.00095
F17 -0.06646 -0.00579 0.01759
F18 0.00201 0.00098 -0.00069
F19 -0.00065 0.00057 -0.00061
F20 0.01035 0.00273 -0.00397
F21 0.00155 0.00110 -0.00092
F22 0.00319 -0.00518 0.02273
F23 -0.00033 -0.00195 -0.00018
F24 -0.00323 0.00367 0.00065
F25 0.00008 -0.00028 0.00011
F26 -0.00025 -0.00229 0.00230
F27 0.00007 0.00028 -0.00062
F28 -0.00012 -0.00015 0.00067
F29 0.00007 0.00040 -0.00006
F30 0.00064 0.00005 0.00053
F31 -0.00074 0.00117 -0.00027
F32 -0.00061 0.00025 0.00045
F33 -0.00059 0.00087 0.00072
F34 -0.00139 0.00288 -0.00768
F35 0.00072 -0.00029 -0.00112
F36 -0.00154 -0.00494 -0.00489
S1 -0.00268 -0.00210 0.00214
S2 -0.00278 0.00117 -0.00315
S3 -0.00124 0.00356 -0.00353
S4 0.00152 0.00213 0.00169
S5 0.00269 -0.00025 -0.00063
S6 0.00228 -0.00209 0.00273
Ca1 -0.00035 0.00265 0.00129
Ca2 0.00021 -0.00130 0.00066
Ca3 -0.00222 -0.00164 -0.00114
Ca4 0.00311 0.00021 -0.00322
Ca5 -0.00190 -0.00053 0.00136
Ca6 0.00908 -0.00103 0.01779
Sc1 0.00252 -0.00058 -0.00125
Sc2 -0.00172 -0.00114 0.00188
Sc3 0.00159 0.00017 -0.00034
Sc4 -0.00054 0.00099 0.00428
Cr1 0.00071 -0.00019 -0.00115
Cr2 0.00013 0.00119 0.00097
Cr3 0.03724 0.00669 -0.02903
Cr4 -0.00280 -0.00092 -0.00125

F17 moved by -0.01500 0.00000 0.00000; energy -67663.688635
F1 -0.00048 -0.00038 0.00046
F2 -0.00002 0.00008 0.00001
F3 -0.00068 0.00335 0.00625
F4 0.00028 0.00088 0.00044
F5 0.00058 0.00059 0.00067
F6 -0.00016 0.00049 0.00107
F7 -0.00063 -0.00010 0.00011
F8 0.00065 -0.00050 -0.00029
F9 0.00027 0.00018 0.00102
F10 -0.00097 -0.00084 0.00064
F11 -0.00479 -0.00244 -0.00055
F12 -0.00064 -0.00029 0.00042
F13 -0.00093 0.00000 -0.00016
F14 -0.00030 -0.00054 0.00053
F15 -0.00574 -0.00246 0.01258
F16 0.00097 0.00036 -0.00042
F17 0.06128 0.00655 -0.01688
F18 0.00203 -0.00028 0.00000
F19 0.00225 0.00181 -0.00167
F20 -0.01040 -0.00392 0.00535
F21 0.00129 0.00080 -0.00055
F22 -0.00177 0.00501 -0.02182
F23 0.00001 -0.00131 0.00073
F24 0.00425 -0.00322 -0.00046
F25 0.00053 -0.00047 -0.00019
F26 -0.00012 0.00252 -0.00212
F27 0.00120 0.00012 -0.00031
F28 -0.00163 0.00006 0.00102
F29 -0.00006 0.00061 -0.00048
F30 -0.00065 -0.00016 0.00104
F31 -0.00136 -0.00008 -0.00037
F32 -0.00025 0.00073 -0.00044
F33 0.00019 0.00063 -0.00003
F34 0.00178 -0.00312 0.01029
F35 -0.00048 -0.00019 0.00015
F36 0.00077 0.00643 0.00391
S1 -0.00147 0.00060 0.00139
S2 -0.00236 -0.00037 -0.00262
S3 -0.00070 0.00310 -0.00261
S4 0.00020 0.00046 0.00279
S5 0.00192 0.00025 -0.00277
S6 0.00290 -0.00247 0.00114
Ca1 0.00096 -0.00020 -0.00155
Ca2 -0.00101 0.00129 -0.00158
Ca3 0.00427 -0.00139 -0.00014
Ca4 0.00047 0.00039 0.00255
Ca5 -0.00173 -0.00044 0.00126
Ca6 -0.00965 -0.00329 -0.01509
Sc1 -0.00195 -0.00072 0.00066
Sc2 -0.00156 -0.00031 0.00034
Sc3 0.00054 0.00031 -0.00144
Sc4 0.00273 0.00207 -0.00501
Cr1 0.00110 0.00057 -0.00071
Cr2 -0.00031 -0.00410 -0.00133
Cr3 -0.03893 -0.00749 0.02528
Cr4 -0.00153 0.00081 -0.00055

F17 moved by 0.00099 0.01497 -0.00001; energy -67663.688639
F1 -0.00102 -0.00095 0.00012
F2 0.00054 0.00117 -0.00118
F3 -0.00203 -0.00453 0.00873
F4 0.00032 0.00206 0.00019
F5 0.00051 0.00065 0.00065
F6 -0.00003 0.00080 0.00053
F7 0.00052 -0.00208 0.00033
F8 0.00054 -0.00082 0.00001
F9 0.00011 0.00079 0.00052
F10 -0.00076 -0.00003 0.00121
F11 0.00081 0.00003 0.00329
F12 0.00051 -0.00126 0.00035
F13 -0.00098 0.00015 -0.00034
F14 -0.00046 0.00015 -0.00025
F15 0.00318 -0.00281 -0.00497
F16 0.00089 -0.00033 -0.00031
F17 -0.01194 -0.05878 0.03524
F18 0.00207 0.00074 -0.00101
F19 0.00063 0.00060 -0.00142
F20 0.00267 -0.00194 -0.00030
F21 0.00119 0.00153 -0.00147
F22 -0.00228 -0.00463 -0.00195
F23 -0.00044 -0.00237 0.00016
F24 0.00096 0.01426 -0.01082
F25 0.00102 0.00132 -0.00020
F26 -0.00065 0.00092 -0.00040
F27 0.00100 0.00066 -0.00017
F28 -0.00082 -0.00098 0.00073
F29 -0.00100 0.00184 -0.00054
F30 -0.00039 0.00045 0.00102
F31 -0.00077 0.00192 -0.00082
F32 -0.00055 0.00208 0.00037
F33 -0.00061 0.00121 -0.00073
F34 0.00205 -0.00287 -0.00493
F35 0.00025 -0.00039 -0.00082
F36 -0.00348 0.00858 0.00692
S1 -0.00240 0.00227 -0.00025
S2 -0.00361 0.00097 -0.00308
S3 -0.00015 0.00328 -0.00298
S4 0.00207 0.00311 0.00264
S5 0.00146 -0.00192 -0.00122
S6 0.00255 -0.00284 0.00153
Ca1 0.00028 0.00232 -0.00117
Ca2 -0.00025 -0.00151 0.00146
Ca3 0.00067 -0.00148 0.00088
Ca4 -0.00287 0.01011 -0.00140
Ca5 -0.00160 -0.00073 0.00287
Ca6 0.00222 0.00397 0.00925
Sc1 0.00316 -0.00816 0.00115
Sc2 -0.00169 -0.00253 0.00271
Sc3 0.00098 0.00204 -0.00117
Sc4 0.00073 0.00324 0.00161
Cr1 0.00076 -0.00253 -0.00042
Cr2 -0.00003 -0.00658 -0.00201
Cr3 0.00867 0.04003 -0.03518
Cr4 -0.00228 -0.00016 -0.00300

F17 moved by -0.00099 -0.01497 0.00001; energy -67663.688645
F1 -0.00056 -0.00008 0.00105
F2 0.00005 -0.00032 0.00044
F3 0.00179 0.00413 -0.00634
F4 0.00033 -0.00160 -0.00030
F5 0.00034 0.00081 -0.00090
F6 -0.00020 0.00028 0.00139
F7 -0.00038 0.00053 -0.00050
F8 0.00104 0.00133 0.00022
F9 0.00041 -0.00021 0.00149
F10 -0.00098 -0.00212 0.00030
F11 -0.00130 -0.00042 -0.00179
F12 0.00097 0.00024 0.00159
F13 -0.00092 -0.00015 -0.00053
F14 -0.00050 -0.00100 0.00106
F15 -0.00318 0.00196 0.00349
F16 0.00016 0.00095 -0.00106
F17 0.00887 0.05847 -0.03474
F18 0.00198 -0.00006 0.00033
F19 0.00099 0.00175 -0.00085
F20 -0.00260 0.00086 0.00136
F21 0.00165 0.00037 -0.00001
F22 0.00360 0.00458 0.00231
F23 0.00012 -0.00088 0.00040
F24 -0.00001 -0.01448 0.01150
F25 -0.00042 -0.00207 0.00012
F26 0.00033 -0.00058 0.00052
F27 0.00026 -0.00025 -0.00076
F28 -0.00093 0.00088 0.00096
F29 0.00102 -0.00082 0.00000
F30 0.00040 -0.00054 0.00055
F31 -0.00133 -0.00081 0.00018
F32 -0.00030 -0.00108 -0.00037
F33 0.00022 0.00030 0.00143
F34 -0.00174 0.00268 0.00757
F35 -0.00002 -0.00010 -0.00014
F36 0.00288 -0.00724 -0.00808
S1 -0.00177 -0.00367 0.00371
S2 -0.00157 -0.00017 -0.00269
S3 -0.00178 0.00339 -0.00316
S4 -0.00033 -0.00044 0.00186
S5 0.00313 0.00188 -0.00216
S6 0.00265 -0.00173 0.00232
Ca1 0.00034 0.00013 0.00088
Ca2 -0.00054 0.00149 -0.00239
Ca3 0.00140 -0.00158 -0.00210
Ca4 0.00499 -0.00888 0.00085
Ca5 -0.00202 -0.00022 -0.00025
Ca6 -0.00294 -0.00809 -0.00612
Sc1 -0.00271 0.00687 -0.00174
Sc2 -0.00160 0.00108 -0.00049
Sc3 0.00116 -0.00156 -0.00061
Sc4 0.00147 -0.00014 -0.00242
Cr1 0.00106 0.00290 -0.00145
Cr2 -0.00015 0.00366 0.00166
Cr3 -0.01059 -0.04026 0.03120
Cr4 -0.00205 -0.00001 0.00115

F17 moved by 0.00208 0.00369 0.01439; energy -67663.687452
F1 -0.00015 0.00076 0.00361
F2 -0.00052 -0.00136 0.00242
F3 -0.00615 0.01117 0.01215
F4 0.00016 0.00214 0.00136
F5 0.00062 0.00090 0.00252
F6 -0.00050 0.00031 0.00249
F7 -0.00006 0.00025 0.00130
F8 0.00121 0.00520 0.00570
F9 0.00075 -0.00057 0.00247
F10 -0.00105 -0.00082 0.00085
F11 0.00497 0.00453 0.00152
F12 0.00436 -0.00446 0.00413
F13 -0.00088 0.00230 0.00331
F14 -0.00014 -0.00143 0.00151
F15 -0.01067 -0.00287 0.00836
F16 0.00177 0.00092 0.00190
F17 0.00645 0.01880 -0.23365
F18 0.00208 -0.00292 0.00076
F19 -0.00118 -0.00263 0.00399
F20 -0.00910 -0.00116 -0.00633
F21 0.00141 -0.00010 0.00021
F22 0.01917 -0.00728 0.02203
F23 0.00019 0.00039 0.00327
F24 0.00280 -0.01001 -0.00437
F25 -0.00004 -0.00123 -0.00017
F26 0.00005 -0.00083 -0.00250
F27 0.00059 0.00127 -0.00042
F28 -0.00250 0.00177 0.00405
F29 0.00061 -0.00022 -0.00026
F30 0.00017 0.00109 0.00076
F31 -0.00128 -0.00245 0.00002
F32 -0.00032 0.00062 -0.00381
F33 -0.00002 -0.00107 0.00045
F34 -0.00860 -0.00907 0.02154
F35 -0.00065 0.00005 0.00264
F36 -0.00551 0.01416 0.00443
S1 -0.00212 -0.00313 0.00101
S2 -0.00259 0.00002 -0.00310
S3 -0.00202 0.00283 -0.00296
S4 0.00110 0.00248 0.00167
S5 0.00361 -0.00030 0.00067
S6 0.00238 -0.00206 0.00285
Ca1 0.00197 -0.00377 -0.00632
Ca2 -0.00145 0.00386 -0.00681
Ca3 0.00149 0.00257 -0.00393
Ca4 0.00488 -0.00017 0.01787
Ca5 -0.00240 0.00320 -0.00206
Ca6 0.01293 0.00301 0.06233
Sc1 -0.00207 0.00505 0.00306
Sc2 -0.00119 0.00195 -0.00334
Sc3 0.00127 -0.00371 -0.01113
Sc4 0.00287 0.00287 -0.00987
Cr1 0.00102 0.00265 -0.00238
Cr2 0.00000 -0.00897 -0.00123
Cr3 -0.01406 -0.01816 0.10079
Cr4 -0.00348 -0.00638 -0.00536

F17 moved by -0.00208 -0.00369 -0.01439; energy -67663.687442
F1 -0.00142 -0.00181 -0.00243
F2 0.00110 0.00220 -0.00315
F3 0.00580 -0.01139 -0.00965
F4 0.00049 -0.00170 -0.00145
F5 0.00024 0.00053 -0.00274
F6 0.00026 0.00077 -0.00059
F7 0.00018 -0.00181 -0.00146
F8 0.00034 -0.00485 -0.00557
F9 -0.00025 0.00115 -0.00049
F10 -0.00069 -0.00132 0.00063
F11 -0.00556 -0.00498 0.00007
F12 -0.00300 0.00356 -0.00223
F13 -0.00102 -0.00231 -0.00418
F14 -0.00082 0.00059 -0.00069
F15 0.01089 0.00212 -0.00984
F16 -0.00072 -0.00029 -0.00328
F17 -0.00585 -0.01573 0.23278
F18 0.00196 0.00365 -0.00144
F19 0.00289 0.00510 -0.00637
F20 0.00911 0.00011 0.00719
F21 0.00143 0.00201 -0.00167
F22 -0.01722 0.00690 -0.02088
F23 -0.00051 -0.00365 -0.00273
F24 -0.00173 0.01045 0.00439
F25 0.00067 0.00049 0.00008
F26 -0.00039 0.00118 0.00258
F27 0.00069 -0.00088 -0.00049
F28 0.00074 -0.00186 -0.00237
F29 -0.00062 0.00125 -0.00031
F30 -0.00019 -0.00120 0.00083
F31 -0.00082 0.00353 -0.00069
F32 -0.00053 0.00037 0.00385
F33 -0.00038 0.00255 0.00020
F34 0.00873 0.00864 -0.01858
F35 0.00088 -0.00054 -0.00362
F36 0.00494 -0.01288 -0.00542
S1 -0.00204 0.00164 0.00254
S2 -0.00256 0.00076 -0.00265
S3 0.00008 0.00385 -0.00318
S4 0.00059 0.00012 0.00282
S5 0.00100 0.00032 -0.00410
S6 0.00283 -0.00249 0.00100
Ca1 -0.00133 0.00617 0.00608
Ca2 0.00064 -0.00381 0.00587
Ca3 0.00059 -0.00558 0.00277
Ca4 -0.00269 0.00124 -0.01851
Ca5 -0.00121 -0.00424 0.00471
Ca6 -0.01530 -0.00746 -0.06558
Sc1 0.00258 -0.00641 -0.00359
Sc2 -0.00208 -0.00340 0.00554
Sc3 0.00083 0.00422 0.00939
Sc4 -0.00068 0.00019 0.00908
Cr1 0.00080 -0.00226 0.00058
Cr2 -0.00018 0.00609 0.00081
Cr3 0.00949 0.01479 -0.09736
Cr4 -0.00079 0.00631 0.00345

F18 moved by 0.01500 0.00000 0.00000; energy -67663.688740
F1 -0.00069 -0.00092 0.00061
F2 -0.00087 -0.00206 0.00206
F3 -0.00001 -0.00029 0.00091
F4 -0.00026 -0.00143 -0.00092
F5 0.00043 0.00045 0.00000
F6 -0.00357 0.00129 0.00122
F7 0.00046 -0.00150 0.00007
F8 0.00138 0.00047 -0.00005
F9 0.00063 0.00053 0.00031
F10 -0.00097 -0.00071 0.00043
F11 -0.00017 -0.00058 0.00093
F12 0.01291 -0.01252 0.00733
F13 -0.00084 0.00003 -0.00055
F14 0.00477 -0.00703 0.00457
F15 -0.00151 0.00051 -0.00064
F16 0.00106 -0.00006 -0.00067
F17 -0.00152 -0.00001 0.00080
F18 -0.04810 -0.00008 -0.00247
F19 0.01550 0.01884 -0.00203
F20 0.00001 -0.00058 0.00062
F21 0.01215 0.01723 -0.00763
F22 0.00074 -0.00010 0.00030
F23 -0.00150 -0.00180 -0.00011
F24 0.00056 0.00006 0.00016
F25 0.00033 -0.00034 -0.00008
F26 -0.00021 0.00009 0.00014
F27 0.00093 -0.00001 -0.00041
F28 -0.00098 -0.00031 0.00085
F29 -0.00013 0.00051 -0.00036
F30 -0.00024 -0.00018 0.00083
F31 -0.00118 0.00073 -0.00025
F32 -0.00044 0.00042 -0.00005
F33 -0.00008 0.00073 0.00064
F34 0.00007 -0.00021 0.00142
F35 0.00239 -0.00745 -0.00595
F36 -0.00032 0.00045 -0.00055
S1 -0.00044 -0.00185 0.00176
S2 -0.00280 -0.00007 -0.00285
S3 -0.00223 0.00429 -0.00183
S4 0.00103 0.00137 0.00213
S5 0.00313 0.00022 -0.00099
S6 0.00409 -0.00173 0.00069
Ca1 0.00071 0.00228 0.00113
Ca2 -0.00193 -0.00035 0.00029
Ca3 0.00102 -0.00125 -0.00107
Ca4 0.00123 0.00074 -0.00056
Ca5 -0.01928 -0.00036 0.00308
Ca6 -0.00327 -0.00248 0.00219
Sc1 0.00018 -0.00061 -0.00041
Sc2 0.01323 -0.00320 0.00083
Sc3 0.00088 0.00070 -0.00118
Sc4 0.01599 -0.00149 -0.00106
Cr1 0.00150 -0.00060 -0.00053
Cr2 -0.00004 -0.00046 0.00022
Cr3 -0.00098 -0.00018 -0.00222
Cr4 -0.00259 0.00084 -0.00110

F18 moved by -0.01500 0.00000 0.00000; energy -67663.688679
F1 -0.00088 -0.00011 0.00057
F2 0.00138 0.00283 -0.00272
F3 -0.00020 -0.00008 0.00139
F4 0.00092 0.00184 0.00077
F5 0.00043 0.00100 -0.00024
F6 0.00331 -0.00022 0.00083
F7 -0.00039 0.00007 -0.00026
F8 0.00019 0.00000 0.00027
F9 -0.00012 0.00004 0.00166
F10 -0.00078 -0.00144 0.00108
F11 -0.00031 0.00017 0.00059
F12 -0.01122 0.01115 -0.00521
F13 -0.00106 -0.00001 -0.00032
F14 -0.00579 0.00637 -0.00387
F15 0.00156 -0.00129 -0.00091
F16 -0.00001 0.00069 -0.00070
F17 -0.00150 -0.00010 0.00069
F18 0.05221 0.00122 0.00136
F19 -0.01422 -0.01705 -0.00026
F20 0.00002 -0.00053 0.00045
F21 -0.00908 -0.01485 0.00598
F22 0.00068 -0.00001 0.00022
F23 0.00120 -0.00143 0.00069
F24 0.00047 0.00023 0.00010
F25 0.00028 -0.00041 0.00001
F26 -0.00013 0.00021 -0.00002
F27 0.00034 0.00042 -0.00053
F28 -0.00078 0.00022 0.00085
F29 0.00014 0.00051 -0.00018
F30 0.00024 0.00008 0.00074
F31 -0.00093 0.00037 -0.00039
F32 -0.00041 0.00058 0.00005
F33 -0.00031 0.00078 0.00005
F34 0.00022 -0.00006 0.00129
F35 -0.00220 0.00684 0.00492
F36 -0.00037 0.00103 -0.00043
S1 -0.00379 0.00040 0.00179
S2 -0.00236 0.00087 -0.00292
S3 0.00032 0.00238 -0.00425
S4 0.00067 0.00122 0.00236
S5 0.00145 -0.00024 -0.00242
S6 0.00110 -0.00282 0.00317
Ca1 -0.00007 0.00015 -0.00142
Ca2 0.00115 0.00033 -0.00121
Ca3 0.00104 -0.00177 -0.00018
Ca4 0.00075 0.00045 0.00004
Ca5 0.01563 -0.00057 -0.00038
Ca6 0.00239 -0.00182 0.00043
Sc1 0.00030 -0.00067 -0.00017
Sc2 -0.01636 0.00105 0.00170
Sc3 0.00123 -0.00022 -0.00062
Sc4 -0.01385 0.00518 0.00030
Cr1 0.00036 0.00097 -0.00136
Cr2 -0.00014 -0.00245 -0.00056
Cr3 -0.00084 -0.00046 -0.00213
Cr4 -0.00169 -0.00100 -0.00073

F18 moved by 0.00099 0.01497 -0.00001; energy -67663.687483
F1 -0.00051 0.00478 0.00131
F2 0.01046 0.01850 -0.01683
F3 -0.00035 0.00056 0.00199
F4 -0.00226 0.01495 0.01225
F5 0.00018 0.00471 -0.00124
F6 0.00257 -0.00724 -0.01337
F7 -0.00979 0.02126 -0.00436
F8 0.00083 0.00360 0.00047
F9 0.00067 -0.00271 0.00098
F10 -0.00084 -0.00488 0.00243
F11 -0.00029 0.00210 -0.00023
F12 -0.01697 0.00208 -0.00671
F13 -0.00075 0.00512 0.00289
F14 -0.01417 -0.00092 -0.00424
F15 0.00406 0.00573 -0.01521
F16 -0.00024 0.00241 0.00024
F17 -0.00089 0.00032 -0.00284
F18 -0.00211 -0.21420 0.04616
F19 0.02613 0.01081 -0.00074
F20 -0.00022 -0.00015 -0.00085
F21 0.02405 0.00809 -0.00641
F22 0.00033 0.00057 -0.00076
F23 0.00477 0.00609 0.00781
F24 0.00017 0.00153 -0.00065
F25 0.00138 -0.00052 -0.00114
F26 0.00020 0.00166 -0.00162
F27 -0.00220 0.00299 -0.00109
F28 -0.00101 0.00337 0.00234
F29 -0.00069 0.00031 -0.00145
F30 0.00220 0.00251 0.00027
F31 -0.00069 -0.00024 -0.00240
F32 -0.00049 0.00088 -0.00024
F33 -0.00028 0.00074 -0.00223
F34 0.00075 0.00202 -0.00118
F35 -0.01139 0.00274 0.01307
F36 -0.00027 0.00594 -0.00034
S1 -0.00262 0.00021 0.00308
S2 -0.00251 -0.00015 -0.00282
S3 -0.00148 0.00294 -0.00297
S4 0.00005 0.00150 0.00192
S5 0.00338 -0.00011 -0.00232
S6 0.00351 -0.00186 0.00160
Ca1 0.00088 -0.00163 -0.00725
Ca2 -0.00337 -0.00595 0.00470
Ca3 0.00250 -0.00592 0.00484
Ca4 0.00144 -0.00275 0.00643
Ca5 -0.00089 0.02207 -0.00337
Ca6 -0.00144 -0.00569 0.00896
Sc1 0.00030 -0.00165 0.00310
Sc2 -0.01374 0.06814 -0.02199
Sc3 -0.00021 -0.01375 -0.00400
Sc4 0.00301 0.06393 0.00165
Cr1 -0.00223 0.00580 0.00425
Cr2 0.00027 -0.01420 -0.00449
Cr3 -0.00135 -0.00271 0.00142
Cr4 0.00236 -0.01374 0.00116

F18 moved by -0.00099 -0.01497 0.00001; energy -67663.687457
F1 -0.00107 -0.00582 -0.00015
F2 -0.00963 -0.01733 0.01580
F3 0.00014 -0.00090 0.00029
F4 0.00287 -0.01433 -0.01218
F5 0.00066 -0.00326 0.00102
F6 -0.00284 0.00808 0.01547
F7 0.01013 -0.02327 0.00429
F8 0.00076 -0.00310 -0.00025
F9 -0.00016 0.00326 0.00104
F10 -0.00091 0.00274 -0.00096
F11 -0.00017 -0.00247 0.00178
F12 0.01870 -0.00288 0.00874
F13 -0.00114 -0.00514 -0.00376
F14 0.01301 -0.00012 0.00505
F15 -0.00412 -0.00654 0.01401
F16 0.00126 -0.00176 -0.00164
F17 -0.00214 -0.00040 0.00435
F18 0.00588 0.21717 -0.04259
F19 -0.02513 -0.00846 -0.00160
F20 0.00025 -0.00094 0.00191
F21 -0.02079 -0.00627 0.00488
F22 0.00109 -0.00067 0.00126
F23 -0.00518 -0.00940 -0.00740
F24 0.00087 -0.00124 0.00090
F25 -0.00079 -0.00025 0.00107
F26 -0.00055 -0.00137 0.00175
F27 0.00349 -0.00262 0.00019
F28 -0.00074 -0.00346 -0.00068
F29 0.00072 0.00068 0.00091
F30 -0.00221 -0.00263 0.00132
F31 -0.00141 0.00127 0.00174
F32 -0.00036 0.00007 0.00029
F33 -0.00012 0.00073 0.00290
F34 -0.00044 -0.00229 0.00384
F35 0.01183 -0.00306 -0.01423
F36 -0.00043 -0.00445 -0.00061
S1 -0.00151 -0.00174 0.00045
S2 -0.00265 0.00095 -0.00294
S3 -0.00048 0.00379 -0.00320
S4 0.00168 0.00109 0.00258
S5 0.00124 0.00014 -0.00109
S6 0.00167 -0.00271 0.00227
Ca1 -0.00027 0.00400 0.00707
Ca2 0.00252 0.00603 -0.00561
Ca3 -0.00041 0.00290 -0.00599
Ca4 0.00053 0.00391 -0.00703
Ca5 -0.00260 -0.02313 0.00586
Ca6 0.00062 0.00128 -0.00635
Sc1 0.00019 0.00046 -0.00370
Sc2 0.00967 -0.06221 0.02036
Sc3 0.00240 0.01423 0.00228
Sc4 -0.00015 -0.07020 -0.00272
Cr1 0.00409 -0.00537 -0.00617
Cr2 -0.00044 0.01128 0.00401
Cr3 -0.00048 0.00203 -0.00574
Cr4 -0.00678 0.01369 -0.00311

F18 moved by 0.00208 0.00369 0.01439; energy -67663.688702
F1 -0.00073 -0.00054 0.00071
F2 -0.00028 -0.00038 0.00108
F3 -0.00015 -0.00053 0.00209
F4 0.00001 0.00351 -0.00173
F5 0.00038 0.00147 -0.00123
F6 -0.00348 -0.00537 0.01887
F7 -0.00199 0.00358 -0.00117
F8 0.00099 0.00049 -0.00057
F9 -0.00017 -0.00003 0.00137
F10 -0.00082 0.00012 0.00256
F11 -0.00022 -0.00064 0.00024
F12 0.00423 -0.00638 -0.00128
F13 -0.00100 0.00004 -0.00089
F14 0.00202 -0.00352 -0.00022
F15 -0.00020 -0.00476 -0.00232
F16 0.00019 0.00090 -0.00033
F17 -0.00169 -0.00058 0.00117
F18 -0.00707 -0.01017 -0.04991
F19 0.00820 0.00704 -0.00691
F20 0.00019 -0.00101 0.00098
F21 0.00183 0.00115 -0.00602
F22 0.00072 -0.00051 0.00076
F23 0.00053 0.00008 0.00053
F24 0.00059 -0.00029 0.00041
F25 -0.00100 -0.00008 0.00158
F26 -0.00021 -0.00020 0.00063
F27 0.00006 0.00079 -0.00087
F28 -0.00088 0.00015 0.00148
F29 0.00098 0.00073 0.00138
F30 0.00045 0.00050 0.00042
F31 -0.00142 -0.00035 0.00042
F32 -0.00041 0.00114 0.00056
F33 -0.00005 0.00058 0.00122
F34 -0.00005 -0.00058 0.00212
F35 -0.00554 0.00688 0.00299
F36 -0.00042 0.00074 -0.00060
S1 -0.00321 0.00049 0.00225
S2 -0.00246 0.00019 -0.00258
S3 0.00041 0.00242 -0.00016
S4 0.00015 0.00159 0.00129
S5 0.00280 -0.00028 -0.00147
S6 0.00358 -0.00200 0.00066
Ca1 0.00029 -0.00072 -0.00333
Ca2 -0.00044 0.00096 -0.00024
Ca3 0.00077 -0.00038 -0.00191
Ca4 0.00086 0.00203 -0.00081
Ca5 -0.00226 0.00144 0.00635
Ca6 -0.00051 -0.00077 0.00332
Sc1 0.00009 -0.00081 -0.00294
Sc2 0.00159 -0.02022 0.02414
Sc3 0.00080 -0.00148 -0.00065
Sc4 0.00207 0.02919 0.01628
Cr1 0.00423 -0.00125 -0.00788
Cr2 -0.00006 -0.00356 0.00027
Cr3 -0.00078 0.00080 -0.00349
Cr4 -0.00132 -0.00161 0.00133

F18 moved by -0.00208 -0.00369 -0.01439; energy -67663.688703
F1 -0.00085 -0.00050 0.00047
F2 0.00080 0.00112 -0.00172
F3 -0.00005 0.00015 0.00022
F4 0.00064 -0.00302 0.00158
F5 0.00047 -0.00002 0.00098
F6 0.00331 0.00668 -0.01749
F7 0.00209 -0.00507 0.00098
F8 0.00058 -0.00001 0.00079
F9 0.00070 0.00060 0.00066
F10 -0.00092 -0.00227 -0.00105
F11 -0.00025 0.00023 0.00127
F12 -0.00282 0.00539 0.00313
F13 -0.00090 -0.00005 0.00001
F14 -0.00295 0.00269 0.00107
F15 0.00022 0.00390 0.00080
F16 0.00087 -0.00028 -0.00102
F17 -0.00133 0.00048 0.00032
F18 0.01083 0.01091 0.04864
F19 -0.00655 -0.00464 0.00472
F20 -0.00015 -0.00009 0.00009
F21 0.00088 0.00064 0.00458
F22 0.00070 0.00039 -0.00024
F23 -0.00084 -0.00333 0.00006
F24 0.00044 0.00059 -0.00016
F25 0.00163 -0.00066 -0.00167
F26 -0.00012 0.00050 -0.00051
F27 0.00121 -0.00038 -0.00006
F28 -0.00089 -0.00025 0.00023
F29 -0.00097 0.00030 -0.00193
F30 -0.00045 -0.00060 0.00115
F31 -0.00068 0.00146 -0.00106
F32 -0.00044 -0.00013 -0.00057
F33 -0.00035 0.00093 -0.00052
F34 0.00034 0.00030 0.00060
F35 0.00590 -0.00750 -0.00399
F36 -0.00028 0.00073 -0.00039
S1 -0.00095 -0.00195 0.00126
S2 -0.00269 0.00059 -0.00318
S3 -0.00230 0.00427 -0.00588
S4 0.00154 0.00101 0.00317
S5 0.00181 0.00028 -0.00190
S6 0.00163 -0.00255 0.00318
Ca1 0.00033 0.00316 0.00304
Ca2 -0.00035 -0.00094 -0.00075
Ca3 0.00130 -0.00264 0.00064
Ca4 0.00111 -0.00082 0.00029
Ca5 -0.00132 -0.00243 -0.00376
Ca6 -0.00033 -0.00354 -0.00065
Sc1 0.00040 -0.00049 0.00235
Sc2 -0.00475 0.01866 -0.02143
Sc3 0.00132 0.00197 -0.00116
Sc4 0.00021 -0.02607 -0.01662
Cr1 -0.00245 0.00163 0.00602
Cr2 -0.00012 0.00064 -0.00060
Cr3 -0.00104 -0.00144 -0.00087
Cr4 -0.00298 0.00145 -0.00315

F19 moved by 0.01500 0.00000 0.00000; energy -67663.687947
F1 -0.00115 -0.00144 0.00023
F2 0.00093 0.00064 -0.00077
F3 0.00011 -0.00028 0.00057
F4 0.00022 0.00038 0.00031
F5 -0.00015 0.00020 0.00044
F6 0.00043 0.00087 -0.00038
F7 0.00443 -0.00926 0.00158
F8 0.00303 0.00717 -0.00021
F9 0.00205 -0.00095 0.00545
F10 -0.00059 -0.00019 0.00009
F11 0.00176 0.00057 0.00094
F12 0.03454 0.00356 0.00031
F13 -0.00053 -0.00040 -0.00056
F14 -0.00324 -0.00221 0.00029
F15 0.00669 -0.00625 0.02155
F16 0.00029 0.00124 -0.00038
F17 -0.00297 -0.00013 -0.00116
F18 0.01699 0.02538 -0.00113
F19 -0.15368 0.03088 0.00096
F20 0.00035 -0.00047 0.00062
F21 0.00610 -0.00257 -0.00180
F22 0.00048 0.00003 0.00019
F23 0.00345 -0.02044 -0.01822
F24 0.00052 0.00000 0.00015
F25 0.00033 -0.00055 0.00017
F26 -0.00034 -0.00045 0.00042
F27 0.00107 -0.00010 -0.00027
F28 -0.00113 -0.00154 -0.00038
F29 0.00025 0.00034 -0.00019
F30 0.00019 -0.00025 0.00091
F31 -0.00075 0.00015 -0.00028
F32 -0.00051 0.00007 0.00045
F33 -0.00042 0.00043 0.00044
F34 0.00032 -0.00030 0.00117
F35 0.01147 0.00348 -0.00730
F36 -0.00148 0.00043 -0.00038
S1 -0.00297 -0.00347 -0.00048
S2 -0.00245 0.00062 -0.00268
S3 -0.00136 0.00308 -0.00339
S4 0.00103 0.00127 0.00126
S5 0.00328 0.00004 -0.00146
S6 0.00267 -0.00238 0.00183
Ca1 -0.00226 0.00146 0.00282
Ca2 -0.00043 0.00171 -0.00080
Ca3 0.00104 -0.00080 -0.00026
Ca4 0.00046 0.00234 -0.00341
Ca5 0.01649 -0.01522 0.00925
Ca6 0.01107 0.00073 -0.00279
Sc1 0.00064 0.00020 -0.00079
Sc2 -0.00207 -0.00748 0.00473
Sc3 0.00745 0.00251 -0.00172
Sc4 0.04817 -0.01279 -0.00015
Cr1 -0.00150 -0.00016 -0.00131
Cr2 0.00026 -0.00064 -0.00111
Cr3 -0.00120 -0.00043 -0.00147
Cr4 -0.00718 0.00137 -0.00192

F19 moved by -0.01500 0.00000 0.00000; energy -67663.687951
F1 -0.00042 0.00041 0.00095
F2 -0.00034 0.00021 0.00002
F3 -0.00031 -0.00009 0.00172
F4 0.00043 0.00008 -0.00040
F5 0.00099 0.00126 -0.00068
F6 -0.00067 0.00021 0.00228
F7 -0.00424 0.00746 -0.00170
F8 -0.00135 -0.00664 0.00043
F9 -0.00154 0.00153 -0.00351
F10 -0.00116 -0.00196 0.00138
F11 -0.00218 -0.00095 0.00059
F12 -0.03337 -0.00443 0.00207
F13 -0.00135 0.00040 -0.00031
F14 0.00228 0.00134 0.00054
F15 -0.00680 0.00535 -0.02261
F16 0.00078 -0.00061 -0.00098
F17 -0.00007 0.00004 0.00262
F18 -0.01273 -0.02402 0.00045
F19 0.14964 -0.02859 -0.00332
F20 -0.00031 -0.00062 0.00045
F21 -0.00328 0.00452 0.00036
F22 0.00094 -0.00014 0.00032
F23 -0.00401 0.01693 0.01851
F24 0.00051 0.00030 0.00010
F25 0.00029 -0.00021 -0.00026
F26 0.00000 0.00075 -0.00030
F27 0.00022 0.00049 -0.00066
F28 -0.00063 0.00145 0.00207
F29 -0.00025 0.00067 -0.00036
F30 -0.00020 0.00015 0.00066
F31 -0.00135 0.00094 -0.00037
F32 -0.00034 0.00091 -0.00044
F33 0.00003 0.00107 0.00024
F34 -0.00002 0.00004 0.00152
F35 -0.01112 -0.00393 0.00611
F36 0.00077 0.00106 -0.00060
S1 -0.00113 0.00194 0.00399
S2 -0.00271 0.00017 -0.00308
S3 -0.00061 0.00358 -0.00275
S4 0.00068 0.00133 0.00321
S5 0.00134 -0.00005 -0.00194
S6 0.00254 -0.00218 0.00201
Ca1 0.00290 0.00100 -0.00304
Ca2 -0.00038 -0.00172 -0.00013
Ca3 0.00104 -0.00223 -0.00097
Ca4 0.00152 -0.00114 0.00284
Ca5 -0.02157 0.01583 -0.00754
Ca6 -0.01209 -0.00532 0.00593
Sc1 -0.00016 -0.00147 0.00023
Sc2 -0.00113 0.00598 -0.00249
Sc3 -0.00529 -0.00213 -0.00013
Sc4 -0.03858 0.01443 -0.00043
Cr1 0.00334 0.00054 -0.00050
Cr2 -0.00043 -0.00228 0.00073
Cr3 -0.00063 -0.00023 -0.00286
Cr4 0.00275 -0.00147 0.00003

F19 moved by 0.00099 0.01497 -0.00001; energy -67663.688506
F1 -0.00028 0.00211 0.00145
F2 0.00062 0.00279 -0.00166
F3 -0.00003 -0.00076 0.00170
F4 0.00004 0.00348 0.00180
F5 -0.00010 0.00268 -0.00091
F6 0.00054 0.00069 -0.00074
F7 -0.00076 -0.00085 -0.00022
F8 0.00814 0.01202 -0.00107
F9 -0.00109 0.00125 -0.00295
F10 -0.00097 -0.00263 0.00129
F11 0.00143 0.00111 -0.00003
F12 -0.00041 -0.00631 0.00139
F13 -0.00058 0.00240 0.00105
F14 0.00036 0.00304 -0.00033
F15 -0.00610 -0.00430 -0.00800
F16 0.00168 0.00008 0.00101
F17 -0.00222 -0.00059 -0.00317
F18 0.02118 0.01052 0.00095
F19 0.02099 -0.08017 0.00687
F20 0.00004 -0.00069 0.00003
F21 0.00029 0.00524 -0.00079
F22 0.00049 -0.00007 -0.00002
F23 -0.01632 0.00996 0.02142
F24 0.00026 0.00110 -0.00040
F25 0.00097 0.00018 -0.00078
F26 0.00014 0.00119 -0.00082
F27 -0.00014 0.00172 -0.00104
F28 -0.00145 0.00143 0.00276
F29 -0.00081 0.00114 -0.00089
F30 0.00127 0.00144 0.00007
F31 -0.00122 0.00167 -0.00078
F32 -0.00036 0.00155 -0.00145
F33 -0.00004 0.00148 -0.00034
F34 0.00024 0.00065 0.00089
F35 -0.00284 -0.00472 0.00090
F36 -0.00121 0.00330 -0.00137
S1 -0.00389 0.00536 0.00583
S2 -0.00258 0.00037 -0.00321
S3 0.00017 0.00261 -0.00219
S4 0.00035 0.00156 0.00329
S5 0.00127 -0.00112 -0.00185
S6 0.00235 -0.00195 0.00275
Ca1 0.00152 0.00316 -0.00340
Ca2 -0.00063 -0.00433 0.00058
Ca3 0.00137 -0.00358 -0.00025
Ca4 0.00153 0.00049 0.00303
Ca5 -0.02146 0.02337 -0.00962
Ca6 0.00319 0.01066 -0.00711
Sc1 0.00011 -0.00316 0.00197
Sc2 -0.00261 -0.00943 0.00280
Sc3 0.00035 -0.00876 -0.00759
Sc4 0.00209 0.02553 -0.00419
Cr1 0.00175 0.00024 0.00200
Cr2 0.00019 -0.00728 0.00072
Cr3 -0.00136 -0.00064 -0.00034
Cr4 -0.00530 -0.00621 0.00095

F19 moved by -0.00099 -0.01497 0.00001; energy -67663.688472
F1 -0.00129 -0.00313 -0.00027
F2 -0.00004 -0.00194 0.00092
F3 -0.00018 0.00039 0.00060
F4 0.00061 -0.00302 -0.00190
F5 0.00096 -0.00122 0.00067
F6 -0.00078 0.00038 0.00265
F7 0.00086 -0.00062 0.00004
F8 -0.00682 -0.01191 0.00135
F9 0.00160 -0.00068 0.00492
F10 -0.00077 0.00047 0.00022
F11 -0.00191 -0.00150 0.00155
F12 0.00189 0.00528 0.00048
F13 -0.00132 -0.00240 -0.00192
F14 -0.00130 -0.00386 0.00114
F15 0.00606 0.00365 0.00634
F16 -0.00063 0.00056 -0.00238
F17 -0.00078 0.00050 0.00467
F18 -0.01661 -0.00965 -0.00159
F19 -0.01819 0.08187 -0.00882
F20 -0.00001 -0.00041 0.00103
F21 0.00253 -0.00332 -0.00067
F22 0.00093 -0.00005 0.00054
F23 0.01638 -0.01324 -0.02132
F24 0.00077 -0.00080 0.00065
F25 -0.00035 -0.00093 0.00070
F26 -0.00047 -0.00088 0.00093
F27 0.00141 -0.00132 0.00012
F28 -0.00031 -0.00151 -0.00106
F29 0.00081 -0.00012 0.00034
F30 -0.00128 -0.00154 0.00151
F31 -0.00089 -0.00057 0.00013
F32 -0.00050 -0.00056 0.00145
F33 -0.00036 0.00002 0.00103
F34 0.00005 -0.00092 0.00180
F35 0.00301 0.00419 -0.00179
F36 0.00052 -0.00182 0.00039
S1 -0.00032 -0.00671 -0.00219
S2 -0.00258 0.00042 -0.00255
S3 -0.00210 0.00405 -0.00393
S4 0.00136 0.00104 0.00121
S5 0.00333 0.00109 -0.00155
S6 0.00284 -0.00261 0.00112
Ca1 -0.00089 -0.00075 0.00310
Ca2 -0.00017 0.00432 -0.00151
Ca3 0.00071 0.00054 -0.00098
Ca4 0.00044 0.00067 -0.00353
Ca5 0.01663 -0.02361 0.01161
Ca6 -0.00433 -0.01517 0.01041
Sc1 0.00038 0.00188 -0.00254
Sc2 -0.00069 0.00799 -0.00060
Sc3 0.00174 0.00921 0.00585
Sc4 -0.00005 -0.02233 0.00336
Cr1 0.00008 0.00016 -0.00384
Cr2 -0.00037 0.00436 -0.00109
Cr3 -0.00046 -0.00001 -0.00400
Cr4 0.00105 0.00605 -0.00283

F19 moved by 0.00208 0.00369 0.01439; energy -67663.688444
F1 -0.00046 0.00091 0.00120
F2 0.00037 0.00032 -0.00040
F3 -0.00039 0.00041 0.00294
F4 0.00043 -0.00020 -0.00148
F5 0.00003 0.00186 -0.00246
F6 -0.00066 -0.00033 0.00119
F7 -0.00010 -0.00114 -0.00208
F8 0.00308 0.00277 -0.00430
F9 0.00174 -0.00099 0.00357
F10 -0.00086 -0.00136 0.00224
F11 -0.00195 -0.00300 -0.00039
F12 -0.00276 0.00029 -0.00350
F13 -0.00083 -0.00036 -0.00158
F14 -0.00164 -0.00225 -0.00023
F15 0.01789 -0.00820 0.01586
F16 0.00129 0.00213 0.00020
F17 -0.00136 -0.00050 0.00474
F18 0.00762 0.00625 -0.00597
F19 -0.01086 -0.00708 -0.08521
F20 0.00032 -0.00078 0.00161
F21 0.00350 -0.00174 -0.00206
F22 0.00092 -0.00027 0.00147
F23 -0.01947 0.02147 0.01618
F24 0.00063 -0.00042 0.00068
F25 -0.00036 -0.00037 0.00112
F26 -0.00035 -0.00070 0.00110
F27 0.00043 0.00032 -0.00100
F28 -0.00105 0.00179 0.00283
F29 0.00076 0.00047 0.00089
F30 0.00033 0.00003 0.00020
F31 -0.00094 -0.00002 0.00019
F32 -0.00038 0.00090 0.00021
F33 -0.00027 0.00075 0.00144
F34 -0.00014 -0.00040 0.00283
F35 0.00343 0.00057 -0.00374
F36 0.00000 -0.00189 -0.00101
S1 -0.00532 0.00515 0.00690
S2 -0.00248 0.00061 -0.00277
S3 0.00001 0.00412 -0.00245
S4 0.00059 0.00103 0.00251
S5 0.00177 0.00060 -0.00193
S6 0.00221 -0.00238 0.00229
Ca1 0.00167 0.00009 -0.00469
Ca2 -0.00067 0.00105 -0.00098
Ca3 0.00101 -0.00165 -0.00259
Ca4 0.00015 0.00316 -0.00386
Ca5 0.00342 -0.00363 0.01065
Ca6 -0.00524 -0.01092 0.02690
Sc1 0.00036 -0.00004 -0.00298
Sc2 -0.00135 -0.00036 0.00488
Sc3 -0.00075 -0.00960 -0.00007
Sc4 0.01025 0.00231 0.02578
Cr1 0.00006 0.00081 -0.00465
Cr2 -0.00008 -0.00035 0.00258
Cr3 -0.00030 0.00021 -0.00617
Cr4 -0.00305 0.00051 0.00337

F19 moved by -0.00208 -0.00369 -0.01439; energy -67663.688470
F1 -0.00112 -0.00194 -0.00001
F2 0.00021 0.00051 -0.00032
F3 0.00019 -0.00078 -0.00063
F4 0.00022 0.00065 0.00136
F5 0.00083 -0.00041 0.00222
F6 0.00042 0.00141 0.00074
F7 0.00021 -0.00034 0.00191
F8 -0.00148 -0.00224 0.00453
F9 -0.00123 0.00156 -0.00155
F10 -0.00088 -0.00079 -0.00073
F11 0.00145 0.00256 0.00189
F12 0.00420 -0.00132 0.00532
F13 -0.00107 0.00036 0.00071
F14 0.00068 0.00139 0.00106
F15 -0.01731 0.00711 -0.01692
F16 -0.00024 -0.00152 -0.00156
F17 -0.00166 0.00039 -0.00323
F18 -0.00363 -0.00569 0.00522
F19 0.01237 0.01091 0.08165
F20 -0.00028 -0.00032 -0.00054
F21 -0.00069 0.00364 0.00060
F22 0.00050 0.00016 -0.00095
F23 0.01976 -0.02532 -0.01593
F24 0.00040 0.00070 -0.00043
F25 0.00097 -0.00038 -0.00120
F26 0.00001 0.00100 -0.00097
F27 0.00083 0.00008 0.00006
F28 -0.00072 -0.00189 -0.00113
F29 -0.00075 0.00055 -0.00143
F30 -0.00032 -0.00013 0.00136
F31 -0.00116 0.00112 -0.00084
F32 -0.00047 0.00010 -0.00022
F33 -0.00012 0.00075 -0.00074
F34 0.00043 0.00012 -0.00012
F35 -0.00326 -0.00105 0.00285
F36 -0.00069 0.00335 0.00001
S1 0.00105 -0.00645 -0.00322
S2 -0.00268 0.00018 -0.00299
S3 -0.00196 0.00259 -0.00368
S4 0.00111 0.00156 0.00198
S5 0.00284 -0.00059 -0.00146
S6 0.00298 -0.00218 0.00158
Ca1 -0.00104 0.00232 0.00440
Ca2 -0.00014 -0.00104 0.00002
Ca3 0.00106 -0.00138 0.00134
Ca4 0.00182 -0.00196 0.00333
Ca5 -0.00706 0.00276 -0.00796
Ca6 0.00379 0.00576 -0.02312
Sc1 0.00013 -0.00124 0.00240
Sc2 -0.00192 -0.00101 -0.00271
Sc3 0.00287 0.01009 -0.00178
Sc4 -0.00818 0.00076 -0.02667
Cr1 0.00177 -0.00043 0.00278
Cr2 -0.00010 -0.00256 -0.00291
Cr3 -0.00152 -0.00085 0.00181
Cr4 -0.00126 -0.00068 -0.00518

F20 moved by 0.01500 0.00000 0.00000; energy -67663.687485
F1 0.00070 -0.00093 0.00065
F2 -0.00066 0.00045 -0.00102
F3 0.00084 0.01483 0.00821
F4 0.00031 0.00063 0.00028
F5 0.00060 0.00051 0.00072
F6 -0.00020 0.00061 0.00108
F7 -0.00001 -0.00076 0.00040
F8 0.00057 0.00007 0.00066
F9 0.00023 0.00023 0.00103
F10 -0.00105 -0.00014 0.00048
F11 -0.00289 0.00025 0.00226
F12 0.00039 -0.00056 0.00123
F13 -0.00094 0.00046 0.00077
F14 -0.00019 -0.00061 0.00063
F15 0.00133 -0.00229 0.00234
F16 0.00163 0.00035 0.00055
F17 0.00889 0.00194 -0.01087
F18 0.00202 0.00011 -0.00010
F19 0.00114 0.00120 -0.00088
F20 -0.21541 -0.02607 -0.05548
F21 0.00122 0.00082 -0.00046
F22 0.04625 -0.00140 0.00058
F23 -0.00019 -0.00149 0.00084
F24 0.01141 -0.01516 -0.00136
F25 0.00080 -0.00068 -0.00011
F26 0.01350 0.01640 -0.00120
F27 0.00077 0.00033 -0.00034
F28 -0.00147 -0.00102 -0.00026
F29 0.00030 0.00095 -0.00068
F30 -0.00011 0.00008 0.00117
F31 -0.00263 0.00022 -0.00057
F32 0.00033 0.00064 -0.00026
F33 0.00185 0.00043 0.00009
F34 -0.00042 -0.00426 0.01631
F35 -0.00010 0.00008 0.00026
F36 0.00235 0.00289 0.00161
S1 -0.00200 -0.00054 0.00176
S2 -0.00219 -0.00182 -0.00174
S3 -0.00095 0.00346 -0.00265
S4 0.00051 0.00015 0.00164
S5 0.00241 -0.00010 -0.00142
S6 0.00298 -0.00317 0.00115
Ca1 0.00263 -0.00151 -0.00360
Ca2 -0.00106 0.00270 -0.00320
Ca3 0.00578 0.00109 0.00193
Ca4 0.01665 0.00506 0.01462
Ca5 -0.00184 -0.00044 0.00088
Ca6 -0.00042 -0.00151 0.00452
Sc1 -0.00966 0.00117 0.00061
Sc2 -0.00171 -0.00078 0.00063
Sc3 -0.00041 0.00066 -0.00261
Sc4 0.00152 0.00179 -0.00285
Cr1 0.00148 -0.00008 -0.00048
Cr2 -0.00044 -0.00291 -0.00113
Cr3 0.11744 0.00852 0.02644
Cr4 -0.00171 -0.00086 -0.00306

F20 moved by -0.01500 0.00000 0.00000; energy -67663.687539
F1 -0.00226 -0.00011 0.00054
F2 0.00124 0.00039 0.00029
F3 -0.00126 -0.01496 -0.00585
F4 0.00034 -0.00020 -0.00040
F5 0.00026 0.00094 -0.00097
F6 -0.00003 0.00048 0.00082
F7 0.00014 -0.00079 -0.00056
F8 0.00100 0.00042 -0.00044
F9 0.00028 0.00034 0.00097
F10 -0.00070 -0.00200 0.00102
F11 0.00243 -0.00061 -0.00062
F12 0.00108 -0.00043 0.00072
F13 -0.00095 -0.00045 -0.00162
F14 -0.00078 -0.00025 0.00019
F15 -0.00130 0.00153 -0.00390
F16 -0.00058 0.00029 -0.00191
F17 -0.01185 -0.00196 0.01211
F18 0.00203 0.00058 -0.00058
F19 0.00048 0.00119 -0.00141
F20 0.20444 0.02439 0.05412
F21 0.00162 0.00108 -0.00100
F22 -0.04458 0.00132 0.00014
F23 -0.00013 -0.00177 -0.00029
F24 -0.01028 0.01516 0.00157
F25 -0.00021 -0.00008 0.00004
F26 -0.01388 -0.01641 0.00130
F27 0.00048 0.00007 -0.00059
F28 -0.00026 0.00092 0.00192
F29 -0.00027 0.00006 0.00015
F30 0.00012 -0.00018 0.00040
F31 0.00052 0.00091 -0.00011
F32 -0.00118 0.00034 0.00026
F33 -0.00223 0.00107 0.00062
F34 0.00043 0.00393 -0.01348
F35 0.00033 -0.00057 -0.00122
F36 -0.00308 -0.00148 -0.00264
S1 -0.00216 -0.00093 0.00177
S2 -0.00294 0.00263 -0.00402
S3 -0.00099 0.00321 -0.00348
S4 0.00118 0.00242 0.00283
S5 0.00220 0.00009 -0.00198
S6 0.00222 -0.00138 0.00270
Ca1 -0.00198 0.00394 0.00332
Ca2 0.00026 -0.00268 0.00225
Ca3 -0.00412 -0.00432 -0.00268
Ca4 -0.01664 -0.00410 -0.01687
Ca5 -0.00178 -0.00053 0.00173
Ca6 -0.00034 -0.00280 -0.00187
Sc1 0.01013 -0.00238 -0.00120
Sc2 -0.00158 -0.00065 0.00159
Sc3 0.00251 -0.00019 0.00081
Sc4 0.00065 0.00128 0.00208
Cr1 0.00033 0.00043 -0.00137
Cr2 0.00026 0.00003 0.00079
Cr3 -0.10585 -0.00792 -0.02718
Cr4 -0.00261 0.00067 0.00116

F20 moved by 0.00099 0.01497 -0.00001; energy -67663.688623
F1 -0.00033 -0.00200 -0.00048
F2 0.00013 0.00104 -0.00195
F3 0.01289 0.00774 0.00889
F4 0.00037 0.00084 -0.00039
F5 0.00050 0.00046 0.00032
F6 0.00005 0.00088 0.00025
F7 0.00035 -0.00140 0.00028
F8 0.00051 -0.00012 0.00047
F9 -0.00006 0.00099 0.00032
F10 -0.00079 0.00126 0.00109
F11 -0.00091 -0.00087 0.00358
F12 0.00045 -0.00094 0.00056
F13 -0.00093 -0.00006 -0.00038
F14 -0.00044 -0.00006 -0.00014
F15 0.00020 -0.00141 -0.00038
F16 0.00122 -0.00021 0.00026
F17 0.00250 -0.00156 -0.00071
F18 0.00200 0.00072 -0.00090
F19 0.00091 0.00104 -0.00134
F20 -0.03868 -0.05881 -0.00893
F21 0.00121 0.00137 -0.00142
F22 0.00548 -0.00677 0.00117
F23 -0.00036 -0.00184 0.00062
F24 -0.00730 0.00024 -0.00121
F25 0.00134 0.00146 -0.00007
F26 0.01483 0.01322 0.00120
F27 0.00063 0.00042 -0.00027
F28 -0.00174 -0.00151 0.00213
F29 -0.00084 0.00225 -0.00066
F30 0.00002 0.00015 0.00111
F31 -0.00184 0.00359 -0.00213
F32 -0.00009 0.00174 0.00176
F33 0.00060 0.00109 -0.00088
F34 -0.00348 -0.00400 0.00058
F35 0.00013 0.00002 -0.00035
F36 -0.00006 0.00050 0.00007
S1 -0.00214 -0.00071 0.00148
S2 -0.00511 0.00408 -0.00384
S3 -0.00120 0.00316 -0.00329
S4 0.00109 0.00238 0.00299
S5 0.00238 -0.00022 -0.00190
S6 0.00242 -0.00218 0.00229
Ca1 0.00078 -0.00006 -0.00352
Ca2 -0.00027 0.00025 0.00110
Ca3 0.00225 0.00746 -0.00126
Ca4 0.00406 0.00827 0.00115
Ca5 -0.00173 -0.00107 0.00251
Ca6 -0.00051 0.00004 0.00248
Sc1 -0.00304 -0.00756 0.00045
Sc2 -0.00172 -0.00201 0.00327
Sc3 0.00123 0.00235 -0.00198
Sc4 0.00118 0.00223 -0.00028
Cr1 0.00098 -0.00481 -0.00006
Cr2 -0.00024 -0.00243 -0.00159
Cr3 0.01335 0.03149 0.00034
Cr4 -0.00207 -0.00017 -0.00243

F20 moved by -0.00099 -0.01497 0.00001; energy -67663.688638
F1 -0.00126 0.00097 0.00166
F2 0.00045 -0.00019 0.00121
F3 -0.01264 -0.00784 -0.00633
F4 0.00027 -0.00038 0.00028
F5 0.00035 0.00100 -0.00056
F6 -0.00029 0.00020 0.00167
F7 -0.00022 -0.00015 -0.00045
F8 0.00107 0.00060 -0.00025
F9 0.00058 -0.00042 0.00169
F10 -0.00095 -0.00342 0.00041
F11 0.00044 0.00049 -0.00205
F12 0.00101 -0.00006 0.00137
F13 -0.00097 0.00006 -0.00049
F14 -0.00052 -0.00079 0.00096
F15 -0.00018 0.00059 -0.00109
F16 -0.00017 0.00083 -0.00162
F17 -0.00551 0.00142 0.00225
F18 0.00205 -0.00004 0.00022
F19 0.00072 0.00133 -0.00094
F20 0.03936 0.05780 0.00966
F21 0.00163 0.00053 -0.00004
F22 -0.00410 0.00664 -0.00067
F23 0.00004 -0.00142 -0.00007
F24 0.00849 0.00005 0.00145
F25 -0.00074 -0.00221 -0.00001
F26 -0.01564 -0.01327 -0.00113
F27 0.00064 -0.00001 -0.00066
F28 -0.00002 0.00141 -0.00044
F29 0.00085 -0.00123 0.00012
F30 -0.00002 -0.00025 0.00046
F31 -0.00025 -0.00252 0.00152
F32 -0.00077 -0.00075 -0.00177
F33 -0.00100 0.00043 0.00159
F34 0.00371 0.00378 0.00200
F35 0.00010 -0.00052 -0.00061
F36 -0.00063 0.00100 -0.00104
S1 -0.00202 -0.00077 0.00204
S2 -0.00016 -0.00315 -0.00195
S3 -0.00074 0.00351 -0.00284
S4 0.00060 0.00024 0.00150
S5 0.00223 0.00021 -0.00151
S6 0.00278 -0.00237 0.00156
Ca1 -0.00015 0.00251 0.00323
Ca2 -0.00054 -0.00028 -0.00203
Ca3 -0.00031 -0.01059 0.00030
Ca4 -0.00192 -0.00701 -0.00156
Ca5 -0.00189 0.00011 0.00011
Ca6 -0.00034 -0.00434 0.00013
Sc1 0.00357 0.00627 -0.00103
Sc2 -0.00156 0.00056 -0.00107
Sc3 0.00090 -0.00187 0.00020
Sc4 0.00102 0.00087 -0.00053
Cr1 0.00084 0.00521 -0.00181
Cr2 0.00007 -0.00051 0.00124
Cr3 -0.01584 -0.03231 -0.00486
Cr4 -0.00225 0.00000 0.00057

F20 moved by 0.00208 0.00369 0.01439; energy -67663.688336
F1 -0.00108 0.00028 0.00291
F2 0.00020 -0.00126 0.00220
F3 0.00778 0.01023 0.00362
F4 0.00017 0.00139 0.00118
F5 0.00079 0.00030 0.00239
F6 -0.00019 0.00023 0.00123
F7 0.00055 -0.00111 0.00147
F8 -0.00025 0.00053 0.00255
F9 0.00035 -0.00019 0.00125
F10 -0.00102 -0.00064 0.00034
F11 -0.00220 0.00463 0.01184
F12 0.00083 -0.00145 0.00226
F13 -0.00105 0.00188 0.00304
F14 -0.00031 -0.00099 0.00101
F15 0.00068 -0.00251 0.00329
F16 0.00096 0.00088 0.00045
F17 -0.00377 -0.00067 -0.00696
F18 0.00209 -0.00091 0.00033
F19 0.00095 0.00067 0.00003
F20 -0.08766 -0.02321 -0.08599
F21 0.00146 0.00036 0.00000
F22 0.01007 -0.00118 -0.00710
F23 0.00032 -0.00027 0.00203
F24 -0.00077 -0.00336 -0.00381
F25 0.00120 -0.00032 -0.00087
F26 0.00727 0.00873 -0.00581
F27 0.00029 0.00089 -0.00001
F28 -0.00291 0.00232 0.00536
F29 -0.00057 0.00082 -0.00122
F30 0.00042 0.00067 0.00135
F31 -0.00069 -0.00275 -0.00060
F32 -0.00016 0.00094 -0.00069
F33 -0.00084 -0.00142 -0.00180
F34 0.01452 -0.00369 0.01679
F35 -0.00023 0.00004 0.00093
F36 0.00136 0.00391 0.00216
S1 -0.00204 -0.00082 0.00178
S2 -0.00225 -0.00036 -0.00185
S3 -0.00125 0.00352 -0.00320
S4 0.00073 0.00061 0.00143
S5 0.00244 0.00010 -0.00160
S6 0.00268 -0.00253 0.00162
Ca1 0.00056 -0.00326 -0.00323
Ca2 -0.00116 0.00305 -0.00428
Ca3 0.00015 -0.00086 0.01154
Ca4 0.01709 0.00410 0.02232
Ca5 -0.00187 0.00051 -0.00005
Ca6 0.00161 0.00018 -0.00233
Sc1 -0.00316 -0.00138 0.00449
Sc2 -0.00128 0.00110 -0.00193
Sc3 0.00202 -0.00202 -0.00776
Sc4 0.00108 0.00264 -0.00552
Cr1 0.00122 0.00204 0.00035
Cr2 -0.00014 -0.00470 -0.00284
Cr3 0.03706 0.00886 0.04436
Cr4 -0.00187 -0.00459 -0.00844

F20 moved by -0.00208 -0.00369 -0.01439; energy -67663.688322
F1 -0.00049 -0.00132 -0.00174
F2 0.00038 0.00210 -0.00294
F3 -0.00779 -0.01049 -0.00137
F4 0.00048 -0.00096 -0.00129
F5 0.00006 0.00115 -0.00264
F6 -0.00005 0.00085 0.00067
F7 -0.00043 -0.00043 -0.00165
F8 0.00184 -0.00005 -0.00235
F9 0.00016 0.00076 0.00074
F10 -0.00072 -0.00151 0.00115
F11 0.00178 -0.00515 -0.01063
F12 0.00064 0.00047 -0.00033
F13 -0.00085 -0.00190 -0.00394
F14 -0.00065 0.00014 -0.00020
F15 -0.00067 0.00174 -0.00484
F16 0.00008 -0.00025 -0.00183
F17 0.00067 0.00060 0.00855
F18 0.00195 0.00162 -0.00101
F19 0.00067 0.00171 -0.00232
F20 0.08790 0.02269 0.08732
F21 0.00137 0.00153 -0.00147
F22 -0.00866 0.00105 0.00754
F23 -0.00064 -0.00298 -0.00148
F24 0.00168 0.00376 0.00409
F25 -0.00059 -0.00042 0.00079
F26 -0.00761 -0.00845 0.00605
F27 0.00099 -0.00050 -0.00091
F28 0.00113 -0.00239 -0.00362
F29 0.00057 0.00020 0.00067
F30 -0.00043 -0.00079 0.00022
F31 -0.00141 0.00386 -0.00006
F32 -0.00070 0.00004 0.00073
F33 0.00043 0.00291 0.00247
F34 -0.01369 0.00330 -0.01362
F35 0.00046 -0.00053 -0.00190
F36 -0.00209 -0.00249 -0.00318
S1 -0.00212 -0.00065 0.00175
S2 -0.00290 0.00115 -0.00391
S3 -0.00068 0.00315 -0.00293
S4 0.00098 0.00198 0.00305
S5 0.00216 -0.00010 -0.00180
S6 0.00251 -0.00203 0.00223
Ca1 0.00006 0.00568 0.00300
Ca2 0.00036 -0.00302 0.00336
Ca3 0.00148 -0.00259 -0.01207
Ca4 -0.01691 -0.00303 -0.02414
Ca5 -0.00175 -0.00149 0.00268
Ca6 -0.00248 -0.00454 0.00497
Sc1 0.00369 0.00005 -0.00506
Sc2 -0.00200 -0.00254 0.00415
Sc3 0.00011 0.00249 0.00601
Sc4 0.00111 0.00041 0.00477
Cr1 0.00060 -0.00167 -0.00218
Cr2 -0.00003 0.00184 0.00247
Cr3 -0.03735 -0.00949 -0.04872
Cr4 -0.00245 0.00452 0.00667

F21 moved by 0.01500 0.00000 0.00000; energy -67663.687711
F1 0.00137 -0.00020 0.00072
F2 0.00329 -0.01578 0.01455
F3 -0.00008 -0.00033 0.00118
F4 0.00517 -0.00751 -0.00933
F5 0.00086 -0.00038 0.00020
F6 0.00134 0.00649 0.01282
F7 -0.00043 -0.00028 -0.00013
F8 0.00096 0.00000 0.00015
F9 -0.00208 -0.00201 -0.00704
F10 -0.00127 -0.00052 0.00096
F11 -0.00033 -0.00029 0.00089
F12 -0.00124 -0.00135 0.00169
F13 -0.00142 0.00249 0.00034
F14 0.06206 0.00465 -0.00127
F15 0.00027 -0.00019 -0.00107
F16 0.00088 -0.00008 -0.00054
F17 -0.00138 -0.00029 0.00078
F18 0.01258 0.02180 -0.00686
F19 0.00549 -0.00024 0.00073
F20 -0.00018 -0.00074 0.00065
F21 -0.18327 0.02499 -0.00626
F22 0.00101 -0.00028 0.00042
F23 -0.00006 -0.00183 0.00038
F24 0.00057 -0.00004 0.00004
F25 -0.00033 -0.00022 0.00004
F26 -0.00006 0.00018 0.00012
F27 0.00176 0.00004 -0.00031
F28 -0.00086 -0.00068 0.00108
F29 0.00001 0.00062 0.00017
F30 -0.00102 -0.00044 0.00085
F31 -0.00252 0.00090 0.00008
F32 -0.00033 0.00067 -0.00099
F33 0.00126 0.00059 -0.00042
F34 -0.00090 0.00081 0.00037
F35 -0.00304 -0.00125 -0.00017
F36 -0.00025 -0.00044 -0.00093
S1 -0.00084 -0.00008 0.00316
S2 -0.00275 0.00022 -0.00276
S3 0.00015 0.00385 -0.00444
S4 0.00123 0.00150 0.00304
S5 0.00081 -0.00149 -0.00194
S6 0.00257 -0.00243 0.00147
Ca1 0.00071 0.00149 -0.00019
Ca2 0.00586 -0.00219 0.00076
Ca3 0.00015 -0.00025 -0.00387
Ca4 0.00114 0.00104 -0.00008
Ca5 0.00776 -0.01219 -0.00269
Ca6 -0.00083 -0.00116 0.00088
Sc1 -0.00030 -0.00070 0.00056
Sc2 0.08079 -0.01437 0.00952
Sc3 -0.00055 0.00183 -0.00150
Sc4 0.00245 -0.00547 -0.00083
Cr1 0.00757 -0.00117 -0.00360
Cr2 -0.00079 0.00331 0.00281
Cr3 -0.00107 0.00001 -0.00189
Cr4 -0.00166 -0.00060 -0.00229

F21 moved by -0.01500 0.00000 0.00000; energy -67663.687621
F1 -0.00297 -0.00082 0.00045
F2 -0.00249 0.01699 -0.01560
F3 -0.00012 -0.00003 0.00112
F4 -0.00457 0.00817 0.00950
F5 -0.00001 0.00186 -0.00044
F6 -0.00145 -0.00556 -0.01117
F7 0.00057 -0.00128 -0.00004
F8 0.00061 0.00048 0.00008
F9 0.00252 0.00264 0.00915
F10 -0.00047 -0.00164 0.00052
F11 -0.00014 -0.00011 0.00063
F12 0.00272 0.00039 0.00025
F13 -0.00050 -0.00253 -0.00122
F14 -0.06258 -0.00565 0.00168
F15 -0.00025 -0.00061 -0.00041
F16 0.00016 0.00071 -0.00084
F17 -0.00164 0.00019 0.00071
F18 -0.00865 -0.02171 0.00638
F19 -0.00390 0.00263 -0.00302
F20 0.00022 -0.00035 0.00041
F21 0.19560 -0.02320 0.00709
F22 0.00040 0.00017 0.00009
F23 -0.00026 -0.00142 0.00018
F24 0.00046 0.00034 0.00021
F25 0.00095 -0.00054 -0.00012
F26 -0.00028 0.00012 0.00000
F27 -0.00051 0.00037 -0.00062
F28 -0.00090 0.00061 0.00061
F29 0.00001 0.00039 -0.00073
F30 0.00104 0.00034 0.00072
F31 0.00044 0.00018 -0.00072
F32 -0.00052 0.00031 0.00102
F33 -0.00168 0.00091 0.00110
F34 0.00120 -0.00108 0.00231
F35 0.00328 0.00078 -0.00080
F36 -0.00044 0.00194 -0.00003
S1 -0.00330 -0.00140 0.00039
S2 -0.00241 0.00059 -0.00301
S3 -0.00203 0.00280 -0.00170
S4 0.00048 0.00109 0.00145
S5 0.00380 0.00149 -0.00148
S6 0.00259 -0.00213 0.00240
Ca1 -0.00009 0.00092 -0.00008
Ca2 -0.00637 0.00251 -0.00209
Ca3 0.00192 -0.00280 0.00269
Ca4 0.00082 0.00014 -0.00046
Ca5 -0.01091 0.01023 0.00519
Ca6 0.00000 -0.00316 0.00175
Sc1 0.00080 -0.00056 -0.00113
Sc2 -0.09469 0.01402 -0.00867
Sc3 0.00270 -0.00139 -0.00028
Sc4 -0.00031 0.00863 0.00003
Cr1 -0.00587 0.00156 0.00174
Cr2 0.00060 -0.00633 -0.00323
Cr3 -0.00075 -0.00067 -0.00245
Cr4 -0.00265 0.00048 0.00046

F21 moved by 0.00099 0.01497 -0.00001; energy -67663.688482
F1 0.00042 0.00262 0.00043
F2 -0.01596 0.00843 -0.01328
F3 -0.00030 0.00095 0.00117
F4 -0.00310 0.00026 0.00237
F5 0.00006 0.00192 0.00011
F6 0.00363 -0.00170 0.00431
F7 -0.00119 0.00300 -0.00066
F8 0.00146 0.00231 0.00029
F9 0.00007 -0.00096 0.00950
F10 -0.00076 -0.00117 0.00115
F11 -0.00009 0.00154 0.00156
F12 0.00086 0.00197 -0.00151
F13 0.00034 0.00683 0.00207
F14 -0.00173 -0.00693 0.00009
F15 0.00023 0.00086 -0.00277
F16 -0.00030 0.00216 -0.00109
F17 -0.00135 0.00051 -0.00051
F18 0.01852 0.00788 -0.00433
F19 -0.00237 0.00557 -0.00442
F20 -0.00013 -0.00013 -0.00016
F21 0.01186 -0.08223 0.00749
F22 0.00059 0.00044 -0.00043
F23 0.00086 0.00111 0.00118
F24 0.00057 0.00001 -0.00010
F25 -0.00038 -0.00122 0.00076
F26 -0.00029 -0.00003 -0.00031
F27 0.00081 0.00072 0.00009
F28 -0.00064 0.00166 0.00062
F29 0.00106 -0.00040 0.00038
F30 -0.00020 0.00067 0.00148
F31 -0.00137 -0.00257 -0.00164
F32 -0.00053 -0.00003 0.00106
F33 0.00069 -0.00109 -0.00201
F34 -0.00015 0.00185 -0.00184
F35 0.00247 0.00331 0.00060
F36 -0.00042 0.00232 -0.00012
S1 -0.00302 -0.00146 0.00149
S2 -0.00251 0.00028 -0.00227
S3 -0.00046 0.00518 -0.00397
S4 0.00092 0.00095 0.00168
S5 0.00315 0.00123 -0.00163
S6 0.00182 -0.00313 0.00158
Ca1 0.00027 -0.00219 -0.00111
Ca2 -0.00098 0.00934 -0.00063
Ca3 0.00162 -0.00227 0.00333
Ca4 0.00114 -0.00098 0.00078
Ca5 -0.01879 0.03687 0.00909
Ca6 -0.00041 -0.00534 0.00370
Sc1 0.00050 0.00206 -0.00005
Sc2 0.00621 0.02253 -0.00152
Sc3 0.00059 -0.00692 -0.00069
Sc4 0.00051 -0.00799 0.00119
Cr1 -0.00073 0.00405 -0.00503
Cr2 0.00063 -0.00371 -0.00345
Cr3 -0.00136 -0.00198 0.00050
Cr4 -0.00215 -0.00700 -0.00455

F21 moved by -0.00099 -0.01497 0.00001; energy -67663.688440
F1 -0.00198 -0.00366 0.00074
F2 0.01621 -0.00756 0.01231
F3 0.00010 -0.00132 0.00113
F4 0.00375 0.00008 -0.00255
F5 0.00080 -0.00049 -0.00033
F6 -0.00390 0.00287 -0.00232
F7 0.00132 -0.00456 0.00050
F8 0.00012 -0.00183 -0.00007
F9 0.00044 0.00162 -0.00755
F10 -0.00098 -0.00096 0.00034
F11 -0.00038 -0.00194 -0.00003
F12 0.00058 -0.00298 0.00348
F13 -0.00221 -0.00672 -0.00293
F14 0.00089 0.00615 0.00081
F15 -0.00021 -0.00167 0.00129
F16 0.00136 -0.00154 -0.00028
F17 -0.00167 -0.00061 0.00201
F18 -0.01491 -0.00724 0.00377
F19 0.00409 -0.00327 0.00222
F20 0.00016 -0.00097 0.00122
F21 -0.01115 0.08629 -0.00775
F22 0.00083 -0.00055 0.00094
F23 -0.00119 -0.00438 -0.00063
F24 0.00047 0.00028 0.00035
F25 0.00098 0.00047 -0.00084
F26 -0.00005 0.00033 0.00043
F27 0.00048 -0.00033 -0.00102
F28 -0.00112 -0.00175 0.00107
F29 -0.00104 0.00141 -0.00092
F30 0.00018 -0.00078 0.00011
F31 -0.00073 0.00366 0.00101
F32 -0.00033 0.00102 -0.00106
F33 -0.00106 0.00257 0.00269
F34 0.00044 -0.00212 0.00453
F35 -0.00229 -0.00383 -0.00157
F36 -0.00027 -0.00087 -0.00087
S1 -0.00113 -0.00001 0.00202
S2 -0.00264 0.00051 -0.00349
S3 -0.00146 0.00148 -0.00217
S4 0.00079 0.00164 0.00281
S5 0.00145 -0.00124 -0.00178
S6 0.00337 -0.00142 0.00228
Ca1 0.00036 0.00462 0.00087
Ca2 0.00054 -0.00885 -0.00096
Ca3 0.00044 -0.00074 -0.00457
Ca4 0.00083 0.00217 -0.00132
Ca5 0.01702 -0.04050 -0.00701
Ca6 -0.00044 0.00103 -0.00111
Sc1 -0.00001 -0.00332 -0.00053
Sc2 -0.00898 -0.02409 0.00380
Sc3 0.00152 0.00743 -0.00109
Sc4 0.00169 0.01106 -0.00201
Cr1 0.00258 -0.00369 0.00312
Cr2 -0.00081 0.00087 0.00310
Cr3 -0.00046 0.00133 -0.00484
Cr4 -0.00217 0.00686 0.00264

F21 moved by 0.00208 0.00369 0.01439; energy -67663.688671
F1 -0.00135 -0.00264 -0.00006
F2 0.00805 -0.00986 0.00218
F3 -0.00001 -0.00102 0.00176
F4 -0.00341 0.00089 -0.00159
F5 0.00024 0.00122 -0.00160
F6 0.00670 0.00384 0.00737
F7 -0.00026 -0.00010 -0.00055
F8 0.00124 0.00055 -0.00052
F9 -0.00248 0.00747 0.01243
F10 -0.00038 0.00153 0.00240
F11 -0.00026 -0.00003 0.00092
F12 0.00045 -0.00091 -0.00035
F13 -0.00054 0.00098 -0.00242
F14 0.00132 -0.00050 -0.00217
F15 0.00011 -0.00062 -0.00156
F16 0.00049 0.00038 -0.00067
F17 -0.00163 -0.00064 0.00158
F18 0.00097 -0.00004 -0.00527
F19 -0.00045 0.00212 -0.00293
F20 0.00021 -0.00116 0.00125
F21 -0.02545 -0.00934 -0.05133
F22 0.00073 -0.00076 0.00091
F23 -0.00017 -0.00146 -0.00005
F24 0.00062 -0.00052 0.00072
F25 -0.00081 -0.00006 0.00225
F26 -0.00026 -0.00031 0.00112
F27 0.00067 0.00093 -0.00050
F28 -0.00084 -0.00080 0.00102
F29 0.00143 0.00085 0.00174
F30 -0.00003 0.00084 0.00083
F31 -0.00052 0.00002 0.00124
F32 -0.00050 0.00106 0.00165
F33 -0.00072 0.00067 0.00225
F34 0.00014 -0.00170 0.00322
F35 0.00093 0.00112 -0.00147
F36 -0.00034 0.00124 -0.00024
S1 -0.00132 -0.00057 0.00309
S2 -0.00288 -0.00030 -0.00203
S3 -0.00279 0.00440 -0.00012
S4 0.00087 0.00116 0.00242
S5 0.00184 -0.00067 -0.00231
S6 0.00426 -0.00285 0.00044
Ca1 0.00013 0.00045 -0.00117
Ca2 -0.00125 -0.00019 0.01134
Ca3 0.00024 0.00088 -0.00305
Ca4 0.00100 0.00157 -0.00117
Ca5 -0.00823 0.01236 0.01299
Ca6 -0.00056 -0.00145 0.00210
Sc1 0.00051 -0.00087 -0.00511
Sc2 0.02631 -0.00118 0.02081
Sc3 0.00100 0.00132 0.00097
Sc4 0.00119 0.00091 0.00284
Cr1 -0.00134 -0.00337 -0.01055
Cr2 0.00039 -0.00387 -0.00070
Cr3 -0.00061 0.00163 -0.00431
Cr4 -0.00244 -0.00262 -0.00008

F21 moved by -0.00208 -0.00369 -0.01439; energy -67663.688681
F1 -0.00021 0.00159 0.00125
F2 -0.00753 0.01079 -0.00279
F3 -0.00019 0.00064 0.00056
F4 0.00401 -0.00044 0.00143
F5 0.00061 0.00024 0.00135
F6 -0.00718 -0.00283 -0.00555
F7 0.00039 -0.00144 0.00037
F8 0.00034 -0.00007 0.00074
F9 0.00315 -0.00712 -0.01074
F10 -0.00136 -0.00369 -0.00088
F11 -0.00021 -0.00038 0.00058
F12 0.00101 -0.00008 0.00225
F13 -0.00136 -0.00099 0.00152
F14 -0.00227 -0.00032 0.00305
F15 -0.00008 -0.00018 0.00004
F16 0.00057 0.00025 -0.00068
F17 -0.00139 0.00053 -0.00009
F18 0.00320 0.00090 0.00451
F19 0.00208 0.00027 0.00062
F20 -0.00018 0.00005 -0.00018
F21 0.02787 0.01090 0.04964
F22 0.00069 0.00064 -0.00038
F23 -0.00015 -0.00179 0.00062
F24 0.00041 0.00081 -0.00046
F25 0.00143 -0.00068 -0.00233
F26 -0.00007 0.00061 -0.00099
F27 0.00060 -0.00052 -0.00043
F28 -0.00092 0.00071 0.00068
F29 -0.00143 0.00018 -0.00228
F30 0.00003 -0.00093 0.00074
F31 -0.00158 0.00110 -0.00188
F32 -0.00035 -0.00005 -0.00166
F33 0.00033 0.00084 -0.00154
F34 0.00015 0.00142 -0.00050
F35 -0.00068 -0.00159 0.00053
F36 -0.00036 0.00023 -0.00075
S1 -0.00282 -0.00090 0.00045
S2 -0.00228 0.00108 -0.00372
S3 0.00081 0.00229 -0.00589
S4 0.00084 0.00144 0.00206
S5 0.00275 0.00065 -0.00109
S6 0.00096 -0.00173 0.00344
Ca1 0.00050 0.00198 0.00086
Ca2 0.00070 0.00062 -0.01262
Ca3 0.00183 -0.00390 0.00177
Ca4 0.00098 -0.00038 0.00065
Ca5 0.00470 -0.01341 -0.01015
Ca6 -0.00028 -0.00287 0.00057
Sc1 -0.00002 -0.00044 0.00452
Sc2 -0.02948 -0.00016 -0.01811
Sc3 0.00112 -0.00084 -0.00278
Sc4 0.00101 0.00209 -0.00362
Cr1 0.00319 0.00374 0.00869
Cr2 -0.00056 0.00095 0.00037
Cr3 -0.00121 -0.00226 -0.00005
Cr4 -0.00188 0.00245 -0.00174

F22 moved by 0.01500 0.00000 0.00000; energy -67663.687638
F1 -0.00317 -0.00029 0.00177
F2 0.00127 -0.00073 0.00232
F3 0.00754 -0.01266 -0.00314
F4 0.00023 0.00038 0.00027
F5 0.00044 0.00068 0.00042
F6 -0.00004 0.00027 0.00088
F7 0.00018 -0.00076 0.00000
F8 0.00065 0.00062 0.00059
F9 0.00034 0.00011 0.00106
F10 -0.00070 -0.00206 0.00085
F11 0.00120 0.00009 0.00087
F12 0.00109 -0.00077 0.00119
F13 -0.00101 0.00008 -0.00058
F14 -0.00081 -0.00049 0.00042
F15 -0.00104 0.00003 -0.00107
F16 -0.00107 0.00061 -0.00177
F17 0.00111 -0.00312 0.02004
F18 0.00205 -0.00004 -0.00024
F19 0.00058 0.00098 -0.00083
F20 0.04533 0.00119 0.00313
F21 0.00172 0.00081 -0.00072
F22 -0.19179 0.00853 -0.04739
F23 0.00020 -0.00083 0.00063
F24 -0.00001 0.01495 0.00357
F25 0.00049 -0.00001 -0.00042
F26 -0.00076 -0.01026 -0.00400
F27 0.00058 0.00028 -0.00036
F28 0.00298 0.00317 0.00664
F29 -0.00064 0.00027 -0.00026
F30 0.00005 0.00003 0.00072
F31 0.00197 -0.00170 -0.00065
F32 -0.00104 0.00062 0.00014
F33 -0.00292 0.00023 -0.00029
F34 0.00797 0.00452 -0.00972
F35 0.00017 -0.00048 -0.00069
F36 -0.00142 0.00118 -0.00037
S1 -0.00223 -0.00098 0.00185
S2 -0.00052 0.00093 -0.00313
S3 -0.00095 0.00346 -0.00398
S4 0.00135 0.00146 0.00242
S5 0.00226 0.00002 -0.00188
S6 0.00178 -0.00184 0.00263
Ca1 -0.00291 0.00287 0.00357
Ca2 0.00008 -0.00229 0.00172
Ca3 0.01147 -0.01008 0.00792
Ca4 0.00411 -0.00022 0.00475
Ca5 -0.00182 -0.00011 0.00118
Ca6 -0.00087 -0.00223 -0.00259
Sc1 0.00839 -0.00275 0.00116
Sc2 -0.00132 0.00051 0.00004
Sc3 0.00410 -0.00176 -0.00381
Sc4 0.00085 0.00157 -0.00058
Cr1 0.00048 0.00163 -0.00069
Cr2 0.00027 -0.00183 -0.00085
Cr3 0.10637 0.00659 0.01839
Cr4 -0.00245 -0.00037 -0.00113

F22 moved by -0.01500 0.00000 0.00000; energy -67663.687555
F1 0.00158 -0.00073 -0.00069
F2 -0.00069 0.00155 -0.00299
F3 -0.00781 0.01259 0.00555
F4 0.00041 0.00008 -0.00037
F5 0.00041 0.00077 -0.00066
F6 -0.00020 0.00081 0.00103
F7 -0.00005 -0.00079 -0.00016
F8 0.00093 -0.00014 -0.00037
F9 0.00019 0.00045 0.00094
F10 -0.00104 -0.00009 0.00065
F11 -0.00169 -0.00050 0.00063
F12 0.00037 -0.00022 0.00074
F13 -0.00088 -0.00008 -0.00029
F14 -0.00015 -0.00036 0.00040
F15 0.00106 -0.00084 -0.00043
F16 0.00215 0.00001 0.00038
F17 -0.00385 0.00307 -0.01875
F18 0.00199 0.00072 -0.00044
F19 0.00105 0.00139 -0.00145
F20 -0.04550 -0.00240 -0.00237
F21 0.00111 0.00109 -0.00074
F22 0.20560 -0.00659 0.05016
F23 -0.00054 -0.00243 -0.00007
F24 0.00123 -0.01486 -0.00336
F25 0.00013 -0.00075 0.00034
F26 0.00031 0.01058 0.00412
F27 0.00070 0.00012 -0.00057
F28 -0.00477 -0.00322 -0.00484
F29 0.00064 0.00075 -0.00029
F30 -0.00005 -0.00013 0.00086
F31 -0.00405 0.00274 0.00000
F32 0.00019 0.00037 -0.00014
F33 0.00252 0.00134 0.00096
F34 -0.00772 -0.00487 0.01267
F35 0.00006 -0.00001 -0.00027
F36 0.00072 0.00030 -0.00061
S1 -0.00193 -0.00048 0.00167
S2 -0.00461 -0.00014 -0.00264
S3 -0.00099 0.00321 -0.00215
S4 0.00036 0.00115 0.00208
S5 0.00233 -0.00003 -0.00154
S6 0.00343 -0.00270 0.00122
Ca1 0.00353 -0.00048 -0.00390
Ca2 -0.00096 0.00231 -0.00267
Ca3 -0.00817 0.00606 -0.00825
Ca4 -0.00181 0.00133 -0.00562
Ca5 -0.00181 -0.00086 0.00143
Ca6 0.00001 -0.00208 0.00525
Sc1 -0.00798 0.00140 -0.00177
Sc2 -0.00195 -0.00193 0.00214
Sc3 -0.00191 0.00228 0.00209
Sc4 0.00134 0.00151 -0.00022
Cr1 0.00135 -0.00121 -0.00115
Cr2 -0.00045 -0.00109 0.00049
Cr3 -0.12211 -0.00824 -0.02534
Cr4 -0.00187 0.00023 -0.00071

F22 moved by 0.00099 0.01497 -0.00001; energy -67663.688613
F1 -0.00099 -0.00321 -0.00174
F2 0.00024 0.00128 -0.00247
F3 -0.00771 -0.00192 0.00019
F4 0.00037 0.00068 -0.00054
F5 0.00051 0.00029 0.00040
F6 -0.00008 0.00093 0.00027
F7 0.00025 -0.00129 0.00017
F8 0.00059 -0.00012 0.00048
F9 0.00017 0.00111 0.00029
F10 -0.00072 0.00109 0.00105
F11 -0.00062 -0.00058 0.00132
F12 0.00050 -0.00086 0.00065
F13 -0.00091 -0.00043 -0.00078
F14 -0.00051 0.00007 -0.00038
F15 0.00024 -0.00114 -0.00062
F16 0.00069 0.00004 0.00102
F17 -0.00640 -0.00458 -0.00344
F18 0.00198 0.00094 -0.00096
F19 0.00088 0.00116 -0.00135
F20 0.00170 -0.00703 0.00146
F21 0.00121 0.00145 -0.00156
F22 -0.00544 -0.06275 0.00131
F23 -0.00022 -0.00169 0.00070
F24 0.01047 0.00611 0.00425
F25 0.00152 0.00154 -0.00010
F26 -0.00508 0.01341 0.00679
F27 0.00079 0.00029 -0.00029
F28 0.00095 -0.00174 0.00335
F29 -0.00131 0.00260 -0.00061
F30 -0.00017 0.00004 0.00107
F31 -0.00176 0.00293 -0.00086
F32 -0.00020 0.00175 0.00231
F33 0.00088 0.00537 -0.00171
F34 0.00130 -0.00187 0.00124
F35 0.00012 0.00014 -0.00040
F36 -0.00014 0.00042 0.00022
S1 -0.00239 -0.00107 0.00152
S2 -0.00054 0.00180 -0.00299
S3 -0.00102 0.00352 -0.00407
S4 0.00093 0.00089 0.00169
S5 0.00276 -0.00013 -0.00096
S6 0.00151 -0.00276 0.00261
Ca1 0.00069 0.00038 -0.00189
Ca2 -0.00116 0.00009 0.00242
Ca3 -0.00991 0.01438 -0.00787
Ca4 -0.00013 0.00981 -0.00046
Ca5 -0.00175 -0.00138 0.00264
Ca6 -0.00032 -0.00062 0.00163
Sc1 -0.00198 -0.01138 -0.00226
Sc2 -0.00154 -0.00222 0.00376
Sc3 0.00091 0.00359 -0.00389
Sc4 0.00110 0.00178 -0.00030
Cr1 0.00097 -0.00409 -0.00016
Cr2 -0.00017 -0.00213 -0.00176
Cr3 0.02118 0.03451 0.00113
Cr4 -0.00207 0.00059 -0.00158

F22 moved by -0.00099 -0.01497 0.00001; energy -67663.688612
F1 -0.00059 0.00219 0.00288
F2 0.00035 -0.00043 0.00173
F3 0.00736 0.00150 0.00210
F4 0.00027 -0.00022 0.00043
F5 0.00035 0.00117 -0.00064
F6 -0.00015 0.00015 0.00165
F7 -0.00012 -0.00026 -0.00033
F8 0.00098 0.00060 -0.00026
F9 0.00034 -0.00054 0.00172
F10 -0.00102 -0.00324 0.00046
F11 0.00014 0.00019 0.00021
F12 0.00096 -0.00015 0.00129
F13 -0.00099 0.00044 -0.00009
F14 -0.00045 -0.00091 0.00120
F15 -0.00022 0.00032 -0.00086
F16 0.00036 0.00059 -0.00237
F17 0.00347 0.00437 0.00510
F18 0.00207 -0.00026 0.00028
F19 0.00075 0.00121 -0.00093
F20 -0.00158 0.00596 -0.00038
F21 0.00162 0.00045 0.00009
F22 0.00569 0.06301 -0.00113
F23 -0.00010 -0.00157 -0.00014
F24 -0.00979 -0.00599 -0.00417
F25 -0.00092 -0.00228 0.00002
F26 0.00496 -0.01346 -0.00689
F27 0.00047 0.00011 -0.00064
F28 -0.00269 0.00163 -0.00164
F29 0.00132 -0.00158 0.00006
F30 0.00017 -0.00013 0.00050
F31 -0.00035 -0.00181 0.00021
F32 -0.00065 -0.00075 -0.00233
F33 -0.00129 -0.00399 0.00246
F34 -0.00099 0.00164 0.00138
F35 0.00010 -0.00064 -0.00056
F36 -0.00055 0.00107 -0.00119
S1 -0.00177 -0.00042 0.00200
S2 -0.00456 -0.00097 -0.00279
S3 -0.00092 0.00315 -0.00208
S4 0.00077 0.00172 0.00277
S5 0.00186 0.00013 -0.00242
S6 0.00367 -0.00180 0.00125
Ca1 -0.00007 0.00207 0.00161
Ca2 0.00037 -0.00012 -0.00336
Ca3 0.01254 -0.01759 0.00708
Ca4 0.00212 -0.00859 -0.00014
Ca5 -0.00187 0.00042 -0.00002
Ca6 -0.00053 -0.00368 0.00096
Sc1 0.00250 0.01010 0.00171
Sc2 -0.00174 0.00076 -0.00155
Sc3 0.00122 -0.00308 0.00209
Sc4 0.00110 0.00132 -0.00052
Cr1 0.00085 0.00446 -0.00171
Cr2 -0.00001 -0.00081 0.00140
Cr3 -0.02240 -0.03474 -0.00528
Cr4 -0.00224 -0.00075 -0.00028

F22 moved by 0.00208 0.00369 0.01439; energy -67663.688414
F1 -0.00134 -0.00187 0.00944
F2 0.00073 -0.00135 0.00183
F3 -0.00250 -0.00345 -0.00313
F4 0.00022 0.00090 0.00109
F5 0.00105 0.00002 0.00309
F6 0.00001 0.00017 0.00073
F7 0.00017 -0.00063 0.00096
F8 0.00006 0.00088 0.00253
F9 0.00013 -0.00003 0.00087
F10 -0.00092 -0.00070 0.00020
F11 -0.00169 0.00155 0.00377
F12 0.00115 -0.00097 0.00203
F13 -0.00137 0.00093 0.00181
F14 -0.00048 -0.00112 0.00090
F15 -0.00016 -0.00176 0.00282
F16 -0.00069 0.00196 0.00074
F17 0.01857 -0.00486 0.02097
F18 0.00206 -0.00052 0.00026
F19 0.00074 0.00090 0.00013
F20 0.00621 -0.00105 -0.00642
F21 0.00156 0.00038 -0.00014
F22 -0.07143 -0.01016 -0.08064
F23 0.00088 0.00039 0.00189
F24 0.00592 0.00827 -0.00004
F25 0.00129 0.00019 -0.00102
F26 -0.00312 0.01004 -0.00162
F27 0.00079 0.00040 0.00015
F28 0.00409 0.00315 0.00661
F29 -0.00091 0.00107 -0.00147
F30 -0.00015 0.00017 0.00146
F31 0.00060 -0.00255 -0.00129
F32 -0.00037 0.00101 0.00061
F33 -0.00134 -0.00277 -0.00248
F34 -0.00325 0.00015 -0.00440
F35 -0.00019 0.00020 0.00051
F36 0.00032 0.00320 0.00182
S1 -0.00210 -0.00092 0.00183
S2 -0.00263 0.00006 -0.00158
S3 -0.00107 0.00367 -0.00341
S4 0.00073 0.00097 0.00240
S5 0.00251 0.00008 -0.00173
S6 0.00237 -0.00296 0.00144
Ca1 -0.00006 -0.00150 0.00094
Ca2 0.00112 0.00243 -0.00168
Ca3 0.00678 -0.00382 0.01321
Ca4 0.00251 0.00237 0.00644
Ca5 -0.00186 0.00001 0.00018
Ca6 -0.00138 -0.00167 -0.00415
Sc1 0.00023 -0.00527 0.00566
Sc2 -0.00158 0.00156 -0.00142
Sc3 0.00046 -0.00459 -0.01165
Sc4 0.00128 0.00138 -0.00498
Cr1 0.00112 0.00133 0.00098
Cr2 -0.00007 -0.00364 -0.00407
Cr3 0.03712 0.01030 0.04264
Cr4 -0.00188 -0.00191 -0.00564

F22 moved by -0.00208 -0.00369 -0.01439; energy -67663.688398
F1 -0.00025 0.00076 -0.00803
F2 -0.00014 0.00219 -0.00256
F3 0.00237 0.00300 0.00537
F4 0.00043 -0.00047 -0.00120
F5 -0.00019 0.00143 -0.00331
F6 -0.00024 0.00091 0.00117
F7 -0.00004 -0.00091 -0.00113
F8 0.00151 -0.00039 -0.00230
F9 0.00039 0.00060 0.00113
F10 -0.00082 -0.00145 0.00129
F11 0.00126 -0.00196 -0.00227
F12 0.00032 0.00000 -0.00009
F13 -0.00053 -0.00093 -0.00268
F14 -0.00048 0.00026 -0.00008
F15 0.00017 0.00098 -0.00433
F16 0.00171 -0.00129 -0.00210
F17 -0.02236 0.00502 -0.02019
F18 0.00199 0.00122 -0.00094
F19 0.00089 0.00149 -0.00242
F20 -0.00611 -0.00002 0.00760
F21 0.00127 0.00151 -0.00132
F22 0.07330 0.01054 0.08228
F23 -0.00119 -0.00362 -0.00133
F24 -0.00503 -0.00804 0.00034
F25 -0.00067 -0.00094 0.00094
F26 0.00283 -0.00980 0.00181
F27 0.00049 -0.00001 -0.00107
F28 -0.00568 -0.00318 -0.00479
F29 0.00091 -0.00005 0.00091
F30 0.00015 -0.00027 0.00011
F31 -0.00268 0.00361 0.00063
F32 -0.00048 -0.00003 -0.00058
F33 0.00094 0.00429 0.00313
F34 0.00355 -0.00042 0.00702
F35 0.00043 -0.00068 -0.00148
F36 -0.00103 -0.00174 -0.00280
S1 -0.00205 -0.00055 0.00170
S2 -0.00254 0.00073 -0.00418
S3 -0.00086 0.00300 -0.00272
S4 0.00098 0.00162 0.00209
S5 0.00209 -0.00009 -0.00168
S6 0.00283 -0.00161 0.00241
Ca1 0.00067 0.00392 -0.00116
Ca2 -0.00191 -0.00241 0.00077
Ca3 -0.00433 0.00046 -0.01422
Ca4 -0.00002 -0.00143 -0.00826
Ca5 -0.00176 -0.00099 0.00244
Ca6 0.00054 -0.00266 0.00680
Sc1 0.00027 0.00393 -0.00625
Sc2 -0.00170 -0.00299 0.00362
Sc3 0.00166 0.00501 0.00978
Sc4 0.00090 0.00167 0.00419
Cr1 0.00070 -0.00093 -0.00281
Cr2 -0.00010 0.00075 0.00368
Cr3 -0.03970 -0.01084 -0.04672
Cr4 -0.00243 0.00178 0.00378

F23 moved by 0.01500 0.00000 0.00000; energy -67663.688304
F1 0.00213 0.01236 0.00721
F2 -0.00004 0.00196 -0.00109
F3 0.00122 -0.00304 -0.00145
F4 0.00020 0.00118 0.00001
F5 -0.00224 0.00399 -0.00629
F6 -0.00037 0.00156 0.00074
F7 0.01365 -0.01530 0.02030
F8 0.00715 0.00166 -0.00604
F9 0.00070 0.00110 0.00056
F10 -0.00069 0.00155 -0.00092
F11 0.00072 -0.00071 0.00112
F12 0.00541 -0.00007 0.00302
F13 0.00023 -0.00067 -0.00200
F14 -0.00057 0.00068 0.00005
F15 -0.00260 -0.00148 0.00331
F16 0.01828 -0.00056 0.00612
F17 -0.00168 -0.00032 0.00119
F18 0.00068 0.00540 -0.00074
F19 0.00463 -0.01539 -0.01779
F20 -0.00002 -0.00075 0.00109
F21 0.00152 0.00196 -0.00102
F22 0.00108 -0.00014 0.00130
F23 -0.10426 -0.03194 -0.00277
F24 0.00062 0.00005 0.00025
F25 0.00079 -0.00003 -0.00032
F26 -0.00017 0.00022 0.00043
F27 0.00192 -0.00034 -0.00052
F28 -0.01165 -0.00032 0.00400
F29 -0.00056 0.00090 -0.00053
F30 -0.00027 -0.00024 0.00057
F31 -0.00110 0.00184 -0.00021
F32 -0.00040 0.00076 -0.00064
F33 0.00001 0.00200 0.00138
F34 0.00030 -0.00015 0.00241
F35 0.02404 0.01680 0.00088
F36 -0.00082 -0.00002 -0.00096
S1 -0.00204 -0.00078 0.00185
S2 -0.00266 0.00037 -0.00296
S3 -0.00103 0.00312 -0.00302
S4 0.00082 0.00132 0.00211
S5 0.00220 -0.00013 -0.00176
S6 0.00286 -0.00213 0.00206
Ca1 0.01117 0.00600 -0.00566
Ca2 -0.00258 -0.00269 -0.00008
Ca3 0.00263 -0.00330 -0.00304
Ca4 0.00111 0.00147 -0.00194
Ca5 -0.00664 -0.00157 0.00085
Ca6 -0.00139 -0.00067 0.00355
Sc1 0.00011 -0.00164 -0.00070
Sc2 -0.00098 -0.00544 0.00223
Sc3 0.02841 0.01526 -0.00563
Sc4 0.02065 0.00569 -0.00055
Cr1 0.00070 -0.00280 0.00025
Cr2 0.00013 -0.00239 0.00330
Cr3 -0.00161 0.00120 -0.00378
Cr4 -0.00953 0.00458 0.00023

F23 moved by -0.01500 0.00000 0.00000; energy -67663.688313
F1 -0.00378 -0.01359 -0.00614
F2 0.00062 -0.00113 0.00037
F3 -0.00142 0.00262 0.00369
F4 0.00046 -0.00074 -0.00012
F5 0.00315 -0.00253 0.00610
F6 0.00013 -0.00049 0.00117
F7 -0.01349 0.01359 -0.02006
F8 -0.00566 -0.00120 0.00637
F9 -0.00017 -0.00053 0.00144
F10 -0.00107 -0.00367 0.00241
F11 -0.00119 0.00033 0.00041
F12 -0.00401 -0.00092 -0.00110
F13 -0.00214 0.00068 0.00115
F14 -0.00039 -0.00155 0.00078
F15 0.00262 0.00067 -0.00483
F16 -0.01755 0.00111 -0.00764
F17 -0.00134 0.00022 0.00028
F18 0.00336 -0.00475 0.00006
F19 -0.00284 0.01791 0.01565
F20 0.00005 -0.00035 -0.00003
F21 0.00132 -0.00008 -0.00044
F22 0.00034 0.00003 -0.00079
F23 0.10314 0.02973 0.00309
F24 0.00042 0.00023 0.00000
F25 -0.00018 -0.00073 0.00023
F26 -0.00017 0.00009 -0.00031
F27 -0.00065 0.00074 -0.00040
F28 0.00996 0.00054 -0.00212
F29 0.00057 0.00011 -0.00002
F30 0.00026 0.00014 0.00101
F31 -0.00101 -0.00075 -0.00044
F32 -0.00046 0.00023 0.00064
F33 -0.00040 -0.00051 -0.00071
F34 -0.00002 -0.00013 0.00028
F35 -0.02319 -0.01668 -0.00176
F36 0.00012 0.00151 -0.00002
S1 -0.00212 -0.00069 0.00168
S2 -0.00249 0.00042 -0.00280
S3 -0.00091 0.00355 -0.00311
S4 0.00088 0.00127 0.00237
S5 0.00240 0.00013 -0.00164
S6 0.00234 -0.00243 0.00179
Ca1 -0.00945 -0.00372 0.00429
Ca2 0.00180 0.00273 -0.00087
Ca3 -0.00058 0.00026 0.00182
Ca4 0.00087 -0.00029 0.00143
Ca5 0.00295 0.00062 0.00173
Ca6 0.00052 -0.00368 -0.00087
Sc1 0.00037 0.00038 0.00013
Sc2 -0.00229 0.00405 -0.00004
Sc3 -0.02744 -0.01680 0.00381
Sc4 -0.01794 -0.00204 0.00050
Cr1 0.00113 0.00319 -0.00211
Cr2 -0.00031 -0.00053 -0.00367
Cr3 -0.00021 -0.00182 -0.00053
Cr4 0.00525 -0.00475 -0.00210

F23 moved by 0.00099 0.01497 -0.00001; energy -67663.688115
F1 0.00213 0.01483 0.00770
F2 0.00020 0.00446 -0.00223
F3 0.00012 -0.00148 0.00155
F4 0.00006 0.00294 0.00052
F5 -0.00107 0.00703 -0.01025
F6 0.00040 0.00293 0.00013
F7 -0.00588 -0.00807 -0.00839
F8 0.00476 -0.00220 -0.00587
F9 -0.00022 0.00214 -0.00073
F10 0.00005 -0.00093 -0.00081
F11 -0.00041 -0.00209 -0.00027
F12 0.00707 -0.00052 0.00447
F13 -0.00029 0.00026 -0.00224
F14 -0.00043 0.00257 -0.00021
F15 -0.00216 -0.00329 0.00659
F16 0.01177 -0.00772 0.00458
F17 -0.00184 -0.00079 0.00310
F18 0.00175 0.00843 -0.00055
F19 -0.01774 0.01293 0.02169
F20 0.00016 -0.00078 0.00200
F21 0.00122 0.00377 -0.00126
F22 0.00153 -0.00017 0.00232
F23 -0.03643 -0.12512 -0.04710
F24 0.00037 0.00086 0.00038
F25 0.00120 0.00047 -0.00074
F26 0.00008 0.00068 0.00065
F27 0.00089 0.00059 -0.00119
F28 -0.00515 0.02457 0.02976
F29 -0.00099 0.00153 -0.00103
F30 -0.00002 0.00029 -0.00003
F31 -0.00134 0.00338 -0.00034
F32 -0.00036 0.00135 -0.00172
F33 0.00027 0.00304 0.00153
F34 -0.00052 0.00066 0.00332
F35 0.02234 0.00732 -0.00157
F36 -0.00043 -0.00120 -0.00136
S1 -0.00192 -0.00051 0.00173
S2 -0.00278 0.00043 -0.00325
S3 -0.00069 0.00298 -0.00283
S4 0.00079 0.00156 0.00258
S5 0.00185 -0.00051 -0.00189
S6 0.00288 -0.00201 0.00220
Ca1 -0.00242 0.01683 0.00474
Ca2 -0.00266 -0.00616 0.00026
Ca3 0.00240 -0.00794 -0.00508
Ca4 0.00057 0.00293 -0.00314
Ca5 -0.00103 -0.00789 0.00176
Ca6 0.00075 0.00410 -0.00215
Sc1 0.00015 -0.00376 0.00011
Sc2 -0.00156 -0.01192 0.00293
Sc3 0.02580 0.04379 -0.00324
Sc4 0.00147 0.02194 -0.00310
Cr1 0.00045 -0.00412 0.00245
Cr2 -0.00013 -0.00411 0.00681
Cr3 -0.00083 0.00040 -0.00636
Cr4 -0.00400 0.00128 0.00303

F23 moved by -0.00099 -0.01497 0.00001; energy -67663.688144
F1 -0.00372 -0.01612 -0.00667
F2 0.00039 -0.00364 0.00151
F3 -0.00035 0.00117 0.00081
F4 0.00059 -0.00250 -0.00062
F5 0.00196 -0.00569 0.01019
F6 -0.00063 -0.00186 0.00177
F7 0.00586 0.00674 0.00805
F8 -0.00322 0.00273 0.00615
F9 0.00073 -0.00158 0.00273
F10 -0.00179 -0.00129 0.00233
F11 -0.00007 0.00169 0.00177
F12 -0.00556 -0.00046 -0.00254
F13 -0.00162 -0.00023 0.00141
F14 -0.00053 -0.00344 0.00104
F15 0.00215 0.00247 -0.00806
F16 -0.01086 0.00858 -0.00605
F17 -0.00118 0.00069 -0.00161
F18 0.00230 -0.00775 -0.00012
F19 0.01902 -0.01054 -0.02353
F20 -0.00012 -0.00031 -0.00095
F21 0.00162 -0.00188 -0.00020
F22 -0.00012 0.00006 -0.00182
F23 0.03896 0.12553 0.04706
F24 0.00066 -0.00057 -0.00014
F25 -0.00059 -0.00123 0.00066
F26 -0.00042 -0.00038 -0.00054
F27 0.00034 -0.00016 0.00026
F28 0.00355 -0.02521 -0.02897
F29 0.00100 -0.00052 0.00048
F30 0.00004 -0.00037 0.00160
F31 -0.00076 -0.00231 -0.00031
F32 -0.00050 -0.00036 0.00173
F33 -0.00067 -0.00156 -0.00086
F34 0.00081 -0.00093 -0.00064
F35 -0.02173 -0.00782 0.00059
F36 -0.00027 0.00268 0.00038
S1 -0.00224 -0.00097 0.00179
S2 -0.00238 0.00036 -0.00251
S3 -0.00124 0.00369 -0.00330
S4 0.00092 0.00104 0.00190
S5 0.00276 0.00050 -0.00152
S6 0.00232 -0.00254 0.00165
Ca1 0.00320 -0.01442 -0.00517
Ca2 0.00189 0.00621 -0.00120
Ca3 -0.00035 0.00494 0.00390
Ca4 0.00140 -0.00174 0.00262
Ca5 -0.00260 0.00696 0.00086
Ca6 -0.00160 -0.00841 0.00481
Sc1 0.00035 0.00250 -0.00067
Sc2 -0.00173 0.01051 -0.00075
Sc3 -0.02730 -0.04741 0.00141
Sc4 0.00143 -0.01797 0.00363
Cr1 0.00136 0.00456 -0.00430
Cr2 -0.00005 0.00119 -0.00725
Cr3 -0.00098 -0.00109 0.00203
Cr4 -0.00023 -0.00156 -0.00487

F23 moved by 0.00208 0.00369 0.01439; energy -67663.688107
F1 0.00114 0.00620 0.00301
F2 0.00041 0.00311 -0.00269
F3 -0.00108 0.00193 0.00526
F4 0.00028 0.00046 -0.00021
F5 -0.00180 0.00157 -0.00620
F6 0.00019 0.00060 -0.00107
F7 0.02162 -0.02045 0.01692
F8 0.00174 -0.00265 -0.00414
F9 -0.00017 0.00081 -0.00089
F10 -0.00171 -0.00518 0.00186
F11 0.00006 -0.00109 0.00219
F12 0.00910 0.00104 0.00386
F13 -0.00030 -0.00154 -0.00394
F14 -0.00068 0.00114 -0.00055
F15 -0.00223 -0.00179 0.00744
F16 0.00767 0.00083 -0.00123
F17 -0.00205 -0.00036 0.00448
F18 0.00139 0.01039 -0.00206
F19 -0.02121 0.02408 0.01557
F20 0.00060 -0.00034 0.00257
F21 0.00148 0.00264 -0.00147
F22 0.00129 0.00029 0.00237
F23 -0.02615 -0.08203 -0.11169
F24 0.00027 0.00111 0.00094
F25 0.00019 -0.00033 0.00021
F26 -0.00009 0.00015 0.00146
F27 0.00231 -0.00114 -0.00007
F28 -0.00260 0.03478 0.02255
F29 0.00003 0.00048 0.00000
F30 -0.00093 -0.00095 0.00108
F31 -0.00139 0.00147 -0.00045
F32 -0.00041 0.00055 0.00112
F33 0.00023 0.00200 0.00103
F34 -0.00085 0.00115 0.00264
F35 0.01019 0.00242 -0.01033
F36 -0.00046 -0.00097 0.00017
S1 -0.00194 -0.00049 0.00220
S2 -0.00264 0.00009 -0.00264
S3 -0.00047 0.00320 -0.00257
S4 0.00036 0.00146 0.00232
S5 0.00178 0.00008 -0.00234
S6 0.00303 -0.00177 0.00114
Ca1 -0.00196 0.00870 0.01041
Ca2 -0.00140 -0.00299 0.00198
Ca3 0.00112 -0.00770 -0.00377
Ca4 0.00066 0.00177 -0.00619
Ca5 -0.00127 -0.00538 0.00591
Ca6 0.00106 0.00024 -0.00472
Sc1 0.00027 -0.00155 -0.00244
Sc2 -0.00183 -0.00739 0.00575
Sc3 0.00611 0.00697 0.01971
Sc4 0.00748 0.01612 0.03162
Cr1 0.00136 0.00167 0.00058
Cr2 0.00002 -0.00003 0.00135
Cr3 -0.00025 -0.00245 -0.00766
Cr4 -0.00738 0.00903 -0.00043

F23 moved by -0.00208 -0.00369 -0.01439; energy -67663.688129
F1 -0.00268 -0.00702 -0.00174
F2 0.00018 -0.00224 0.00195
F3 0.00087 -0.00230 -0.00293
F4 0.00037 0.00001 0.00011
F5 0.00265 -0.00005 0.00585
F6 -0.00043 0.00047 0.00297
F7 -0.02098 0.01839 -0.01681
F8 -0.00011 0.00313 0.00428
F9 0.00069 -0.00024 0.00288
F10 -0.00004 0.00302 -0.00035
F11 -0.00053 0.00067 -0.00069
F12 -0.00740 -0.00203 -0.00186
F13 -0.00159 0.00154 0.00304
F14 -0.00029 -0.00198 0.00135
F15 0.00220 0.00095 -0.00881
F16 -0.00658 -0.00025 -0.00005
F17 -0.00098 0.00025 -0.00296
F18 0.00262 -0.00951 0.00133
F19 0.02217 -0.02109 -0.01756
F20 -0.00055 -0.00076 -0.00150
F21 0.00136 -0.00072 0.00000
F22 0.00013 -0.00040 -0.00184
F23 0.02348 0.07761 0.10935
F24 0.00076 -0.00082 -0.00069
F25 0.00042 -0.00042 -0.00029
F26 -0.00025 0.00015 -0.00133
F27 -0.00102 0.00153 -0.00087
F28 0.00094 -0.03596 -0.02134
F29 -0.00002 0.00054 -0.00055
F30 0.00092 0.00085 0.00049
F31 -0.00071 -0.00037 -0.00019
F32 -0.00044 0.00045 -0.00113
F33 -0.00063 -0.00049 -0.00032
F34 0.00115 -0.00142 0.00007
F35 -0.01002 -0.00303 0.00915
F36 -0.00024 0.00242 -0.00117
S1 -0.00222 -0.00098 0.00132
S2 -0.00252 0.00070 -0.00312
S3 -0.00147 0.00347 -0.00356
S4 0.00135 0.00114 0.00216
S5 0.00282 -0.00009 -0.00107
S6 0.00217 -0.00279 0.00271
Ca1 0.00338 -0.00631 -0.01134
Ca2 0.00057 0.00296 -0.00291
Ca3 0.00097 0.00467 0.00250
Ca4 0.00131 -0.00054 0.00562
Ca5 -0.00237 0.00441 -0.00321
Ca6 -0.00190 -0.00449 0.00735
Sc1 0.00022 0.00026 0.00185
Sc2 -0.00144 0.00584 -0.00348
Sc3 -0.00436 -0.00710 -0.02141
Sc4 -0.00344 -0.01052 -0.02909
Cr1 0.00046 -0.00128 -0.00244
Cr2 -0.00020 -0.00291 -0.00163
Cr3 -0.00158 0.00181 0.00327
Cr4 0.00301 -0.00912 -0.00136

F24 moved by 0.01500 0.00000 0.00000; energy -67663.688416
F1 -0.00089 0.00043 0.00082
F2 0.00077 0.00084 -0.00081
F3 -0.00197 -0.00973 -0.00245
F4 0.00034 -0.00010 -0.00033
F5 0.00031 0.00122 -0.00123
F6 0.00019 0.00079 0.00162
F7 0.00020 -0.00072 -0.00002
F8 0.00072 0.00042 0.00011
F9 0.00022 0.00019 0.00169
F10 -0.00066 -0.00221 0.00098
F11 0.00064 0.00010 0.00234
F12 0.00079 -0.00076 0.00119
F13 -0.00098 0.00029 -0.00048
F14 -0.00049 -0.00047 0.00091
F15 -0.00020 -0.00028 -0.00065
F16 -0.00003 0.00032 -0.00117
F17 -0.00527 0.00063 0.00349
F18 0.00207 -0.00001 -0.00017
F19 0.00082 0.00094 -0.00096
F20 0.01077 -0.00899 -0.00007
F21 0.00148 0.00100 -0.00064
F22 0.00010 0.01022 0.00348
F23 -0.00006 -0.00178 0.00005
F24 -0.09005 0.05491 -0.01148
F25 -0.00507 -0.00002 0.00026
F26 0.02785 0.00039 -0.00047
F27 -0.00019 0.00057 -0.00051
F28 -0.00007 0.00004 0.00034
F29 0.00917 -0.00273 0.00340
F30 0.00083 0.00034 0.00032
F31 0.00270 0.00509 -0.00468
F32 -0.00021 -0.00254 -0.00754
F33 0.00226 0.00016 0.01307
F34 0.00083 -0.00081 -0.00414
F35 0.00003 -0.00064 -0.00052
F36 -0.00087 0.00170 -0.00219
S1 -0.00204 -0.00098 0.00171
S2 -0.00264 0.00042 -0.00306
S3 -0.00097 0.00331 -0.00297
S4 0.00076 0.00138 0.00217
S5 0.00238 0.00033 -0.00152
S6 0.00255 -0.00196 0.00201
Ca1 -0.00047 0.00324 0.00172
Ca2 0.00208 -0.00227 -0.00005
Ca3 -0.00560 -0.00523 -0.00107
Ca4 -0.00438 -0.00555 0.00204
Ca5 -0.00170 0.00013 0.00068
Ca6 0.00026 -0.00175 -0.00063
Sc1 0.03357 -0.03702 0.00710
Sc2 -0.00226 -0.00097 0.00061
Sc3 0.00126 -0.00050 0.00011
Sc4 0.00099 0.00202 -0.00058
Cr1 -0.00197 -0.00222 -0.00336
Cr2 0.00056 -0.00226 0.00382
Cr3 0.02431 0.00257 -0.00068
Cr4 -0.00261 -0.00147 -0.00164

F24 moved by -0.01500 0.00000 0.00000; energy -67663.688409
F1 -0.00069 -0.00146 0.00035
F2 -0.00019 0.00000 0.00008
F3 0.00184 0.00926 0.00470
F4 0.00031 0.00054 0.00022
F5 0.00055 0.00024 0.00098
F6 -0.00042 0.00030 0.00030
F7 -0.00008 -0.00082 -0.00015
F8 0.00087 0.00007 0.00011
F9 0.00030 0.00037 0.00032
F10 -0.00109 0.00003 0.00051
F11 -0.00111 -0.00049 -0.00084
F12 0.00068 -0.00023 0.00075
F13 -0.00091 -0.00028 -0.00039
F14 -0.00047 -0.00038 -0.00009
F15 0.00021 -0.00052 -0.00085
F16 0.00107 0.00031 -0.00021
F17 0.00222 -0.00083 -0.00193
F18 0.00198 0.00070 -0.00050
F19 0.00081 0.00144 -0.00132
F20 -0.01093 0.00827 0.00118
F21 0.00136 0.00090 -0.00082
F22 0.00134 -0.01015 -0.00288
F23 -0.00026 -0.00147 0.00051
F24 0.08942 -0.05196 0.01108
F25 0.00566 -0.00071 -0.00035
F26 -0.02721 -0.00021 0.00058
F27 0.00146 -0.00017 -0.00042
F28 -0.00168 -0.00013 0.00135
F29 -0.00911 0.00373 -0.00394
F30 -0.00083 -0.00044 0.00124
F31 -0.00483 -0.00406 0.00416
F32 -0.00067 0.00350 0.00747
F33 -0.00271 0.00134 -0.01223
F34 -0.00048 0.00057 0.00680
F35 0.00021 0.00014 -0.00044
F36 0.00015 -0.00021 0.00122
S1 -0.00212 -0.00049 0.00182
S2 -0.00252 0.00037 -0.00271
S3 -0.00096 0.00336 -0.00317
S4 0.00095 0.00122 0.00231
S5 0.00222 -0.00034 -0.00188
S6 0.00264 -0.00259 0.00185
Ca1 0.00107 -0.00079 -0.00196
Ca2 -0.00289 0.00226 -0.00088
Ca3 0.00770 0.00214 -0.00023
Ca4 0.00644 0.00667 -0.00253
Ca5 -0.00193 -0.00109 0.00193
Ca6 -0.00112 -0.00257 0.00324
Sc1 -0.03216 0.03341 -0.00719
Sc2 -0.00102 -0.00046 0.00158
Sc3 0.00087 0.00097 -0.00188
Sc4 0.00121 0.00106 -0.00022
Cr1 0.00376 0.00265 0.00148
Cr2 -0.00073 -0.00068 -0.00417
Cr3 -0.02626 -0.00360 -0.00381
Cr4 -0.00171 0.00132 -0.00019

F24 moved by 0.00099 0.01497 -0.00001; energy -67663.687586
F1 -0.00076 -0.00275 0.00134
F2 -0.00004 -0.00140 0.00002
F3 -0.00837 0.02670 0.01313
F4 0.00032 0.00068 0.00025
F5 0.00081 -0.00082 0.00290
F6 0.00075 0.00005 -0.00281
F7 0.00032 -0.00146 0.00012
F8 0.00036 -0.00058 0.00053
F9 -0.00088 0.00106 -0.00256
F10 -0.00079 0.00529 -0.00003
F11 -0.00055 -0.00237 -0.00085
F12 0.00052 0.00022 0.00023
F13 -0.00095 -0.00059 0.00027
F14 -0.00039 -0.00057 -0.00060
F15 0.00082 -0.00012 -0.00279
F16 0.00181 0.00054 0.00112
F17 0.00172 0.01431 -0.01402
F18 0.00194 0.00171 -0.00113
F19 0.00067 0.00212 -0.00193
F20 -0.01447 -0.00010 -0.00134
F21 0.00123 0.00084 -0.00136
F22 0.01568 0.00570 0.00555
F23 -0.00025 -0.00092 0.00110
F24 0.04718 -0.20500 -0.01696
F25 0.00890 0.01386 -0.00629
F26 -0.00929 -0.01404 0.00249
F27 0.00187 -0.00074 0.00085
F28 -0.00214 -0.00005 0.00295
F29 -0.01715 0.00777 -0.00752
F30 -0.00135 -0.00105 0.00193
F31 0.00175 -0.00293 -0.00445
F32 -0.00475 0.00609 0.01567
F33 -0.00495 -0.00686 -0.01385
F34 -0.00361 -0.00569 0.01420
F35 0.00057 0.00122 -0.00059
F36 -0.00006 -0.00354 -0.00147
S1 -0.00232 -0.00009 0.00170
S2 -0.00236 0.00067 -0.00189
S3 -0.00079 0.00350 -0.00342
S4 0.00126 0.00037 0.00226
S5 0.00218 -0.00090 -0.00215
S6 0.00215 -0.00354 0.00167
Ca1 0.00264 -0.00553 -0.00603
Ca2 -0.00243 0.00690 0.00026
Ca3 0.00312 0.01064 -0.00352
Ca4 -0.00275 0.00707 0.00495
Ca5 -0.00174 -0.00267 0.00403
Ca6 0.00048 -0.00171 0.00798
Sc1 -0.00869 0.05042 -0.00268
Sc2 -0.00110 0.00029 0.00379
Sc3 0.00040 0.00167 -0.00548
Sc4 0.00067 -0.00002 0.00111
Cr1 0.00027 -0.00431 0.01004
Cr2 0.00057 0.00266 -0.00988
Cr3 -0.00570 0.09437 0.01558
Cr4 -0.00213 0.00363 -0.00243

F24 moved by -0.00099 -0.01497 0.00001; energy -67663.687615
F1 -0.00082 0.00169 -0.00016
F2 0.00063 0.00225 -0.00077
F3 0.00798 -0.02652 -0.01058
F4 0.00033 -0.00021 -0.00035
F5 0.00005 0.00227 -0.00312
F6 -0.00099 0.00106 0.00475
F7 -0.00018 -0.00011 -0.00027
F8 0.00121 0.00105 -0.00028
F9 0.00141 -0.00047 0.00458
F10 -0.00095 -0.00742 0.00154
F11 0.00010 0.00195 0.00242
F12 0.00094 -0.00122 0.00171
F13 -0.00094 0.00060 -0.00112
F14 -0.00057 -0.00027 0.00141
F15 -0.00079 -0.00071 0.00130
F16 -0.00074 0.00008 -0.00246
F17 -0.00466 -0.01406 0.01516
F18 0.00210 -0.00102 0.00045
F19 0.00096 0.00024 -0.00034
F20 0.01434 -0.00115 0.00235
F21 0.00160 0.00107 -0.00011
F22 -0.01399 -0.00578 -0.00494
F23 -0.00008 -0.00234 -0.00053
F24 -0.04759 0.19847 0.01281
F25 -0.00846 -0.01497 0.00636
F26 0.00873 0.01455 -0.00244
F27 -0.00060 0.00116 -0.00176
F28 0.00037 -0.00006 -0.00124
F29 0.01748 -0.00688 0.00711
F30 0.00135 0.00097 -0.00035
F31 -0.00381 0.00416 0.00375
F32 0.00398 -0.00513 -0.01590
F33 0.00447 0.00860 0.01450
F34 0.00389 0.00520 -0.01143
F35 -0.00034 -0.00170 -0.00035
F36 -0.00067 0.00502 0.00060
S1 -0.00184 -0.00139 0.00181
S2 -0.00279 0.00011 -0.00387
S3 -0.00116 0.00317 -0.00271
S4 0.00044 0.00223 0.00223
S5 0.00243 0.00089 -0.00124
S6 0.00304 -0.00101 0.00220
Ca1 -0.00198 0.00793 0.00565
Ca2 0.00162 -0.00689 -0.00114
Ca3 -0.00105 -0.01358 0.00237
Ca4 0.00480 -0.00568 -0.00552
Ca5 -0.00189 0.00170 -0.00142
Ca6 -0.00131 -0.00250 -0.00536
Sc1 0.01232 -0.05608 0.00313
Sc2 -0.00218 -0.00177 -0.00158
Sc3 0.00173 -0.00115 0.00363
Sc4 0.00153 0.00313 -0.00194
Cr1 0.00153 0.00453 -0.01200
Cr2 -0.00072 -0.00571 0.00950
Cr3 0.00214 -0.08453 -0.01656
Cr4 -0.00220 -0.00379 0.00050

F24 moved by 0.00208 0.00369 0.01439; energy -67663.688504
F1 -0.00035 0.00036 0.00207
F2 0.00002 -0.00018 0.00093
F3 -0.00396 0.01136 0.00143
F4 0.00012 0.00200 0.00150
F5 0.00073 0.00005 0.00269
F6 0.00014 0.00016 0.00095
F7 0.00042 -0.00160 0.00081
F8 0.00036 0.00003 0.00154
F9 -0.00009 -0.00025 0.00074
F10 -0.00093 -0.00033 0.00043
F11 0.00069 -0.00100 0.00227
F12 0.00091 -0.00093 0.00141
F13 -0.00097 0.00100 0.00172
F14 -0.00017 -0.00077 0.00118
F15 -0.00014 -0.00111 -0.00041
F16 0.00119 0.00047 0.00036
F17 -0.00063 -0.00724 -0.00420
F18 0.00204 -0.00011 -0.00004
F19 0.00080 0.00089 -0.00064
F20 -0.00361 -0.00270 -0.00344
F21 0.00130 0.00072 -0.00022
F22 0.00767 0.00649 0.00028
F23 -0.00004 -0.00122 0.00119
F24 -0.00926 -0.05810 -0.06506
F25 0.00170 0.00184 -0.00344
F26 -0.00140 -0.00196 -0.00516
F27 0.00128 0.00025 0.00090
F28 -0.00165 0.00060 0.00204
F29 -0.00302 0.00169 -0.00189
F30 -0.00072 -0.00005 0.00161
F31 -0.00409 -0.00302 0.00115
F32 -0.00449 0.00644 0.00319
F33 0.00914 -0.00762 0.00955
F34 -0.00294 0.00389 0.00769
F35 -0.00003 -0.00009 0.00022
F36 -0.00238 0.00024 0.00419
S1 -0.00210 -0.00060 0.00159
S2 -0.00249 0.00041 -0.00267
S3 -0.00104 0.00323 -0.00325
S4 0.00090 0.00102 0.00225
S5 0.00238 -0.00061 -0.00162
S6 0.00246 -0.00251 0.00221
Ca1 0.00128 -0.00127 -0.00286
Ca2 0.00021 0.00127 -0.00520
Ca3 0.00019 -0.00039 -0.00041
Ca4 0.00355 0.00542 0.00319
Ca5 -0.00182 0.00001 0.00059
Ca6 -0.00052 0.00095 -0.00016
Sc1 0.01286 -0.00698 0.02062
Sc2 -0.00165 -0.00049 -0.00149
Sc3 0.00054 -0.00046 -0.00542
Sc4 0.00108 0.00253 -0.00220
Cr1 0.00059 0.00208 0.00244
Cr2 0.00146 -0.00456 -0.00760
Cr3 -0.00254 0.05059 0.03800
Cr4 -0.00274 0.00015 -0.00557

F24 moved by -0.00208 -0.00369 -0.01439; energy -67663.688501
F1 -0.00122 -0.00140 -0.00089
F2 0.00057 0.00101 -0.00166
F3 0.00372 -0.01163 0.00082
F4 0.00053 -0.00157 -0.00161
F5 0.00012 0.00141 -0.00294
F6 -0.00036 0.00091 0.00093
F7 -0.00029 0.00006 -0.00099
F8 0.00122 0.00046 -0.00132
F9 0.00059 0.00083 0.00124
F10 -0.00081 -0.00180 0.00107
F11 -0.00118 0.00061 -0.00078
F12 0.00056 -0.00006 0.00052
F13 -0.00092 -0.00101 -0.00260
F14 -0.00079 -0.00008 -0.00037
F15 0.00017 0.00032 -0.00109
F16 -0.00014 0.00016 -0.00172
F17 -0.00235 0.00711 0.00573
F18 0.00201 0.00080 -0.00064
F19 0.00083 0.00150 -0.00165
F20 0.00367 0.00153 0.00451
F21 0.00153 0.00118 -0.00125
F22 -0.00614 -0.00648 0.00022
F23 -0.00028 -0.00202 -0.00063
F24 0.01095 0.05554 0.06515
F25 -0.00103 -0.00252 0.00336
F26 0.00088 0.00224 0.00530
F27 -0.00001 0.00014 -0.00184
F28 -0.00012 -0.00069 -0.00035
F29 0.00290 -0.00063 0.00127
F30 0.00073 -0.00005 -0.00003
F31 0.00194 0.00407 -0.00180
F32 0.00374 -0.00559 -0.00318
F33 -0.00925 0.00887 -0.00856
F34 0.00313 -0.00399 -0.00481
F35 0.00026 -0.00040 -0.00119
F36 0.00176 0.00125 -0.00529
S1 -0.00205 -0.00087 0.00193
S2 -0.00266 0.00037 -0.00309
S3 -0.00090 0.00344 -0.00289
S4 0.00081 0.00157 0.00224
S5 0.00223 0.00061 -0.00180
S6 0.00274 -0.00205 0.00164
Ca1 -0.00065 0.00367 0.00259
Ca2 -0.00101 -0.00122 0.00427
Ca3 0.00189 -0.00259 -0.00077
Ca4 -0.00157 -0.00421 -0.00379
Ca5 -0.00180 -0.00099 0.00205
Ca6 -0.00032 -0.00531 0.00281
Sc1 -0.01271 0.00616 -0.02153
Sc2 -0.00163 -0.00093 0.00371
Sc3 0.00158 0.00093 0.00365
Sc4 0.00112 0.00053 0.00141
Cr1 0.00124 -0.00172 -0.00423
Cr2 -0.00166 0.00171 0.00728
Cr3 0.00023 -0.04889 -0.04215
Cr4 -0.00156 -0.00029 0.00375

F25 moved by 0.01500 0.00000 0.00000; energy -67663.688186
F1 -0.00066 0.00004 0.00129
F2 0.00055 -0.00150 -0.00069
F3 -0.00079 0.00207 0.00252
F4 0.00078 -0.00222 -0.00269
F5 0.00032 0.00133 -0.00213
F6 0.00915 -0.00359 -0.01826
F7 -0.00028 0.00024 -0.00072
F8 0.00098 0.00057 -0.00050
F9 -0.00922 -0.00027 0.00020
F10 0.00213 0.01061 -0.00144
F11 0.00003 -0.00010 -0.00012
F12 0.00032 -0.00002 0.00001
F13 -0.00104 -0.00050 -0.00115
F14 0.00043 -0.00156 0.00001
F15 0.00017 0.00039 -0.00227
F16 -0.00024 0.00108 -0.00098
F17 -0.00174 0.00069 0.00021
F18 0.00205 0.00142 -0.00198
F19 0.00083 0.00185 -0.00201
F20 0.00054 0.00048 0.00113
F21 0.00079 0.00030 -0.00164
F22 0.00088 0.00117 0.00094
F23 0.00032 -0.00075 -0.00013
F24 -0.00493 0.00920 0.00000
F25 -0.12057 -0.03204 0.05391
F26 0.01440 0.01448 -0.00439
F27 -0.00031 0.00031 -0.00108
F28 -0.00048 0.00059 0.00109
F29 0.02383 -0.00616 0.00777
F30 0.00097 0.00011 -0.00003
F31 0.00200 -0.01496 -0.00738
F32 0.00211 0.00081 -0.01369
F33 0.00160 0.00600 0.01098
F34 -0.00080 -0.00111 0.00280
F35 0.00035 0.00076 -0.00203
F36 -0.00059 0.00134 -0.00160
S1 -0.00229 -0.00129 0.00140
S2 -0.00276 0.00063 -0.00258
S3 -0.00061 0.00363 -0.00271
S4 0.00260 -0.00235 0.00025
S5 0.00261 0.00068 -0.00019
S6 0.00190 -0.00271 0.00027
Ca1 0.00049 -0.00348 0.00047
Ca2 0.00334 0.00243 -0.00166
Ca3 -0.00380 -0.00048 -0.00473
Ca4 0.00064 -0.00358 0.00246
Ca5 -0.00096 -0.00158 0.00427
Ca6 -0.00017 -0.00345 0.00299
Sc1 0.04369 0.02395 -0.00995
Sc2 -0.00286 0.00530 0.00885
Sc3 0.00102 -0.00140 0.00009
Sc4 0.00060 -0.00106 0.00269
Cr1 0.03411 0.00103 -0.02142
Cr2 0.00011 -0.00133 0.00752
Cr3 0.00076 -0.00536 -0.00519
Cr4 -0.00209 -0.00067 0.00118

F25 moved by -0.01500 0.00000 0.00000; energy -67663.688183
F1 -0.00091 -0.00106 -0.00010
F2 0.00004 0.00234 -0.00004
F3 0.00059 -0.00241 -0.00022
F4 -0.00013 0.00266 0.00259
F5 0.00054 0.00014 0.00188
F6 -0.00938 0.00474 0.02042
F7 0.00041 -0.00178 0.00055
F8 0.00060 -0.00008 0.00072
F9 0.00991 0.00083 0.00150
F10 -0.00383 -0.01286 0.00292
F11 -0.00049 -0.00030 0.00163
F12 0.00115 -0.00096 0.00193
F13 -0.00086 0.00051 0.00029
F14 -0.00141 0.00070 0.00082
F15 -0.00015 -0.00118 0.00077
F16 0.00128 -0.00044 -0.00040
F17 -0.00129 -0.00078 0.00127
F18 0.00200 -0.00075 0.00132
F19 0.00079 0.00053 -0.00027
F20 -0.00048 -0.00155 -0.00007
F21 0.00207 0.00158 0.00019
F22 0.00052 -0.00125 -0.00043
F23 -0.00064 -0.00249 0.00069
F24 0.00579 -0.00890 0.00025
F25 0.11985 0.02792 -0.05707
F26 -0.01439 -0.01384 0.00437
F27 0.00157 0.00008 0.00016
F28 -0.00127 -0.00067 0.00060
F29 -0.02376 0.00711 -0.00822
F30 -0.00096 -0.00021 0.00159
F31 -0.00392 0.01613 0.00673
F32 -0.00298 0.00016 0.01346
F33 -0.00204 -0.00441 -0.01009
F34 0.00110 0.00084 -0.00010
F35 -0.00010 -0.00125 0.00107
F36 -0.00011 0.00015 0.00061
S1 -0.00187 -0.00019 0.00213
S2 -0.00241 0.00018 -0.00317
S3 -0.00132 0.00304 -0.00342
S4 -0.00091 0.00485 0.00422
S5 0.00199 -0.00065 -0.00323
S6 0.00326 -0.00185 0.00359
Ca1 0.00013 0.00588 -0.00074
Ca2 -0.00411 -0.00239 0.00071
Ca3 0.00582 -0.00260 0.00345
Ca4 0.00134 0.00467 -0.00294
Ca5 -0.00267 0.00061 -0.00164
Ca6 -0.00067 -0.00090 -0.00035
Sc1 -0.03838 -0.02183 0.00865
Sc2 -0.00043 -0.00675 -0.00672
Sc3 0.00111 0.00185 -0.00187
Sc4 0.00159 0.00412 -0.00349
Cr1 -0.03630 -0.00093 0.02349
Cr2 -0.00026 -0.00157 -0.00783
Cr3 -0.00257 0.00467 0.00085
Cr4 -0.00223 0.00052 -0.00304

F25 moved by 0.00099 0.01497 -0.00001; energy -67663.688482
F1 -0.00060 0.00075 0.00152
F2 -0.00009 -0.00053 0.00134
F3 -0.00092 0.00342 0.00197
F4 0.00043 -0.00136 -0.00050
F5 0.00037 0.00110 -0.00098
F6 0.00215 -0.00487 -0.00274
F7 -0.00027 0.00020 -0.00051
F8 0.00094 0.00068 -0.00021
F9 -0.00101 -0.00373 -0.00185
F10 0.00493 0.00261 -0.00482
F11 -0.00005 0.00022 -0.00011
F12 0.00091 0.00031 0.00087
F13 -0.00099 0.00009 -0.00035
F14 -0.00029 -0.00143 0.00095
F15 0.00007 0.00061 -0.00154
F16 -0.00014 0.00133 -0.00119
F17 -0.00143 0.00169 -0.00063
F18 0.00206 0.00029 -0.00013
F19 0.00064 0.00180 -0.00131
F20 -0.00025 0.00137 0.00020
F21 0.00153 0.00005 -0.00028
F22 0.00110 0.00191 0.00036
F23 0.00022 -0.00074 0.00003
F24 0.00054 0.01533 -0.00140
F25 -0.03882 -0.07802 0.00043
F26 0.00640 0.00887 -0.00284
F27 0.00023 0.00005 -0.00090
F28 -0.00064 0.00128 0.00107
F29 0.00882 -0.00536 0.00387
F30 0.00042 -0.00015 0.00030
F31 -0.01188 0.00331 0.01202
F32 0.00085 -0.00144 -0.00757
F33 0.00207 0.00367 0.00687
F34 -0.00009 0.00062 0.00212
F35 0.00035 0.00017 -0.00133
F36 -0.00044 0.00106 -0.00151
S1 -0.00198 -0.00092 0.00230
S2 -0.00199 0.00191 -0.00091
S3 -0.00032 0.00374 -0.00271
S4 -0.00129 0.00222 0.00325
S5 0.00149 0.00247 -0.00291
S6 0.00201 -0.00194 0.00064
Ca1 0.00042 -0.00265 0.00109
Ca2 0.00041 0.00069 -0.00426
Ca3 0.00019 -0.00461 -0.00323
Ca4 0.00062 -0.00413 0.00251
Ca5 -0.00159 -0.00037 0.00173
Ca6 -0.00028 -0.00452 0.00256
Sc1 0.03229 0.03094 -0.00595
Sc2 -0.00198 0.00270 0.00077
Sc3 0.00109 -0.00236 -0.00056
Sc4 0.00074 -0.00023 0.00061
Cr1 -0.00520 0.03278 0.00332
Cr2 -0.00014 -0.00035 0.00389
Cr3 0.00061 -0.00987 -0.00381
Cr4 -0.00204 -0.00073 0.00040

F25 moved by -0.00099 -0.01497 0.00001; energy -67663.688498
F1 -0.00098 -0.00179 -0.00034
F2 0.00067 0.00136 -0.00207
F3 0.00072 -0.00377 0.00035
F4 0.00022 0.00180 0.00037
F5 0.00049 0.00035 0.00074
F6 -0.00229 0.00594 0.00453
F7 0.00040 -0.00175 0.00034
F8 0.00063 -0.00019 0.00042
F9 0.00153 0.00433 0.00365
F10 -0.00684 -0.00479 0.00649
F11 -0.00042 -0.00063 0.00162
F12 0.00055 -0.00130 0.00106
F13 -0.00091 -0.00010 -0.00052
F14 -0.00067 0.00057 -0.00014
F15 -0.00005 -0.00142 0.00003
F16 0.00119 -0.00070 -0.00017
F17 -0.00159 -0.00178 0.00211
F18 0.00198 0.00042 -0.00057
F19 0.00098 0.00058 -0.00098
F20 0.00028 -0.00247 0.00087
F21 0.00130 0.00184 -0.00120
F22 0.00033 -0.00202 0.00016
F23 -0.00054 -0.00251 0.00053
F24 0.00055 -0.01466 0.00157
F25 0.03693 0.07633 0.00013
F26 -0.00668 -0.00849 0.00295
F27 0.00103 0.00035 -0.00003
F28 -0.00112 -0.00137 0.00063
F29 -0.00868 0.00632 -0.00434
F30 -0.00042 0.00005 0.00127
F31 0.00954 -0.00208 -0.01240
F32 -0.00171 0.00241 0.00753
F33 -0.00243 -0.00215 -0.00609
F34 0.00037 -0.00091 0.00060
F35 -0.00011 -0.00064 0.00037
F36 -0.00026 0.00041 0.00052
S1 -0.00218 -0.00055 0.00121
S2 -0.00316 -0.00117 -0.00488
S3 -0.00162 0.00293 -0.00343
S4 0.00307 0.00030 0.00122
S5 0.00314 -0.00250 -0.00051
S6 0.00316 -0.00265 0.00321
Ca1 0.00020 0.00506 -0.00138
Ca2 -0.00119 -0.00063 0.00331
Ca3 0.00185 0.00161 0.00197
Ca4 0.00135 0.00531 -0.00302
Ca5 -0.00203 -0.00062 0.00095
Ca6 -0.00056 0.00020 0.00009
Sc1 -0.02943 -0.03137 0.00495
Sc2 -0.00130 -0.00409 0.00151
Sc3 0.00103 0.00284 -0.00124
Sc4 0.00145 0.00329 -0.00138
Cr1 0.00712 -0.03268 -0.00552
Cr2 -0.00003 -0.00255 -0.00423
Cr3 -0.00240 0.00917 -0.00058
Cr4 -0.00227 0.00059 -0.00224

F25 moved by 0.00208 0.00369 0.01439; energy -67663.688351
F1 -0.00060 0.00058 0.00105
F2 0.00003 0.00143 0.00072
F3 0.00001 0.00009 0.00025
F4 -0.00004 0.00166 0.00246
F5 0.00056 0.00027 0.00161
F6 -0.00906 0.00169 0.01045
F7 0.00036 -0.00145 0.00046
F8 0.00052 0.00005 0.00080
F9 -0.00202 -0.00168 0.02456
F10 -0.00132 -0.00757 -0.00132
F11 -0.00019 -0.00036 0.00115
F12 0.00124 -0.00050 0.00226
F13 -0.00093 0.00085 0.00089
F14 -0.00038 0.00022 0.00199
F15 -0.00017 -0.00040 0.00027
F16 0.00075 0.00008 -0.00067
F17 -0.00138 0.00030 0.00025
F18 0.00199 -0.00060 0.00142
F19 0.00098 0.00069 0.00003
F20 -0.00006 0.00001 -0.00029
F21 0.00144 0.00142 0.00135
F22 0.00046 0.00053 -0.00055
F23 -0.00027 -0.00196 0.00062
F24 0.00015 -0.00121 -0.00213
F25 0.03116 -0.02623 -0.10012
F26 0.00026 0.00095 -0.00057
F27 0.00103 -0.00035 0.00052
F28 -0.00098 0.00038 0.00075
F29 -0.00337 0.00116 -0.00635
F30 -0.00046 -0.00048 0.00155
F31 -0.00988 0.01176 0.00553
F32 -0.00464 -0.00190 0.00411
F33 0.00218 0.00295 -0.00141
F34 0.00059 0.00124 0.00014
F35 -0.00055 -0.00141 0.00069
F36 -0.00040 0.00018 -0.00025
S1 -0.00269 -0.00047 0.00129
S2 -0.00234 0.00127 -0.00206
S3 -0.00035 0.00317 -0.00329
S4 0.00053 0.00148 0.00338
S5 0.00172 0.00081 -0.00176
S6 0.00219 -0.00206 0.00219
Ca1 0.00044 0.00303 0.00067
Ca2 -0.00125 -0.00411 -0.00309
Ca3 0.00216 -0.00490 0.00107
Ca4 0.00100 0.00021 0.00027
Ca5 -0.00266 0.00166 -0.00451
Ca6 -0.00044 -0.00233 0.00021
Sc1 0.02032 0.01215 0.01248
Sc2 -0.00120 -0.00389 -0.00676
Sc3 0.00089 -0.00003 -0.00231
Sc4 0.00135 0.00298 -0.00344
Cr1 -0.02305 0.00952 0.06173
Cr2 0.00036 -0.00071 -0.00515
Cr3 -0.00140 -0.00109 0.00033
Cr4 -0.00245 0.00089 -0.00349

F25 moved by -0.00208 -0.00369 -0.01439; energy -67663.688364
F1 -0.00097 -0.00162 0.00013
F2 0.00056 -0.00058 -0.00147
F3 -0.00020 -0.00048 0.00204
F4 0.00069 -0.00120 -0.00257
F5 0.00029 0.00119 -0.00185
F6 0.00867 -0.00061 -0.00845
F7 -0.00023 -0.00010 -0.00063
F8 0.00106 0.00043 -0.00058
F9 0.00244 0.00215 -0.02165
F10 -0.00037 0.00544 0.00277
F11 -0.00028 -0.00004 0.00038
F12 0.00023 -0.00049 -0.00032
F13 -0.00097 -0.00085 -0.00176
F14 -0.00058 -0.00106 -0.00117
F15 0.00019 -0.00041 -0.00176
F16 0.00030 0.00054 -0.00070
F17 -0.00164 -0.00041 0.00126
F18 0.00205 0.00129 -0.00210
F19 0.00065 0.00168 -0.00231
F20 0.00009 -0.00113 0.00136
F21 0.00139 0.00049 -0.00281
F22 0.00096 -0.00066 0.00107
F23 -0.00005 -0.00130 -0.00007
F24 0.00089 0.00138 0.00239
F25 -0.02721 0.02600 0.09737
F26 -0.00072 -0.00079 0.00074
F27 0.00023 0.00076 -0.00145
F28 -0.00078 -0.00048 0.00094
F29 0.00331 -0.00010 0.00573
F30 0.00046 0.00039 0.00002
F31 0.00756 -0.01045 -0.00611
F32 0.00388 0.00295 -0.00414
F33 -0.00253 -0.00143 0.00207
F34 -0.00030 -0.00152 0.00254
F35 0.00078 0.00091 -0.00166
F36 -0.00029 0.00130 -0.00073
S1 -0.00144 -0.00100 0.00225
S2 -0.00283 -0.00049 -0.00370
S3 -0.00159 0.00351 -0.00285
S4 0.00116 0.00114 0.00111
S5 0.00289 -0.00086 -0.00171
S6 0.00301 -0.00251 0.00167
Ca1 0.00018 -0.00062 -0.00094
Ca2 0.00044 0.00410 0.00218
Ca3 -0.00008 0.00189 -0.00227
Ca4 0.00097 0.00102 -0.00084
Ca5 -0.00097 -0.00261 0.00712
Ca6 -0.00040 -0.00198 0.00242
Sc1 -0.02015 -0.01366 -0.01339
Sc2 -0.00208 0.00243 0.00896
Sc3 0.00124 0.00051 0.00052
Sc4 0.00085 0.00011 0.00265
Cr1 0.02229 -0.00943 -0.06152
Cr2 -0.00054 -0.00223 0.00480
Cr3 -0.00043 0.00051 -0.00466
Cr4 -0.00187 -0.00105 0.00164

F26 moved by 0.01500 0.00000 0.00000; energy -67663.688236
F1 -0.00161 -0.00112 0.00085
F2 0.00030 -0.00047 0.00091
F3 0.00073 -0.00035 0.00118
F4 0.00022 0.00037 0.00031
F5 0.00044 0.00026 0.00093
F6 0.00000 0.00015 0.00010
F7 -0.00011 -0.00064 -0.00039
F8 0.00109 0.00024 -0.00013
F9 0.00065 0.00022 0.00018
F10 -0.00069 -0.00056 0.00046
F11 0.00127 0.00007 -0.00199
F12 0.00088 -0.00007 0.00073
F13 -0.00089 -0.00048 -0.00092
F14 -0.00067 -0.00041 -0.00009
F15 -0.00030 0.00035 -0.00235
F16 0.00046 0.00047 -0.00077
F17 -0.00155 -0.00054 0.00110
F18 0.00198 0.00072 -0.00047
F19 0.00064 0.00151 -0.00138
F20 0.01377 0.01399 0.00264
F21 0.00153 0.00082 -0.00081
F22 0.00025 -0.00509 -0.00151
F23 -0.00016 -0.00137 0.00030
F24 0.02757 -0.01056 -0.00221
F25 0.01459 0.00519 -0.00303
F26 -0.11257 -0.05074 0.01952
F27 0.00166 -0.00030 -0.00020
F28 -0.00099 0.00127 0.00170
F29 -0.00844 -0.00099 -0.00039
F30 -0.00121 -0.00064 0.00020
F31 0.00346 -0.00342 0.00389
F32 0.00168 0.00629 0.01153
F33 0.00123 -0.00083 -0.01396
F34 0.00160 -0.00050 0.00152
F35 0.00032 0.00004 -0.00076
F36 -0.00079 -0.00056 0.00047
S1 -0.00215 -0.00048 0.00185
S2 -0.00241 0.00039 -0.00275
S3 -0.00084 0.00334 -0.00314
S4 0.00105 0.00125 0.00240
S5 0.00220 -0.00036 -0.00204
S6 0.00236 -0.00231 0.00187
Ca1 0.00006 0.00020 -0.00001
Ca2 -0.00267 0.00143 0.00077
Ca3 0.00744 -0.00249 -0.00789
Ca4 0.00754 -0.00841 0.00780
Ca5 -0.00191 -0.00108 0.00200
Ca6 -0.00124 -0.00262 0.00172
Sc1 0.05727 0.04407 -0.01644
Sc2 -0.00093 0.00002 0.00116
Sc3 0.00143 0.00019 -0.00156
Sc4 0.00102 0.00073 0.00060
Cr1 -0.00193 0.00485 0.00158
Cr2 0.00102 0.00024 -0.00501
Cr3 -0.01065 0.00734 -0.00152
Cr4 -0.00283 0.00139 0.00138

F26 moved by -0.01500 0.00000 0.00000; energy -67663.688222
F1 0.00004 0.00009 0.00032
F2 0.00027 0.00133 -0.00164
F3 -0.00093 0.00000 0.00113
F4 0.00043 0.00008 -0.00042
F5 0.00042 0.00120 -0.00117
F6 -0.00024 0.00093 0.00184
F7 0.00024 -0.00090 0.00022
F8 0.00049 0.00025 0.00035
F9 -0.00012 0.00034 0.00185
F10 -0.00106 -0.00162 0.00104
F11 -0.00177 -0.00045 0.00350
F12 0.00058 -0.00092 0.00121
F13 -0.00101 0.00050 0.00006
F14 -0.00029 -0.00044 0.00092
F15 0.00034 -0.00118 0.00092
F16 0.00059 0.00016 -0.00060
F17 -0.00143 0.00044 0.00037
F18 0.00206 -0.00004 -0.00020
F19 0.00099 0.00087 -0.00090
F20 -0.01362 -0.01472 -0.00155
F21 0.00130 0.00107 -0.00064
F22 0.00131 0.00491 0.00199
F23 -0.00016 -0.00188 0.00026
F24 -0.02748 0.01115 0.00253
F25 -0.01419 -0.00601 0.00298
F26 0.11593 0.05485 -0.02119
F27 -0.00039 0.00071 -0.00074
F28 -0.00077 -0.00137 -0.00002
F29 0.00851 0.00213 -0.00020
F30 0.00120 0.00054 0.00138
F31 -0.00552 0.00449 -0.00443
F32 -0.00250 -0.00538 -0.01170
F33 -0.00154 0.00239 0.01482
F34 -0.00130 0.00024 0.00118
F35 -0.00009 -0.00053 -0.00019
F36 0.00014 0.00207 -0.00142
S1 -0.00200 -0.00099 0.00167
S2 -0.00275 0.00039 -0.00302
S3 -0.00110 0.00332 -0.00299
S4 0.00065 0.00135 0.00208
S5 0.00240 0.00036 -0.00136
S6 0.00284 -0.00225 0.00198
Ca1 0.00057 0.00223 -0.00027
Ca2 0.00186 -0.00145 -0.00174
Ca3 -0.00524 -0.00053 0.00680
Ca4 -0.00542 0.00941 -0.00825
Ca5 -0.00172 0.00013 0.00060
Ca6 0.00037 -0.00168 0.00091
Sc1 -0.06005 -0.04947 0.01730
Sc2 -0.00235 -0.00147 0.00102
Sc3 0.00069 0.00028 -0.00023
Sc4 0.00119 0.00237 -0.00144
Cr1 0.00382 -0.00441 -0.00351
Cr2 -0.00123 -0.00322 0.00464
Cr3 0.00868 -0.00814 -0.00286
Cr4 -0.00148 -0.00155 -0.00324

F26 moved by 0.00099 0.01497 -0.00001; energy -67663.687929
F1 -0.00163 -0.00176 0.00156
F2 0.00051 -0.00155 0.00102
F3 -0.00052 0.00243 0.00228
F4 0.00035 -0.00009 0.00006
F5 0.00062 -0.00045 0.00172
F6 0.00048 -0.00037 -0.00266
F7 0.00025 -0.00118 -0.00062
F8 0.00074 -0.00024 -0.00030
F9 -0.00092 0.00063 -0.00196
F10 -0.00106 0.00281 -0.00004
F11 0.00232 -0.00238 -0.00325
F12 0.00108 0.00063 0.00012
F13 -0.00099 -0.00098 -0.00093
F14 -0.00059 -0.00062 -0.00040
F15 -0.00155 0.00295 -0.00844
F16 0.00040 0.00083 -0.00044
F17 -0.00393 0.00082 -0.00016
F18 0.00196 0.00189 -0.00110
F19 0.00020 0.00228 -0.00224
F20 0.01754 0.01272 0.00418
F21 0.00145 0.00076 -0.00117
F22 -0.00985 0.01391 0.00846
F23 -0.00010 -0.00109 0.00014
F24 0.00274 -0.01489 0.00140
F25 0.01528 0.00766 -0.00335
F26 -0.05865 -0.15082 0.04282
F27 0.00182 -0.00100 0.00028
F28 -0.00089 0.00137 0.00241
F29 -0.00737 0.02194 -0.01386
F30 -0.00125 -0.00142 0.00164
F31 -0.00081 -0.00434 -0.00148
F32 0.00689 0.00629 0.01741
F33 0.00138 -0.00745 -0.01096
F34 0.00049 -0.00200 0.00401
F35 0.00080 0.00070 -0.00158
F36 -0.00215 -0.00404 -0.00322
S1 -0.00232 -0.00020 0.00202
S2 -0.00232 0.00083 -0.00218
S3 -0.00066 0.00351 -0.00372
S4 0.00146 0.00094 0.00253
S5 0.00202 -0.00062 -0.00233
S6 0.00222 -0.00340 0.00189
Ca1 0.00042 -0.00232 -0.00038
Ca2 -0.00169 0.00407 0.00099
Ca3 0.00181 0.01072 -0.00600
Ca4 0.00390 0.04128 -0.01926
Ca5 -0.00176 -0.00241 0.00370
Ca6 0.00028 -0.00342 0.00440
Sc1 0.02998 0.05367 -0.01538
Sc2 -0.00114 0.00084 0.00323
Sc3 0.00120 0.00029 -0.00284
Sc4 -0.00002 -0.00073 0.00427
Cr1 0.00477 -0.00040 0.00946
Cr2 -0.00027 0.00510 -0.00765
Cr3 -0.00054 0.00392 -0.00482
Cr4 -0.00217 0.00437 0.00070

F26 moved by -0.00099 -0.01497 0.00001; energy -67663.687926
F1 0.00006 0.00071 -0.00040
F2 0.00007 0.00240 -0.00178
F3 0.00031 -0.00280 0.00003
F4 0.00030 0.00055 -0.00018
F5 0.00024 0.00191 -0.00196
F6 -0.00072 0.00147 0.00459
F7 -0.00011 -0.00038 0.00046
F8 0.00083 0.00072 0.00053
F9 0.00145 -0.00005 0.00397
F10 -0.00068 -0.00497 0.00155
F11 -0.00278 0.00193 0.00477
F12 0.00040 -0.00162 0.00181
F13 -0.00091 0.00098 0.00005
F14 -0.00038 -0.00022 0.00121
F15 0.00154 -0.00371 0.00681
F16 0.00066 -0.00021 -0.00092
F17 0.00088 -0.00094 0.00166
F18 0.00208 -0.00119 0.00041
F19 0.00142 0.00010 -0.00006
F20 -0.01703 -0.01350 -0.00302
F21 0.00138 0.00115 -0.00030
F22 0.01101 -0.01367 -0.00769
F23 -0.00023 -0.00217 0.00042
F24 -0.00150 0.01518 -0.00119
F25 -0.01489 -0.00856 0.00330
F26 0.06190 0.15067 -0.04252
F27 -0.00056 0.00141 -0.00121
F28 -0.00087 -0.00149 -0.00073
F29 0.00756 -0.02161 0.01379
F30 0.00125 0.00133 -0.00004
F31 -0.00134 0.00552 0.00076
F32 -0.00788 -0.00536 -0.01767
F33 -0.00163 0.00913 0.01158
F34 -0.00020 0.00171 -0.00129
F35 -0.00056 -0.00119 0.00061
F36 0.00147 0.00547 0.00228
S1 -0.00183 -0.00127 0.00150
S2 -0.00284 -0.00005 -0.00359
S3 -0.00128 0.00315 -0.00241
S4 0.00025 0.00166 0.00195
S5 0.00258 0.00061 -0.00106
S6 0.00297 -0.00115 0.00198
Ca1 0.00021 0.00477 0.00010
Ca2 0.00088 -0.00405 -0.00190
Ca3 0.00039 -0.01343 0.00528
Ca4 -0.00200 -0.03725 0.01643
Ca5 -0.00187 0.00143 -0.00108
Ca6 -0.00111 -0.00087 -0.00175
Sc1 -0.03336 -0.05767 0.01608
Sc2 -0.00214 -0.00232 -0.00101
Sc3 0.00092 0.00022 0.00105
Sc4 0.00220 0.00381 -0.00501
Cr1 -0.00298 0.00064 -0.01138
Cr2 0.00006 -0.00807 0.00727
Cr3 -0.00130 -0.00439 0.00045
Cr4 -0.00213 -0.00448 -0.00258

F26 moved by 0.00208 0.00369 0.01439; energy -67663.688643
F1 -0.00163 0.00164 0.00341
F2 0.00053 -0.00119 0.00330
F3 -0.00025 0.00068 0.00081
F4 0.00010 0.00261 0.00238
F5 0.00092 -0.00006 0.00352
F6 -0.00013 0.00009 0.00192
F7 0.00038 -0.00165 0.00103
F8 0.00009 0.00004 0.00191
F9 0.00031 -0.00088 0.00172
F10 -0.00094 -0.00239 0.00047
F11 -0.00200 -0.00087 0.00277
F12 0.00085 -0.00112 0.00173
F13 -0.00114 0.00150 0.00230
F14 -0.00024 -0.00090 0.00164
F15 0.00041 -0.00191 0.00205
F16 0.00054 0.00065 -0.00012
F17 0.00001 -0.00048 -0.00213
F18 0.00208 -0.00086 0.00044
F19 0.00098 0.00064 -0.00023
F20 0.00476 0.00564 -0.00444
F21 0.00150 0.00052 0.00029
F22 -0.00587 0.00962 -0.00090
F23 0.00022 -0.00090 0.00146
F24 0.00401 -0.00255 -0.00562
F25 0.00169 -0.00015 -0.00066
F26 -0.00977 -0.00455 -0.05933
F27 0.00151 0.00025 0.00050
F28 -0.00102 0.00352 0.00298
F29 -0.00134 -0.00528 -0.00272
F30 -0.00082 0.00014 0.00321
F31 0.00303 -0.00356 0.00251
F32 0.00879 0.01085 0.00629
F33 -0.01332 -0.00616 0.01160
F34 0.00133 0.00084 0.00056
F35 -0.00025 -0.00048 0.00049
F36 0.00224 0.00024 0.00358
S1 -0.00203 -0.00041 0.00159
S2 -0.00274 -0.00005 -0.00292
S3 -0.00099 0.00310 -0.00336
S4 0.00088 0.00136 0.00234
S5 0.00230 -0.00080 -0.00156
S6 0.00253 -0.00228 0.00236
Ca1 0.00007 0.00015 -0.00079
Ca2 0.00044 -0.00086 -0.00478
Ca3 0.00058 -0.00157 0.00633
Ca4 0.00230 -0.01153 0.01744
Ca5 -0.00187 0.00083 -0.00049
Ca6 -0.00096 0.00013 0.00050
Sc1 0.00453 0.00566 0.02266
Sc2 -0.00142 0.00027 -0.00416
Sc3 0.00132 -0.00219 -0.00674
Sc4 0.00130 0.00325 -0.00390
Cr1 -0.00025 0.00601 0.00002
Cr2 -0.00216 -0.00484 -0.00996
Cr3 -0.00030 0.00012 0.00349
Cr4 -0.00092 0.00011 -0.00679

F26 moved by -0.00208 -0.00369 -0.01439; energy -67663.688651
F1 0.00002 -0.00266 -0.00220
F2 0.00007 0.00199 -0.00397
F3 0.00005 -0.00107 0.00147
F4 0.00055 -0.00217 -0.00248
F5 -0.00006 0.00151 -0.00375
F6 -0.00010 0.00097 -0.00005
F7 -0.00025 0.00011 -0.00120
F8 0.00148 0.00045 -0.00169
F9 0.00020 0.00144 0.00025
F10 -0.00081 0.00027 0.00101
F11 0.00154 0.00048 -0.00125
F12 0.00062 0.00013 0.00021
F13 -0.00075 -0.00149 -0.00316
F14 -0.00072 0.00004 -0.00082
F15 -0.00038 0.00109 -0.00351
F16 0.00050 -0.00001 -0.00125
F17 -0.00303 0.00037 0.00363
F18 0.00197 0.00154 -0.00112
F19 0.00064 0.00175 -0.00205
F20 -0.00471 -0.00673 0.00542
F21 0.00134 0.00137 -0.00175
F22 0.00719 -0.00963 0.00136
F23 -0.00053 -0.00233 -0.00089
F24 -0.00275 0.00273 0.00586
F25 -0.00086 -0.00050 0.00052
F26 0.00884 0.00340 0.05797
F27 -0.00024 0.00015 -0.00142
F28 -0.00074 -0.00353 -0.00125
F29 0.00127 0.00642 0.00203
F30 0.00082 -0.00025 -0.00166
F31 -0.00504 0.00455 -0.00312
F32 -0.00989 -0.01015 -0.00637
F33 0.01258 0.00745 -0.01068
F34 -0.00100 -0.00110 0.00210
F35 0.00048 0.00000 -0.00145
F36 -0.00299 0.00127 -0.00463
S1 -0.00213 -0.00107 0.00193
S2 -0.00242 0.00084 -0.00284
S3 -0.00095 0.00358 -0.00278
S4 0.00083 0.00123 0.00215
S5 0.00230 0.00080 -0.00185
S6 0.00266 -0.00228 0.00149
Ca1 0.00055 0.00224 0.00053
Ca2 -0.00125 0.00089 0.00384
Ca3 0.00190 -0.00065 -0.00598
Ca4 -0.00029 0.01311 -0.01797
Ca5 -0.00176 -0.00179 0.00312
Ca6 0.00012 -0.00446 0.00212
Sc1 -0.00368 -0.00652 -0.02329
Sc2 -0.00186 -0.00166 0.00634
Sc3 0.00082 0.00262 0.00491
Sc4 0.00090 -0.00019 0.00309
Cr1 0.00208 -0.00558 -0.00173
Cr2 0.00201 0.00196 0.00960
Cr3 -0.00154 -0.00066 -0.00775
Cr4 -0.00341 -0.00027 0.00493

F27 moved by 0.01500 0.00000 0.00000; energy -67663.687151
F1 -0.00205 -0.00026 0.00087
F2 0.00132 0.00105 -0.00114
F3 -0.00022 -0.00008 0.00156
F4 0.00597 -0.01194 -0.00806
F5 0.00415 0.00829 -0.01488
F6 0.00002 0.00001 0.00057
F7 0.01209 -0.01999 0.00736
F8 -0.00677 -0.00067 0.00152
F9 0.00043 0.00015 0.00146
F10 -0.00086 -0.00167 0.00112
F11 0.00138 -0.00818 -0.00546
F12 -0.00009 -0.00198 0.00071
F13 0.00181 0.00357 0.01283
F14 -0.00157 -0.00066 -0.00008
F15 0.00112 -0.00013 -0.00238
F16 -0.00059 0.00060 -0.00027
F17 -0.00208 0.00036 0.00067
F18 0.00232 -0.00252 -0.00025
F19 0.00123 0.00038 -0.00120
F20 0.00017 -0.00056 0.00015
F21 0.00256 0.00104 -0.00088
F22 0.00065 0.00011 0.00038
F23 0.00112 -0.00144 0.00178
F24 -0.00031 0.00144 0.00058
F25 -0.00064 -0.00071 0.00059
F26 0.00086 0.00128 0.00054
F27 -0.26051 0.03838 -0.03547
F28 -0.00070 0.00033 0.00110
F29 0.00086 0.00019 0.00033
F30 0.05514 0.00666 -0.00392
F31 -0.00090 0.00078 -0.00013
F32 0.00350 -0.00213 0.01469
F33 -0.00028 0.00155 0.00174
F34 0.00012 -0.00004 0.00216
F35 -0.00028 -0.00119 0.00030
F36 0.00479 0.01538 0.00389
S1 -0.00181 -0.00128 0.00174
S2 -0.00242 0.00045 -0.00300
S3 -0.00132 0.00351 -0.00330
S4 0.00060 0.00115 0.00209
S5 0.00280 0.00116 -0.00180
S6 0.00264 -0.00229 0.00222
Ca1 0.00023 0.00173 -0.00222
Ca2 0.00000 -0.00301 -0.00324
Ca3 0.00075 -0.00231 -0.00097
Ca4 -0.00306 -0.00098 0.00034
Ca5 -0.00150 0.00103 0.00101
Ca6 0.00389 -0.00167 0.00335
Sc1 0.00038 -0.00264 -0.00742
Sc2 -0.00339 0.00354 0.00658
Sc3 0.00608 -0.00463 0.00117
Sc4 -0.00145 0.00989 -0.00025
Cr1 0.00059 0.00054 -0.00180
Cr2 0.13007 0.00132 0.00353
Cr3 -0.00016 -0.00105 -0.00275
Cr4 0.04353 -0.03185 0.02190

F27 moved by -0.01500 0.00000 0.00000; energy -67663.687188
F1 0.00046 -0.00079 0.00031
F2 -0.00073 -0.00021 0.00040
F3 0.00001 -0.00029 0.00074
F4 -0.00533 0.01210 0.00778
F5 -0.00337 -0.00672 0.01432
F6 -0.00026 0.00107 0.00134
F7 -0.01200 0.01871 -0.00764
F8 0.00847 0.00102 -0.00120
F9 0.00010 0.00042 0.00054
F10 -0.00088 -0.00049 0.00037
F11 -0.00174 0.00777 0.00705
F12 0.00157 0.00100 0.00123
F13 -0.00358 -0.00365 -0.01378
F14 0.00059 -0.00018 0.00090
F15 -0.00110 -0.00066 0.00089
F16 0.00163 0.00003 -0.00109
F17 -0.00095 -0.00045 0.00082
F18 0.00173 0.00322 -0.00043
F19 0.00038 0.00200 -0.00108
F20 -0.00013 -0.00054 0.00092
F21 0.00029 0.00086 -0.00058
F22 0.00077 -0.00022 0.00014
F23 -0.00145 -0.00181 -0.00123
F24 0.00133 -0.00115 -0.00034
F25 0.00124 -0.00004 -0.00068
F26 -0.00119 -0.00097 -0.00041
F27 0.25075 -0.04258 0.03662
F28 -0.00106 -0.00042 0.00059
F29 -0.00085 0.00083 -0.00088
F30 -0.05507 -0.00655 0.00545
F31 -0.00119 0.00032 -0.00052
F32 -0.00441 0.00306 -0.01434
F33 -0.00011 -0.00004 -0.00104
F34 0.00018 -0.00023 0.00054
F35 0.00052 0.00071 -0.00127
F36 -0.00560 -0.01360 -0.00477
S1 -0.00234 -0.00020 0.00177
S2 -0.00274 0.00035 -0.00278
S3 -0.00062 0.00316 -0.00284
S4 0.00110 0.00145 0.00240
S5 0.00182 -0.00117 -0.00161
S6 0.00255 -0.00227 0.00165
Ca1 0.00039 0.00069 0.00196
Ca2 -0.00082 0.00302 0.00227
Ca3 0.00132 -0.00072 -0.00026
Ca4 0.00501 0.00213 -0.00090
Ca5 -0.00214 -0.00201 0.00160
Ca6 -0.00470 -0.00262 -0.00071
Sc1 0.00015 0.00134 0.00678
Sc2 0.00013 -0.00495 -0.00432
Sc3 -0.00386 0.00510 -0.00296
Sc4 0.00366 -0.00688 -0.00055
Cr1 0.00122 -0.00015 -0.00005
Cr2 -0.11493 -0.00390 -0.00336
Cr3 -0.00166 0.00041 -0.00159
Cr4 -0.05236 0.03567 -0.02621

F27 moved by 0.00099 0.01497 -0.00001; energy -67663.688328
F1 -0.00079 -0.00174 0.00027
F2 -0.00002 -0.00042 0.00035
F3 -0.00014 0.00024 0.00084
F4 -0.00853 0.00356 0.00300
F5 0.00310 -0.00221 0.00091
F6 -0.00025 0.00098 0.00139
F7 -0.01025 0.00735 -0.00504
F8 0.00149 0.00771 -0.00720
F9 0.00021 0.00049 0.00084
F10 -0.00089 -0.00059 0.00020
F11 -0.00474 0.00675 0.00390
F12 0.00117 0.00140 0.00102
F13 0.00122 -0.00741 -0.00297
F14 -0.00028 0.00024 0.00118
F15 -0.00026 0.00084 -0.00019
F16 0.00038 0.00044 -0.00177
F17 -0.00147 0.00042 0.00174
F18 0.00183 0.00297 -0.00042
F19 0.00055 0.00267 -0.00137
F20 0.00016 -0.00035 0.00117
F21 0.00133 0.00149 -0.00010
F22 0.00078 0.00004 0.00045
F23 -0.00062 -0.00121 -0.00104
F24 0.00083 -0.00075 0.00040
F25 0.00036 -0.00055 -0.00056
F26 -0.00061 -0.00095 0.00051
F27 0.02601 -0.10345 0.03822
F28 -0.00055 -0.00035 0.00002
F29 -0.00009 0.00034 -0.00051
F30 -0.00288 -0.01092 0.00464
F31 -0.00104 0.00018 -0.00030
F32 -0.00394 -0.00071 -0.00305
F33 -0.00024 0.00028 0.00012
F34 0.00013 -0.00042 0.00139
F35 0.00051 0.00073 -0.00114
F36 0.01057 0.00204 0.00198
S1 -0.00196 -0.00098 0.00136
S2 -0.00256 0.00088 -0.00340
S3 -0.00093 0.00321 -0.00340
S4 0.00087 0.00156 0.00278
S5 0.00247 -0.00103 -0.00164
S6 0.00237 -0.00229 0.00300
Ca1 0.00042 0.00058 0.00188
Ca2 -0.00072 0.00172 -0.00128
Ca3 0.00102 -0.00066 -0.00078
Ca4 0.00187 -0.00027 -0.00332
Ca5 -0.00203 -0.00308 0.00130
Ca6 -0.00201 -0.00735 -0.00018
Sc1 0.00062 0.00173 0.00166
Sc2 -0.00038 -0.00335 -0.00266
Sc3 -0.00069 0.00325 0.00307
Sc4 0.00212 -0.00565 0.00038
Cr1 0.00094 0.00018 -0.00034
Cr2 0.03200 0.03053 -0.00314
Cr3 -0.00107 -0.00046 -0.00301
Cr4 -0.04522 0.07230 -0.03115

F27 moved by -0.00099 -0.01497 0.00001; energy -67663.688327
F1 -0.00078 0.00071 0.00092
F2 0.00061 0.00128 -0.00108
F3 -0.00006 -0.00062 0.00146
F4 0.00938 -0.00311 -0.00314
F5 -0.00226 0.00359 -0.00105
F6 0.00002 0.00010 0.00051
F7 0.01024 -0.00882 0.00481
F8 0.00008 -0.00700 0.00718
F9 0.00031 0.00009 0.00115
F10 -0.00085 -0.00155 0.00130
F11 0.00411 -0.00698 -0.00231
F12 0.00029 -0.00239 0.00091
F13 -0.00302 0.00736 0.00216
F14 -0.00067 -0.00109 -0.00037
F15 0.00028 -0.00165 -0.00130
F16 0.00068 0.00018 0.00040
F17 -0.00155 -0.00053 -0.00024
F18 0.00221 -0.00228 -0.00027
F19 0.00108 -0.00029 -0.00091
F20 -0.00012 -0.00075 -0.00009
F21 0.00150 0.00041 -0.00137
F22 0.00064 -0.00016 0.00007
F23 0.00029 -0.00205 0.00159
F24 0.00020 0.00103 -0.00016
F25 0.00026 -0.00019 0.00047
F26 0.00026 0.00125 -0.00040
F27 -0.02097 0.10238 -0.03720
F28 -0.00122 0.00025 0.00168
F29 0.00008 0.00068 -0.00004
F30 0.00276 0.01077 -0.00300
F31 -0.00106 0.00092 -0.00034
F32 0.00307 0.00176 0.00296
F33 -0.00015 0.00122 0.00056
F34 0.00016 0.00014 0.00131
F35 -0.00028 -0.00122 0.00018
F36 -0.01097 -0.00049 -0.00287
S1 -0.00219 -0.00048 0.00216
S2 -0.00260 -0.00010 -0.00236
S3 -0.00100 0.00346 -0.00274
S4 0.00084 0.00102 0.00170
S5 0.00213 0.00102 -0.00176
S6 0.00283 -0.00227 0.00085
Ca1 0.00021 0.00185 -0.00215
Ca2 -0.00009 -0.00173 0.00035
Ca3 0.00106 -0.00236 -0.00045
Ca4 0.00012 0.00149 0.00278
Ca5 -0.00159 0.00211 0.00133
Ca6 0.00114 0.00305 0.00280
Sc1 -0.00013 -0.00302 -0.00217
Sc2 -0.00290 0.00189 0.00488
Sc3 0.00278 -0.00270 -0.00490
Sc4 0.00008 0.00872 -0.00117
Cr1 0.00089 0.00019 -0.00151
Cr2 -0.03284 -0.03418 0.00273
Cr3 -0.00076 -0.00016 -0.00134
Cr4 0.03769 -0.07071 0.02745

F27 moved by 0.00208 0.00369 0.01439; energy -67663.688608
F1 -0.00138 -0.00025 0.00185
F2 0.00063 0.00105 0.00009
F3 -0.00024 0.00025 0.00181
F4 -0.00341 -0.00060 -0.00255
F5 -0.00646 0.00026 -0.00197
F6 -0.00036 0.00080 0.00180
F7 0.00503 -0.00874 -0.00162
F8 -0.00045 -0.00417 0.00067
F9 0.00053 0.00032 0.00173
F10 -0.00088 -0.00155 0.00116
F11 -0.00410 0.00258 -0.00356
F12 0.00022 -0.00087 0.00027
F13 0.00818 -0.00376 0.01030
F14 -0.00078 0.00029 0.00058
F15 0.00044 0.00010 -0.00218
F16 0.00070 -0.00019 0.00011
F17 -0.00171 0.00041 0.00095
F18 0.00207 0.00002 -0.00060
F19 0.00098 0.00089 -0.00161
F20 0.00019 -0.00032 0.00103
F21 0.00168 0.00162 -0.00078
F22 0.00082 0.00015 0.00087
F23 -0.00017 -0.00219 0.00073
F24 0.00045 0.00135 0.00131
F25 -0.00039 -0.00084 0.00108
F26 0.00011 0.00072 0.00097
F27 -0.05879 0.01805 -0.06221
F28 -0.00118 0.00000 0.00180
F29 0.00075 0.00014 0.00052
F30 0.01009 0.00217 -0.00717
F31 -0.00099 0.00083 0.00036
F32 0.00763 -0.00140 0.00582
F33 -0.00021 0.00149 0.00213
F34 0.00005 -0.00022 0.00283
F35 0.00003 -0.00066 -0.00029
F36 0.00750 0.00703 -0.00036
S1 -0.00196 -0.00100 0.00174
S2 -0.00247 0.00033 -0.00294
S3 -0.00121 0.00326 -0.00288
S4 0.00083 0.00131 0.00193
S5 0.00236 0.00059 -0.00129
S6 0.00266 -0.00205 0.00190
Ca1 0.00024 0.00194 -0.00185
Ca2 -0.00058 -0.00241 -0.00409
Ca3 0.00100 -0.00228 -0.00273
Ca4 0.00019 -0.00116 -0.00076
Ca5 -0.00179 -0.00053 0.00139
Ca6 0.00044 -0.00353 0.00413
Sc1 -0.00065 -0.00092 -0.00630
Sc2 -0.00141 -0.00208 0.00132
Sc3 0.00275 0.00179 -0.00404
Sc4 0.00040 0.00467 0.00104
Cr1 0.00102 0.00046 -0.00311
Cr2 0.01343 0.00333 0.02647
Cr3 -0.00058 -0.00186 -0.00431
Cr4 0.01894 -0.01460 0.03851

F27 moved by -0.00208 -0.00369 -0.01439; energy -67663.688617
F1 -0.00019 -0.00078 -0.00067
F2 -0.00005 -0.00021 -0.00081
F3 0.00004 -0.00062 0.00050
F4 0.00407 0.00107 0.00250
F5 0.00741 0.00123 0.00173
F6 0.00012 0.00029 0.00012
F7 -0.00487 0.00721 0.00150
F8 0.00204 0.00466 -0.00041
F9 -0.00001 0.00025 0.00027
F10 -0.00086 -0.00060 0.00034
F11 0.00360 -0.00294 0.00507
F12 0.00124 -0.00013 0.00167
F13 -0.01047 0.00394 -0.01159
F14 -0.00018 -0.00114 0.00025
F15 -0.00042 -0.00090 0.00068
F16 0.00035 0.00082 -0.00147
F17 -0.00130 -0.00051 0.00053
F18 0.00198 0.00066 -0.00008
F19 0.00064 0.00149 -0.00067
F20 -0.00015 -0.00077 0.00004
F21 0.00115 0.00028 -0.00068
F22 0.00060 -0.00026 -0.00035
F23 -0.00015 -0.00106 -0.00016
F24 0.00058 -0.00105 -0.00105
F25 0.00100 0.00009 -0.00115
F26 -0.00044 -0.00041 -0.00086
F27 0.06109 -0.01804 0.06129
F28 -0.00058 -0.00009 -0.00010
F29 -0.00074 0.00088 -0.00107
F30 -0.01010 -0.00227 0.00871
F31 -0.00111 0.00026 -0.00100
F32 -0.00823 0.00233 -0.00572
F33 -0.00018 0.00001 -0.00143
F34 0.00024 -0.00005 -0.00013
F35 0.00020 0.00017 -0.00066
F36 -0.00806 -0.00548 -0.00067
S1 -0.00220 -0.00048 0.00178
S2 -0.00269 0.00046 -0.00282
S3 -0.00072 0.00341 -0.00326
S4 0.00088 0.00128 0.00255
S5 0.00224 -0.00060 -0.00212
S6 0.00253 -0.00251 0.00196
Ca1 0.00039 0.00048 0.00157
Ca2 -0.00022 0.00244 0.00316
Ca3 0.00107 -0.00075 0.00150
Ca4 0.00178 0.00235 0.00025
Ca5 -0.00184 -0.00043 0.00122
Ca6 -0.00129 -0.00077 -0.00148
Sc1 0.00113 -0.00036 0.00571
Sc2 -0.00187 0.00064 0.00085
Sc3 -0.00064 -0.00134 0.00222
Sc4 0.00179 -0.00157 -0.00184
Cr1 0.00080 -0.00006 0.00124
Cr2 -0.01435 -0.00645 -0.02679
Cr3 -0.00124 0.00119 -0.00003
Cr4 -0.02363 0.01472 -0.04012

F28 moved by 0.01500 0.00000 0.00000; energy -67663.688233
F1 0.01718 0.02063 -0.00538
F2 -0.00125 -0.00078 0.00073
F3 0.00377 -0.00117 -0.00282
F4 0.00017 0.00127 0.00000
F5 -0.00312 0.00425 -0.00613
F6 -0.00045 0.00093 0.00168
F7 0.00046 -0.00135 0.00056
F8 0.00651 -0.00228 -0.00917
F9 0.00070 0.00049 0.00150
F10 -0.00110 0.00419 -0.00107
F11 0.00015 -0.00070 -0.00030
F12 0.00085 -0.00099 0.00108
F13 0.00111 0.00014 0.00025
F14 -0.00047 0.00032 0.00033
F15 -0.00008 -0.00064 -0.00109
F16 0.01719 -0.00730 0.00356
F17 -0.00075 -0.00005 -0.00106
F18 0.00192 0.00022 -0.00029
F19 0.00057 0.00063 -0.00114
F20 -0.00061 -0.00138 -0.00126
F21 0.00143 0.00119 -0.00075
F22 0.00461 0.00150 0.00437
F23 -0.01095 -0.00540 0.00079
F24 0.00132 -0.00117 -0.00045
F25 0.00070 -0.00016 -0.00025
F26 -0.00027 0.00016 -0.00005
F27 0.00082 0.00052 -0.00088
F28 -0.11266 -0.02396 0.05951
F29 -0.00042 0.00082 -0.00046
F30 0.00016 0.00034 0.00026
F31 -0.00156 0.00067 -0.00018
F32 -0.00035 0.00081 -0.00146
F33 0.00006 0.00147 0.00150
F34 0.01448 -0.01088 -0.00489
F35 0.00026 0.00089 0.00206
F36 -0.00059 0.00022 -0.00138
S1 -0.00206 -0.00072 0.00159
S2 -0.00277 0.00043 -0.00284
S3 -0.00118 0.00318 -0.00307
S4 0.00107 0.00128 0.00189
S5 0.00224 -0.00014 -0.00160
S6 0.00269 -0.00227 0.00242
Ca1 0.01365 0.01259 -0.00250
Ca2 -0.00533 -0.00037 -0.00304
Ca3 0.01118 0.00518 -0.00065
Ca4 0.00163 0.00116 0.00078
Ca5 -0.00243 -0.00030 0.00099
Ca6 -0.00009 -0.00030 0.00355
Sc1 -0.00037 -0.00072 -0.00003
Sc2 -0.00057 -0.00209 0.00035
Sc3 0.05268 0.00152 -0.04124
Sc4 0.00248 0.00277 -0.00104
Cr1 0.00065 -0.00210 -0.00146
Cr2 -0.00003 -0.00299 0.00376
Cr3 -0.00766 0.00187 0.00414
Cr4 -0.00537 -0.00144 0.00026

F28 moved by -0.01500 0.00000 0.00000; energy -67663.688252
F1 -0.01911 -0.02227 0.00676
F2 0.00182 0.00169 -0.00152
F3 -0.00393 0.00077 0.00503
F4 0.00049 -0.00083 -0.00012
F5 0.00404 -0.00284 0.00593
F6 0.00022 0.00016 0.00023
F7 -0.00035 -0.00018 -0.00073
F8 -0.00503 0.00279 0.00953
F9 -0.00018 0.00008 0.00050
F10 -0.00065 -0.00624 0.00252
F11 -0.00063 0.00031 0.00183
F12 0.00062 0.00001 0.00087
F13 -0.00302 -0.00014 -0.00111
F14 -0.00048 -0.00118 0.00049
F15 0.00010 -0.00016 -0.00040
F16 -0.01627 0.00802 -0.00491
F17 -0.00226 -0.00005 0.00255
F18 0.00212 0.00048 -0.00039
F19 0.00107 0.00175 -0.00115
F20 0.00060 0.00027 0.00235
F21 0.00139 0.00071 -0.00071
F22 -0.00314 -0.00164 -0.00388
F23 0.01066 0.00191 -0.00048
F24 -0.00028 0.00146 0.00070
F25 -0.00009 -0.00059 0.00017
F26 -0.00005 0.00016 0.00021
F27 0.00046 -0.00013 -0.00004
F28 0.11226 0.02295 -0.06135
F29 0.00042 0.00020 -0.00010
F30 -0.00017 -0.00044 0.00132
F31 -0.00057 0.00046 -0.00048
F32 -0.00050 0.00017 0.00149
F33 -0.00042 0.00005 -0.00082
F34 -0.01387 0.01027 0.00740
F35 -0.00004 -0.00134 -0.00297
F36 -0.00010 0.00126 0.00041
S1 -0.00209 -0.00075 0.00194
S2 -0.00239 0.00035 -0.00292
S3 -0.00076 0.00348 -0.00305
S4 0.00063 0.00132 0.00259
S5 0.00237 0.00013 -0.00180
S6 0.00252 -0.00228 0.00144
Ca1 -0.01187 -0.00882 0.00221
Ca2 0.00457 0.00042 0.00211
Ca3 -0.00903 -0.00827 -0.00062
Ca4 0.00033 0.00003 -0.00136
Ca5 -0.00120 -0.00069 0.00162
Ca6 -0.00076 -0.00404 -0.00094
Sc1 0.00083 -0.00058 -0.00056
Sc2 -0.00273 0.00062 0.00189
Sc3 -0.05305 -0.00049 0.04317
Sc4 -0.00023 0.00031 0.00024
Cr1 0.00117 0.00242 -0.00039
Cr2 -0.00015 0.00010 -0.00415
Cr3 0.00582 -0.00248 -0.00843
Cr4 0.00109 0.00132 -0.00216

F28 moved by 0.00099 0.01497 -0.00001; energy -67663.688201
F1 0.01787 0.00546 -0.01027
F2 0.00000 0.00797 -0.00572
F3 0.00212 -0.00517 -0.00283
F4 0.00045 0.00024 -0.00112
F5 0.00112 -0.00096 -0.00076
F6 -0.00020 0.00238 0.00112
F7 0.00159 -0.00329 0.00169
F8 0.00066 -0.00045 0.00065
F9 0.00012 0.00201 0.00039
F10 -0.00063 0.00588 -0.00134
F11 -0.00041 -0.00061 0.00144
F12 0.00177 -0.00030 0.00192
F13 -0.00073 -0.00191 -0.00263
F14 -0.00018 0.00125 -0.00038
F15 -0.00033 -0.00104 0.00129
F16 0.00224 -0.00363 0.00236
F17 -0.00156 -0.00097 0.00276
F18 0.00175 0.00376 -0.00097
F19 -0.00070 0.00272 0.00059
F20 -0.00098 -0.00198 0.00335
F21 0.00078 0.00271 -0.00187
F22 0.00414 -0.00182 0.00385
F23 -0.00133 0.02334 0.03122
F24 0.00065 0.00006 0.00074
F25 0.00096 0.00092 -0.00003
F26 0.00112 0.00149 0.00314
F27 0.00102 -0.00010 -0.00043
F28 -0.03241 -0.11584 -0.03501
F29 -0.00075 0.00202 -0.00042
F30 -0.00031 -0.00029 0.00090
F31 -0.00312 0.00592 -0.00031
F32 -0.00030 0.00114 0.00103
F33 0.00194 0.00362 0.00162
F34 -0.00840 0.00135 0.00598
F35 0.00118 0.00255 0.00169
F36 -0.00020 0.00023 0.00000
S1 -0.00215 -0.00068 0.00158
S2 -0.00268 0.00193 -0.00390
S3 -0.00097 0.00351 -0.00342
S4 0.00166 0.00093 0.00231
S5 0.00211 -0.00019 -0.00179
S6 0.00209 -0.00332 0.00221
Ca1 0.01552 0.02494 0.00305
Ca2 -0.00051 -0.00334 0.00193
Ca3 0.00636 0.02651 0.00667
Ca4 0.00067 0.00248 -0.00384
Ca5 -0.00188 -0.00446 0.00168
Ca6 -0.00026 -0.00095 -0.00105
Sc1 -0.00103 -0.00531 -0.00305
Sc2 -0.00234 -0.00782 0.00586
Sc3 -0.00025 0.02981 0.00419
Sc4 -0.00180 -0.00276 -0.00850
Cr1 0.00071 -0.00833 -0.00060
Cr2 -0.00008 -0.00112 0.00017
Cr3 -0.00123 0.00603 -0.00600
Cr4 -0.00269 0.00347 -0.00116

F28 moved by -0.00099 -0.01497 0.00001; energy -67663.688199
F1 -0.01988 -0.00652 0.01170
F2 0.00060 -0.00725 0.00509
F3 -0.00232 0.00477 0.00512
F4 0.00019 0.00024 0.00103
F5 -0.00029 0.00249 0.00039
F6 -0.00004 -0.00130 0.00081
F7 -0.00145 0.00170 -0.00186
F8 0.00101 0.00088 -0.00060
F9 0.00040 -0.00144 0.00163
F10 -0.00112 -0.00801 0.00283
F11 -0.00006 0.00020 0.00004
F12 -0.00030 -0.00071 0.00002
F13 -0.00116 0.00194 0.00176
F14 -0.00078 -0.00210 0.00121
F15 0.00035 0.00023 -0.00278
F16 -0.00099 0.00411 -0.00362
F17 -0.00146 0.00087 -0.00128
F18 0.00229 -0.00309 0.00029
F19 0.00232 -0.00035 -0.00286
F20 0.00103 0.00092 -0.00230
F21 0.00206 -0.00081 0.00041
F22 -0.00274 0.00176 -0.00332
F23 0.00092 -0.02602 -0.02975
F24 0.00037 0.00024 -0.00050
F25 -0.00034 -0.00167 -0.00006
F26 -0.00149 -0.00120 -0.00310
F27 0.00025 0.00051 -0.00052
F28 0.02943 0.11694 0.03756
F29 0.00076 -0.00101 -0.00013
F30 0.00032 0.00020 0.00066
F31 0.00107 -0.00488 -0.00032
F32 -0.00055 -0.00015 -0.00108
F33 -0.00239 -0.00214 -0.00093
F34 0.00881 -0.00159 -0.00330
F35 -0.00095 -0.00304 -0.00263
F36 -0.00050 0.00124 -0.00100
S1 -0.00200 -0.00079 0.00193
S2 -0.00249 -0.00114 -0.00189
S3 -0.00097 0.00315 -0.00271
S4 0.00005 0.00167 0.00218
S5 0.00249 0.00018 -0.00161
S6 0.00311 -0.00123 0.00166
Ca1 -0.01326 -0.02109 -0.00345
Ca2 -0.00032 0.00329 -0.00292
Ca3 -0.00468 -0.03235 -0.00936
Ca4 0.00131 -0.00131 0.00335
Ca5 -0.00175 0.00351 0.00092
Ca6 -0.00058 -0.00333 0.00372
Sc1 0.00156 0.00407 0.00254
Sc2 -0.00093 0.00638 -0.00372
Sc3 0.00252 -0.02945 -0.00627
Sc4 0.00398 0.00590 0.00768
Cr1 0.00110 0.00875 -0.00126
Cr2 -0.00009 -0.00184 -0.00043
Cr3 -0.00060 -0.00671 0.00164
Cr4 -0.00166 -0.00364 -0.00063

F28 moved by 0.00208 0.00369 0.01439; energy -67663.688252
F1 -0.00192 -0.00886 -0.00970
F2 0.00033 -0.00005 -0.00356
F3 -0.00183 -0.00302 0.00034
F4 0.00041 -0.00125 0.00001
F5 0.00136 -0.00421 0.00867
F6 0.00024 0.00090 -0.00038
F7 0.00109 -0.00090 0.00195
F8 -0.00340 0.00231 0.00841
F9 -0.00021 0.00115 -0.00029
F10 -0.00095 0.00103 -0.00065
F11 -0.00075 0.00085 0.00357
F12 0.00199 0.00066 0.00224
F13 -0.00081 -0.00174 -0.00059
F14 -0.00062 -0.00027 -0.00001
F15 -0.00033 -0.00036 0.00235
F16 -0.00608 0.00407 -0.00831
F17 -0.00160 -0.00037 0.00429
F18 0.00194 0.00263 -0.00024
F19 -0.00077 0.00342 0.00095
F20 -0.00133 0.00029 0.00527
F21 0.00148 0.00119 -0.00082
F22 0.00745 0.00171 0.00597
F23 0.00115 0.03260 0.02246
F24 0.00016 0.00201 0.00095
F25 0.00075 0.00016 -0.00024
F26 0.00096 0.00193 0.00243
F27 0.00099 -0.00065 0.00062
F28 0.03738 -0.07044 -0.10420
F29 -0.00048 0.00117 -0.00066
F30 -0.00049 -0.00082 0.00199
F31 -0.00302 0.00425 -0.00129
F32 -0.00039 0.00019 0.00347
F33 0.00173 0.00232 -0.00048
F34 -0.00677 0.00340 -0.00048
F35 0.00141 0.00147 -0.00090
F36 0.00004 0.00158 0.00157
S1 -0.00197 -0.00066 0.00201
S2 -0.00300 -0.00058 -0.00311
S3 -0.00080 0.00308 -0.00243
S4 -0.00010 0.00157 0.00283
S5 0.00233 0.00007 -0.00194
S6 0.00362 -0.00143 0.00180
Ca1 0.00992 0.01322 0.01195
Ca2 0.00062 0.00083 0.00419
Ca3 0.00308 0.01031 0.01309
Ca4 0.00030 0.00002 -0.00723
Ca5 -0.00158 -0.00346 0.00140
Ca6 -0.00067 -0.00407 -0.00391
Sc1 -0.00046 -0.00428 -0.00238
Sc2 -0.00199 -0.00087 0.00305
Sc3 -0.03517 0.01367 0.06278
Sc4 -0.00248 -0.00571 -0.00844
Cr1 0.00082 -0.00355 0.00127
Cr2 -0.00012 0.00131 -0.00757
Cr3 -0.00008 -0.00058 -0.00586
Cr4 -0.00122 0.00270 -0.00626

F28 moved by -0.00208 -0.00369 -0.01439; energy -67663.688240
F1 0.00052 0.00792 0.01077
F2 0.00026 0.00094 0.00282
F3 0.00164 0.00269 0.00200
F4 0.00024 0.00169 -0.00013
F5 -0.00051 0.00563 -0.00884
F6 -0.00047 0.00018 0.00230
F7 -0.00096 -0.00065 -0.00213
F8 0.00497 -0.00180 -0.00816
F9 0.00073 -0.00059 0.00229
F10 -0.00079 -0.00325 0.00218
F11 0.00028 -0.00126 -0.00207
F12 -0.00052 -0.00165 -0.00031
F13 -0.00109 0.00173 -0.00031
F14 -0.00034 -0.00058 0.00082
F15 0.00035 -0.00044 -0.00385
F16 0.00707 -0.00338 0.00681
F17 -0.00143 0.00027 -0.00279
F18 0.00210 -0.00193 -0.00045
F19 0.00238 -0.00103 -0.00322
F20 0.00141 -0.00142 -0.00429
F21 0.00135 0.00072 -0.00065
F22 -0.00622 -0.00187 -0.00557
F23 -0.00154 -0.03478 -0.02138
F24 0.00087 -0.00172 -0.00069
F25 -0.00014 -0.00092 0.00017
F26 -0.00131 -0.00164 -0.00232
F27 0.00028 0.00105 -0.00155
F28 -0.03579 0.07024 0.10366
F29 0.00050 -0.00017 0.00011
F30 0.00049 0.00072 -0.00042
F31 0.00095 -0.00319 0.00065
F32 -0.00047 0.00080 -0.00347
F33 -0.00216 -0.00083 0.00119
F34 0.00704 -0.00363 0.00330
F35 -0.00117 -0.00198 -0.00011
F36 -0.00074 -0.00011 -0.00255
S1 -0.00219 -0.00082 0.00151
S2 -0.00215 0.00137 -0.00265
S3 -0.00114 0.00359 -0.00371
S4 0.00180 0.00103 0.00165
S5 0.00227 -0.00007 -0.00147
S6 0.00157 -0.00313 0.00205
Ca1 -0.00911 -0.01065 -0.01244
Ca2 -0.00142 -0.00087 -0.00514
Ca3 -0.00117 -0.01466 -0.01478
Ca4 0.00169 0.00117 0.00673
Ca5 -0.00203 0.00249 0.00123
Ca6 -0.00018 -0.00026 0.00655
Sc1 0.00097 0.00304 0.00181
Sc2 -0.00129 -0.00060 -0.00083
Sc3 0.03403 -0.01302 -0.06191
Sc4 0.00463 0.00877 0.00764
Cr1 0.00100 0.00399 -0.00314
Cr2 -0.00006 -0.00420 0.00720
Cr3 -0.00173 -0.00010 0.00143
Cr4 -0.00309 -0.00282 0.00443

F29 moved by 0.01500 0.00000 0.00000; energy -67663.688060
F1 -0.00098 -0.00143 -0.00037
F2 -0.00013 0.00207 -0.00021
F3 0.00074 -0.00303 -0.00051
F4 -0.00005 0.00241 0.00221
F5 0.00049 0.00013 0.00174
F6 -0.00524 0.00340 0.01072
F7 0.00043 -0.00189 0.00057
F8 0.00060 -0.00014 0.00071
F9 0.01886 -0.00016 0.01688
F10 0.00189 -0.01622 0.00335
F11 -0.00038 -0.00036 0.00163
F12 0.00103 -0.00110 0.00210
F13 -0.00086 0.00048 0.00024
F14 -0.00036 0.00104 0.00086
F15 -0.00020 -0.00116 0.00075
F16 0.00138 -0.00061 -0.00038
F17 -0.00144 -0.00106 0.00162
F18 0.00189 -0.00035 0.00087
F19 0.00107 0.00036 -0.00017
F20 0.00029 -0.00141 0.00011
F21 0.00141 0.00201 0.00050
F22 0.00008 -0.00133 -0.00027
F23 -0.00072 -0.00258 0.00063
F24 0.00956 -0.01762 0.00032
F25 0.02410 0.00680 -0.00882
F26 -0.00853 -0.00689 0.00176
F27 0.00148 0.00006 0.00022
F28 -0.00131 -0.00077 0.00059
F29 -0.13725 0.04307 -0.05844
F30 -0.00086 -0.00022 0.00151
F31 0.00430 0.01422 0.00293
F32 0.00042 0.00107 0.01188
F33 0.00466 -0.01230 -0.01368
F34 0.00136 0.00085 -0.00036
F35 -0.00062 -0.00155 0.00135
F36 -0.00025 0.00015 0.00059
S1 -0.00177 -0.00020 0.00194
S2 -0.00233 -0.00134 -0.00327
S3 -0.00094 0.00253 -0.00373
S4 0.00125 0.00245 0.00343
S5 0.00178 -0.00078 -0.00301
S6 0.00202 -0.00263 0.00208
Ca1 0.00027 0.00650 -0.00062
Ca2 -0.00491 -0.00384 0.00110
Ca3 0.00662 -0.00281 0.00251
Ca4 0.00169 0.00397 -0.00254
Ca5 -0.00311 0.00139 -0.00407
Ca6 -0.00069 -0.00073 -0.00062
Sc1 0.03481 -0.01373 0.01493
Sc2 -0.00007 -0.00547 -0.00451
Sc3 0.00113 0.00226 -0.00174
Sc4 0.00184 0.00395 -0.00355
Cr1 0.05078 -0.00357 0.02697
Cr2 0.00011 -0.00155 -0.00722
Cr3 -0.00282 0.00699 0.00153
Cr4 -0.00230 0.00068 -0.00308

F29 moved by -0.01500 0.00000 0.00000; energy -67663.688072
F1 -0.00059 0.00041 0.00155
F2 0.00070 -0.00124 -0.00051
F3 -0.00095 0.00270 0.00281
F4 0.00070 -0.00197 -0.00232
F5 0.00037 0.00133 -0.00199
F6 0.00475 -0.00231 -0.00889
F7 -0.00030 0.00034 -0.00074
F8 0.00097 0.00063 -0.00048
F9 -0.01804 0.00073 -0.01448
F10 -0.00374 0.01385 -0.00184
F11 -0.00010 -0.00004 -0.00012
F12 0.00044 0.00012 -0.00015
F13 -0.00104 -0.00047 -0.00110
F14 -0.00058 -0.00189 -0.00002
F15 0.00022 0.00037 -0.00224
F16 -0.00033 0.00124 -0.00098
F17 -0.00157 0.00098 -0.00015
F18 0.00216 0.00104 -0.00155
F19 0.00057 0.00202 -0.00210
F20 -0.00029 0.00033 0.00095
F21 0.00141 -0.00011 -0.00194
F22 0.00136 0.00123 0.00078
F23 0.00040 -0.00066 -0.00007
F24 -0.00872 0.01830 -0.00008
F25 -0.02349 -0.00758 0.00870
F26 0.00842 0.00696 -0.00152
F27 -0.00022 0.00034 -0.00115
F28 -0.00046 0.00069 0.00111
F29 0.13483 -0.04466 0.05517
F30 0.00087 0.00012 0.00007
F31 -0.00645 -0.01291 -0.00355
F32 -0.00121 -0.00011 -0.01204
F33 -0.00492 0.01396 0.01456
F34 -0.00107 -0.00111 0.00307
F35 0.00084 0.00105 -0.00229
F36 -0.00044 0.00133 -0.00158
S1 -0.00239 -0.00126 0.00162
S2 -0.00286 0.00211 -0.00248
S3 -0.00101 0.00417 -0.00246
S4 0.00046 0.00013 0.00105
S5 0.00282 0.00079 -0.00040
S6 0.00320 -0.00193 0.00182
Ca1 0.00038 -0.00408 0.00035
Ca2 0.00410 0.00381 -0.00209
Ca3 -0.00452 -0.00015 -0.00371
Ca4 0.00027 -0.00278 0.00200
Ca5 -0.00053 -0.00233 0.00659
Ca6 -0.00015 -0.00361 0.00326
Sc1 -0.03886 0.01533 -0.01742
Sc2 -0.00321 0.00405 0.00670
Sc3 0.00099 -0.00180 -0.00006
Sc4 0.00037 -0.00088 0.00274
Cr1 -0.04207 0.00341 -0.02462
Cr2 -0.00030 -0.00136 0.00690
Cr3 0.00100 -0.00778 -0.00589
Cr4 -0.00201 -0.00083 0.00122

F29 moved by 0.00099 0.01497 -0.00001; energy -67663.688480
F1 -0.00056 0.00102 0.00167
F2 0.00011 -0.00045 0.00108
F3 -0.00070 0.00261 0.00170
F4 0.00038 -0.00095 -0.00020
F5 0.00040 0.00102 -0.00066
F6 0.00007 -0.00240 -0.00004
F7 -0.00023 0.00009 -0.00047
F8 0.00093 0.00064 -0.00013
F9 -0.00122 -0.00488 0.00021
F10 -0.01015 0.00408 -0.00460
F11 0.00014 0.00013 -0.00008
F12 0.00089 0.00024 0.00092
F13 -0.00099 0.00022 -0.00019
F14 -0.00040 -0.00144 0.00111
F15 -0.00006 0.00060 -0.00168
F16 -0.00009 0.00129 -0.00116
F17 -0.00161 0.00122 -0.00029
F18 0.00202 0.00012 0.00000
F19 0.00066 0.00177 -0.00126
F20 0.00049 0.00111 0.00033
F21 0.00153 0.00011 -0.00009
F22 0.00043 0.00197 0.00030
F23 0.00019 -0.00069 -0.00004
F24 -0.00209 0.00648 -0.00012
F25 -0.00478 -0.00531 0.00240
F26 -0.00234 0.02191 -0.01152
F27 0.00037 0.00004 -0.00071
F28 -0.00060 0.00140 0.00110
F29 0.03558 -0.08396 0.00873
F30 0.00025 -0.00020 0.00037
F31 0.00638 -0.00110 0.00511
F32 -0.00072 -0.00151 -0.00499
F33 -0.00925 0.00933 0.00936
F34 0.00000 0.00081 0.00162
F35 0.00027 0.00001 -0.00129
F36 -0.00066 0.00087 -0.00143
S1 -0.00249 -0.00029 0.00377
S2 -0.00279 0.00002 -0.00218
S3 -0.00179 0.00531 -0.00426
S4 0.00123 0.00130 0.00268
S5 0.00211 0.00095 -0.00274
S6 0.00214 0.00082 0.00666
Ca1 0.00072 -0.00255 0.00107
Ca2 0.00081 0.00044 -0.00408
Ca3 -0.00088 -0.00734 -0.00436
Ca4 0.00104 -0.00459 0.00309
Ca5 -0.00186 -0.00007 0.00134
Ca6 -0.00033 -0.00426 0.00232
Sc1 -0.02210 0.03031 -0.00978
Sc2 -0.00197 0.00215 -0.00017
Sc3 0.00097 -0.00253 -0.00076
Sc4 0.00087 0.00004 0.00065
Cr1 0.01213 0.03147 0.00160
Cr2 0.00005 -0.00032 0.00252
Cr3 -0.00014 -0.00645 -0.00254
Cr4 -0.00217 -0.00061 0.00008

F29 moved by -0.00099 -0.01497 0.00001; energy -67663.688467
F1 -0.00102 -0.00206 -0.00048
F2 0.00047 0.00128 -0.00181
F3 0.00050 -0.00298 0.00060
F4 0.00027 0.00140 0.00008
F5 0.00046 0.00043 0.00042
F6 -0.00031 0.00347 0.00183
F7 0.00036 -0.00164 0.00030
F8 0.00065 -0.00017 0.00035
F9 0.00164 0.00546 0.00170
F10 0.00870 -0.00635 0.00626
F11 -0.00061 -0.00054 0.00158
F12 0.00057 -0.00123 0.00101
F13 -0.00090 -0.00022 -0.00068
F14 -0.00056 0.00058 -0.00030
F15 0.00008 -0.00140 0.00017
F16 0.00114 -0.00066 -0.00021
F17 -0.00141 -0.00132 0.00178
F18 0.00203 0.00058 -0.00070
F19 0.00096 0.00061 -0.00103
F20 -0.00044 -0.00220 0.00075
F21 0.00130 0.00179 -0.00139
F22 0.00099 -0.00208 0.00022
F23 -0.00052 -0.00256 0.00061
F24 0.00314 -0.00622 0.00037
F25 0.00532 0.00454 -0.00243
F26 0.00189 -0.02093 0.01122
F27 0.00090 0.00036 -0.00021
F28 -0.00116 -0.00149 0.00060
F29 -0.03390 0.08432 -0.00817
F30 -0.00026 0.00010 0.00121
F31 -0.00829 0.00222 -0.00565
F32 -0.00012 0.00249 0.00501
F33 0.00863 -0.00770 -0.00850
F34 0.00029 -0.00109 0.00108
F35 -0.00003 -0.00049 0.00033
F36 -0.00004 0.00059 0.00045
S1 -0.00166 -0.00119 -0.00029
S2 -0.00237 0.00078 -0.00358
S3 -0.00012 0.00132 -0.00187
S4 0.00047 0.00128 0.00180
S5 0.00250 -0.00096 -0.00066
S6 0.00309 -0.00546 -0.00298
Ca1 -0.00010 0.00497 -0.00136
Ca2 -0.00160 -0.00040 0.00313
Ca3 0.00293 0.00432 0.00309
Ca4 0.00093 0.00577 -0.00360
Ca5 -0.00175 -0.00092 0.00133
Ca6 -0.00051 -0.00005 0.00032
Sc1 0.02129 -0.03125 0.00868
Sc2 -0.00131 -0.00356 0.00244
Sc3 0.00115 0.00302 -0.00104
Sc4 0.00132 0.00302 -0.00143
Cr1 -0.01073 -0.03128 -0.00376
Cr2 -0.00023 -0.00258 -0.00289
Cr3 -0.00168 0.00582 -0.00181
Cr4 -0.00215 0.00047 -0.00193

F29 moved by 0.00208 0.00369 0.01439; energy -67663.688411
F1 -0.00060 0.00047 0.00080
F2 0.00024 0.00197 0.00030
F3 0.00020 -0.00090 -0.00027
F4 -0.00005 0.00225 0.00297
F5 0.00055 0.00021 0.00188
F6 0.00452 0.00295 0.01935
F7 0.00039 -0.00160 0.00059
F8 0.00050 0.00004 0.00090
F9 0.01303 -0.00147 0.00806
F10 0.00002 -0.01049 -0.00066
F11 -0.00038 -0.00023 0.00154
F12 0.00129 -0.00062 0.00240
F13 -0.00093 0.00093 0.00092
F14 -0.00059 0.00036 0.00209
F15 -0.00020 -0.00069 0.00079
F16 0.00090 -0.00012 -0.00063
F17 -0.00132 -0.00014 0.00067
F18 0.00192 -0.00093 0.00186
F19 0.00089 0.00063 0.00025
F20 -0.00023 -0.00060 -0.00036
F21 0.00188 0.00147 0.00137
F22 0.00058 -0.00004 -0.00090
F23 -0.00039 -0.00222 0.00073
F24 0.00451 -0.00776 -0.00015
F25 0.00966 0.00274 -0.00858
F26 -0.00181 -0.00875 -0.00143
F27 0.00125 -0.00012 0.00033
F28 -0.00104 0.00009 0.00055
F29 -0.06410 -0.00304 -0.08401
F30 -0.00060 -0.00047 0.00175
F31 0.00426 0.00892 0.00095
F32 0.00209 -0.00092 0.00678
F33 -0.00751 0.00723 -0.00348
F34 0.00072 0.00145 -0.00041
F35 -0.00044 -0.00157 0.00102
F36 -0.00021 0.00032 0.00026
S1 -0.00260 0.00014 0.00330
S2 -0.00358 0.00065 -0.00230
S3 -0.00146 0.00432 -0.00526
S4 0.00159 0.00175 0.00301
S5 0.00170 -0.00060 -0.00280
S6 0.00231 0.00324 0.00801
Ca1 0.00027 0.00443 0.00057
Ca2 -0.00148 -0.00408 -0.00217
Ca3 0.00267 -0.00615 0.00277
Ca4 0.00116 0.00213 -0.00143
Ca5 -0.00254 0.00169 -0.00486
Ca6 -0.00057 -0.00198 -0.00037
Sc1 0.00711 0.00057 0.02102
Sc2 -0.00096 -0.00540 -0.00860
Sc3 0.00090 0.00041 -0.00227
Sc4 0.00147 0.00364 -0.00424
Cr1 0.02919 0.00513 0.04595
Cr2 -0.00014 -0.00124 -0.00645
Cr3 -0.00175 0.00139 0.00159
Cr4 -0.00208 0.00061 -0.00375

F29 moved by -0.00208 -0.00369 -0.01439; energy -67663.688426
F1 -0.00098 -0.00151 0.00037
F2 0.00034 -0.00111 -0.00104
F3 -0.00040 0.00051 0.00257
F4 0.00069 -0.00179 -0.00307
F5 0.00030 0.00124 -0.00213
F6 -0.00454 -0.00186 -0.01680
F7 -0.00026 0.00005 -0.00076
F8 0.00107 0.00044 -0.00068
F9 -0.01231 0.00201 -0.00601
F10 -0.00184 0.00833 0.00209
F11 -0.00009 -0.00017 -0.00001
F12 0.00018 -0.00037 -0.00047
F13 -0.00096 -0.00093 -0.00179
F14 -0.00038 -0.00120 -0.00127
F15 0.00023 -0.00012 -0.00227
F16 0.00015 0.00075 -0.00074
F17 -0.00170 0.00003 0.00083
F18 0.00213 0.00161 -0.00252
F19 0.00074 0.00174 -0.00253
F20 0.00026 -0.00051 0.00143
F21 0.00096 0.00043 -0.00283
F22 0.00085 -0.00008 0.00142
F23 0.00006 -0.00103 -0.00018
F24 -0.00346 0.00801 0.00037
F25 -0.00900 -0.00346 0.00843
F26 0.00149 0.00894 0.00168
F27 0.00002 0.00052 -0.00127
F28 -0.00072 -0.00018 0.00114
F29 0.06085 0.00439 0.08153
F30 0.00060 0.00037 -0.00017
F31 -0.00627 -0.00772 -0.00161
F32 -0.00301 0.00197 -0.00684
F33 0.00705 -0.00570 0.00412
F34 -0.00042 -0.00172 0.00310
F35 0.00067 0.00107 -0.00199
F36 -0.00048 0.00117 -0.00123
S1 -0.00154 -0.00162 0.00021
S2 -0.00156 0.00013 -0.00347
S3 -0.00047 0.00235 -0.00085
S4 0.00011 0.00084 0.00148
S5 0.00291 0.00060 -0.00061
S6 0.00295 -0.00801 -0.00427
Ca1 0.00035 -0.00201 -0.00084
Ca2 0.00065 0.00408 0.00126
Ca3 -0.00057 0.00315 -0.00397
Ca4 0.00081 -0.00091 0.00087
Ca5 -0.00109 -0.00264 0.00747
Ca6 -0.00027 -0.00232 0.00299
Sc1 -0.00689 -0.00170 -0.02157
Sc2 -0.00230 0.00391 0.01076
Sc3 0.00123 0.00007 0.00048
Sc4 0.00073 -0.00053 0.00344
Cr1 -0.02432 -0.00507 -0.04634
Cr2 -0.00004 -0.00170 0.00611
Cr3 -0.00008 -0.00200 -0.00593
Cr4 -0.00223 -0.00076 0.00189

F30 moved by 0.01500 0.00000 0.00000; energy -67663.687036
F1 0.00036 -0.00110 0.00024
F2 -0.00069 -0.00027 0.00040
F3 -0.00001 -0.00028 0.00074
F4 0.00313 0.01208 0.00798
F5 0.00766 -0.00676 0.01597
F6 -0.00025 0.00103 0.00134
F7 -0.00767 0.00456 -0.00135
F8 0.01601 0.01160 -0.01067
F9 0.00009 0.00041 0.00056
F10 -0.00088 -0.00047 0.00040
F11 0.00264 0.01027 0.00692
F12 0.00099 0.00096 0.00103
F13 0.00082 -0.00543 -0.01153
F14 0.00053 -0.00016 0.00095
F15 -0.00073 -0.00077 0.00041
F16 0.00135 0.00014 -0.00163
F17 -0.00087 -0.00048 0.00096
F18 0.00178 0.00256 -0.00040
F19 0.00101 0.00246 -0.00115
F20 -0.00010 -0.00052 0.00098
F21 0.00039 0.00083 -0.00057
F22 0.00077 -0.00023 0.00014
F23 -0.00042 -0.00163 -0.00065
F24 0.00135 -0.00126 -0.00038
F25 0.00126 -0.00002 -0.00075
F26 -0.00136 -0.00102 -0.00034
F27 0.05571 -0.00623 0.00370
F28 -0.00071 -0.00037 0.00038
F29 -0.00085 0.00082 -0.00086
F30 -0.27161 -0.05915 0.03890
F31 -0.00117 0.00027 -0.00051
F32 0.00597 0.00383 -0.01546
F33 -0.00013 -0.00010 -0.00108
F34 0.00017 -0.00028 0.00061
F35 0.00020 0.00051 -0.00097
F36 0.00755 -0.01427 -0.00414
S1 -0.00225 -0.00027 0.00173
S2 -0.00273 0.00034 -0.00274
S3 -0.00056 0.00295 -0.00281
S4 0.00115 0.00138 0.00236
S5 0.00179 -0.00104 -0.00152
S6 0.00252 -0.00228 0.00170
Ca1 0.00059 0.00059 0.00161
Ca2 -0.00081 0.00299 0.00195
Ca3 0.00128 -0.00062 -0.00026
Ca4 0.00550 0.00205 -0.00074
Ca5 -0.00197 -0.00215 0.00163
Ca6 -0.00523 -0.00375 -0.00196
Sc1 0.00023 0.00151 0.00716
Sc2 0.00009 -0.00451 -0.00417
Sc3 -0.00593 0.00604 -0.00036
Sc4 0.00259 -0.00348 -0.00055
Cr1 0.00119 -0.00011 -0.00008
Cr2 0.11994 0.00250 0.00338
Cr3 -0.00168 0.00050 -0.00166
Cr4 0.06221 0.04580 -0.03485

F30 moved by -0.01500 0.00000 0.00000; energy -67663.686980
F1 -0.00194 0.00005 0.00093
F2 0.00128 0.00111 -0.00113
F3 -0.00020 -0.00010 0.00156
F4 -0.00237 -0.01188 -0.00825
F5 -0.00673 0.00832 -0.01649
F6 0.00001 0.00005 0.00056
F7 0.00765 -0.00616 0.00124
F8 -0.01431 -0.01092 0.01074
F9 0.00042 0.00016 0.00144
F10 -0.00086 -0.00168 0.00110
F11 -0.00324 -0.01064 -0.00530
F12 0.00047 -0.00195 0.00091
F13 -0.00283 0.00533 0.01061
F14 -0.00150 -0.00069 -0.00013
F15 0.00077 -0.00003 -0.00191
F16 -0.00031 0.00050 0.00024
F17 -0.00216 0.00039 0.00055
F18 0.00227 -0.00188 -0.00027
F19 0.00062 -0.00007 -0.00113
F20 0.00013 -0.00058 0.00008
F21 0.00245 0.00109 -0.00088
F22 0.00066 0.00011 0.00038
F23 0.00011 -0.00161 0.00121
F24 -0.00032 0.00156 0.00064
F25 -0.00066 -0.00073 0.00067
F26 0.00105 0.00133 0.00042
F27 -0.05450 0.00673 -0.00479
F28 -0.00104 0.00028 0.00130
F29 0.00087 0.00020 0.00031
F30 0.28277 0.05536 -0.03306
F31 -0.00093 0.00083 -0.00014
F32 -0.00684 -0.00293 0.01587
F33 -0.00026 0.00161 0.00177
F34 0.00012 0.00000 0.00209
F35 0.00002 -0.00100 0.00001
F36 -0.00821 0.01609 0.00329
S1 -0.00190 -0.00119 0.00178
S2 -0.00242 0.00045 -0.00303
S3 -0.00139 0.00370 -0.00333
S4 0.00056 0.00121 0.00212
S5 0.00281 0.00104 -0.00189
S6 0.00267 -0.00228 0.00218
Ca1 0.00003 0.00182 -0.00187
Ca2 0.00002 -0.00297 -0.00291
Ca3 0.00079 -0.00240 -0.00095
Ca4 -0.00358 -0.00077 0.00024
Ca5 -0.00164 0.00118 0.00098
Ca6 0.00440 -0.00062 0.00458
Sc1 0.00021 -0.00282 -0.00779
Sc2 -0.00342 0.00308 0.00641
Sc3 0.00805 -0.00558 -0.00134
Sc4 -0.00041 0.00658 -0.00026
Cr1 0.00064 0.00049 -0.00176
Cr2 -0.13579 -0.00615 -0.00447
Cr3 -0.00013 -0.00115 -0.00269
Cr4 -0.06179 -0.04187 0.02955

F30 moved by 0.00099 0.01497 -0.00001; energy -67663.688263
F1 -0.00066 -0.00162 0.00014
F2 -0.00003 -0.00041 0.00061
F3 -0.00013 0.00021 0.00084
F4 0.00933 0.00690 0.00533
F5 -0.00119 -0.00350 0.00264
F6 -0.00019 0.00103 0.00142
F7 -0.00078 0.00698 -0.00452
F8 0.01251 0.00351 -0.00738
F9 0.00013 0.00049 0.00078
F10 -0.00091 -0.00053 0.00016
F11 0.00719 0.01042 0.00412
F12 0.00107 0.00151 0.00093
F13 -0.00291 -0.00727 -0.00434
F14 0.00018 -0.00006 0.00107
F15 -0.00034 0.00070 -0.00017
F16 0.00046 0.00045 -0.00172
F17 -0.00136 0.00040 0.00182
F18 0.00188 0.00307 -0.00042
F19 0.00063 0.00278 -0.00142
F20 0.00014 -0.00036 0.00126
F21 0.00096 0.00169 0.00006
F22 0.00080 0.00001 0.00045
F23 -0.00037 -0.00129 -0.00079
F24 0.00096 -0.00099 0.00029
F25 0.00053 -0.00046 -0.00054
F26 -0.00083 -0.00127 0.00065
F27 0.01091 -0.01153 0.00412
F28 -0.00048 -0.00034 0.00003
F29 -0.00023 0.00040 -0.00070
F30 -0.07780 -0.10509 0.05343
F31 -0.00109 0.00015 -0.00032
F32 0.00522 -0.00013 -0.00641
F33 -0.00021 0.00012 -0.00019
F34 0.00012 -0.00043 0.00130
F35 0.00048 0.00078 -0.00117
F36 -0.01082 -0.00035 0.00014
S1 -0.00185 0.00014 0.00143
S2 -0.00241 0.00082 -0.00332
S3 -0.00138 0.00305 -0.00370
S4 0.00112 0.00143 0.00240
S5 0.00185 -0.00073 -0.00143
S6 0.00234 -0.00227 0.00341
Ca1 0.00048 0.00049 0.00190
Ca2 -0.00017 0.00205 -0.00051
Ca3 0.00099 -0.00053 -0.00079
Ca4 0.00293 -0.00147 -0.00443
Ca5 -0.00185 -0.00301 0.00139
Ca6 -0.00267 -0.00662 -0.00024
Sc1 0.00021 0.00214 0.00311
Sc2 -0.00172 -0.00432 -0.00385
Sc3 -0.00159 0.00358 0.00275
Sc4 0.00229 -0.00528 0.00050
Cr1 0.00114 0.00015 -0.00022
Cr2 -0.00551 0.02757 -0.00476
Cr3 -0.00118 -0.00025 -0.00298
Cr4 0.05402 0.07704 -0.04221

F30 moved by -0.00099 -0.01497 0.00001; energy -67663.688276
F1 -0.00091 0.00059 0.00105
F2 0.00061 0.00127 -0.00135
F3 -0.00007 -0.00059 0.00146
F4 -0.00899 -0.00656 -0.00555
F5 0.00214 0.00488 -0.00276
F6 -0.00004 0.00005 0.00049
F7 0.00093 -0.00837 0.00422
F8 -0.01074 -0.00300 0.00748
F9 0.00038 0.00008 0.00121
F10 -0.00083 -0.00161 0.00134
F11 -0.00738 -0.01050 -0.00251
F12 0.00039 -0.00250 0.00100
F13 0.00093 0.00720 0.00349
F14 -0.00114 -0.00079 -0.00026
F15 0.00036 -0.00151 -0.00131
F16 0.00060 0.00017 0.00036
F17 -0.00165 -0.00051 -0.00032
F18 0.00217 -0.00238 -0.00027
F19 0.00100 -0.00040 -0.00087
F20 -0.00011 -0.00075 -0.00019
F21 0.00187 0.00021 -0.00153
F22 0.00062 -0.00012 0.00007
F23 0.00004 -0.00197 0.00134
F24 0.00008 0.00127 -0.00005
F25 0.00009 -0.00029 0.00045
F26 0.00050 0.00156 -0.00055
F27 -0.00955 0.01189 -0.00497
F28 -0.00128 0.00025 0.00167
F29 0.00023 0.00063 0.00014
F30 0.07312 0.10299 -0.04920
F31 -0.00102 0.00094 -0.00033
F32 -0.00610 0.00120 0.00637
F33 -0.00018 0.00138 0.00087
F34 0.00018 0.00015 0.00140
F35 -0.00024 -0.00127 0.00021
F36 0.00993 0.00183 -0.00107
S1 -0.00230 -0.00162 0.00209
S2 -0.00275 -0.00003 -0.00244
S3 -0.00054 0.00360 -0.00243
S4 0.00059 0.00117 0.00209
S5 0.00276 0.00072 -0.00198
S6 0.00286 -0.00229 0.00043
Ca1 0.00014 0.00193 -0.00217
Ca2 -0.00063 -0.00205 -0.00043
Ca3 0.00108 -0.00249 -0.00045
Ca4 -0.00093 0.00270 0.00389
Ca5 -0.00178 0.00204 0.00123
Ca6 0.00179 0.00231 0.00287
Sc1 0.00027 -0.00343 -0.00363
Sc2 -0.00155 0.00286 0.00608
Sc3 0.00367 -0.00303 -0.00457
Sc4 -0.00008 0.00833 -0.00129
Cr1 0.00068 0.00023 -0.00162
Cr2 0.00610 -0.03083 0.00446
Cr3 -0.00064 -0.00038 -0.00137
Cr4 -0.05446 -0.07516 0.03768

F30 moved by 0.00208 0.00369 0.01439; energy -67663.688639
F1 -0.00105 0.00002 0.00189
F2 0.00044 0.00092 0.00053
F3 -0.00020 0.00022 0.00171
F4 0.00576 0.00415 0.00046
F5 0.01088 -0.00205 0.00530
F6 -0.00035 0.00095 0.00197
F7 -0.00026 -0.00385 0.00010
F8 -0.00193 -0.00305 -0.00339
F9 0.00048 0.00032 0.00163
F10 -0.00086 -0.00146 0.00108
F11 0.00685 0.00662 -0.00354
F12 0.00038 -0.00050 0.00029
F13 -0.00722 -0.00319 0.00506
F14 -0.00026 0.00008 0.00067
F15 0.00012 -0.00002 -0.00190
F16 0.00116 -0.00033 0.00004
F17 -0.00164 0.00025 0.00097
F18 0.00200 0.00078 -0.00060
F19 0.00091 0.00103 -0.00163
F20 0.00040 -0.00020 0.00121
F21 0.00124 0.00177 -0.00065
F22 0.00067 0.00022 0.00090
F23 -0.00045 -0.00231 0.00043
F24 0.00028 0.00083 0.00070
F25 -0.00030 -0.00077 0.00073
F26 -0.00106 0.00051 0.00248
F27 0.00541 0.00048 -0.00714
F28 -0.00127 0.00000 0.00183
F29 0.00054 0.00007 0.00053
F30 -0.01803 0.01420 -0.06422
F31 -0.00095 0.00073 0.00036
F32 -0.00904 -0.00149 0.00194
F33 -0.00039 0.00127 0.00189
F34 0.00008 -0.00022 0.00256
F35 0.00010 -0.00050 -0.00047
F36 -0.00732 0.00229 -0.00292
S1 -0.00214 -0.00095 0.00169
S2 -0.00251 0.00038 -0.00301
S3 -0.00094 0.00323 -0.00282
S4 0.00086 0.00138 0.00210
S5 0.00230 0.00018 -0.00143
S6 0.00259 -0.00192 0.00180
Ca1 0.00027 0.00180 -0.00142
Ca2 -0.00012 -0.00156 -0.00304
Ca3 0.00090 -0.00231 -0.00313
Ca4 0.00215 -0.00421 -0.00189
Ca5 -0.00175 -0.00080 0.00145
Ca6 -0.00075 -0.00284 0.00357
Sc1 0.00182 0.00013 -0.00437
Sc2 -0.00204 -0.00373 -0.00065
Sc3 0.00081 0.00255 -0.00462
Sc4 0.00092 0.00283 0.00117
Cr1 0.00082 0.00050 -0.00297
Cr2 0.03482 0.00320 0.02902
Cr3 -0.00085 -0.00135 -0.00398
Cr4 -0.02210 -0.01426 0.04169

F30 moved by -0.00208 -0.00369 -0.01439; energy -67663.688622
F1 -0.00052 -0.00105 -0.00071
F2 0.00014 -0.00008 -0.00126
F3 0.00000 -0.00059 0.00059
F4 -0.00525 -0.00377 -0.00054
F5 -0.01034 0.00362 -0.00572
F6 0.00011 0.00013 -0.00005
F7 0.00042 0.00227 -0.00024
F8 0.00346 0.00352 0.00366
F9 0.00004 0.00025 0.00037
F10 -0.00088 -0.00069 0.00042
F11 -0.00720 -0.00688 0.00498
F12 0.00108 -0.00049 0.00164
F13 0.00555 0.00329 -0.00612
F14 -0.00070 -0.00093 0.00015
F15 -0.00010 -0.00079 0.00039
F16 -0.00011 0.00096 -0.00140
F17 -0.00138 -0.00035 0.00052
F18 0.00204 -0.00010 -0.00008
F19 0.00072 0.00134 -0.00065
F20 -0.00036 -0.00089 -0.00014
F21 0.00159 0.00013 -0.00082
F22 0.00075 -0.00033 -0.00038
F23 0.00013 -0.00094 0.00014
F24 0.00074 -0.00053 -0.00045
F25 0.00091 0.00002 -0.00081
F26 0.00070 -0.00020 -0.00232
F27 -0.00411 -0.00008 0.00621
F28 -0.00049 -0.00008 -0.00013
F29 -0.00053 0.00095 -0.00107
F30 0.01782 -0.01447 0.06465
F31 -0.00115 0.00036 -0.00101
F32 0.00804 0.00242 -0.00194
F33 -0.00001 0.00023 -0.00119
F34 0.00022 -0.00005 0.00014
F35 0.00013 0.00000 -0.00048
F36 0.00659 -0.00084 0.00186
S1 -0.00201 -0.00052 0.00182
S2 -0.00264 0.00041 -0.00276
S3 -0.00100 0.00345 -0.00331
S4 0.00085 0.00122 0.00238
S5 0.00230 -0.00019 -0.00197
S6 0.00261 -0.00263 0.00206
Ca1 0.00036 0.00062 0.00113
Ca2 -0.00069 0.00157 0.00209
Ca3 0.00117 -0.00072 0.00188
Ca4 -0.00016 0.00533 0.00137
Ca5 -0.00187 -0.00016 0.00117
Ca6 -0.00010 -0.00145 -0.00091
Sc1 -0.00130 -0.00139 0.00379
Sc2 -0.00123 0.00230 0.00284
Sc3 0.00133 -0.00210 0.00279
Sc4 0.00127 0.00028 -0.00197
Cr1 0.00100 -0.00010 0.00110
Cr2 -0.03443 -0.00602 -0.02866
Cr3 -0.00097 0.00069 -0.00037
Cr4 0.01768 0.01407 -0.04271

F31 moved by 0.01500 0.00000 0.00000; energy -67663.688526
F1 0.00176 0.00031 -0.00070
F2 -0.00085 -0.00228 -0.01064
F3 -0.00025 0.00049 0.00106
F4 0.00047 0.00009 -0.00045
F5 0.00050 0.00067 -0.00038
F6 0.00139 0.00785 -0.00509
F7 -0.00006 -0.00065 -0.00009
F8 0.00095 0.00028 0.00002
F9 0.00265 -0.01508 0.00680
F10 -0.00577 0.00102 0.00054
F11 -0.00041 -0.00005 0.00108
F12 0.00059 -0.00060 0.00110
F13 -0.00118 0.00139 0.00088
F14 0.00151 -0.00098 0.00104
F15 0.00008 -0.00047 -0.00055
F16 0.00080 0.00026 -0.00064
F17 -0.00120 0.00021 0.00039
F18 0.00190 0.00071 -0.00081
F19 0.00111 0.00101 -0.00103
F20 -0.00155 -0.00124 0.00130
F21 -0.00007 0.00072 0.00009
F22 0.00371 -0.00095 0.00175
F23 -0.00020 -0.00190 0.00000
F24 0.00430 0.00271 -0.00427
F25 0.00320 -0.01142 -0.00680
F26 0.00430 0.00012 0.00358
F27 0.00078 0.00020 -0.00042
F28 -0.00137 -0.00208 -0.00061
F29 0.00537 0.00738 0.00261
F30 -0.00013 -0.00008 0.00092
F31 -0.07360 0.00536 0.00824
F32 0.00005 0.00058 -0.00018
F33 0.01098 0.00188 -0.00063
F34 0.00065 0.01147 0.00079
F35 -0.00044 -0.00051 -0.00040
F36 -0.00016 0.00074 -0.00046
S1 -0.00204 -0.00066 0.00189
S2 -0.00266 0.00031 -0.00294
S3 -0.00099 0.00340 -0.00313
S4 0.00086 0.00146 0.00226
S5 0.00224 -0.00009 -0.00168
S6 0.00279 -0.00240 0.00185
Ca1 0.00093 0.00094 -0.00007
Ca2 0.00211 -0.00262 -0.00292
Ca3 0.02296 -0.02248 -0.00040
Ca4 0.00047 0.00145 -0.00160
Ca5 -0.00205 0.00059 -0.00074
Ca6 -0.00045 -0.00212 0.00129
Sc1 -0.01350 0.00030 0.00318
Sc2 -0.00201 -0.00161 0.00488
Sc3 -0.00019 0.00069 0.00011
Sc4 0.00133 0.00137 -0.00034
Cr1 0.03458 0.02012 0.00159
Cr2 -0.00032 -0.00145 0.00002
Cr3 -0.00162 -0.00378 0.00041
Cr4 -0.00205 -0.00058 -0.00174

F31 moved by -0.01500 0.00000 0.00000; energy -67663.688557
F1 -0.00333 -0.00131 0.00191
F2 0.00155 0.00310 0.00992
F3 0.00004 -0.00083 0.00125
F4 0.00019 0.00034 0.00033
F5 0.00036 0.00078 0.00015
F6 -0.00156 -0.00692 0.00703
F7 0.00018 -0.00088 -0.00008
F8 0.00063 0.00022 0.00020
F9 -0.00219 0.01537 -0.00470
F10 0.00407 -0.00290 0.00096
F11 -0.00006 -0.00035 0.00044
F12 0.00087 -0.00038 0.00083
F13 -0.00072 -0.00136 -0.00172
F14 -0.00245 0.00010 -0.00021
F15 -0.00005 -0.00032 -0.00095
F16 0.00023 0.00039 -0.00074
F17 -0.00182 -0.00030 0.00109
F18 0.00215 -0.00002 0.00012
F19 0.00051 0.00138 -0.00126
F20 0.00160 0.00014 -0.00026
F21 0.00289 0.00116 -0.00155
F22 -0.00232 0.00086 -0.00126
F23 -0.00011 -0.00132 0.00055
F24 -0.00323 -0.00236 0.00440
F25 -0.00273 0.01044 0.00663
F26 -0.00468 0.00018 -0.00355
F27 0.00049 0.00020 -0.00051
F28 -0.00037 0.00205 0.00233
F29 -0.00537 -0.00660 -0.00322
F30 0.00012 -0.00002 0.00066
F31 0.07153 -0.00651 -0.00923
F32 -0.00091 0.00040 0.00018
F33 -0.01120 -0.00039 0.00129
F34 -0.00041 -0.01165 0.00191
F35 0.00067 0.00003 -0.00057
F36 -0.00054 0.00073 -0.00053
S1 -0.00212 -0.00081 0.00163
S2 -0.00250 0.00048 -0.00281
S3 -0.00094 0.00327 -0.00300
S4 0.00085 0.00113 0.00221
S5 0.00236 0.00009 -0.00173
S6 0.00240 -0.00217 0.00198
Ca1 -0.00031 0.00139 -0.00018
Ca2 -0.00256 0.00282 0.00232
Ca3 -0.02182 0.02097 -0.00085
Ca4 0.00150 -0.00028 0.00110
Ca5 -0.00156 -0.00156 0.00338
Ca6 -0.00039 -0.00221 0.00136
Sc1 0.01400 -0.00142 -0.00361
Sc2 -0.00131 0.00022 -0.00263
Sc3 0.00232 -0.00027 -0.00193
Sc4 0.00086 0.00168 -0.00044
Cr1 -0.03233 -0.01886 -0.00343
Cr2 0.00015 -0.00145 -0.00038
Cr3 -0.00018 0.00309 -0.00474
Cr4 -0.00227 0.00042 -0.00013

F31 moved by 0.00099 0.01497 -0.00001; energy -67663.687024
F1 -0.00119 0.00204 0.00387
F2 -0.00704 -0.00340 0.01790
F3 -0.00105 0.00536 0.00175
F4 0.00034 -0.00120 -0.00004
F5 0.00054 0.00073 0.00145
F6 0.00830 -0.00032 -0.01497
F7 -0.00040 0.00074 -0.00044
F8 0.00070 0.00097 0.00051
F9 -0.01237 0.00709 -0.01187
F10 0.00256 0.03230 0.00030
F11 -0.00006 0.00000 0.00012
F12 0.00073 0.00046 0.00006
F13 -0.00099 0.00137 0.00195
F14 -0.00013 -0.00368 0.00021
F15 0.00020 0.00053 -0.00214
F16 -0.00092 0.00295 -0.00118
F17 -0.00087 0.00128 -0.00282
F18 0.00219 -0.00038 -0.00114
F19 0.00044 0.00232 -0.00196
F20 -0.00044 0.00248 -0.00360
F21 0.00168 -0.00218 -0.00051
F22 -0.00132 0.00240 -0.00319
F23 0.00112 0.00111 0.00034
F24 0.00532 -0.00358 -0.00351
F25 -0.01487 0.00267 0.01223
F26 -0.00379 -0.00453 -0.00213
F27 0.00088 -0.00018 -0.00010
F28 -0.00082 0.00521 0.00323
F29 0.01379 -0.00151 0.00722
F30 -0.00028 -0.00043 0.00113
F31 0.00128 -0.27347 -0.00775
F32 -0.00065 -0.00085 0.00153
F33 -0.00020 -0.00535 -0.00189
F34 0.01463 0.02985 0.00131
F35 0.00090 0.00153 -0.00299
F36 -0.00043 0.00032 -0.00103
S1 -0.00225 -0.00070 0.00219
S2 -0.00225 0.00041 -0.00176
S3 -0.00054 0.00392 -0.00308
S4 0.00112 0.00066 0.00206
S5 0.00225 0.00059 -0.00234
S6 0.00172 -0.00327 -0.00006
Ca1 0.00051 -0.01130 0.00190
Ca2 -0.00522 0.01015 -0.00793
Ca3 -0.01251 0.02091 0.00092
Ca4 0.00170 -0.00086 0.00378
Ca5 -0.00075 -0.00100 0.00696
Ca6 -0.00039 -0.00415 0.00336
Sc1 0.00103 0.01887 -0.00234
Sc2 -0.00062 0.01336 0.00289
Sc3 0.00145 -0.00685 -0.00446
Sc4 0.00006 -0.00173 0.00262
Cr1 0.01419 0.16713 -0.00081
Cr2 -0.00003 0.00050 -0.00217
Cr3 -0.00518 -0.00826 0.00864
Cr4 -0.00187 -0.00105 -0.00227

F31 moved by -0.00099 -0.01497 0.00001; energy -67663.686930
F1 -0.00042 -0.00314 -0.00266
F2 0.00765 0.00411 -0.01869
F3 0.00086 -0.00576 0.00052
F4 0.00031 0.00166 -0.00009
F5 0.00033 0.00071 -0.00169
F6 -0.00867 0.00155 0.01712
F7 0.00054 -0.00232 0.00028
F8 0.00087 -0.00050 -0.00028
F9 0.01316 -0.00646 0.01410
F10 -0.00439 -0.03533 0.00119
F11 -0.00041 -0.00042 0.00139
F12 0.00074 -0.00145 0.00188
F13 -0.00091 -0.00141 -0.00284
F14 -0.00083 0.00286 0.00059
F15 -0.00017 -0.00135 0.00065
F16 0.00200 -0.00234 -0.00016
F17 -0.00215 -0.00140 0.00430
F18 0.00185 0.00110 0.00045
F19 0.00119 0.00005 -0.00032
F20 0.00046 -0.00358 0.00464
F21 0.00115 0.00412 -0.00100
F22 0.00271 -0.00251 0.00367
F23 -0.00146 -0.00437 0.00024
F24 -0.00430 0.00378 0.00378
F25 0.01575 -0.00333 -0.01253
F26 0.00352 0.00480 0.00230
F27 0.00039 0.00059 -0.00083
F28 -0.00096 -0.00531 -0.00151
F29 -0.01398 0.00268 -0.00787
F30 0.00028 0.00033 0.00045
F31 -0.00072 0.29045 0.00666
F32 -0.00020 0.00186 -0.00151
F33 -0.00027 0.00683 0.00261
F34 -0.01377 -0.02906 0.00154
F35 -0.00067 -0.00202 0.00208
F36 -0.00027 0.00115 0.00006
S1 -0.00190 -0.00077 0.00132
S2 -0.00291 0.00038 -0.00402
S3 -0.00140 0.00275 -0.00306
S4 0.00058 0.00194 0.00242
S5 0.00235 -0.00061 -0.00106
S6 0.00348 -0.00127 0.00396
Ca1 0.00012 0.01384 -0.00224
Ca2 0.00468 -0.00992 0.00731
Ca3 0.01293 -0.02235 -0.00212
Ca4 0.00028 0.00210 -0.00432
Ca5 -0.00288 -0.00002 -0.00436
Ca6 -0.00046 -0.00016 -0.00072
Sc1 -0.00047 -0.02035 0.00162
Sc2 -0.00272 -0.01494 -0.00057
Sc3 0.00068 0.00740 0.00261
Sc4 0.00215 0.00481 -0.00347
Cr1 -0.01428 -0.18470 -0.00118
Cr2 -0.00015 -0.00341 0.00180
Cr3 0.00334 0.00776 -0.01290
Cr4 -0.00244 0.00094 0.00043

F31 moved by 0.00208 0.00369 0.01439; energy -67663.688485
F1 0.00051 0.00211 0.00013
F2 -0.01300 0.00821 0.02432
F3 -0.00017 0.00043 0.00049
F4 -0.00006 0.00109 0.00226
F5 0.00029 0.00108 0.00146
F6 -0.00213 -0.00918 -0.00168
F7 0.00000 -0.00043 0.00017
F8 0.00071 0.00063 0.00067
F9 0.00097 -0.01182 -0.00157
F10 -0.00063 0.00969 -0.00444
F11 -0.00039 0.00019 0.00195
F12 0.00099 -0.00051 0.00143
F13 -0.00086 0.00253 0.00236
F14 -0.00018 -0.00222 0.00105
F15 -0.00002 -0.00052 0.00004
F16 -0.00010 0.00122 -0.00119
F17 -0.00127 -0.00018 0.00030
F18 0.00212 -0.00180 0.00065
F19 0.00080 0.00100 -0.00071
F20 -0.00051 -0.00163 -0.00017
F21 0.00168 -0.00117 0.00128
F22 0.00028 -0.00006 -0.00119
F23 0.00026 -0.00100 0.00011
F24 -0.00206 -0.00409 0.00171
F25 -0.00976 0.01105 0.00583
F26 0.00343 -0.00233 0.00251
F27 0.00090 0.00011 0.00029
F28 -0.00078 0.00099 0.00025
F29 0.00714 0.00575 0.00152
F30 -0.00026 -0.00013 0.00160
F31 -0.00162 -0.07588 -0.06382
F32 -0.00046 0.00048 0.00278
F33 0.00201 -0.00157 -0.00478
F34 0.00473 0.01207 -0.00412
F35 0.00000 -0.00052 -0.00109
F36 -0.00023 0.00106 0.00039
S1 -0.00210 -0.00050 0.00220
S2 -0.00256 0.00050 -0.00235
S3 -0.00075 0.00362 -0.00334
S4 0.00091 0.00098 0.00243
S5 0.00213 0.00004 -0.00239
S6 0.00250 -0.00293 0.00112
Ca1 0.00043 -0.00205 0.00170
Ca2 -0.00207 0.00099 0.00503
Ca3 -0.00014 0.00360 0.00747
Ca4 0.00067 0.00235 -0.00181
Ca5 -0.00202 0.00173 0.00064
Ca6 -0.00049 -0.00231 0.00032
Sc1 0.00053 0.00307 0.00115
Sc2 0.00166 0.00730 -0.00540
Sc3 0.00095 -0.00340 -0.00138
Sc4 0.00090 0.00215 -0.00104
Cr1 0.01061 0.04188 0.03000
Cr2 0.00003 -0.00218 -0.00460
Cr3 -0.00119 0.00194 0.00386
Cr4 -0.00214 -0.00146 -0.00439

F31 moved by -0.00208 -0.00369 -0.01439; energy -67663.688504
F1 -0.00204 -0.00310 0.00102
F2 0.01307 -0.00698 -0.02423
F3 -0.00003 -0.00080 0.00181
F4 0.00071 -0.00064 -0.00235
F5 0.00056 0.00039 -0.00169
F6 0.00184 0.01018 0.00350
F7 0.00013 -0.00111 -0.00034
F8 0.00087 -0.00014 -0.00045
F9 -0.00044 0.01232 0.00347
F10 -0.00110 -0.01171 0.00597
F11 -0.00008 -0.00059 -0.00043
F12 0.00048 -0.00049 0.00051
F13 -0.00104 -0.00249 -0.00319
F14 -0.00077 0.00133 -0.00023
F15 0.00004 -0.00028 -0.00153
F16 0.00114 -0.00058 -0.00019
F17 -0.00175 0.00007 0.00120
F18 0.00193 0.00247 -0.00133
F19 0.00082 0.00137 -0.00158
F20 0.00054 0.00052 0.00125
F21 0.00114 0.00303 -0.00272
F22 0.00116 -0.00006 0.00172
F23 -0.00058 -0.00224 0.00044
F24 0.00314 0.00442 -0.00148
F25 0.01061 -0.01214 -0.00598
F26 -0.00385 0.00266 -0.00243
F27 0.00037 0.00029 -0.00121
F28 -0.00098 -0.00109 0.00142
F29 -0.00723 -0.00486 -0.00204
F30 0.00025 0.00003 -0.00002
F31 -0.00115 0.07673 0.06145
F32 -0.00040 0.00051 -0.00277
F33 -0.00238 0.00305 0.00544
F34 -0.00440 -0.01224 0.00670
F35 0.00023 0.00003 0.00012
F36 -0.00047 0.00042 -0.00137
S1 -0.00205 -0.00097 0.00133
S2 -0.00260 0.00028 -0.00341
S3 -0.00119 0.00305 -0.00280
S4 0.00080 0.00161 0.00205
S5 0.00247 -0.00005 -0.00102
S6 0.00269 -0.00163 0.00273
Ca1 0.00020 0.00442 -0.00195
Ca2 0.00192 -0.00065 -0.00514
Ca3 0.00238 -0.00680 -0.00873
Ca4 0.00130 -0.00117 0.00126
Ca5 -0.00160 -0.00268 0.00201
Ca6 -0.00036 -0.00201 0.00232
Sc1 -0.00002 -0.00436 -0.00178
Sc2 -0.00491 -0.00861 0.00760
Sc3 0.00117 0.00383 -0.00039
Sc4 0.00129 0.00093 0.00026
Cr1 -0.00867 -0.04153 -0.03135
Cr2 -0.00020 -0.00074 0.00422
Cr3 -0.00062 -0.00257 -0.00820
Cr4 -0.00217 0.00129 0.00251

F32 moved by 0.01500 0.00000 0.00000; energy -67663.688767
F1 -0.00087 -0.00056 0.00058
F2 0.00033 0.00036 -0.00036
F3 0.00000 -0.00053 0.00104
F4 -0.00030 -0.00001 -0.00073
F5 -0.00352 0.00095 -0.00056
F6 0.00018 0.00044 0.00073
F7 0.00022 -0.00073 -0.00015
F8 0.00126 0.00046 -0.00001
F9 0.00038 0.00025 0.00074
F10 -0.00068 -0.00100 0.00073
F11 0.00036 -0.00004 0.00075
F12 0.00095 -0.00035 0.00106
F13 -0.00054 -0.00010 -0.00058
F14 -0.00057 -0.00048 0.00039
F15 -0.00007 -0.00029 -0.00090
F16 0.00040 0.00039 -0.00076
F17 -0.00169 -0.00016 0.00091
F18 0.00200 0.00028 -0.00031
F19 0.00073 0.00127 -0.00111
F20 0.00077 -0.00026 0.00063
F21 0.00151 0.00084 -0.00080
F22 0.00009 0.00021 0.00034
F23 -0.00013 -0.00156 0.00027
F24 0.00076 -0.00424 -0.00305
F25 0.00285 0.00073 -0.00509
F26 0.00191 0.00746 0.00768
F27 0.00453 -0.00352 0.00807
F28 -0.00081 0.00007 0.00085
F29 0.00081 0.00016 0.00237
F30 0.00650 0.00526 -0.01054
F31 -0.00057 0.00029 -0.00036
F32 -0.04214 -0.00763 0.00210
F33 0.00012 0.00030 -0.00022
F34 0.00030 -0.00018 0.00110
F35 0.00015 -0.00020 -0.00051
F36 -0.00286 0.00051 -0.00015
S1 -0.00273 0.00028 0.00204
S2 -0.00266 0.00075 -0.00346
S3 -0.00121 0.00366 -0.00254
S4 0.00060 0.00128 0.00316
S5 0.00469 0.00418 -0.00181
S6 0.00252 -0.00246 0.00182
Ca1 0.00027 0.00117 0.00004
Ca2 -0.00046 0.00010 -0.00024
Ca3 0.00071 -0.00205 -0.00171
Ca4 0.00140 -0.00177 0.00034
Ca5 -0.00185 -0.00046 0.00124
Ca6 -0.00042 -0.00226 0.00114
Sc1 0.01150 -0.00070 -0.00330
Sc2 -0.00152 -0.00031 0.00142
Sc3 0.00112 0.00018 -0.00089
Sc4 0.00107 0.00133 -0.00036
Cr1 -0.00224 0.00039 -0.00022
Cr2 0.02542 -0.00275 0.00122
Cr3 -0.00123 0.00149 -0.00182
Cr4 -0.00712 -0.00047 -0.00028

F32 moved by -0.01500 0.00000 0.00000; energy -67663.688781
F1 -0.00070 -0.00048 0.00060
F2 0.00025 0.00048 -0.00037
F3 -0.00020 0.00016 0.00127
F4 0.00095 0.00048 0.00063
F5 0.00439 0.00047 0.00042
F6 -0.00042 0.00064 0.00118
F7 -0.00011 -0.00080 -0.00003
F8 0.00034 0.00003 0.00022
F9 0.00014 0.00032 0.00126
F10 -0.00106 -0.00116 0.00077
F11 -0.00083 -0.00035 0.00077
F12 0.00052 -0.00064 0.00088
F13 -0.00135 0.00010 -0.00031
F14 -0.00039 -0.00037 0.00042
F15 0.00009 -0.00051 -0.00060
F16 0.00065 0.00024 -0.00061
F17 -0.00133 0.00006 0.00058
F18 0.00204 0.00041 -0.00037
F19 0.00089 0.00111 -0.00118
F20 -0.00073 -0.00084 0.00044
F21 0.00133 0.00105 -0.00067
F22 0.00133 -0.00032 0.00018
F23 -0.00019 -0.00169 0.00029
F24 0.00030 0.00455 0.00334
F25 -0.00225 -0.00150 0.00510
F26 -0.00227 -0.00706 -0.00745
F27 -0.00338 0.00401 -0.00925
F28 -0.00095 -0.00016 0.00085
F29 -0.00082 0.00087 -0.00289
F30 -0.00631 -0.00523 0.01179
F31 -0.00153 0.00081 -0.00029
F32 0.04114 0.00892 -0.00213
F33 -0.00053 0.00115 0.00083
F34 0.00000 -0.00010 0.00160
F35 0.00008 -0.00028 -0.00045
F36 0.00217 0.00089 -0.00079
S1 -0.00142 -0.00175 0.00148
S2 -0.00249 0.00004 -0.00231
S3 -0.00073 0.00302 -0.00358
S4 0.00111 0.00131 0.00131
S5 -0.00004 -0.00419 -0.00158
S6 0.00268 -0.00210 0.00203
Ca1 0.00036 0.00125 -0.00032
Ca2 -0.00036 -0.00009 -0.00069
Ca3 0.00137 -0.00097 0.00046
Ca4 0.00060 0.00296 -0.00087
Ca5 -0.00177 -0.00051 0.00138
Ca6 -0.00044 -0.00205 0.00150
Sc1 -0.01095 -0.00072 0.00203
Sc2 -0.00176 -0.00115 0.00078
Sc3 0.00099 0.00033 -0.00093
Sc4 0.00113 0.00175 -0.00043
Cr1 0.00407 -0.00001 -0.00165
Cr2 -0.02562 -0.00053 -0.00061
Cr3 -0.00059 -0.00213 -0.00253
Cr4 0.00280 0.00027 -0.00155

F32 moved by 0.00099 0.01497 -0.00001; energy -67663.688535
F1 -0.00093 -0.00061 0.00041
F2 0.00025 -0.00051 0.00014
F3 -0.00052 0.00209 0.00111
F4 0.00056 -0.00392 0.00264
F5 -0.00033 -0.00070 -0.00750
F6 0.00000 0.00025 0.00084
F7 -0.00010 0.00068 -0.00065
F8 0.00068 0.00095 -0.00048
F9 0.00019 -0.00010 0.00096
F10 -0.00094 -0.00146 0.00001
F11 -0.00006 0.00060 0.00046
F12 0.00171 0.00109 0.00156
F13 -0.00092 -0.00050 -0.00114
F14 -0.00048 -0.00096 0.00094
F15 0.00023 0.00150 -0.00123
F16 -0.00018 0.00107 -0.00141
F17 -0.00176 0.00153 0.00053
F18 0.00194 0.00075 0.00022
F19 0.00040 0.00227 -0.00094
F20 0.00022 0.00070 0.00067
F21 0.00160 0.00041 -0.00005
F22 0.00080 0.00120 0.00047
F23 0.00010 -0.00079 0.00007
F24 -0.00250 0.00568 0.00517
F25 0.00082 -0.00222 -0.00246
F26 0.00586 0.00610 0.00935
F27 -0.00167 -0.00113 -0.00115
F28 -0.00056 0.00058 0.00032
F29 0.00062 -0.00153 -0.00118
F30 0.00378 -0.00061 -0.00223
F31 -0.00093 -0.00083 -0.00001
F32 -0.01134 -0.07317 0.01831
F33 -0.00020 0.00136 0.00123
F34 0.00002 0.00008 0.00169
F35 0.00033 0.00020 -0.00054
F36 -0.00122 0.01331 -0.01165
S1 -0.00211 0.00420 0.00242
S2 -0.00316 0.00060 -0.00310
S3 -0.00056 0.00265 -0.00407
S4 0.00140 0.00166 0.00294
S5 0.00762 0.00782 0.00049
S6 0.00217 -0.00179 0.00259
Ca1 0.00050 -0.00007 0.00120
Ca2 -0.00011 0.00125 -0.00115
Ca3 0.00042 -0.00221 -0.00232
Ca4 -0.00079 -0.00557 -0.00067
Ca5 -0.00204 -0.00085 -0.00009
Ca6 0.00081 -0.00741 0.00204
Sc1 0.00073 0.01558 0.01618
Sc2 -0.00163 0.00105 -0.00039
Sc3 0.00197 -0.00203 0.00215
Sc4 0.00071 -0.00154 -0.00022
Cr1 0.00057 0.00242 0.00000
Cr2 0.00086 0.03768 -0.03031
Cr3 -0.00025 -0.00566 -0.00317
Cr4 -0.00239 -0.00116 0.00097

F32 moved by -0.00099 -0.01497 0.00001; energy -67663.688518
F1 -0.00064 -0.00044 0.00077
F2 0.00034 0.00136 -0.00087
F3 0.00033 -0.00248 0.00120
F4 0.00009 0.00440 -0.00277
F5 0.00120 0.00207 0.00732
F6 -0.00024 0.00083 0.00106
F7 0.00024 -0.00226 0.00048
F8 0.00088 -0.00049 0.00070
F9 0.00033 0.00068 0.00102
F10 -0.00080 -0.00067 0.00150
F11 -0.00041 -0.00103 0.00105
F12 -0.00028 -0.00210 0.00036
F13 -0.00097 0.00050 0.00028
F14 -0.00048 0.00013 -0.00014
F15 -0.00020 -0.00231 -0.00027
F16 0.00125 -0.00046 0.00005
F17 -0.00126 -0.00165 0.00098
F18 0.00210 -0.00006 -0.00092
F19 0.00124 0.00009 -0.00135
F20 -0.00019 -0.00181 0.00040
F21 0.00123 0.00150 -0.00143
F22 0.00062 -0.00133 0.00005
F23 -0.00043 -0.00248 0.00049
F24 0.00348 -0.00536 -0.00481
F25 -0.00017 0.00152 0.00236
F26 -0.00606 -0.00574 -0.00902
F27 0.00301 0.00150 0.00028
F28 -0.00121 -0.00068 0.00138
F29 -0.00065 0.00259 0.00061
F30 -0.00383 0.00046 0.00382
F31 -0.00117 0.00192 -0.00064
F32 0.01072 0.07489 -0.01733
F33 -0.00021 0.00006 -0.00065
F34 0.00027 -0.00036 0.00102
F35 -0.00010 -0.00070 -0.00042
F36 0.00048 -0.01139 0.01024
S1 -0.00209 -0.00583 0.00105
S2 -0.00200 0.00019 -0.00265
S3 -0.00137 0.00403 -0.00205
S4 0.00030 0.00092 0.00155
S5 -0.00322 -0.00821 -0.00400
S6 0.00304 -0.00279 0.00125
Ca1 0.00012 0.00250 -0.00150
Ca2 -0.00071 -0.00125 0.00022
Ca3 0.00166 -0.00079 0.00108
Ca4 0.00275 0.00679 0.00013
Ca5 -0.00158 -0.00012 0.00275
Ca6 -0.00164 0.00315 0.00060
Sc1 -0.00024 -0.01717 -0.01686
Sc2 -0.00164 -0.00253 0.00262
Sc3 0.00014 0.00256 -0.00399
Sc4 0.00149 0.00465 -0.00055
Cr1 0.00125 -0.00207 -0.00183
Cr2 -0.00108 -0.04090 0.02939
Cr3 -0.00157 0.00506 -0.00118
Cr4 -0.00193 0.00109 -0.00285

F32 moved by 0.00208 0.00369 0.01439; energy -67663.687521
F1 0.00019 0.00389 0.00534
F2 -0.00030 0.00103 0.00376
F3 -0.00072 0.00269 0.00231
F4 -0.00101 0.01287 0.01200
F5 0.00241 -0.01214 0.02804
F6 -0.00143 0.00207 0.00745
F7 0.00113 -0.00521 0.00114
F8 0.00037 -0.00243 0.00160
F9 0.00147 -0.00080 0.00547
F10 -0.00105 -0.00551 0.00150
F11 0.00033 -0.00296 -0.00292
F12 0.00076 -0.00148 0.00136
F13 -0.00109 0.00182 0.00372
F14 0.00088 0.00035 0.00329
F15 -0.00039 -0.00145 -0.00213
F16 0.00308 -0.00121 0.00171
F17 -0.00117 0.00066 -0.00329
F18 0.00195 0.00017 0.00046
F19 0.00112 0.00004 -0.00056
F20 -0.00009 0.00152 -0.00055
F21 0.00052 0.00188 0.00096
F22 0.00078 0.00252 0.00032
F23 -0.00070 -0.00301 0.00186
F24 -0.00746 0.01674 0.00112
F25 -0.01240 -0.00716 0.00637
F26 0.01286 0.01881 0.00380
F27 0.01437 -0.00437 0.00516
F28 -0.00220 0.00124 0.00410
F29 0.01186 -0.00568 0.00645
F30 -0.01328 -0.00470 0.00419
F31 -0.00113 0.00165 0.00217
F32 -0.00615 -0.00450 -0.21578
F33 0.00215 0.01440 0.02311
F34 -0.00021 0.00127 0.00335
F35 -0.00052 -0.00132 0.00118
F36 -0.00098 -0.01299 -0.00811
S1 -0.00128 0.00092 0.00100
S2 -0.00263 0.00061 -0.00453
S3 -0.00126 0.00205 -0.00275
S4 0.00059 0.00259 0.00185
S5 0.00422 0.00301 0.00047
S6 0.00229 -0.00102 0.00422
Ca1 0.00053 0.00284 -0.00378
Ca2 0.00198 -0.00432 -0.01033
Ca3 -0.00175 -0.00890 -0.00745
Ca4 0.00194 -0.00336 0.01096
Ca5 -0.00201 0.00108 -0.00252
Ca6 -0.00109 0.00205 0.00399
Sc1 -0.00345 0.00322 0.06726
Sc2 -0.00066 -0.00839 -0.01251
Sc3 -0.00362 0.00451 -0.01566
Sc4 0.00117 0.00629 -0.00213
Cr1 0.00050 0.00468 -0.01209
Cr2 0.00309 -0.01553 0.08194
Cr3 0.00051 -0.01104 -0.00246
Cr4 -0.00284 0.01002 -0.00544

F32 moved by -0.00208 -0.00369 -0.01439; energy -67663.687523
F1 -0.00177 -0.00488 -0.00414
F2 0.00088 -0.00020 -0.00447
F3 0.00051 -0.00302 -0.00003
F4 0.00168 -0.01254 -0.01228
F5 -0.00154 0.01384 -0.02865
F6 0.00119 -0.00100 -0.00550
F7 -0.00099 0.00366 -0.00128
F8 0.00118 0.00292 -0.00134
F9 -0.00095 0.00135 -0.00343
F10 -0.00069 0.00331 -0.00002
F11 -0.00080 0.00254 0.00444
F12 0.00073 0.00050 0.00061
F13 -0.00081 -0.00179 -0.00454
F14 -0.00185 -0.00122 -0.00243
F15 0.00040 0.00064 0.00064
F16 -0.00205 0.00186 -0.00309
F17 -0.00185 -0.00074 0.00474
F18 0.00210 0.00049 -0.00110
F19 0.00050 0.00234 -0.00170
F20 0.00012 -0.00259 0.00159
F21 0.00233 0.00001 -0.00239
F22 0.00063 -0.00260 0.00018
F23 0.00039 -0.00021 -0.00129
F24 0.00834 -0.01621 -0.00098
F25 0.01279 0.00627 -0.00648
F26 -0.01288 -0.01813 -0.00374
F27 -0.01329 0.00481 -0.00607
F28 0.00045 -0.00131 -0.00242
F29 -0.01161 0.00656 -0.00693
F30 0.01335 0.00458 -0.00243
F31 -0.00097 -0.00056 -0.00282
F32 0.00546 0.00019 0.21631
F33 -0.00245 -0.01255 -0.02188
F34 0.00050 -0.00151 -0.00067
F35 0.00075 0.00083 -0.00212
F36 0.00030 0.01436 0.00747
S1 -0.00289 -0.00231 0.00250
S2 -0.00255 0.00017 -0.00124
S3 -0.00066 0.00459 -0.00342
S4 0.00114 0.00000 0.00267
S5 0.00040 -0.00317 -0.00382
S6 0.00289 -0.00351 -0.00033
Ca1 0.00010 -0.00043 0.00352
Ca2 -0.00273 0.00430 0.00929
Ca3 0.00376 0.00578 0.00623
Ca4 0.00006 0.00457 -0.01138
Ca5 -0.00162 -0.00201 0.00506
Ca6 0.00024 -0.00637 -0.00137
Sc1 0.00344 -0.00307 -0.05923
Sc2 -0.00264 0.00701 0.01462
Sc3 0.00580 -0.00415 0.01390
Sc4 0.00102 -0.00322 0.00126
Cr1 0.00129 -0.00422 0.01019
Cr2 -0.00319 0.01590 -0.09190
Cr3 -0.00232 0.01028 -0.00182
Cr4 -0.00144 -0.01015 0.00349

F33 moved by 0.01500 0.00000 0.00000; energy -67663.688632
F1 -0.00445 0.00189 0.00347
F2 0.00414 0.00010 0.00234
F3 0.00007 -0.00084 0.00108
F4 0.00027 0.00032 0.00018
F5 0.00048 0.00057 0.00044
F6 0.00255 -0.00127 0.00201
F7 0.00021 -0.00095 -0.00006
F8 0.00055 0.00016 0.00030
F9 0.00525 0.00586 -0.00115
F10 -0.00029 -0.00078 0.00085
F11 0.00007 -0.00043 0.00031
F12 0.00083 -0.00040 0.00084
F13 -0.00105 -0.00197 -0.00213
F14 -0.00290 -0.00024 0.00025
F15 -0.00008 -0.00028 -0.00108
F16 0.00014 0.00054 -0.00075
F17 -0.00190 -0.00044 0.00109
F18 0.00214 0.00025 -0.00017
F19 0.00059 0.00137 -0.00123
F20 0.00206 0.00012 -0.00061
F21 0.00289 0.00171 -0.00168
F22 -0.00203 0.00119 -0.00086
F23 0.00005 -0.00116 0.00059
F24 0.00304 -0.00475 0.01055
F25 0.00216 0.00175 0.00157
F26 0.00117 0.00155 -0.01409
F27 0.00056 0.00016 -0.00045
F28 -0.00065 0.00214 0.00231
F29 0.00475 -0.00884 -0.00624
F30 0.00006 -0.00007 0.00059
F31 0.00998 -0.00020 0.00053
F32 -0.00011 0.00049 0.00249
F33 -0.06033 -0.00240 0.01089
F34 0.00445 -0.00392 0.00263
F35 0.00051 0.00004 -0.00059
F36 -0.00068 0.00057 -0.00058
S1 -0.00209 -0.00079 0.00163
S2 -0.00250 0.00042 -0.00286
S3 -0.00092 0.00324 -0.00299
S4 0.00091 0.00120 0.00222
S5 0.00235 0.00000 -0.00170
S6 0.00232 -0.00216 0.00196
Ca1 -0.00028 0.00093 -0.00006
Ca2 0.01231 -0.00170 -0.00888
Ca3 0.00750 0.00113 -0.00294
Ca4 0.00170 -0.00103 0.00174
Ca5 -0.00149 -0.00158 0.00288
Ca6 -0.00040 -0.00212 0.00129
Sc1 0.01968 0.00514 0.00640
Sc2 -0.00272 0.00035 -0.00278
Sc3 0.00191 -0.00092 -0.00247
Sc4 0.00084 0.00146 -0.00037
Cr1 -0.01046 -0.00002 -0.00204
Cr2 0.00039 -0.00104 -0.00086
Cr3 -0.00104 0.00492 -0.00388
Cr4 -0.00231 0.00071 0.00006

F33 moved by -0.01500 0.00000 0.00000; energy -67663.688640
F1 0.00284 -0.00302 -0.00236
F2 -0.00356 0.00073 -0.00300
F3 -0.00027 0.00048 0.00121
F4 0.00037 0.00014 -0.00027
F5 0.00038 0.00087 -0.00065
F6 -0.00276 0.00229 -0.00009
F7 -0.00009 -0.00059 -0.00010
F8 0.00103 0.00033 -0.00007
F9 -0.00475 -0.00540 0.00319
F10 -0.00146 -0.00139 0.00064
F11 -0.00054 0.00003 0.00122
F12 0.00064 -0.00059 0.00110
F13 -0.00084 0.00202 0.00131
F14 0.00193 -0.00062 0.00053
F15 0.00010 -0.00052 -0.00041
F16 0.00091 0.00009 -0.00062
F17 -0.00112 0.00034 0.00040
F18 0.00191 0.00043 -0.00049
F19 0.00103 0.00101 -0.00105
F20 -0.00201 -0.00121 0.00163
F21 -0.00006 0.00016 0.00024
F22 0.00342 -0.00133 0.00137
F23 -0.00037 -0.00208 -0.00002
F24 -0.00192 0.00500 -0.01041
F25 -0.00147 -0.00251 -0.00172
F26 -0.00161 -0.00128 0.01404
F27 0.00073 0.00024 -0.00046
F28 -0.00113 -0.00217 -0.00057
F29 -0.00484 0.00972 0.00556
F30 -0.00008 -0.00004 0.00100
F31 -0.01220 0.00120 -0.00121
F32 -0.00076 0.00051 -0.00221
F33 0.05963 0.00259 -0.01131
F34 -0.00415 0.00374 0.00003
F35 -0.00027 -0.00053 -0.00037
F36 -0.00001 0.00089 -0.00039
S1 -0.00206 -0.00068 0.00190
S2 -0.00266 0.00037 -0.00290
S3 -0.00102 0.00343 -0.00314
S4 0.00080 0.00139 0.00227
S5 0.00225 -0.00002 -0.00171
S6 0.00287 -0.00240 0.00189
Ca1 0.00090 0.00147 -0.00021
Ca2 -0.01384 0.00205 0.00890
Ca3 -0.00441 -0.00329 0.00166
Ca4 0.00029 0.00225 -0.00227
Ca5 -0.00215 0.00063 -0.00027
Ca6 -0.00045 -0.00219 0.00134
Sc1 -0.01896 -0.00612 -0.00655
Sc2 -0.00051 -0.00174 0.00491
Sc3 0.00024 0.00139 0.00065
Sc4 0.00136 0.00162 -0.00044
Cr1 0.01229 0.00055 0.00027
Cr2 -0.00057 -0.00185 0.00039
Cr3 -0.00086 -0.00552 -0.00040
Cr4 -0.00200 -0.00087 -0.00197

F33 moved by 0.00099 0.01497 -0.00001; energy -67663.688521
F1 0.00199 0.01768 0.01597
F2 0.00060 -0.00256 0.00241
F3 -0.00051 0.00159 0.00081
F4 0.00028 0.00004 0.00066
F5 0.00113 -0.00027 0.00336
F6 -0.00054 -0.00051 -0.00243
F7 -0.00001 -0.00030 0.00014
F8 0.00030 0.00057 0.00127
F9 0.00573 0.00446 -0.00382
F10 -0.00084 0.00175 0.00023
F11 -0.00018 -0.00019 0.00083
F12 0.00095 0.00008 0.00083
F13 -0.00147 0.00083 0.00168
F14 -0.00075 -0.00250 -0.00113
F15 0.00002 -0.00007 -0.00105
F16 -0.00061 0.00222 -0.00105
F17 -0.00142 0.00037 -0.00125
F18 0.00200 0.00035 -0.00051
F19 0.00048 0.00195 -0.00130
F20 -0.00016 -0.00016 -0.00184
F21 0.00135 -0.00081 -0.00040
F22 -0.00002 0.00481 -0.00467
F23 0.00111 0.00063 0.00085
F24 0.00010 -0.00791 -0.00566
F25 0.00560 0.00233 0.00092
F26 -0.00170 -0.00797 -0.00556
F27 0.00142 -0.00032 0.00032
F28 -0.00015 0.00294 0.00176
F29 -0.01264 0.00921 0.00546
F30 -0.00085 -0.00062 0.00158
F31 0.00083 -0.00566 -0.00124
F32 -0.00082 0.00116 0.01403
F33 -0.00713 -0.07594 -0.04862
F34 -0.00202 0.00247 0.00004
F35 0.00061 0.00096 -0.00089
F36 -0.00034 -0.00020 -0.00041
S1 -0.00223 -0.00048 0.00204
S2 -0.00249 0.00044 -0.00232
S3 -0.00085 0.00361 -0.00344
S4 0.00109 0.00088 0.00238
S5 0.00220 -0.00013 -0.00221
S6 0.00248 -0.00299 0.00162
Ca1 0.00034 -0.00316 0.00044
Ca2 0.00035 0.01029 0.00030
Ca3 0.00241 0.00965 0.00082
Ca4 0.00088 0.00120 0.00227
Ca5 -0.00186 -0.00155 0.00429
Ca6 -0.00049 -0.00297 0.00177
Sc1 0.00567 0.03738 0.02800
Sc2 -0.00085 0.00499 0.00094
Sc3 -0.00083 -0.00774 -0.00582
Sc4 0.00066 -0.00044 -0.00040
Cr1 0.00076 0.00157 0.00294
Cr2 -0.00012 0.00136 -0.00660
Cr3 0.00255 -0.00249 0.00522
Cr4 -0.00179 0.00014 -0.00358

F33 moved by -0.00099 -0.01497 0.00001; energy -67663.688503
F1 -0.00351 -0.01829 -0.01432
F2 0.00000 0.00338 -0.00314
F3 0.00031 -0.00196 0.00149
F4 0.00037 0.00040 -0.00078
F5 -0.00026 0.00171 -0.00359
F6 0.00029 0.00161 0.00436
F7 0.00015 -0.00125 -0.00031
F8 0.00127 -0.00009 -0.00104
F9 -0.00533 -0.00396 0.00591
F10 -0.00090 -0.00389 0.00127
F11 -0.00029 -0.00023 0.00068
F12 0.00051 -0.00107 0.00110
F13 -0.00043 -0.00086 -0.00257
F14 -0.00022 0.00168 0.00191
F15 0.00000 -0.00074 -0.00045
F16 0.00166 -0.00159 -0.00031
F17 -0.00160 -0.00048 0.00273
F18 0.00204 0.00035 -0.00018
F19 0.00115 0.00043 -0.00099
F20 0.00020 -0.00095 0.00289
F21 0.00148 0.00272 -0.00108
F22 0.00145 -0.00479 0.00508
F23 -0.00142 -0.00386 -0.00029
F24 0.00096 0.00811 0.00599
F25 -0.00503 -0.00309 -0.00104
F26 0.00133 0.00821 0.00580
F27 -0.00016 0.00072 -0.00125
F28 -0.00160 -0.00301 -0.00005
F29 0.01291 -0.00833 -0.00617
F30 0.00085 0.00052 -0.00001
F31 -0.00289 0.00676 0.00060
F32 -0.00003 -0.00021 -0.01406
F33 0.00585 0.07666 0.05045
F34 0.00228 -0.00272 0.00268
F35 -0.00038 -0.00145 -0.00006
F36 -0.00036 0.00167 -0.00056
S1 -0.00192 -0.00099 0.00148
S2 -0.00267 0.00035 -0.00344
S3 -0.00108 0.00306 -0.00269
S4 0.00062 0.00172 0.00210
S5 0.00240 0.00012 -0.00119
S6 0.00271 -0.00157 0.00224
Ca1 0.00028 0.00557 -0.00072
Ca2 -0.00119 -0.01025 -0.00120
Ca3 0.00047 -0.01200 -0.00211
Ca4 0.00109 0.00001 -0.00279
Ca5 -0.00177 0.00056 -0.00167
Ca6 -0.00035 -0.00135 0.00087
Sc1 -0.00529 -0.03873 -0.03011
Sc2 -0.00239 -0.00644 0.00131
Sc3 0.00294 0.00817 0.00399
Sc4 0.00153 0.00350 -0.00041
Cr1 0.00108 -0.00126 -0.00485
Cr2 -0.00006 -0.00427 0.00624
Cr3 -0.00433 0.00190 -0.00951
Cr4 -0.00252 -0.00027 0.00173

F33 moved by 0.00208 0.00369 0.01439; energy -67663.687752
F1 0.00331 0.02418 0.01360
F2 0.00073 -0.00024 0.00187
F3 0.00038 -0.00153 -0.00073
F4 0.00013 0.00295 0.00422
F5 0.00125 -0.00043 0.00553
F6 0.00350 -0.00309 -0.00294
F7 0.00019 -0.00092 0.00086
F8 0.00015 0.00062 0.00214
F9 -0.00329 -0.00270 -0.00356
F10 -0.00105 0.00025 -0.00071
F11 -0.00057 0.00021 0.00305
F12 0.00129 -0.00069 0.00214
F13 -0.00146 0.00405 0.00490
F14 0.00141 -0.00589 0.01000
F15 -0.00016 -0.00106 0.00125
F16 -0.00083 0.00211 -0.00158
F17 -0.00118 -0.00105 0.00066
F18 0.00232 -0.00215 0.00110
F19 0.00080 0.00073 0.00005
F20 -0.00003 -0.00154 -0.00196
F21 0.00085 -0.00160 0.00179
F22 -0.00039 -0.00073 -0.00324
F23 0.00118 0.00007 0.00070
F24 0.01269 -0.01665 0.01087
F25 0.01183 0.00606 -0.00416
F26 -0.01401 -0.01144 0.01256
F27 0.00214 -0.00022 0.00139
F28 0.00045 0.00208 -0.00007
F29 -0.01598 0.01098 -0.00374
F30 -0.00155 -0.00060 0.00280
F31 -0.00014 -0.00313 -0.00488
F32 -0.00098 0.00161 0.02578
F33 0.00216 -0.06490 -0.16791
F34 -0.00059 0.00299 -0.00507
F35 -0.00017 -0.00059 -0.00038
F36 -0.00007 0.00019 0.00157
S1 -0.00215 -0.00007 0.00239
S2 -0.00266 0.00051 -0.00240
S3 -0.00062 0.00346 -0.00371
S4 0.00104 0.00104 0.00274
S5 0.00190 -0.00088 -0.00272
S6 0.00270 -0.00300 0.00165
Ca1 0.00022 -0.00086 0.00231
Ca2 -0.00034 0.00321 0.01023
Ca3 -0.00300 -0.00141 0.01533
Ca4 0.00161 0.00618 -0.00330
Ca5 -0.00071 0.00352 -0.00046
Ca6 -0.00083 -0.00145 -0.00140
Sc1 0.00975 0.04531 0.08936
Sc2 -0.00709 0.00446 -0.00870
Sc3 -0.00195 -0.00960 -0.00569
Sc4 0.00084 0.00271 -0.00345
Cr1 0.00176 0.00245 0.01517
Cr2 -0.00020 -0.00067 -0.01458
Cr3 -0.00268 0.00822 0.00773
Cr4 -0.00171 -0.00108 -0.00842

F33 moved by -0.00208 -0.00369 -0.01439; energy -67663.687689
F1 -0.00484 -0.02469 -0.01221
F2 -0.00015 0.00111 -0.00265
F3 -0.00058 0.00114 0.00304
F4 0.00053 -0.00254 -0.00437
F5 -0.00040 0.00190 -0.00584
F6 -0.00376 0.00417 0.00482
F7 -0.00007 -0.00062 -0.00103
F8 0.00143 -0.00013 -0.00194
F9 0.00391 0.00337 0.00552
F10 -0.00069 -0.00238 0.00223
F11 0.00010 -0.00060 -0.00154
F12 0.00018 -0.00030 -0.00021
F13 -0.00044 -0.00405 -0.00579
F14 -0.00238 0.00494 -0.00902
F15 0.00019 0.00026 -0.00275
F16 0.00186 -0.00148 0.00019
F17 -0.00184 0.00096 0.00087
F18 0.00173 0.00284 -0.00179
F19 0.00083 0.00165 -0.00235
F20 0.00007 0.00044 0.00308
F21 0.00198 0.00349 -0.00327
F22 0.00183 0.00052 0.00386
F23 -0.00150 -0.00332 -0.00016
F24 -0.01197 0.01736 -0.01083
F25 -0.01146 -0.00692 0.00421
F26 0.01402 0.01203 -0.01255
F27 -0.00090 0.00064 -0.00233
F28 -0.00219 -0.00222 0.00172
F29 0.01625 -0.01005 0.00339
F30 0.00158 0.00051 -0.00124
F31 -0.00193 0.00430 0.00424
F32 0.00015 -0.00063 -0.02638
F33 -0.00118 0.07029 0.17760
F34 0.00092 -0.00334 0.00776
F35 0.00041 0.00011 -0.00059
F36 -0.00063 0.00133 -0.00256
S1 -0.00200 -0.00141 0.00113
S2 -0.00250 0.00028 -0.00337
S3 -0.00132 0.00321 -0.00241
S4 0.00067 0.00156 0.00174
S5 0.00271 0.00090 -0.00068
S6 0.00250 -0.00156 0.00220
Ca1 0.00041 0.00330 -0.00258
Ca2 -0.00145 -0.00283 -0.01007
Ca3 0.00535 -0.00136 -0.01653
Ca4 0.00036 -0.00505 0.00272
Ca5 -0.00290 -0.00450 0.00314
Ca6 -0.00002 -0.00289 0.00404
Sc1 -0.01014 -0.05188 -0.09970
Sc2 0.00377 -0.00585 0.01100
Sc3 0.00405 0.01007 0.00398
Sc4 0.00135 0.00036 0.00268
Cr1 0.00005 -0.00223 -0.01721
Cr2 0.00003 -0.00230 0.01441
Cr3 0.00078 -0.00884 -0.01228
Cr4 -0.00260 0.00090 0.00661

F34 moved by 0.01500 0.00000 0.00000; energy -67663.688575
F1 0.01090 0.00118 0.00713
F2 0.00319 0.00479 -0.00557
F3 -0.00451 0.00304 0.00286
F4 0.00049 -0.00008 -0.00064
F5 0.00074 0.00087 -0.00042
F6 0.00016 0.00087 0.00065
F7 -0.00004 -0.00074 -0.00034
F8 0.00096 -0.00002 -0.00033
F9 -0.00037 0.00031 0.00052
F10 -0.00083 0.00007 0.00096
F11 -0.00041 -0.00032 0.00074
F12 0.00049 -0.00039 0.00069
F13 -0.00165 0.00022 -0.00034
F14 0.00032 -0.00070 0.00059
F15 0.00039 -0.00030 -0.00137
F16 0.00139 0.00120 0.00023
F17 -0.00313 0.00195 -0.00853
F18 0.00195 0.00094 -0.00068
F19 0.00098 0.00128 -0.00148
F20 -0.00040 -0.00409 0.01607
F21 0.00037 0.00072 -0.00053
F22 0.00859 0.00061 -0.00471
F23 0.00001 -0.00229 -0.00060
F24 0.00115 -0.00362 -0.00216
F25 -0.00064 -0.00054 0.00060
F26 0.00127 0.00039 0.00098
F27 0.00061 0.00019 -0.00056
F28 0.01312 -0.00944 -0.00585
F29 0.00122 0.00028 0.00020
F30 0.00002 -0.00008 0.00072
F31 -0.00046 0.01470 0.00071
F32 -0.00028 0.00036 -0.00036
F33 0.00409 -0.00175 -0.00045
F34 -0.06807 -0.00472 0.02566
F35 0.00002 -0.00025 -0.00072
F36 -0.00017 0.00026 -0.00086
S1 -0.00209 -0.00070 0.00174
S2 -0.00260 0.00038 -0.00285
S3 -0.00093 0.00334 -0.00299
S4 0.00075 0.00116 0.00218
S5 0.00231 -0.00003 -0.00161
S6 0.00259 -0.00227 0.00182
Ca1 0.00329 0.00379 -0.00074
Ca2 0.00876 -0.00747 0.00620
Ca3 -0.00758 -0.00284 -0.00218
Ca4 -0.00186 0.00127 -0.00007
Ca5 -0.00167 -0.00054 0.00170
Ca6 0.00013 -0.00208 0.00311
Sc1 -0.00158 0.00220 0.00033
Sc2 -0.00266 -0.00283 0.00337
Sc3 -0.00554 -0.00216 0.00079
Sc4 0.00113 0.00155 0.00067
Cr1 0.00097 -0.00378 -0.00132
Cr2 -0.00025 -0.00095 0.00064
Cr3 0.03748 0.00714 -0.03310
Cr4 -0.00193 -0.00007 -0.00056

F34 moved by -0.01500 0.00000 0.00000; energy -67663.688562
F1 -0.01223 -0.00220 -0.00569
F2 -0.00263 -0.00405 0.00495
F3 0.00431 -0.00356 -0.00048
F4 0.00016 0.00053 0.00054
F5 0.00012 0.00058 0.00020
F6 -0.00039 0.00021 0.00126
F7 0.00017 -0.00080 0.00017
F8 0.00061 0.00051 0.00057
F9 0.00089 0.00026 0.00148
F10 -0.00091 -0.00224 0.00054
F11 -0.00006 -0.00007 0.00078
F12 0.00098 -0.00060 0.00125
F13 -0.00025 -0.00022 -0.00055
F14 -0.00131 -0.00014 0.00022
F15 -0.00037 -0.00050 -0.00012
F16 -0.00038 -0.00055 -0.00161
F17 0.00003 -0.00205 0.01010
F18 0.00210 -0.00026 0.00001
F19 0.00064 0.00111 -0.00079
F20 0.00045 0.00304 -0.01527
F21 0.00248 0.00117 -0.00093
F22 -0.00711 -0.00063 0.00497
F23 -0.00031 -0.00093 0.00118
F24 -0.00016 0.00398 0.00242
F25 0.00125 -0.00021 -0.00068
F26 -0.00163 -0.00011 -0.00090
F27 0.00066 0.00021 -0.00037
F28 -0.01523 0.00970 0.00773
F29 -0.00121 0.00073 -0.00075
F30 -0.00002 -0.00002 0.00085
F31 -0.00152 -0.01367 -0.00137
F32 -0.00058 0.00062 0.00036
F33 -0.00451 0.00313 0.00112
F34 0.06996 0.00456 -0.02264
F35 0.00021 -0.00024 -0.00024
F36 -0.00053 0.00123 -0.00011
S1 -0.00206 -0.00078 0.00178
S2 -0.00256 0.00040 -0.00292
S3 -0.00101 0.00333 -0.00314
S4 0.00096 0.00144 0.00230
S5 0.00229 0.00002 -0.00180
S6 0.00260 -0.00229 0.00204
Ca1 -0.00272 -0.00131 0.00051
Ca2 -0.00970 0.00743 -0.00709
Ca3 0.00860 -0.00043 0.00084
Ca4 0.00385 -0.00010 -0.00044
Ca5 -0.00195 -0.00043 0.00091
Ca6 -0.00098 -0.00224 -0.00051
Sc1 0.00213 -0.00348 -0.00085
Sc2 -0.00062 0.00144 -0.00120
Sc3 0.00773 0.00256 -0.00266
Sc4 0.00106 0.00152 -0.00149
Cr1 0.00084 0.00418 -0.00052
Cr2 0.00008 -0.00196 -0.00102
Cr3 -0.03963 -0.00774 0.02832
Cr4 -0.00238 -0.00007 -0.00130

F34 moved by 0.00099 0.01497 -0.00001; energy -67663.688371
F1 -0.00172 -0.00617 0.00053
F2 0.00425 0.00204 -0.00419
F3 0.00180 0.01668 -0.01488
F4 0.00055 -0.00070 -0.00165
F5 0.00073 -0.00032 0.00069
F6 0.00029 0.00150 0.00005
F7 0.00023 -0.00111 0.00016
F8 0.00036 -0.00021 0.00075
F9 -0.00016 0.00226 0.00028
F10 -0.00065 0.00479 0.00049
F11 -0.00032 -0.00103 0.00009
F12 0.00057 -0.00005 0.00046
F13 -0.00096 -0.00292 -0.00205
F14 -0.00241 0.00152 -0.00144
F15 0.00040 -0.00022 -0.00167
F16 0.00341 0.00149 0.00183
F17 0.00136 -0.00293 -0.00871
F18 0.00195 0.00254 -0.00136
F19 0.00065 0.00199 -0.00161
F20 -0.00406 -0.00443 -0.00047
F21 0.00228 0.00285 -0.00296
F22 0.00589 -0.00209 0.00009
F23 -0.00016 -0.00088 0.00135
F24 -0.00013 -0.00548 0.00552
F25 -0.00072 0.00045 0.00135
F26 -0.00044 -0.00164 0.00165
F27 0.00073 -0.00009 -0.00050
F28 -0.01055 0.00148 0.00503
F29 0.00105 0.00138 0.00102
F30 -0.00014 -0.00033 0.00078
F31 0.01028 0.02963 0.00328
F32 -0.00046 0.00071 0.00137
F33 -0.00370 0.00343 0.00339
F34 -0.00903 -0.09445 0.06215
F35 0.00042 0.00128 -0.00009
F36 -0.00027 -0.00044 -0.00080
S1 -0.00217 -0.00079 0.00151
S2 -0.00236 0.00060 -0.00250
S3 -0.00106 0.00340 -0.00290
S4 0.00098 0.00085 0.00200
S5 0.00247 -0.00002 -0.00148
S6 0.00237 -0.00275 0.00176
Ca1 0.00321 -0.00994 -0.00411
Ca2 -0.00503 0.02194 -0.01456
Ca3 -0.00162 0.00942 -0.00362
Ca4 0.00030 0.00280 0.00071
Ca5 -0.00171 -0.00385 0.00332
Ca6 0.00004 -0.00195 0.00357
Sc1 0.00081 -0.00147 -0.00654
Sc2 -0.00228 -0.00296 0.00587
Sc3 0.00049 0.00452 -0.00556
Sc4 0.00092 -0.00053 -0.00013
Cr1 0.00038 -0.01115 -0.00208
Cr2 -0.00014 0.00021 -0.00017
Cr3 0.00522 0.03894 -0.02495
Cr4 -0.00200 0.00218 -0.00011

F34 moved by -0.00099 -0.01497 0.00001; energy -67663.688366
F1 0.00009 0.00514 0.00058
F2 -0.00372 -0.00118 0.00348
F3 -0.00190 -0.01650 0.01649
F4 0.00009 0.00116 0.00156
F5 0.00012 0.00177 -0.00093
F6 -0.00053 -0.00042 0.00188
F7 -0.00010 -0.00045 -0.00032
F8 0.00121 0.00069 -0.00052
F9 0.00068 -0.00170 0.00173
F10 -0.00109 -0.00698 0.00100
F11 -0.00015 0.00063 0.00145
F12 0.00090 -0.00095 0.00148
F13 -0.00094 0.00295 0.00119
F14 0.00149 -0.00240 0.00228
F15 -0.00038 -0.00059 0.00020
F16 -0.00230 -0.00084 -0.00316
F17 -0.00441 0.00276 0.01030
F18 0.00210 -0.00187 0.00069
F19 0.00097 0.00038 -0.00066
F20 0.00419 0.00329 0.00170
F21 0.00054 -0.00096 0.00152
F22 -0.00453 0.00195 0.00042
F23 -0.00017 -0.00238 -0.00079
F24 0.00116 0.00583 -0.00533
F25 0.00136 -0.00119 -0.00146
F26 0.00011 0.00198 -0.00154
F27 0.00054 0.00049 -0.00043
F28 0.00867 -0.00160 -0.00331
F29 -0.00108 -0.00035 -0.00160
F30 0.00014 0.00024 0.00079
F31 -0.01289 -0.02962 -0.00409
F32 -0.00040 0.00029 -0.00137
F33 0.00338 -0.00195 -0.00274
F34 0.00940 0.09601 -0.06008
F35 -0.00020 -0.00177 -0.00086
F36 -0.00043 0.00193 -0.00016
S1 -0.00198 -0.00069 0.00201
S2 -0.00280 0.00019 -0.00327
S3 -0.00088 0.00327 -0.00323
S4 0.00072 0.00174 0.00249
S5 0.00214 0.00001 -0.00193
S6 0.00283 -0.00181 0.00209
Ca1 -0.00255 0.01232 0.00381
Ca2 0.00473 -0.02292 0.01497
Ca3 0.00352 -0.01255 0.00243
Ca4 0.00167 -0.00162 -0.00129
Ca5 -0.00192 0.00291 -0.00073
Ca6 -0.00089 -0.00235 -0.00099
Sc1 -0.00031 0.00011 0.00603
Sc2 -0.00100 0.00151 -0.00370
Sc3 0.00161 -0.00399 0.00377
Sc4 0.00128 0.00363 -0.00071
Cr1 0.00143 0.01163 0.00025
Cr2 -0.00004 -0.00315 -0.00020
Cr3 -0.00698 -0.03971 0.02053
Cr4 -0.00232 -0.00234 -0.00177

F34 moved by 0.00208 0.00369 0.01439; energy -67663.687909
F1 0.00974 0.00107 0.00349
F2 -0.00488 -0.00523 0.00284
F3 0.00195 -0.01182 -0.00671
F4 0.00010 0.00085 0.00204
F5 0.00074 0.00024 0.00327
F6 0.00047 -0.00050 -0.00108
F7 -0.00033 0.00049 0.00101
F8 0.00070 0.00163 0.00245
F9 -0.00064 -0.00074 -0.00063
F10 -0.00084 -0.00028 -0.00027
F11 -0.00027 0.00233 0.00470
F12 0.00151 -0.00067 0.00238
F13 -0.00026 0.00336 0.00876
F14 0.00160 -0.00314 0.00203
F15 -0.00102 -0.00092 0.00271
F16 0.00160 0.00352 -0.00094
F17 -0.00952 -0.00587 0.01982
F18 0.00205 -0.00145 0.00073
F19 0.00063 0.00097 0.00030
F20 0.01307 -0.00350 0.01553
F21 0.00057 -0.00160 0.00150
F22 -0.00775 0.00014 -0.00462
F23 0.00088 0.00030 0.00109
F24 -0.00476 0.01087 0.00488
F25 0.00132 0.00045 -0.00117
F26 0.00011 0.00227 -0.00085
F27 0.00144 0.00011 0.00089
F28 -0.00739 0.00399 -0.00130
F29 -0.00123 0.00107 -0.00150
F30 -0.00074 -0.00013 0.00209
F31 0.00134 0.00959 -0.00455
F32 -0.00065 0.00087 0.00226
F33 0.00069 -0.00021 -0.00523
F34 0.01108 0.03187 -0.17343
F35 -0.00019 0.00011 0.00007
F36 -0.00038 0.00320 0.00194
S1 -0.00202 -0.00077 0.00214
S2 -0.00271 0.00057 -0.00284
S3 -0.00093 0.00348 -0.00329
S4 0.00074 0.00127 0.00251
S5 0.00224 0.00011 -0.00217
S6 0.00282 -0.00236 0.00167
Ca1 0.00104 -0.00624 0.00604
Ca2 0.00174 -0.00426 0.01297
Ca3 0.00461 -0.00043 0.01560
Ca4 0.00168 -0.00093 -0.00548
Ca5 -0.00191 0.00142 -0.00009
Ca6 -0.00178 -0.00287 -0.00642
Sc1 0.00365 -0.00716 0.00413
Sc2 -0.00096 0.00468 -0.00244
Sc3 -0.00162 -0.00610 -0.00570
Sc4 0.00138 0.00064 -0.00470
Cr1 0.00131 -0.00077 0.00307
Cr2 0.00010 -0.00312 -0.00615
Cr3 -0.01791 -0.01568 0.11672
Cr4 -0.00205 -0.00476 -0.01009

F34 moved by -0.00208 -0.00369 -0.01439; energy -67663.687834
F1 -0.01113 -0.00214 -0.00231
F2 0.00543 0.00604 -0.00360
F3 -0.00222 0.01140 0.00929
F4 0.00055 -0.00042 -0.00216
F5 0.00011 0.00122 -0.00352
F6 -0.00070 0.00158 0.00296
F7 0.00045 -0.00203 -0.00118
F8 0.00089 -0.00115 -0.00225
F9 0.00114 0.00131 0.00261
F10 -0.00090 -0.00184 0.00177
F11 -0.00021 -0.00274 -0.00319
F12 -0.00005 -0.00031 -0.00045
F13 -0.00162 -0.00335 -0.00949
F14 -0.00254 0.00228 -0.00121
F15 0.00105 0.00013 -0.00423
F16 -0.00052 -0.00287 -0.00043
F17 0.00668 0.00591 -0.01863
F18 0.00199 0.00215 -0.00142
F19 0.00100 0.00141 -0.00260
F20 -0.01339 0.00253 -0.01490
F21 0.00226 0.00350 -0.00296
F22 0.00924 -0.00030 0.00531
F23 -0.00121 -0.00357 -0.00055
F24 0.00589 -0.01076 -0.00475
F25 -0.00072 -0.00120 0.00111
F26 -0.00044 -0.00198 0.00101
F27 -0.00016 0.00028 -0.00181
F28 0.00568 -0.00414 0.00287
F29 0.00125 -0.00004 0.00097
F30 0.00073 0.00002 -0.00051
F31 -0.00342 -0.00835 0.00399
F32 -0.00020 0.00012 -0.00223
F33 -0.00111 0.00178 0.00594
F34 -0.01392 -0.03437 0.18473
F35 0.00042 -0.00060 -0.00104
F36 -0.00031 -0.00174 -0.00293
S1 -0.00213 -0.00070 0.00138
S2 -0.00245 0.00022 -0.00293
S3 -0.00101 0.00319 -0.00285
S4 0.00097 0.00133 0.00198
S5 0.00236 -0.00012 -0.00124
S6 0.00238 -0.00220 0.00218
Ca1 -0.00040 0.00871 -0.00626
Ca2 -0.00231 0.00352 -0.01331
Ca3 -0.00288 -0.00264 -0.01684
Ca4 0.00027 0.00214 0.00493
Ca5 -0.00171 -0.00239 0.00273
Ca6 0.00095 -0.00145 0.00912
Sc1 -0.00318 0.00589 -0.00482
Sc2 -0.00233 -0.00612 0.00469
Sc3 0.00370 0.00658 0.00398
Sc4 0.00082 0.00242 0.00394
Cr1 0.00051 0.00103 -0.00491
Cr2 -0.00028 0.00023 0.00579
Cr3 0.01919 0.01798 -0.13001
Cr4 -0.00226 0.00459 0.00821

F35 moved by 0.01500 0.00000 0.00000; energy -67663.688332
F1 -0.00026 0.00053 0.00123
F2 -0.00016 0.00050 -0.00021
F3 -0.00056 -0.00008 0.00163
F4 0.00035 0.00056 0.00026
F5 0.00083 0.00115 -0.00007
F6 -0.00064 -0.00219 0.00266
F7 -0.00365 0.00545 -0.00190
F8 0.00108 -0.00057 0.00097
F9 -0.00107 0.00602 -0.00436
F10 -0.00402 -0.00227 0.00239
F11 -0.00066 -0.00008 0.00061
F12 -0.00707 -0.00168 0.01347
F13 -0.00120 0.00076 0.00035
F14 0.00316 0.00265 0.00030
F15 0.00338 0.00132 -0.01482
F16 0.00649 -0.00861 -0.00220
F17 -0.00091 0.00004 -0.00016
F18 0.00434 -0.01141 -0.00359
F19 0.01213 -0.00250 0.00169
F20 -0.00020 -0.00052 0.00020
F21 -0.00176 0.00356 -0.00011
F22 0.00076 -0.00005 -0.00007
F23 0.02315 0.01858 0.00212
F24 0.00043 0.00061 -0.00013
F25 0.00052 -0.00016 -0.00082
F26 0.00004 0.00082 -0.00052
F27 0.00024 0.00063 -0.00061
F28 -0.00071 0.00102 0.00189
F29 -0.00072 0.00070 -0.00079
F30 0.00009 0.00031 0.00066
F31 -0.00161 0.00136 -0.00057
F32 -0.00039 0.00071 -0.00072
F33 0.00019 0.00122 -0.00013
F34 0.00005 0.00018 0.00096
F35 -0.10039 -0.03801 0.02821
F36 -0.00001 0.00169 -0.00059
S1 -0.00171 -0.00038 0.00217
S2 -0.00267 0.00020 -0.00304
S3 -0.00086 0.00324 -0.00309
S4 0.00071 0.00150 0.00273
S5 0.00201 -0.00046 -0.00177
S6 0.00271 -0.00211 0.00198
Ca1 0.01138 0.00754 0.00253
Ca2 -0.00030 -0.00256 -0.00031
Ca3 0.00106 -0.00242 -0.00052
Ca4 0.00162 -0.00075 0.00241
Ca5 0.01486 0.01106 0.00488
Ca6 -0.00368 -0.00164 0.00006
Sc1 -0.00026 -0.00175 0.00145
Sc2 -0.00151 0.00323 -0.00119
Sc3 -0.00775 -0.00252 -0.00453
Sc4 0.04781 0.01169 -0.03058
Cr1 0.00616 -0.00051 0.00149
Cr2 -0.00025 -0.00284 0.00015
Cr3 -0.00091 -0.00065 -0.00113
Cr4 0.00053 -0.00210 -0.00096

F35 moved by -0.01500 0.00000 0.00000; energy -67663.688322
F1 -0.00131 -0.00158 -0.00006
F2 0.00074 0.00034 -0.00053
F3 0.00033 -0.00026 0.00071
F4 0.00030 -0.00011 -0.00037
F5 0.00003 0.00031 -0.00017
F6 0.00044 0.00325 -0.00077
F7 0.00383 -0.00697 0.00167
F8 0.00048 0.00104 -0.00074
F9 0.00153 -0.00540 0.00629
F10 0.00230 0.00004 -0.00074
F11 0.00019 -0.00033 0.00090
F12 0.00840 0.00068 -0.01172
F13 -0.00070 -0.00074 -0.00122
F14 -0.00407 -0.00345 0.00051
F15 -0.00343 -0.00215 0.01355
F16 -0.00550 0.00915 0.00077
F17 -0.00212 -0.00014 0.00167
F18 -0.00025 0.01218 0.00294
F19 -0.01046 0.00486 -0.00391
F20 0.00024 -0.00058 0.00088
F21 0.00455 -0.00163 -0.00136
F22 0.00066 -0.00006 0.00059
F23 -0.02408 -0.02246 -0.00161
F24 0.00061 -0.00031 0.00039
F25 0.00008 -0.00060 0.00074
F26 -0.00038 -0.00052 0.00064
F27 0.00103 -0.00022 -0.00032
F28 -0.00101 -0.00110 -0.00022
F29 0.00074 0.00031 0.00025
F30 -0.00009 -0.00041 0.00091
F31 -0.00050 -0.00029 -0.00008
F32 -0.00046 0.00028 0.00073
F33 -0.00059 0.00028 0.00081
F34 0.00024 -0.00045 0.00173
F35 0.10199 0.03740 -0.03290
F36 -0.00069 -0.00022 -0.00038
S1 -0.00244 -0.00108 0.00136
S2 -0.00249 0.00059 -0.00272
S3 -0.00106 0.00343 -0.00305
S4 0.00100 0.00109 0.00175
S5 0.00258 0.00044 -0.00164
S6 0.00248 -0.00245 0.00186
Ca1 -0.01066 -0.00527 -0.00296
Ca2 -0.00050 0.00255 -0.00062
Ca3 0.00100 -0.00062 -0.00071
Ca4 0.00035 0.00196 -0.00297
Ca5 -0.01736 -0.01075 -0.00166
Ca6 0.00290 -0.00266 0.00256
Sc1 0.00075 0.00048 -0.00203
Sc2 -0.00180 -0.00465 0.00343
Sc3 0.00990 0.00306 0.00278
Sc4 -0.04759 -0.00913 0.03301
Cr1 -0.00430 0.00102 -0.00338
Cr2 0.00007 -0.00007 -0.00052
Cr3 -0.00090 -0.00002 -0.00324
Cr4 -0.00482 0.00193 -0.00088

F35 moved by 0.00099 0.01497 -0.00001; energy -67663.688499
F1 -0.00009 0.00326 0.00143
F2 0.00053 0.00333 -0.00162
F3 -0.00173 0.00204 0.00524
F4 -0.00001 0.00289 0.00193
F5 0.00017 0.00278 -0.00224
F6 -0.00253 0.00555 -0.00218
F7 0.00120 0.00531 -0.00734
F8 0.00066 0.00057 -0.00167
F9 0.00144 0.00624 -0.00591
F10 -0.00186 -0.00737 -0.00107
F11 -0.00052 -0.00072 -0.00025
F12 0.00020 -0.00843 0.00732
F13 -0.00097 0.00212 0.00004
F14 0.00124 0.00349 0.00004
F15 0.00070 -0.00001 -0.00384
F16 -0.00666 0.00624 0.00164
F17 -0.00152 -0.00019 0.00102
F18 -0.00501 0.00291 0.00715
F19 0.00531 -0.00379 0.00057
F20 0.00032 -0.00030 0.00069
F21 0.00018 0.00477 -0.00006
F22 0.00048 0.00035 0.00062
F23 0.01794 0.00620 -0.00081
F24 0.00012 0.00166 -0.00006
F25 0.00132 -0.00002 -0.00154
F26 0.00013 0.00112 -0.00051
F27 -0.00034 0.00127 -0.00104
F28 0.00023 0.00274 0.00186
F29 -0.00134 0.00086 -0.00158
F30 0.00076 0.00095 0.00016
F31 -0.00136 0.00239 -0.00105
F32 -0.00038 0.00096 -0.00129
F33 0.00012 0.00197 -0.00040
F34 0.00014 0.00141 0.00129
F35 -0.04469 -0.07527 -0.01118
F36 -0.00024 0.00122 -0.00096
S1 -0.00163 -0.00011 0.00228
S2 -0.00263 0.00011 -0.00299
S3 -0.00078 0.00289 -0.00314
S4 0.00061 0.00168 0.00256
S5 0.00186 -0.00065 -0.00197
S6 0.00294 -0.00183 0.00187
Ca1 0.00547 0.01681 0.00336
Ca2 -0.00105 -0.00594 0.00043
Ca3 0.00141 -0.00524 -0.00073
Ca4 0.00101 0.00055 0.00069
Ca5 0.01368 0.02070 0.00753
Ca6 -0.00091 0.00043 0.00181
Sc1 0.00006 -0.00294 0.00250
Sc2 -0.00031 -0.00969 -0.00095
Sc3 0.00142 -0.00853 0.00092
Sc4 0.01277 0.02635 -0.00706
Cr1 0.00315 0.00012 0.00798
Cr2 -0.00018 -0.00484 0.00134
Cr3 -0.00059 -0.00314 -0.00341
Cr4 -0.00007 -0.00523 0.00256

F35 moved by -0.00099 -0.01497 0.00001; energy -67663.688509
F1 -0.00149 -0.00429 -0.00025
F2 0.00005 -0.00248 0.00089
F3 0.00155 -0.00244 -0.00299
F4 0.00066 -0.00243 -0.00202
F5 0.00068 -0.00133 0.00201
F6 0.00221 -0.00438 0.00403
F7 -0.00115 -0.00692 0.00734
F8 0.00092 -0.00007 0.00190
F9 -0.00085 -0.00554 0.00776
F10 0.00013 0.00517 0.00269
F11 0.00005 0.00034 0.00177
F12 0.00114 0.00733 -0.00568
F13 -0.00092 -0.00210 -0.00089
F14 -0.00217 -0.00430 0.00078
F15 -0.00064 -0.00078 0.00215
F16 0.00786 -0.00570 -0.00307
F17 -0.00150 0.00009 0.00044
F18 0.00893 -0.00227 -0.00769
F19 -0.00359 0.00610 -0.00283
F20 -0.00029 -0.00079 0.00036
F21 0.00262 -0.00284 -0.00139
F22 0.00094 -0.00046 -0.00011
F23 -0.01859 -0.00944 0.00140
F24 0.00091 -0.00137 0.00030
F25 -0.00071 -0.00073 0.00145
F26 -0.00046 -0.00081 0.00062
F27 0.00161 -0.00087 0.00011
F28 -0.00201 -0.00284 -0.00015
F29 0.00135 0.00016 0.00103
F30 -0.00076 -0.00105 0.00142
F31 -0.00075 -0.00130 0.00040
F32 -0.00047 0.00004 0.00129
F33 -0.00051 -0.00047 0.00107
F34 0.00016 -0.00168 0.00139
F35 0.04400 0.07437 0.01109
F36 -0.00046 0.00027 -0.00003
S1 -0.00252 -0.00135 0.00124
S2 -0.00253 0.00068 -0.00278
S3 -0.00116 0.00378 -0.00300
S4 0.00110 0.00091 0.00192
S5 0.00274 0.00064 -0.00143
S6 0.00225 -0.00273 0.00199
Ca1 -0.00516 -0.01529 -0.00476
Ca2 0.00025 0.00592 -0.00136
Ca3 0.00066 0.00221 -0.00049
Ca4 0.00097 0.00061 -0.00117
Ca5 -0.01584 -0.02055 -0.00433
Ca6 0.00007 -0.00478 0.00087
Sc1 0.00043 0.00166 -0.00304
Sc2 -0.00296 0.00825 0.00311
Sc3 0.00068 0.00898 -0.00276
Sc4 -0.01046 -0.02296 0.00619
Cr1 -0.00129 0.00034 -0.00978
Cr2 0.00001 0.00190 -0.00171
Cr3 -0.00124 0.00251 -0.00090
Cr4 -0.00426 0.00506 -0.00444

F35 moved by 0.00208 0.00369 0.01439; energy -67663.687965
F1 -0.00032 0.00149 0.00033
F2 0.00065 0.00189 -0.00227
F3 -0.00241 0.00343 0.00691
F4 0.00026 0.00088 0.00019
F5 -0.00019 0.00162 -0.00265
F6 0.00133 -0.00263 -0.00260
F7 0.00123 -0.00821 -0.00034
F8 0.00175 -0.00109 -0.00256
F9 -0.00212 -0.00293 -0.00141
F10 0.00193 -0.00999 0.01989
F11 -0.00032 -0.00187 0.00112
F12 0.01335 0.00086 0.04050
F13 -0.00074 -0.00042 -0.00216
F14 0.00038 0.00208 -0.00113
F15 -0.00180 -0.00196 0.00971
F16 -0.00776 0.00763 -0.00238
F17 -0.00204 -0.00036 0.00399
F18 -0.00468 0.01306 0.00187
F19 -0.00318 0.00126 -0.00322
F20 0.00078 -0.00041 0.00182
F21 0.00104 0.00321 -0.00180
F22 0.00046 0.00013 0.00131
F23 0.00854 0.00173 -0.00935
F24 0.00037 0.00045 0.00079
F25 -0.00090 -0.00098 0.00107
F26 -0.00035 -0.00057 0.00113
F27 0.00110 -0.00016 -0.00038
F28 0.00178 0.00267 0.00002
F29 0.00133 -0.00027 0.00083
F30 -0.00027 -0.00039 0.00085
F31 -0.00111 -0.00134 -0.00052
F32 -0.00044 0.00059 0.00126
F33 -0.00018 0.00071 0.00033
F34 -0.00010 0.00066 0.00179
F35 0.00709 -0.03542 -0.14745
F36 -0.00034 -0.00076 -0.00023
S1 -0.00207 -0.00061 0.00246
S2 -0.00256 0.00025 -0.00228
S3 -0.00015 0.00328 -0.00250
S4 0.00082 0.00120 0.00236
S5 0.00160 0.00012 -0.00270
S6 0.00240 -0.00234 0.00000
Ca1 0.00364 0.00647 0.00932
Ca2 -0.00043 -0.00112 0.00220
Ca3 0.00077 -0.00271 -0.00121
Ca4 0.00082 0.00248 -0.00502
Ca5 0.01561 0.01426 0.02085
Ca6 -0.00261 0.00180 -0.00261
Sc1 0.00058 0.00044 -0.00260
Sc2 -0.00184 -0.00667 0.00776
Sc3 0.00279 -0.00460 0.00702
Sc4 -0.03028 0.00251 0.05992
Cr1 0.00099 0.01116 -0.00271
Cr2 -0.00001 -0.00094 0.00024
Cr3 -0.00007 -0.00301 -0.00628
Cr4 -0.00391 0.00342 0.00046

F35 moved by -0.00208 -0.00369 -0.01439; energy -67663.687987
F1 -0.00126 -0.00252 0.00086
F2 -0.00007 -0.00107 0.00155
F3 0.00226 -0.00386 -0.00471
F4 0.00040 -0.00044 -0.00031
F5 0.00105 -0.00016 0.00241
F6 -0.00155 0.00367 0.00457
F7 -0.00108 0.00669 0.00011
F8 -0.00018 0.00159 0.00277
F9 0.00264 0.00346 0.00350
F10 -0.00377 0.00810 -0.01903
F11 -0.00015 0.00145 0.00037
F12 -0.01146 -0.00185 -0.03706
F13 -0.00116 0.00043 0.00130
F14 -0.00134 -0.00294 0.00194
F15 0.00185 0.00118 -0.01126
F16 0.00890 -0.00703 0.00109
F17 -0.00097 0.00025 -0.00251
F18 0.00863 -0.01228 -0.00256
F19 0.00472 0.00116 0.00087
F20 -0.00075 -0.00069 -0.00076
F21 0.00181 -0.00135 0.00032
F22 0.00096 -0.00025 -0.00079
F23 -0.00876 -0.00488 0.01000
F24 0.00067 -0.00018 -0.00054
F25 0.00151 0.00023 -0.00114
F26 0.00001 0.00087 -0.00100
F27 0.00016 0.00057 -0.00056
F28 -0.00362 -0.00280 0.00173
F29 -0.00132 0.00130 -0.00137
F30 0.00028 0.00029 0.00072
F31 -0.00099 0.00243 -0.00012
F32 -0.00042 0.00041 -0.00127
F33 -0.00022 0.00078 0.00037
F34 0.00039 -0.00095 0.00092
F35 -0.00487 0.03612 0.14445
F36 -0.00035 0.00223 -0.00076
S1 -0.00210 -0.00087 0.00105
S2 -0.00260 0.00054 -0.00349
S3 -0.00179 0.00339 -0.00364
S4 0.00089 0.00139 0.00212
S5 0.00301 -0.00012 -0.00071
S6 0.00280 -0.00222 0.00387
Ca1 -0.00348 -0.00562 -0.01112
Ca2 -0.00037 0.00117 -0.00317
Ca3 0.00131 -0.00029 -0.00004
Ca4 0.00115 -0.00128 0.00450
Ca5 -0.01823 -0.01430 -0.01808
Ca6 0.00174 -0.00609 0.00529
Sc1 -0.00009 -0.00171 0.00201
Sc2 -0.00146 0.00529 -0.00552
Sc3 -0.00065 0.00502 -0.00889
Sc4 0.02964 -0.00024 -0.05814
Cr1 0.00080 -0.01089 0.00073
Cr2 -0.00017 -0.00197 -0.00058
Cr3 -0.00176 0.00243 0.00195
Cr4 -0.00039 -0.00360 -0.00228

F36 moved by 0.01500 0.00000 0.00000; energy -67663.688642
F1 -0.00081 -0.00019 0.00088
F2 0.00031 0.00042 -0.00025
F3 0.00002 -0.00021 0.00107
F4 -0.00382 -0.00043 -0.00060
F5 -0.00146 0.00096 -0.00087
F6 -0.00015 0.00053 0.00108
F7 0.00317 -0.00016 -0.00260
F8 0.00514 0.00080 0.00625
F9 0.00035 0.00021 0.00118
F10 -0.00085 -0.00121 0.00081
F11 0.00896 -0.00016 -0.00042
F12 0.00297 -0.00128 0.00197
F13 -0.00022 0.00030 -0.00023
F14 -0.00058 -0.00046 0.00044
F15 -0.00091 0.00728 -0.00373
F16 0.00067 0.00025 -0.00014
F17 -0.00265 -0.00316 -0.00373
F18 0.00204 0.00043 -0.00043
F19 -0.00031 0.00040 -0.00042
F20 0.00274 -0.00045 0.00192
F21 0.00151 0.00087 -0.00072
F22 -0.00037 0.00022 0.00106
F23 -0.00063 -0.00168 0.00025
F24 0.00002 0.00048 -0.00205
F25 0.00007 -0.00045 -0.00004
F26 -0.00065 -0.00165 0.00333
F27 0.00580 0.01048 0.00415
F28 -0.00112 0.00012 0.00125
F29 0.00010 0.00020 -0.00007
F30 0.00796 -0.01117 -0.00487
F31 -0.00086 0.00045 -0.00020
F32 -0.00294 -0.00014 -0.00019
F33 -0.00054 0.00078 0.00067
F34 0.00033 -0.00007 0.00127
F35 0.00046 -0.00015 -0.00055
F36 -0.05891 0.00309 -0.00813
S1 -0.00217 -0.00128 0.00151
S2 -0.00241 0.00066 -0.00295
S3 -0.00104 0.00329 -0.00309
S4 0.00091 0.00139 0.00222
S5 0.00246 -0.00015 -0.00151
S6 0.00248 -0.00220 0.00214
Ca1 0.00012 0.00125 -0.00028
Ca2 -0.00047 -0.00019 -0.00079
Ca3 0.00081 -0.00177 -0.00192
Ca4 0.01120 0.00592 0.00603
Ca5 -0.00199 0.00008 0.00090
Ca6 0.00538 -0.00263 0.00194
Sc1 0.00331 0.00012 -0.00076
Sc2 -0.00157 -0.00061 0.00114
Sc3 0.00280 -0.00071 -0.00326
Sc4 0.00091 -0.00025 0.00188
Cr1 0.00066 0.00044 -0.00124
Cr2 0.03196 -0.00715 0.00114
Cr3 -0.00172 -0.00009 -0.00005
Cr4 -0.01627 -0.00142 -0.00041

F36 moved by -0.01500 0.00000 0.00000; energy -67663.688652
F1 -0.00076 -0.00085 0.00031
F2 0.00027 0.00041 -0.00046
F3 -0.00022 -0.00015 0.00124
F4 0.00445 0.00104 0.00060
F5 0.00233 0.00049 0.00079
F6 -0.00008 0.00056 0.00084
F7 -0.00302 -0.00136 0.00236
F8 -0.00359 -0.00031 -0.00618
F9 0.00017 0.00036 0.00083
F10 -0.00089 -0.00093 0.00069
F11 -0.00951 -0.00022 0.00191
F12 -0.00152 0.00031 -0.00005
F13 -0.00168 -0.00032 -0.00066
F14 -0.00037 -0.00039 0.00038
F15 0.00089 -0.00806 0.00221
F16 0.00039 0.00038 -0.00123
F17 -0.00034 0.00307 0.00524
F18 0.00200 0.00029 -0.00025
F19 0.00194 0.00199 -0.00188
F20 -0.00268 -0.00065 -0.00083
F21 0.00132 0.00103 -0.00075
F22 0.00178 -0.00033 -0.00052
F23 0.00030 -0.00158 0.00031
F24 0.00104 -0.00020 0.00230
F25 0.00055 -0.00030 -0.00004
F26 0.00028 0.00191 -0.00317
F27 -0.00460 -0.01042 -0.00519
F28 -0.00064 -0.00021 0.00045
F29 -0.00010 0.00082 -0.00048
F30 -0.00781 0.01067 0.00631
F31 -0.00124 0.00063 -0.00044
F32 0.00208 0.00122 0.00007
F33 0.00014 0.00071 0.00001
F34 -0.00004 -0.00021 0.00143
F35 -0.00022 -0.00033 -0.00042
F36 0.05823 -0.00316 0.00664
S1 -0.00198 -0.00018 0.00202
S2 -0.00275 0.00013 -0.00282
S3 -0.00090 0.00337 -0.00304
S4 0.00081 0.00120 0.00227
S5 0.00214 0.00013 -0.00190
S6 0.00271 -0.00236 0.00172
Ca1 0.00050 0.00117 0.00000
Ca2 -0.00034 0.00021 -0.00017
Ca3 0.00126 -0.00125 0.00066
Ca4 -0.00880 -0.00422 -0.00599
Ca5 -0.00164 -0.00107 0.00173
Ca6 -0.00652 -0.00123 0.00060
Sc1 -0.00281 -0.00136 0.00025
Sc2 -0.00169 -0.00089 0.00099
Sc3 -0.00072 0.00124 0.00143
Sc4 0.00131 0.00331 -0.00265
Cr1 0.00116 -0.00005 -0.00061
Cr2 -0.03223 0.00510 -0.00122
Cr3 -0.00011 -0.00055 -0.00432
Cr4 0.01197 0.00139 -0.00133

F36 moved by 0.00099 0.01497 -0.00001; energy -67663.687540
F1 -0.00063 -0.00091 0.00206
F2 -0.00019 0.00020 0.00155
F3 -0.00053 0.00116 0.00246
F4 -0.00218 0.02343 0.01542
F5 0.00171 -0.00567 0.01408
F6 -0.00047 0.00184 0.00233
F7 0.00369 -0.00603 -0.00130
F8 -0.00203 -0.00510 -0.00255
F9 0.00014 0.00081 0.00070
F10 -0.00085 -0.00018 0.00057
F11 -0.00073 -0.00622 -0.00259
F12 -0.00108 0.00221 -0.00195
F13 -0.00105 -0.00125 0.00063
F14 0.00078 0.00109 0.00120
F15 0.01080 0.02304 -0.00951
F16 0.00185 -0.00079 -0.00004
F17 -0.00730 0.00808 0.01331
F18 0.00173 0.00555 -0.00165
F19 0.00043 0.00371 -0.00445
F20 0.00238 -0.00095 0.00374
F21 0.00024 0.00262 -0.00047
F22 0.00108 -0.00040 0.00290
F23 -0.00096 -0.00353 -0.00088
F24 0.00144 -0.00418 0.00038
F25 0.00089 -0.00009 -0.00079
F26 -0.00152 -0.00461 0.00108
F27 0.01529 0.00122 0.00415
F28 -0.00142 -0.00051 0.00195
F29 -0.00058 0.00068 -0.00067
F30 -0.01452 -0.00077 0.00425
F31 -0.00103 0.00014 0.00011
F32 -0.00077 0.01265 -0.01718
F33 -0.00038 -0.00017 0.00003
F34 -0.00032 -0.00129 0.00428
F35 0.00109 0.00016 -0.00229
F36 -0.00151 -0.20552 -0.05256
S1 -0.00198 0.00030 0.00163
S2 -0.00258 0.00104 -0.00306
S3 -0.00040 0.00288 -0.00326
S4 0.00154 0.00149 0.00241
S5 0.00140 -0.00178 -0.00132
S6 0.00214 -0.00242 0.00281
Ca1 0.00038 0.00129 -0.00041
Ca2 -0.00056 0.00018 -0.00297
Ca3 0.00115 0.00024 -0.00395
Ca4 0.00009 0.01299 -0.00249
Ca5 -0.00166 -0.00456 0.00309
Ca6 0.00371 0.00314 0.00640
Sc1 0.00048 0.00479 0.00830
Sc2 0.00016 -0.00984 -0.00704
Sc3 -0.00165 0.00760 -0.00548
Sc4 -0.00260 -0.00098 0.01231
Cr1 0.00124 -0.00056 -0.00079
Cr2 -0.00212 0.12246 0.03111
Cr3 0.00071 0.00246 -0.01100
Cr4 -0.00276 0.01884 -0.00462

F36 moved by -0.00099 -0.01497 0.00001; energy -67663.687464
F1 -0.00094 -0.00011 -0.00088
F2 0.00079 0.00067 -0.00232
F3 0.00033 -0.00156 -0.00015
F4 0.00289 -0.02344 -0.01589
F5 -0.00086 0.00737 -0.01438
F6 0.00024 -0.00078 -0.00046
F7 -0.00359 0.00444 0.00118
F8 0.00368 0.00557 0.00287
F9 0.00038 -0.00024 0.00128
F10 -0.00089 -0.00197 0.00093
F11 0.00027 0.00578 0.00414
F12 0.00251 -0.00321 0.00385
F13 -0.00084 0.00128 -0.00149
F14 -0.00177 -0.00195 -0.00040
F15 -0.01039 -0.02310 0.00783
F16 -0.00080 0.00141 -0.00132
F17 0.00418 -0.00807 -0.01159
F18 0.00231 -0.00489 0.00096
F19 0.00120 -0.00134 0.00215
F20 -0.00233 -0.00017 -0.00267
F21 0.00261 -0.00072 -0.00100
F22 0.00034 0.00027 -0.00239
F23 0.00063 0.00026 0.00145
F24 -0.00039 0.00447 -0.00023
F25 -0.00027 -0.00064 0.00070
F26 0.00117 0.00495 -0.00105
F27 -0.01431 -0.00078 -0.00513
F28 -0.00034 0.00041 -0.00026
F29 0.00057 0.00036 0.00011
F30 0.01473 0.00083 -0.00267
F31 -0.00107 0.00098 -0.00077
F32 -0.00006 -0.01197 0.01757
F33 -0.00001 0.00168 0.00064
F34 0.00062 0.00101 -0.00159
F35 -0.00086 -0.00067 0.00132
F36 0.00010 0.21792 0.05616
S1 -0.00217 -0.00178 0.00190
S2 -0.00258 -0.00025 -0.00271
S3 -0.00154 0.00380 -0.00287
S4 0.00017 0.00111 0.00207
S5 0.00321 0.00179 -0.00210
S6 0.00306 -0.00213 0.00103
Ca1 0.00025 0.00115 0.00013
Ca2 -0.00025 -0.00019 0.00206
Ca3 0.00092 -0.00327 0.00276
Ca4 0.00243 -0.01127 0.00257
Ca5 -0.00197 0.00361 -0.00046
Ca6 -0.00527 -0.00633 -0.00401
Sc1 0.00000 -0.00625 -0.00884
Sc2 -0.00347 0.00847 0.00940
Sc3 0.00380 -0.00715 0.00363
Sc4 0.00478 0.00419 -0.01305
Cr1 0.00058 0.00093 -0.00103
Cr2 0.00254 -0.13832 -0.03641
Cr3 -0.00254 -0.00300 0.00669
Cr4 -0.00156 -0.01918 0.00271

F36 moved by 0.00208 0.00369 0.01439; energy -67663.688254
F1 -0.00030 0.00074 0.00305
F2 -0.00018 0.00056 0.00173
F3 -0.00073 0.00216 0.00299
F4 -0.00182 0.01667 0.00556
F5 0.00095 0.00550 0.01493
F6 -0.00059 0.00131 0.00287
F7 -0.00081 -0.00410 0.00072
F8 0.00593 -0.00188 0.00498
F9 0.00056 0.00019 0.00190
F10 -0.00089 -0.00144 0.00113
F11 0.00198 -0.00341 -0.00466
F12 0.00041 -0.00048 -0.00016
F13 -0.00082 0.00041 0.00069
F14 0.00032 0.00033 0.00120
F15 0.00158 0.00482 -0.00910
F16 0.00209 -0.00062 0.00118
F17 -0.00736 0.00917 0.00692
F18 0.00189 0.00176 -0.00080
F19 0.00068 0.00085 -0.00216
F20 0.00300 -0.00023 0.00379
F21 0.00071 0.00174 -0.00045
F22 0.00078 0.00057 0.00314
F23 -0.00086 -0.00290 0.00095
F24 -0.00098 -0.00179 0.00519
F25 -0.00064 -0.00123 0.00040
F26 0.00036 -0.00399 0.00543
F27 0.00905 0.00376 0.00030
F28 -0.00190 0.00041 0.00322
F29 0.00092 -0.00047 0.00050
F30 -0.00624 -0.00071 -0.00110
F31 -0.00099 -0.00010 0.00081
F32 -0.00053 -0.00705 -0.00947
F33 -0.00037 0.00060 0.00237
F34 -0.00031 -0.00070 0.00464
F35 0.00030 -0.00057 -0.00053
F36 -0.01535 -0.10125 -0.08698
S1 -0.00210 -0.00072 0.00128
S2 -0.00240 0.00085 -0.00318
S3 -0.00089 0.00298 -0.00306
S4 0.00124 0.00154 0.00217
S5 0.00201 -0.00070 -0.00100
S6 0.00224 -0.00212 0.00275
Ca1 0.00050 0.00116 -0.00287
Ca2 -0.00049 -0.00065 -0.00414
Ca3 0.00077 -0.00173 -0.00623
Ca4 0.00548 0.00847 0.01016
Ca5 -0.00189 -0.00093 0.00136
Ca6 0.00443 -0.00243 0.01300
Sc1 0.00130 0.00787 -0.00243
Sc2 -0.00051 -0.00603 -0.00495
Sc3 -0.00086 0.00329 -0.01167
Sc4 0.00064 0.00473 0.00423
Cr1 0.00097 0.00124 -0.00332
Cr2 0.00462 0.06197 0.05126
Cr3 0.00099 -0.00289 -0.01030
Cr4 -0.00569 0.00547 0.00174

F36 moved by -0.00208 -0.00369 -0.01439; energy -67663.688261
F1 -0.00128 -0.00177 -0.00186
F2 0.00076 0.00027 -0.00245
F3 0.00052 -0.00251 -0.00067
F4 0.00249 -0.01633 -0.00563
F5 -0.00005 -0.00436 -0.01560
F6 0.00035 -0.00023 -0.00095
F7 0.00096 0.00255 -0.00088
F8 -0.00450 0.00241 -0.00486
F9 -0.00004 0.00038 0.00011
F10 -0.00085 -0.00071 0.00037
F11 -0.00239 0.00298 0.00613
F12 0.00107 -0.00054 0.00212
F13 -0.00108 -0.00040 -0.00152
F14 -0.00128 -0.00119 -0.00038
F15 -0.00162 -0.00574 0.00753
F16 -0.00105 0.00126 -0.00255
F17 0.00419 -0.00904 -0.00534
F18 0.00215 -0.00110 0.00013
F19 0.00094 0.00151 -0.00010
F20 -0.00290 -0.00086 -0.00267
F21 0.00213 0.00016 -0.00101
F22 0.00063 -0.00067 -0.00259
F23 0.00055 -0.00034 -0.00037
F24 0.00196 0.00204 -0.00484
F25 0.00125 0.00047 -0.00049
F26 -0.00067 0.00421 -0.00522
F27 -0.00784 -0.00340 -0.00118
F28 0.00014 -0.00048 -0.00152
F29 -0.00091 0.00147 -0.00105
F30 0.00619 0.00071 0.00273
F31 -0.00111 0.00118 -0.00145
F32 -0.00035 0.00813 0.00940
F33 -0.00003 0.00089 -0.00167
F34 0.00060 0.00042 -0.00192
F35 -0.00007 0.00008 -0.00042
F36 0.01358 0.10598 0.08592
S1 -0.00206 -0.00075 0.00224
S2 -0.00275 -0.00006 -0.00259
S3 -0.00105 0.00369 -0.00308
S4 0.00047 0.00105 0.00232
S5 0.00259 0.00069 -0.00240
S6 0.00295 -0.00244 0.00112
Ca1 0.00013 0.00125 0.00257
Ca2 -0.00031 0.00066 0.00317
Ca3 0.00130 -0.00129 0.00495
Ca4 -0.00247 -0.00634 -0.00969
Ca5 -0.00173 -0.00001 0.00124
Ca6 -0.00528 -0.00181 -0.01028
Sc1 -0.00077 -0.00905 0.00190
Sc2 -0.00277 0.00461 0.00713
Sc3 0.00301 -0.00286 0.00986
Sc4 0.00157 -0.00161 -0.00509
Cr1 0.00085 -0.00084 0.00145
Cr2 -0.00453 -0.06894 -0.05232
Cr3 -0.00280 0.00222 0.00592
Cr4 0.00140 -0.00562 -0.00368

S1 moved by 0.01500 0.00000 0.00000; energy -67663.687795
F1 -0.00081 -0.00063 0.00058
F2 0.00035 0.00022 -0.00028
F3 -0.00061 0.00000 0.00112
F4 0.00104 0.00016 -0.00024
F5 0.00042 0.00071 -0.00013
F6 -0.00005 0.00052 0.00093
F7 -0.00002 -0.00068 -0.00018
F8 0.00093 0.00035 0.00012
F9 0.00048 -0.00001 0.00174
F10 -0.00074 -0.00089 0.00112
F11 -0.00019 -0.00024 0.00077
F12 0.00836 0.00471 0.00384
F13 -0.00095 -0.00004 -0.00057
F14 -0.00092 -0.00049 -0.00040
F15 0.00149 -0.00183 -0.00153
F16 0.00050 0.00030 -0.00056
F17 -0.00212 -0.00032 0.00084
F18 0.00375 -0.00035 -0.00162
F19 -0.00017 -0.00048 -0.00383
F20 0.00010 -0.00061 0.00058
F21 0.00263 -0.00006 0.00011
F22 0.00056 -0.00036 0.00033
F23 -0.00012 -0.00146 0.00039
F24 0.00055 -0.00009 0.00015
F25 0.00010 -0.00026 -0.00069
F26 -0.00024 -0.00008 0.00018
F27 0.00089 0.00030 -0.00040
F28 -0.00087 -0.00012 0.00099
F29 0.00031 0.00008 -0.00076
F30 -0.00016 0.00019 0.00068
F31 -0.00101 0.00037 -0.00031
F32 -0.00109 0.00058 0.00092
F33 -0.00021 0.00060 0.00031
F34 0.00013 -0.00023 0.00143
F35 0.00048 0.00018 -0.00062
F36 -0.00045 0.00085 -0.00053
S1 -0.16923 0.01022 -0.02705
S2 -0.00372 -0.00716 -0.00219
S3 0.08134 -0.05155 0.00958
S4 0.00673 -0.00697 0.03208
S5 0.06034 0.04857 0.02363
S6 0.01452 0.00817 -0.03787
Ca1 0.00022 0.00103 -0.00030
Ca2 -0.00027 0.00045 -0.00048
Ca3 0.00095 -0.00116 -0.00073
Ca4 0.00108 0.00111 -0.00024
Ca5 -0.00301 -0.00048 0.00093
Ca6 -0.00048 -0.00230 0.00178
Sc1 0.00044 0.00020 -0.00018
Sc2 -0.00264 -0.00045 0.00147
Sc3 0.00103 0.00023 -0.00106
Sc4 0.00244 0.00118 0.00023
Cr1 0.00074 -0.00008 -0.00087
Cr2 0.00023 -0.00142 -0.00035
Cr3 -0.00060 -0.00012 -0.00222
Cr4 -0.00228 -0.00040 -0.00066

S1 moved by -0.01500 0.00000 0.00000; energy -67663.687834
F1 -0.00077 -0.00040 0.00060
F2 0.00023 0.00062 -0.00045
F3 0.00042 -0.00037 0.00118
F4 -0.00041 0.00032 0.00010
F5 0.00043 0.00076 -0.00013
F6 -0.00020 0.00056 0.00100
F7 0.00015 -0.00086 0.00001
F8 0.00066 0.00016 0.00012
F9 0.00005 0.00058 0.00028
F10 -0.00099 -0.00126 0.00039
F11 -0.00027 -0.00015 0.00074
F12 -0.00710 -0.00598 -0.00206
F13 -0.00094 0.00004 -0.00030
F14 -0.00007 -0.00040 0.00126
F15 -0.00141 0.00095 0.00001
F16 0.00055 0.00033 -0.00080
F17 -0.00092 0.00024 0.00060
F18 0.00040 0.00098 0.00088
F19 0.00167 0.00299 0.00166
F20 -0.00007 -0.00048 0.00048
F21 0.00017 0.00198 -0.00162
F22 0.00086 0.00024 0.00018
F23 -0.00020 -0.00177 0.00019
F24 0.00047 0.00040 0.00010
F25 0.00051 -0.00049 0.00062
F26 -0.00009 0.00040 -0.00006
F27 0.00036 0.00010 -0.00053
F28 -0.00090 0.00004 0.00072
F29 -0.00030 0.00095 0.00021
F30 0.00018 -0.00028 0.00088
F31 -0.00109 0.00072 -0.00034
F32 0.00023 0.00051 -0.00092
F33 -0.00018 0.00091 0.00039
F34 0.00016 -0.00004 0.00127
F35 -0.00025 -0.00066 -0.00032
F36 -0.00026 0.00066 -0.00046
S1 0.16990 -0.01915 0.02563
S2 -0.00137 0.00797 -0.00348
S3 -0.09092 0.06283 -0.01443
S4 -0.00498 0.00957 -0.02741
S5 -0.05274 -0.04559 -0.02381
S6 -0.00939 -0.01277 0.04201
Ca1 0.00040 0.00139 0.00000
Ca2 -0.00055 -0.00044 -0.00048
Ca3 0.00112 -0.00187 -0.00050
Ca4 0.00090 0.00006 -0.00028
Ca5 -0.00073 -0.00044 0.00166
Ca6 -0.00037 -0.00205 0.00090
Sc1 0.00005 -0.00152 -0.00044
Sc2 -0.00059 -0.00093 0.00077
Sc3 0.00110 0.00022 -0.00075
Sc4 -0.00018 0.00186 -0.00104
Cr1 0.00108 0.00046 -0.00101
Cr2 -0.00040 -0.00157 0.00004
Cr3 -0.00122 -0.00052 -0.00211
Cr4 -0.00205 0.00022 -0.00119

S1 moved by 0.00099 0.01497 -0.00001; energy -67663.687882
F1 -0.00083 -0.00059 0.00067
F2 0.00031 0.00004 -0.00007
F3 -0.00112 -0.00086 0.00146
F4 0.00025 0.00000 -0.00147
F5 0.00030 0.00102 -0.00072
F6 -0.00022 0.00060 0.00159
F7 0.00001 -0.00064 -0.00020
F8 0.00108 0.00086 0.00075
F9 0.00067 -0.00005 0.00224
F10 -0.00100 -0.00120 0.00040
F11 0.00041 0.00029 0.00074
F12 0.00452 0.00293 0.00304
F13 -0.00089 -0.00009 -0.00053
F14 -0.00071 -0.00107 -0.00007
F15 -0.00066 -0.00036 -0.00083
F16 0.00051 0.00029 -0.00042
F17 -0.00288 0.00295 -0.00228
F18 0.00102 0.00137 0.00073
F19 -0.00189 0.00718 0.00339
F20 0.00021 -0.00053 0.00042
F21 0.00217 0.00011 -0.00039
F22 0.00045 -0.00039 0.00019
F23 -0.00020 -0.00139 0.00048
F24 0.00028 0.00079 0.00013
F25 -0.00026 -0.00053 0.00032
F26 0.00008 0.00065 0.00025
F27 0.00011 -0.00002 -0.00059
F28 -0.00086 0.00000 0.00092
F29 0.00055 0.00088 0.00042
F30 0.00045 0.00081 0.00027
F31 -0.00097 0.00056 -0.00010
F32 0.00054 0.00545 0.00032
F33 -0.00025 0.00100 0.00098
F34 0.00019 -0.00020 0.00133
F35 0.00049 0.00038 -0.00056
F36 -0.00090 0.00181 -0.00067
S1 0.00088 -0.16010 -0.06966
S2 -0.01036 -0.00165 -0.00525
S3 -0.05832 0.06441 -0.00063
S4 0.00261 -0.02156 0.03144
S5 0.06661 0.09465 0.02231
S6 -0.00159 -0.00435 0.01641
Ca1 0.00067 0.00107 -0.00048
Ca2 -0.00031 0.00056 -0.00114
Ca3 0.00085 -0.00156 -0.00099
Ca4 0.00110 0.00033 0.00005
Ca5 -0.00323 -0.00270 -0.00076
Ca6 0.00035 0.01392 0.00016
Sc1 0.00059 -0.00231 -0.00290
Sc2 -0.00166 0.00139 0.00068
Sc3 0.00117 -0.00004 -0.00117
Sc4 0.00233 0.00030 0.00101
Cr1 0.00043 0.00020 -0.00240
Cr2 0.00096 -0.00337 0.00249
Cr3 -0.00088 -0.00029 -0.00076
Cr4 -0.00301 -0.00097 -0.00058

S1 moved by -0.00099 -0.01497 0.00001; energy -67663.687908
F1 -0.00075 -0.00045 0.00051
F2 0.00027 0.00079 -0.00066
F3 0.00092 0.00049 0.00084
F4 0.00042 0.00048 0.00135
F5 0.00055 0.00043 0.00048
F6 -0.00002 0.00049 0.00031
F7 0.00013 -0.00092 0.00003
F8 0.00048 -0.00040 -0.00055
F9 -0.00016 0.00063 -0.00026
F10 -0.00074 -0.00095 0.00108
F11 -0.00090 -0.00071 0.00077
F12 -0.00321 -0.00408 -0.00116
F13 -0.00101 0.00008 -0.00034
F14 -0.00027 0.00020 0.00092
F15 0.00070 -0.00046 -0.00065
F16 0.00054 0.00034 -0.00095
F17 -0.00010 -0.00313 0.00384
F18 0.00304 -0.00064 -0.00144
F19 0.00364 -0.00504 -0.00590
F20 -0.00018 -0.00056 0.00065
F21 0.00069 0.00179 -0.00105
F22 0.00097 0.00027 0.00034
F23 -0.00012 -0.00188 0.00007
F24 0.00075 -0.00051 0.00012
F25 0.00087 -0.00023 -0.00039
F26 -0.00042 -0.00035 -0.00012
F27 0.00115 0.00040 -0.00033
F28 -0.00090 -0.00009 0.00077
F29 -0.00054 0.00012 -0.00098
F30 -0.00045 -0.00092 0.00130
F31 -0.00113 0.00053 -0.00055
F32 -0.00141 -0.00444 -0.00033
F33 -0.00014 0.00049 -0.00028
F34 0.00011 -0.00008 0.00138
F35 -0.00026 -0.00087 -0.00040
F36 0.00021 -0.00035 -0.00031
S1 -0.00582 0.15866 0.06981
S2 0.00513 0.00240 -0.00044
S3 0.05433 -0.05747 -0.00464
S4 -0.00082 0.02401 -0.02676
S5 -0.05938 -0.09319 -0.02301
S6 0.00696 -0.00021 -0.01282
Ca1 -0.00004 0.00135 0.00022
Ca2 -0.00049 -0.00054 0.00018
Ca3 0.00122 -0.00146 -0.00024
Ca4 0.00087 0.00085 -0.00059
Ca5 -0.00034 0.00165 0.00354
Ca6 -0.00122 -0.01929 0.00236
Sc1 -0.00011 0.00104 0.00232
Sc2 -0.00160 -0.00285 0.00154
Sc3 0.00095 0.00053 -0.00061
Sc4 -0.00022 0.00281 -0.00182
Cr1 0.00140 0.00019 0.00056
Cr2 -0.00113 0.00047 -0.00286
Cr3 -0.00093 -0.00035 -0.00361
Cr4 -0.00130 0.00086 -0.00128

S1 moved by 0.00208 0.00369 0.01439; energy -67663.687768
F1 -0.00088 -0.00078 0.00091
F2 0.00027 -0.00003 0.00034
F3 -0.00078 -0.00098 0.00164
F4 0.00059 -0.00087 -0.00028
F5 0.00047 0.00047 0.00017
F6 -0.00037 0.00111 0.00226
F7 0.00017 -0.00095 0.00007
F8 0.00075 0.00041 0.00081
F9 0.00080 0.00018 0.00284
F10 -0.00085 -0.00098 0.00075
F11 0.00030 -0.00011 0.00037
F12 0.00750 0.00440 0.00535
F13 -0.00094 -0.00018 -0.00022
F14 -0.00167 -0.00183 0.00356
F15 -0.00097 0.00003 -0.00065
F16 0.00078 -0.00010 -0.00002
F17 -0.00157 -0.00125 -0.00032
F18 0.00196 0.00178 -0.00005
F19 -0.00207 0.00640 0.00392
F20 0.00007 -0.00082 0.00059
F21 0.00305 0.00030 0.00064
F22 0.00071 -0.00040 0.00036
F23 -0.00009 -0.00158 0.00078
F24 0.00041 0.00022 -0.00002
F25 -0.00020 0.00015 -0.00062
F26 -0.00003 0.00049 -0.00013
F27 0.00053 -0.00022 -0.00041
F28 -0.00104 -0.00020 0.00120
F29 0.00032 0.00250 0.00085
F30 0.00006 -0.00012 0.00066
F31 -0.00090 0.00094 0.00004
F32 -0.00001 0.00235 -0.00076
F33 -0.00034 0.00108 0.00106
F34 0.00014 -0.00040 0.00180
F35 0.00063 0.00042 0.00001
F36 -0.00074 0.00089 -0.00095
S1 -0.04983 -0.10588 -0.15085
S2 -0.00664 0.00431 -0.01451
S3 -0.00797 0.01615 0.01387
S4 0.00965 -0.00423 0.05996
S5 0.06795 0.06779 0.03774
S6 -0.01933 0.01053 0.03022
Ca1 0.00059 0.00170 -0.00154
Ca2 -0.00054 0.00068 -0.00211
Ca3 0.00097 -0.00142 -0.00139
Ca4 0.00126 0.00135 0.00106
Ca5 -0.00024 -0.00137 0.00958
Ca6 -0.00001 0.00025 0.00005
Sc1 0.00123 -0.00289 0.00024
Sc2 -0.00112 -0.00129 -0.00095
Sc3 0.00099 0.00095 -0.00233
Sc4 0.00045 0.00181 -0.00059
Cr1 -0.00019 -0.00133 -0.00331
Cr2 0.00024 -0.00065 0.00131
Cr3 -0.00081 0.00083 -0.00189
Cr4 -0.00253 0.00039 -0.00115

S1 moved by -0.00208 -0.00369 -0.01439; energy -67663.687755
F1 -0.00070 -0.00026 0.00026
F2 0.00031 0.00088 -0.00109
F3 0.00059 0.00063 0.00064
F4 0.00004 0.00132 0.00021
F5 0.00038 0.00099 -0.00041
F6 0.00014 -0.00003 -0.00037
F7 -0.00004 -0.00061 -0.00024
F8 0.00084 0.00007 -0.00059
F9 -0.00030 0.00041 -0.00090
F10 -0.00089 -0.00118 0.00075
F11 -0.00078 -0.00030 0.00116
F12 -0.00631 -0.00563 -0.00355
F13 -0.00096 0.00019 -0.00066
F14 0.00074 0.00103 -0.00281
F15 0.00102 -0.00088 -0.00083
F16 0.00026 0.00073 -0.00135
F17 -0.00145 0.00117 0.00181
F18 0.00208 -0.00109 -0.00062
F19 0.00380 -0.00418 -0.00638
F20 -0.00004 -0.00027 0.00047
F21 -0.00028 0.00164 -0.00215
F22 0.00071 0.00030 0.00016
F23 -0.00024 -0.00167 -0.00023
F24 0.00062 0.00007 0.00027
F25 0.00083 -0.00092 0.00050
F26 -0.00031 -0.00019 0.00025
F27 0.00074 0.00062 -0.00051
F28 -0.00072 0.00011 0.00048
F29 -0.00033 -0.00148 -0.00142
F30 -0.00007 0.00002 0.00091
F31 -0.00120 0.00015 -0.00070
F32 -0.00087 -0.00138 0.00077
F33 -0.00005 0.00042 -0.00039
F34 0.00016 0.00013 0.00089
F35 -0.00042 -0.00093 -0.00098
F36 0.00005 0.00058 -0.00002
S1 0.04063 0.10012 0.15131
S2 0.00151 -0.00331 0.00877
S3 0.00625 -0.00951 -0.02033
S4 -0.00779 0.00706 -0.05488
S5 -0.05806 -0.06361 -0.03763
S6 0.02424 -0.01506 -0.02604
Ca1 0.00004 0.00074 0.00130
Ca2 -0.00027 -0.00069 0.00120
Ca3 0.00110 -0.00162 0.00017
Ca4 0.00071 -0.00017 -0.00164
Ca5 -0.00359 0.00033 -0.00756
Ca6 -0.00083 -0.00447 0.00257
Sc1 -0.00072 0.00165 -0.00078
Sc2 -0.00214 -0.00017 0.00316
Sc3 0.00113 -0.00047 0.00055
Sc4 0.00179 0.00128 -0.00018
Cr1 0.00201 0.00171 0.00152
Cr2 -0.00040 -0.00225 -0.00171
Cr3 -0.00102 -0.00151 -0.00245
Cr4 -0.00179 -0.00052 -0.00071

S2 moved by 0.01500 0.00000 0.00000; energy -67663.687858
F1 -0.00075 -0.00047 0.00050
F2 0.00027 0.00058 -0.00050
F3 0.00391 -0.00185 0.00177
F4 0.00030 0.00024 -0.00009
F5 0.00041 0.00072 -0.00008
F6 -0.00016 0.00063 0.00099
F7 0.00003 -0.00085 -0.00004
F8 0.00082 0.00016 0.00004
F9 0.00022 0.00040 0.00099
F10 0.00077 0.00030 0.00144
F11 -0.00041 -0.00029 0.00092
F12 0.00045 -0.00101 0.00059
F13 -0.00093 0.00006 -0.00047
F14 -0.00044 -0.00035 0.00039
F15 0.00015 -0.00010 0.00021
F16 0.00071 0.00018 -0.00078
F17 -0.00173 -0.00106 0.00102
F18 0.00180 0.00042 -0.00021
F19 0.00094 0.00117 -0.00105
F20 0.00036 -0.00303 0.00146
F21 0.00124 0.00103 -0.00105
F22 0.00273 0.00177 -0.00055
F23 -0.00025 -0.00182 0.00027
F24 0.00045 0.00038 0.00017
F25 0.00015 0.00024 0.00010
F26 0.00001 0.00041 -0.00020
F27 0.00079 0.00022 -0.00038
F28 -0.00106 -0.00011 0.00042
F29 0.00025 0.00028 -0.00131
F30 -0.00015 0.00013 0.00083
F31 -0.00113 0.00089 -0.00038
F32 -0.00051 -0.00007 0.00013
F33 -0.00012 0.00084 0.00023
F34 0.00012 0.00010 0.00116
F35 0.00003 -0.00029 -0.00044
F36 -0.00018 0.00074 -0.00032
S1 -0.00326 -0.00836 -0.00039
S2 -0.16017 0.00921 0.02007
S3 0.00377 0.00787 -0.03091
S4 0.08869 -0.04516 -0.03200
S5 0.01569 -0.00325 0.03838
S6 0.04815 0.04473 0.00267
Ca1 -0.00086 0.00223 -0.00010
Ca2 -0.00045 -0.00030 -0.00020
Ca3 0.00094 -0.00209 -0.00015
Ca4 0.00075 0.00009 -0.00098
Ca5 -0.00199 -0.00042 0.00152
Ca6 -0.00087 -0.00153 0.00157
Sc1 -0.00042 -0.00183 0.00049
Sc2 -0.00134 -0.00089 0.00098
Sc3 0.00093 0.00040 -0.00043
Sc4 0.00168 0.00175 -0.00067
Cr1 0.00136 -0.00060 -0.00081
Cr2 0.00007 -0.00147 -0.00070
Cr3 0.00062 -0.00081 -0.00313
Cr4 -0.00221 -0.00013 -0.00102

S2 moved by -0.01500 0.00000 0.00000; energy -67663.687908
F1 -0.00082 -0.00055 0.00068
F2 0.00032 0.00028 -0.00024
F3 -0.00385 0.00141 0.00058
F4 0.00036 0.00022 -0.00003
F5 0.00044 0.00075 -0.00017
F6 -0.00008 0.00046 0.00092
F7 0.00010 -0.00070 -0.00013
F8 0.00076 0.00032 0.00017
F9 0.00030 0.00017 0.00101
F10 -0.00252 -0.00243 0.00010
F11 -0.00006 -0.00011 0.00060
F12 0.00102 0.00001 0.00135
F13 -0.00096 -0.00005 -0.00040
F14 -0.00052 -0.00049 0.00043
F15 -0.00012 -0.00071 -0.00169
F16 0.00034 0.00045 -0.00060
F17 -0.00131 0.00096 0.00049
F18 0.00224 0.00026 -0.00048
F19 0.00069 0.00119 -0.00123
F20 -0.00038 0.00197 -0.00038
F21 0.00158 0.00088 -0.00044
F22 -0.00136 -0.00199 0.00110
F23 -0.00008 -0.00144 0.00028
F24 0.00057 -0.00005 0.00008
F25 0.00051 -0.00095 -0.00016
F26 -0.00034 -0.00008 0.00031
F27 0.00047 0.00019 -0.00056
F28 -0.00068 0.00005 0.00122
F29 -0.00027 0.00074 0.00075
F30 0.00016 -0.00022 0.00074
F31 -0.00097 0.00022 -0.00027
F32 -0.00034 0.00109 -0.00012
F33 -0.00027 0.00067 0.00046
F34 0.00016 -0.00035 0.00153
F35 0.00020 -0.00021 -0.00052
F36 -0.00052 0.00075 -0.00065
S1 -0.00091 0.00701 0.00381
S2 0.16060 -0.01642 -0.02481
S3 -0.00571 -0.00126 0.02471
S4 -0.09484 0.05231 0.03699
S5 -0.01130 0.00331 -0.04215
S6 -0.04069 -0.04587 0.00005
Ca1 0.00153 0.00026 -0.00010
Ca2 -0.00035 0.00029 -0.00073
Ca3 0.00111 -0.00098 -0.00107
Ca4 0.00118 0.00106 0.00043
Ca5 -0.00163 -0.00052 0.00111
Ca6 0.00002 -0.00278 0.00106
Sc1 0.00088 0.00053 -0.00106
Sc2 -0.00193 -0.00056 0.00124
Sc3 0.00117 0.00007 -0.00133
Sc4 0.00052 0.00135 -0.00013
Cr1 0.00048 0.00095 -0.00109
Cr2 -0.00025 -0.00148 0.00035
Cr3 -0.00235 0.00005 -0.00123
Cr4 -0.00210 -0.00003 -0.00082

S2 moved by 0.00099 0.01497 -0.00001; energy -67663.687681
F1 -0.00063 -0.00007 0.00074
F2 0.00022 0.00057 -0.00039
F3 -0.00165 0.00296 0.00123
F4 0.00005 0.00000 0.00030
F5 0.00038 0.00100 -0.00047
F6 -0.00027 0.00043 0.00109
F7 -0.00020 -0.00043 -0.00013
F8 0.00096 0.00041 -0.00008
F9 0.00035 0.00016 0.00122
F10 -0.00015 -0.00134 0.00177
F11 -0.00049 0.00021 0.00098
F12 0.00044 -0.00165 0.00064
F13 -0.00094 0.00027 -0.00047
F14 -0.00048 -0.00060 0.00051
F15 0.00075 0.00032 0.00162
F16 0.00048 0.00060 -0.00098
F17 -0.00077 0.00039 0.00013
F18 0.00154 -0.00017 -0.00034
F19 0.00104 0.00116 -0.00093
F20 -0.00214 0.00297 -0.00082
F21 0.00122 0.00085 -0.00142
F22 0.00134 0.00135 -0.00054
F23 -0.00019 -0.00160 -0.00004
F24 0.00054 0.00042 0.00008
F25 0.00052 0.00120 0.00047
F26 -0.00016 0.00059 -0.00052
F27 0.00070 0.00069 -0.00066
F28 -0.00085 0.00147 -0.00056
F29 -0.00170 0.00020 0.00023
F30 -0.00007 0.00039 0.00067
F31 -0.00114 0.00059 -0.00021
F32 -0.00007 0.00062 0.00014
F33 -0.00017 0.00080 0.00044
F34 0.00013 0.00007 0.00148
F35 -0.00008 -0.00051 -0.00053
F36 -0.00008 0.00135 -0.00021
S1 -0.00974 -0.00273 0.00710
S2 -0.00200 -0.18885 0.02952
S3 0.00424 0.00274 -0.05173
S4 -0.05397 0.05191 0.01560
S5 -0.00925 0.01227 -0.01908
S6 0.07284 0.11495 0.01396
Ca1 0.00172 0.00133 0.00138
Ca2 -0.00053 -0.00029 -0.00039
Ca3 0.00096 -0.00149 -0.00152
Ca4 0.00154 0.00023 0.00338
Ca5 -0.00239 0.00026 0.00151
Ca6 -0.00089 -0.00210 0.00105
Sc1 -0.00086 -0.00045 -0.00001
Sc2 -0.00085 -0.00051 0.00130
Sc3 0.00071 -0.00076 0.00011
Sc4 0.00207 0.00221 -0.00127
Cr1 0.00183 0.00031 -0.00253
Cr2 -0.00024 -0.00235 0.00001
Cr3 -0.00138 -0.00104 -0.00213
Cr4 -0.00206 -0.00129 -0.00070

S2 moved by -0.00099 -0.01497 0.00001; energy -67663.687706
F1 -0.00095 -0.00097 0.00044
F2 0.00036 0.00027 -0.00034
F3 0.00155 -0.00335 0.00109
F4 0.00059 0.00044 -0.00040
F5 0.00048 0.00044 0.00025
F6 0.00003 0.00065 0.00082
F7 0.00033 -0.00112 -0.00004
F8 0.00062 0.00007 0.00030
F9 0.00016 0.00041 0.00078
F10 -0.00157 -0.00078 -0.00026
F11 0.00003 -0.00063 0.00052
F12 0.00103 0.00068 0.00129
F13 -0.00096 -0.00027 -0.00039
F14 -0.00048 -0.00026 0.00032
F15 -0.00075 -0.00113 -0.00319
F16 0.00057 0.00003 -0.00038
F17 -0.00228 -0.00051 0.00136
F18 0.00251 0.00087 -0.00033
F19 0.00057 0.00124 -0.00135
F20 0.00226 -0.00423 0.00192
F21 0.00161 0.00105 -0.00005
F22 0.00000 -0.00160 0.00112
F23 -0.00013 -0.00164 0.00060
F24 0.00050 -0.00015 0.00017
F25 0.00010 -0.00193 -0.00054
F26 -0.00018 -0.00032 0.00067
F27 0.00057 -0.00029 -0.00026
F28 -0.00091 -0.00158 0.00232
F29 0.00170 0.00076 -0.00081
F30 0.00007 -0.00050 0.00091
F31 -0.00096 0.00050 -0.00044
F32 -0.00078 0.00034 -0.00014
F33 -0.00023 0.00069 0.00024
F34 0.00016 -0.00036 0.00123
F35 0.00032 0.00003 -0.00043
F36 -0.00063 0.00010 -0.00079
S1 0.00550 0.00134 -0.00353
S2 -0.00607 0.18358 -0.03224
S3 -0.00613 0.00402 0.04514
S4 0.05359 -0.04876 -0.01141
S5 0.01388 -0.01232 0.01574
S6 -0.06268 -0.11369 -0.01247
Ca1 -0.00109 0.00104 -0.00170
Ca2 -0.00027 0.00031 -0.00056
Ca3 0.00111 -0.00151 0.00029
Ca4 0.00038 0.00089 -0.00402
Ca5 -0.00125 -0.00123 0.00109
Ca6 0.00005 -0.00224 0.00163
Sc1 0.00131 -0.00075 -0.00057
Sc2 -0.00242 -0.00092 0.00089
Sc3 0.00142 0.00124 -0.00194
Sc4 0.00012 0.00084 0.00051
Cr1 0.00003 0.00007 0.00068
Cr2 0.00006 -0.00051 -0.00038
Cr3 -0.00041 0.00048 -0.00222
Cr4 -0.00226 0.00117 -0.00115

S2 moved by 0.00208 0.00369 0.01439; energy -67663.688541
F1 -0.00071 -0.00025 0.00066
F2 0.00027 0.00060 -0.00011
F3 -0.00104 0.00051 0.00125
F4 0.00034 0.00038 0.00031
F5 0.00044 0.00067 -0.00005
F6 -0.00045 0.00105 0.00216
F7 0.00010 -0.00093 0.00009
F8 0.00074 0.00014 0.00020
F9 0.00056 0.00057 0.00188
F10 0.00082 0.00106 0.00261
F11 -0.00026 -0.00025 0.00058
F12 0.00034 -0.00100 0.00127
F13 -0.00095 0.00000 -0.00023
F14 -0.00041 -0.00020 0.00077
F15 0.00078 0.00071 0.00125
F16 0.00100 -0.00006 -0.00078
F17 -0.00160 -0.00023 0.00047
F18 0.00191 0.00028 -0.00004
F19 0.00109 0.00084 -0.00091
F20 0.00063 -0.00099 0.00141
F21 0.00146 0.00152 -0.00026
F22 0.00085 0.00042 0.00132
F23 -0.00026 -0.00200 0.00055
F24 0.00035 0.00119 0.00010
F25 0.00062 0.00197 0.00039
F26 -0.00002 0.00095 -0.00035
F27 0.00056 -0.00017 -0.00042
F28 -0.00086 -0.00064 0.00046
F29 -0.00075 0.00111 0.00019
F30 0.00010 -0.00035 0.00073
F31 -0.00114 0.00169 -0.00004
F32 -0.00090 0.00028 -0.00148
F33 -0.00016 0.00131 0.00071
F34 0.00017 0.00031 0.00132
F35 -0.00010 -0.00041 0.00017
F36 -0.00032 0.00073 -0.00065
S1 -0.00344 -0.00455 -0.00835
S2 -0.00031 -0.01517 -0.06856
S3 -0.00652 -0.01899 0.00698
S4 -0.02157 0.02248 0.02495
S5 0.01810 -0.01344 0.01033
S6 0.01248 0.02603 0.02555
Ca1 0.00001 0.00425 0.00120
Ca2 -0.00044 -0.00069 -0.00122
Ca3 0.00121 -0.00317 -0.00079
Ca4 0.00157 0.00333 0.00271
Ca5 -0.00185 -0.00056 0.00066
Ca6 -0.00068 -0.00231 0.00132
Sc1 -0.00021 -0.00378 0.00092
Sc2 -0.00177 -0.00152 -0.00063
Sc3 0.00082 0.00073 -0.00063
Sc4 0.00142 0.00177 -0.00221
Cr1 0.00148 -0.00244 -0.00347
Cr2 0.00009 -0.00094 0.00038
Cr3 -0.00119 -0.00231 -0.00356
Cr4 -0.00221 0.00046 -0.00112

S2 moved by -0.00208 -0.00369 -0.01439; energy -67663.688631
F1 -0.00086 -0.00077 0.00053
F2 0.00032 0.00024 -0.00061
F3 0.00084 -0.00084 0.00114
F4 0.00031 0.00007 -0.00042
F5 0.00042 0.00079 -0.00019
F6 0.00022 0.00003 -0.00025
F7 0.00003 -0.00062 -0.00026
F8 0.00084 0.00034 0.00002
F9 -0.00005 0.00000 0.00012
F10 -0.00247 -0.00314 -0.00107
F11 -0.00022 -0.00015 0.00093
F12 0.00111 0.00001 0.00068
F13 -0.00094 0.00000 -0.00063
F14 -0.00055 -0.00065 0.00005
F15 -0.00077 -0.00154 -0.00278
F16 0.00006 0.00070 -0.00059
F17 -0.00141 0.00014 0.00099
F18 0.00214 0.00040 -0.00063
F19 0.00054 0.00153 -0.00137
F20 -0.00056 -0.00019 -0.00039
F21 0.00137 0.00038 -0.00120
F22 0.00050 -0.00061 -0.00078
F23 -0.00007 -0.00125 0.00001
F24 0.00069 -0.00092 0.00014
F25 -0.00001 -0.00274 -0.00047
F26 -0.00033 -0.00066 0.00046
F27 0.00071 0.00057 -0.00051
F28 -0.00090 0.00057 0.00124
F29 0.00078 -0.00010 -0.00074
F30 -0.00010 0.00025 0.00084
F31 -0.00096 -0.00060 -0.00061
F32 0.00005 0.00071 0.00146
F33 -0.00023 0.00018 -0.00001
F34 0.00012 -0.00059 0.00140
F35 0.00033 -0.00008 -0.00112
F36 -0.00037 0.00075 -0.00034
S1 -0.00061 0.00304 0.01179
S2 -0.00523 0.01719 0.06283
S3 0.00479 0.02581 -0.01293
S4 0.02384 -0.02060 -0.02076
S5 -0.01354 0.01374 -0.01365
S6 -0.00786 -0.03130 -0.02179
Ca1 0.00070 -0.00184 -0.00138
Ca2 -0.00037 0.00071 0.00025
Ca3 0.00085 0.00018 -0.00050
Ca4 0.00037 -0.00231 -0.00316
Ca5 -0.00176 -0.00041 0.00195
Ca6 -0.00015 -0.00202 0.00132
Sc1 0.00070 0.00252 -0.00150
Sc2 -0.00152 0.00009 0.00281
Sc3 0.00130 -0.00026 -0.00116
Sc4 0.00077 0.00131 0.00140
Cr1 0.00034 0.00284 0.00163
Cr2 -0.00027 -0.00197 -0.00073
Cr3 -0.00065 0.00169 -0.00078
Cr4 -0.00210 -0.00061 -0.00073

S3 moved by 0.01500 0.00000 0.00000; energy -67663.687863
F1 -0.00082 -0.00051 0.00074
F2 0.00017 0.00045 -0.00032
F3 0.00024 -0.00182 0.00135
F4 0.00038 0.00004 -0.00015
F5 0.00041 0.00094 -0.00026
F6 -0.00048 0.00071 0.00152
F7 0.00000 -0.00053 0.00000
F8 0.00078 0.00053 0.00037
F9 0.00072 0.00019 0.00175
F10 -0.00106 0.00049 0.00408
F11 -0.00009 0.00013 0.00070
F12 0.00093 -0.00079 0.00205
F13 -0.00090 0.00003 -0.00021
F14 -0.00125 -0.00123 0.00191
F15 -0.00039 0.00022 -0.00079
F16 0.00079 0.00025 -0.00038
F17 -0.00178 0.00079 -0.00054
F18 0.00074 -0.00007 0.00136
F19 0.00043 0.00236 -0.00036
F20 0.00004 -0.00078 0.00029
F21 0.00248 0.00138 -0.00292
F22 0.00073 -0.00011 0.00016
F23 -0.00022 -0.00134 0.00074
F24 0.00051 0.00033 0.00000
F25 0.00067 0.00025 0.00039
F26 -0.00004 0.00046 -0.00006
F27 0.00029 0.00026 -0.00068
F28 -0.00109 -0.00003 0.00105
F29 0.00003 -0.00032 -0.00058
F30 0.00042 -0.00049 0.00086
F31 -0.00107 0.00098 -0.00020
F32 -0.00068 0.00092 -0.00038
F33 -0.00015 0.00086 0.00067
F34 0.00019 -0.00022 0.00140
F35 0.00022 -0.00006 0.00032
F36 -0.00042 0.00132 -0.00054
S1 0.08776 -0.06528 -0.00289
S2 0.00235 0.00539 -0.01063
S3 -0.16350 0.06360 -0.01321
S4 -0.00564 0.00276 -0.01262
S5 0.05488 0.01053 0.01947
S6 0.02397 -0.01166 0.01549
Ca1 0.00050 0.00191 -0.00191
Ca2 -0.00092 0.00002 -0.00108
Ca3 0.00116 -0.00160 -0.00079
Ca4 0.00112 0.00015 0.00075
Ca5 -0.00454 -0.00096 -0.00169
Ca6 -0.00029 -0.00506 0.00072
Sc1 -0.00035 -0.00171 -0.00106
Sc2 0.00219 0.00004 0.00275
Sc3 0.00112 -0.00006 -0.00148
Sc4 0.00200 0.00114 -0.00183
Cr1 0.00126 -0.00179 -0.00205
Cr2 -0.00013 -0.00301 0.00056
Cr3 -0.00136 0.00033 -0.00088
Cr4 -0.00209 -0.00034 -0.00102

S3 moved by -0.01500 0.00000 0.00000; energy -67663.687933
F1 -0.00075 -0.00052 0.00044
F2 0.00040 0.00039 -0.00042
F3 -0.00043 0.00145 0.00095
F4 0.00018 0.00042 -0.00001
F5 0.00044 0.00052 0.00002
F6 0.00023 0.00037 0.00040
F7 0.00013 -0.00102 -0.00017
F8 0.00080 -0.00004 -0.00014
F9 -0.00019 0.00037 0.00026
F10 -0.00065 -0.00263 -0.00254
F11 -0.00038 -0.00053 0.00082
F12 0.00055 -0.00020 -0.00009
F13 -0.00099 -0.00002 -0.00066
F14 0.00028 0.00036 -0.00106
F15 0.00042 -0.00104 -0.00071
F16 0.00027 0.00038 -0.00099
F17 -0.00124 -0.00087 0.00201
F18 0.00330 0.00077 -0.00204
F19 0.00119 0.00003 -0.00192
F20 0.00000 -0.00031 0.00077
F21 0.00029 0.00052 0.00137
F22 0.00069 0.00000 0.00035
F23 -0.00010 -0.00190 -0.00018
F24 0.00052 -0.00004 0.00024
F25 -0.00004 -0.00100 -0.00048
F26 -0.00030 -0.00015 0.00018
F27 0.00098 0.00014 -0.00024
F28 -0.00068 -0.00006 0.00065
F29 -0.00004 0.00136 0.00003
F30 -0.00042 0.00041 0.00070
F31 -0.00103 0.00012 -0.00044
F32 -0.00021 0.00008 0.00039
F33 -0.00025 0.00064 0.00002
F34 0.00011 -0.00005 0.00129
F35 0.00001 -0.00043 -0.00127
F36 -0.00028 0.00016 -0.00044
S1 -0.08448 0.05917 0.00491
S2 -0.00713 -0.00439 0.00502
S3 0.15341 -0.05215 0.00893
S4 0.00736 -0.00015 0.01692
S5 -0.04927 -0.01058 -0.02247
S6 -0.01934 0.00671 -0.01226
Ca1 0.00011 0.00052 0.00163
Ca2 0.00010 -0.00002 0.00015
Ca3 0.00091 -0.00144 -0.00044
Ca4 0.00086 0.00103 -0.00128
Ca5 0.00083 0.00004 0.00432
Ca6 -0.00055 0.00069 0.00190
Sc1 0.00086 0.00043 0.00049
Sc2 -0.00536 -0.00144 -0.00062
Sc3 0.00101 0.00053 -0.00032
Sc4 0.00021 0.00191 0.00104
Cr1 0.00054 0.00214 0.00018
Cr2 0.00000 0.00009 -0.00091
Cr3 -0.00046 -0.00098 -0.00345
Cr4 -0.00224 0.00018 -0.00083

S3 moved by 0.00099 0.01497 -0.00001; energy -67663.688573
F1 -0.00077 -0.00035 0.00078
F2 0.00043 0.00070 -0.00015
F3 -0.00003 -0.00042 0.00130
F4 0.00072 0.00140 0.00084
F5 0.00055 0.00044 0.00035
F6 -0.00015 0.00095 0.00145
F7 0.00028 -0.00143 0.00013
F8 0.00065 0.00006 0.00038
F9 0.00040 0.00055 0.00131
F10 -0.00014 -0.00152 0.00261
F11 -0.00008 -0.00053 0.00042
F12 0.00015 0.00204 0.00326
F13 -0.00104 -0.00020 -0.00005
F14 -0.00045 0.00041 0.00009
F15 -0.00121 -0.00003 -0.00036
F16 0.00083 0.00007 -0.00054
F17 -0.00130 -0.00006 0.00012
F18 0.00291 -0.00019 -0.00120
F19 0.00054 0.00055 -0.00008
F20 0.00014 -0.00074 0.00074
F21 0.00201 0.00281 -0.00038
F22 0.00084 0.00012 0.00054
F23 -0.00038 -0.00195 0.00029
F24 0.00049 0.00033 -0.00004
F25 0.00063 0.00005 -0.00033
F26 -0.00015 0.00035 -0.00025
F27 0.00078 0.00006 -0.00055
F28 -0.00105 0.00015 0.00056
F29 -0.00081 0.00251 0.00032
F30 -0.00034 -0.00033 0.00080
F31 -0.00099 0.00116 -0.00018
F32 -0.00012 -0.00018 -0.00122
F33 -0.00029 0.00104 0.00043
F34 0.00016 -0.00008 0.00148
F35 0.00002 -0.00067 -0.00036
F36 -0.00039 0.00031 -0.00074
S1 -0.05249 0.05990 0.00628
S2 0.00224 -0.00008 -0.02711
S3 0.04539 -0.07489 0.00915
S4 -0.00539 0.00771 0.00236
S5 0.00357 -0.01803 0.00035
S6 0.00928 0.02186 0.00110
Ca1 0.00074 0.00236 -0.00046
Ca2 -0.00022 -0.00048 -0.00135
Ca3 0.00114 -0.00211 -0.00087
Ca4 0.00127 0.00149 0.00049
Ca5 -0.00192 -0.00014 0.00321
Ca6 -0.00203 -0.00314 0.00132
Sc1 0.00072 -0.00188 0.00155
Sc2 -0.00326 -0.00429 0.00065
Sc3 0.00091 0.00065 -0.00132
Sc4 0.00185 0.00404 -0.00094
Cr1 0.00002 -0.00161 -0.00233
Cr2 -0.00155 0.00008 -0.00035
Cr3 -0.00120 -0.00010 -0.00222
Cr4 -0.00171 0.00128 -0.00129

S3 moved by -0.00099 -0.01497 0.00001; energy -67663.688477
F1 -0.00080 -0.00068 0.00040
F2 0.00015 0.00016 -0.00059
F3 -0.00018 0.00003 0.00100
F4 -0.00012 -0.00085 -0.00095
F5 0.00031 0.00101 -0.00058
F6 -0.00009 0.00012 0.00045
F7 -0.00014 -0.00013 -0.00030
F8 0.00092 0.00041 -0.00015
F9 0.00011 0.00002 0.00068
F10 -0.00161 -0.00063 -0.00112
F11 -0.00039 0.00012 0.00109
F12 0.00133 -0.00316 -0.00144
F13 -0.00085 0.00021 -0.00080
F14 -0.00051 -0.00125 0.00072
F15 0.00126 -0.00079 -0.00113
F16 0.00022 0.00056 -0.00082
F17 -0.00172 -0.00004 0.00138
F18 0.00117 0.00084 0.00053
F19 0.00109 0.00181 -0.00221
F20 -0.00011 -0.00035 0.00033
F21 0.00082 -0.00088 -0.00119
F22 0.00059 -0.00023 -0.00002
F23 0.00006 -0.00131 0.00027
F24 0.00054 -0.00004 0.00028
F25 -0.00001 -0.00081 0.00024
F26 -0.00019 -0.00005 0.00036
F27 0.00048 0.00034 -0.00038
F28 -0.00072 -0.00024 0.00112
F29 0.00082 -0.00148 -0.00088
F30 0.00034 0.00022 0.00078
F31 -0.00111 -0.00006 -0.00047
F32 -0.00072 0.00118 0.00120
F33 -0.00011 0.00046 0.00025
F34 0.00014 -0.00019 0.00121
F35 0.00021 0.00018 -0.00060
F36 -0.00030 0.00115 -0.00024
S1 0.05012 -0.06134 -0.00310
S2 -0.00751 0.00114 0.02137
S3 -0.04902 0.08126 -0.01353
S4 0.00701 -0.00514 0.00224
S5 0.00084 0.01793 -0.00390
S6 -0.00385 -0.02627 0.00156
Ca1 -0.00010 0.00006 0.00019
Ca2 -0.00059 0.00046 0.00042
Ca3 0.00094 -0.00093 -0.00035
Ca4 0.00069 -0.00029 -0.00103
Ca5 -0.00168 -0.00077 -0.00059
Ca6 0.00122 -0.00115 0.00132
Sc1 -0.00023 0.00060 -0.00209
Sc2 0.00004 0.00283 0.00164
Sc3 0.00122 -0.00017 -0.00048
Sc4 0.00030 -0.00095 0.00014
Cr1 0.00180 0.00200 0.00050
Cr2 0.00132 -0.00301 -0.00005
Cr3 -0.00063 -0.00054 -0.00212
Cr4 -0.00258 -0.00138 -0.00059

S3 moved by 0.00208 0.00369 0.01439; energy -67663.687345
F1 -0.00085 -0.00045 0.00072
F2 0.00016 0.00081 -0.00067
F3 0.00012 0.00128 -0.00015
F4 0.00049 0.00123 0.00079
F5 0.00049 0.00065 0.00048
F6 -0.00024 0.00045 0.00062
F7 0.00029 -0.00089 0.00011
F8 0.00057 0.00024 0.00043
F9 0.00029 0.00027 0.00074
F10 -0.00002 -0.00070 0.00501
F11 -0.00017 -0.00032 0.00064
F12 0.00039 0.00440 0.00382
F13 -0.00094 0.00030 0.00009
F14 -0.00037 -0.00062 0.00029
F15 0.00037 -0.00094 -0.00139
F16 0.00056 0.00024 -0.00049
F17 -0.00194 0.00016 0.00060
F18 0.00323 0.00020 0.00228
F19 0.00040 0.00201 -0.00038
F20 0.00045 -0.00087 0.00043
F21 0.00038 0.00071 0.00226
F22 -0.00015 -0.00094 0.00033
F23 -0.00018 -0.00146 0.00076
F24 0.00060 -0.00015 -0.00003
F25 0.00076 0.00013 -0.00042
F26 -0.00022 -0.00040 -0.00015
F27 0.00041 -0.00013 -0.00021
F28 -0.00095 -0.00034 0.00154
F29 -0.00080 -0.00024 -0.00203
F30 0.00022 -0.00081 0.00118
F31 -0.00110 0.00074 -0.00053
F32 0.00013 -0.00061 0.00018
F33 -0.00014 0.00046 -0.00016
F34 0.00023 0.00002 0.00112
F35 0.00009 -0.00040 0.00023
F36 -0.00039 0.00050 -0.00050
S1 0.00737 0.00766 0.01742
S2 -0.02776 -0.04428 0.01569
S3 -0.01869 0.00352 -0.24022
S4 0.01362 0.00422 -0.00152
S5 0.00278 -0.00853 -0.00041
S6 0.02212 0.03305 0.19336
Ca1 -0.00066 0.00191 -0.00053
Ca2 -0.00080 -0.00070 0.00007
Ca3 0.00103 -0.00091 -0.00042
Ca4 0.00099 0.00207 0.00060
Ca5 -0.00319 0.00213 0.00169
Ca6 0.00043 -0.00245 0.00167
Sc1 -0.00092 0.00082 0.00149
Sc2 0.00134 -0.00068 0.00259
Sc3 0.00133 0.00019 -0.00216
Sc4 0.00034 0.00153 -0.00128
Cr1 0.00156 -0.00197 0.00000
Cr2 -0.00053 -0.00180 -0.00198
Cr3 -0.00043 -0.00105 -0.00176
Cr4 -0.00192 0.00071 -0.00188

S3 moved by -0.00208 -0.00369 -0.01439; energy -67663.687480
F1 -0.00072 -0.00059 0.00046
F2 0.00043 0.00002 -0.00006
F3 -0.00033 -0.00161 0.00243
F4 0.00017 -0.00078 -0.00091
F5 0.00036 0.00080 -0.00071
F6 0.00001 0.00063 0.00128
F7 -0.00015 -0.00069 -0.00028
F8 0.00100 0.00022 -0.00022
F9 0.00021 0.00030 0.00124
F10 -0.00169 -0.00142 -0.00347
F11 -0.00030 -0.00011 0.00088
F12 0.00104 -0.00559 -0.00196
F13 -0.00095 -0.00030 -0.00096
F14 -0.00059 -0.00022 0.00052
F15 -0.00031 0.00010 -0.00010
F16 0.00049 0.00039 -0.00089
F17 -0.00109 -0.00027 0.00093
F18 0.00079 0.00050 -0.00307
F19 0.00124 0.00032 -0.00197
F20 -0.00041 -0.00023 0.00065
F21 0.00245 0.00123 -0.00396
F22 0.00155 0.00079 0.00020
F23 -0.00014 -0.00180 -0.00022
F24 0.00043 0.00042 0.00029
F25 -0.00017 -0.00089 0.00032
F26 -0.00012 0.00067 0.00028
F27 0.00085 0.00052 -0.00071
F28 -0.00080 0.00025 0.00016
F29 0.00081 0.00121 0.00142
F30 -0.00021 0.00069 0.00041
F31 -0.00100 0.00034 -0.00012
F32 -0.00096 0.00161 -0.00015
F33 -0.00025 0.00102 0.00084
F34 0.00007 -0.00030 0.00158
F35 0.00015 -0.00009 -0.00122
F36 -0.00030 0.00095 -0.00048
S1 -0.01141 -0.00942 -0.01421
S2 0.02206 0.04442 -0.02105
S3 0.01801 0.00487 0.21947
S4 -0.01182 -0.00157 0.00605
S5 0.00176 0.00868 -0.00314
S6 -0.01777 -0.03838 -0.17444
Ca1 0.00128 0.00050 0.00028
Ca2 0.00001 0.00073 -0.00102
Ca3 0.00103 -0.00209 -0.00081
Ca4 0.00097 -0.00085 -0.00114
Ca5 -0.00037 -0.00316 0.00100
Ca6 -0.00125 -0.00176 0.00095
Sc1 0.00137 -0.00202 -0.00207
Sc2 -0.00474 -0.00076 -0.00042
Sc3 0.00080 0.00031 0.00037
Sc4 0.00183 0.00156 0.00054
Cr1 0.00030 0.00235 -0.00178
Cr2 0.00035 -0.00111 0.00161
Cr3 -0.00137 0.00040 -0.00262
Cr4 -0.00239 -0.00081 0.00001

S4 moved by 0.01500 0.00000 0.00000; energy -67663.687817
F1 -0.00063 -0.00027 0.00049
F2 0.00039 0.00074 -0.00071
F3 -0.00008 0.00361 -0.00294
F4 0.00048 0.00223 -0.00186
F5 0.00035 0.00114 -0.00056
F6 -0.00016 0.00045 0.00082
F7 -0.00001 -0.00067 -0.00008
F8 0.00085 0.00031 0.00008
F9 0.00040 0.00024 0.00115
F10 -0.00255 -0.00212 0.00106
F11 -0.00033 0.00013 0.00103
F12 0.00054 -0.00082 0.00113
F13 -0.00094 0.00012 -0.00042
F14 -0.00073 -0.00045 0.00026
F15 0.00035 -0.00011 0.00066
F16 0.00078 0.00003 -0.00021
F17 -0.00085 0.00110 0.00063
F18 0.00221 -0.00049 -0.00088
F19 0.00099 0.00066 -0.00130
F20 -0.00032 -0.00028 0.00039
F21 0.00179 0.00100 -0.00079
F22 0.00121 -0.00001 0.00004
F23 -0.00019 -0.00169 -0.00022
F24 0.00042 0.00057 0.00008
F25 0.00207 -0.00262 -0.00001
F26 0.00004 0.00075 -0.00010
F27 0.00038 0.00024 -0.00046
F28 -0.00066 0.00075 -0.00039
F29 0.00040 0.00086 0.00034
F30 0.00030 0.00020 0.00069
F31 -0.00105 0.00082 -0.00033
F32 -0.00067 0.00108 -0.00039
F33 -0.00014 0.00098 0.00047
F34 0.00004 0.00001 0.00120
F35 -0.00003 -0.00049 -0.00044
F36 -0.00030 0.00143 -0.00028
S1 0.00393 0.00073 0.00959
S2 0.09307 -0.06205 -0.02455
S3 -0.00747 -0.00248 0.01267
S4 -0.17150 0.04796 0.03798
S5 0.02051 -0.00496 -0.01831
S6 0.05566 0.02108 -0.01408
Ca1 0.00484 0.00185 0.00069
Ca2 -0.00042 -0.00034 -0.00033
Ca3 0.00101 -0.00259 -0.00033
Ca4 0.00087 -0.00221 -0.00039
Ca5 -0.00178 -0.00027 0.00123
Ca6 -0.00057 -0.00210 0.00051
Sc1 -0.00009 -0.00204 -0.00100
Sc2 -0.00204 -0.00075 0.00300
Sc3 0.00015 -0.00009 0.00009
Sc4 0.00124 0.00267 -0.00100
Cr1 0.00108 -0.00037 -0.00179
Cr2 0.00033 -0.00327 -0.00012
Cr3 -0.00073 0.00037 -0.00109
Cr4 -0.00225 -0.00063 -0.00095

S4 moved by -0.01500 0.00000 0.00000; energy -67663.687835
F1 -0.00094 -0.00077 0.00069
F2 0.00020 0.00011 -0.00003
F3 -0.00015 -0.00402 0.00536
F4 0.00020 -0.00174 0.00169
F5 0.00050 0.00033 0.00031
F6 -0.00008 0.00062 0.00108
F7 0.00014 -0.00088 -0.00009
F8 0.00073 0.00018 0.00013
F9 0.00010 0.00033 0.00085
F10 0.00074 -0.00010 0.00044
F11 -0.00014 -0.00053 0.00049
F12 0.00092 -0.00018 0.00082
F13 -0.00096 -0.00011 -0.00046
F14 -0.00023 -0.00039 0.00055
F15 -0.00032 -0.00070 -0.00214
F16 0.00026 0.00059 -0.00115
F17 -0.00217 -0.00121 0.00088
F18 0.00185 0.00117 0.00019
F19 0.00064 0.00170 -0.00097
F20 0.00035 -0.00081 0.00068
F21 0.00104 0.00091 -0.00068
F22 0.00022 -0.00010 0.00047
F23 -0.00013 -0.00156 0.00077
F24 0.00061 -0.00026 0.00018
F25 -0.00144 0.00198 -0.00003
F26 -0.00036 -0.00044 0.00021
F27 0.00088 0.00018 -0.00047
F28 -0.00109 -0.00082 0.00205
F29 -0.00038 0.00014 -0.00091
F30 -0.00029 -0.00029 0.00088
F31 -0.00106 0.00028 -0.00031
F32 -0.00016 -0.00006 0.00041
F33 -0.00025 0.00052 0.00022
F34 0.00025 -0.00027 0.00149
F35 0.00026 -0.00002 -0.00053
F36 -0.00040 0.00007 -0.00070
S1 -0.00779 -0.00194 -0.00617
S2 -0.09045 0.05807 0.01848
S3 0.00552 0.00908 -0.01869
S4 0.16452 -0.04052 -0.03327
S5 -0.01643 0.00446 0.01511
S6 -0.04933 -0.02541 0.01759
Ca1 -0.00417 0.00057 -0.00085
Ca2 -0.00038 0.00033 -0.00060
Ca3 0.00105 -0.00047 -0.00089
Ca4 0.00108 0.00334 -0.00016
Ca5 -0.00183 -0.00068 0.00141
Ca6 -0.00028 -0.00222 0.00212
Sc1 0.00052 0.00075 0.00041
Sc2 -0.00126 -0.00069 -0.00076
Sc3 0.00195 0.00057 -0.00186
Sc4 0.00095 0.00043 0.00020
Cr1 0.00081 0.00079 -0.00007
Cr2 -0.00052 0.00029 -0.00023
Cr3 -0.00105 -0.00108 -0.00329
Cr4 -0.00206 0.00047 -0.00089

S4 moved by 0.00099 0.01497 -0.00001; energy -67663.688475
F1 -0.00085 -0.00082 0.00053
F2 0.00035 0.00023 -0.00054
F3 0.00561 0.00147 -0.00297
F4 0.00115 0.00039 -0.00216
F5 0.00043 0.00083 -0.00020
F6 0.00014 0.00021 0.00025
F7 0.00000 -0.00062 -0.00010
F8 0.00076 0.00025 0.00010
F9 0.00049 -0.00013 0.00035
F10 0.00000 0.00041 0.00048
F11 -0.00037 -0.00008 0.00104
F12 -0.00020 -0.00073 0.00022
F13 -0.00096 -0.00007 -0.00051
F14 -0.00068 -0.00069 0.00018
F15 0.00027 -0.00045 -0.00088
F16 0.00062 0.00051 -0.00026
F17 -0.00066 0.00169 0.00139
F18 0.00211 0.00049 -0.00014
F19 0.00079 0.00143 -0.00149
F20 -0.00113 0.00060 -0.00031
F21 0.00165 0.00059 -0.00082
F22 0.00089 -0.00049 0.00000
F23 -0.00014 -0.00137 0.00035
F24 0.00059 -0.00077 0.00007
F25 -0.00320 0.00068 0.00035
F26 -0.00022 -0.00017 0.00022
F27 0.00047 0.00048 -0.00050
F28 -0.00089 -0.00037 0.00115
F29 0.00118 0.00047 0.00010
F30 0.00010 0.00009 0.00082
F31 -0.00088 -0.00009 -0.00052
F32 -0.00047 0.00089 0.00123
F33 -0.00029 0.00034 0.00020
F34 0.00000 -0.00056 0.00144
F35 0.00031 0.00012 -0.00070
F36 -0.00025 0.00096 -0.00028
S1 -0.01003 -0.02284 0.00343
S2 -0.04421 0.04983 0.01143
S3 -0.00003 0.00929 -0.00087
S4 0.03324 -0.08509 0.05177
S5 0.01418 0.06185 -0.05394
S6 0.00310 -0.01912 -0.00768
Ca1 0.00031 -0.00003 -0.00208
Ca2 -0.00034 0.00074 -0.00012
Ca3 0.00077 -0.00074 -0.00027
Ca4 -0.00003 -0.00007 -0.00070
Ca5 -0.00188 -0.00085 0.00194
Ca6 -0.00055 -0.00119 0.00124
Sc1 0.00241 0.00025 -0.00199
Sc2 -0.00191 0.00054 0.00234
Sc3 0.00103 0.00025 -0.00124
Sc4 0.00123 0.00093 -0.00019
Cr1 -0.00136 0.00135 0.00084
Cr2 -0.00037 -0.00287 -0.00029
Cr3 -0.00009 0.00241 -0.00075
Cr4 -0.00202 -0.00039 -0.00097

S4 moved by -0.00099 -0.01497 0.00001; energy -67663.688434
F1 -0.00073 -0.00023 0.00065
F2 0.00024 0.00061 -0.00019
F3 -0.00580 -0.00183 0.00531
F4 -0.00050 0.00007 0.00204
F5 0.00043 0.00061 -0.00003
F6 -0.00037 0.00087 0.00164
F7 0.00014 -0.00094 -0.00006
F8 0.00082 0.00023 0.00012
F9 0.00004 0.00070 0.00163
F10 -0.00176 -0.00247 0.00105
F11 -0.00010 -0.00034 0.00047
F12 0.00167 -0.00025 0.00171
F13 -0.00094 0.00007 -0.00036
F14 -0.00029 -0.00017 0.00064
F15 -0.00026 -0.00035 -0.00063
F16 0.00043 0.00010 -0.00110
F17 -0.00242 -0.00191 0.00008
F18 0.00194 0.00020 -0.00055
F19 0.00083 0.00097 -0.00079
F20 0.00118 -0.00172 0.00140
F21 0.00119 0.00130 -0.00065
F22 0.00051 0.00034 0.00054
F23 -0.00019 -0.00188 0.00022
F24 0.00044 0.00105 0.00019
F25 0.00375 -0.00140 -0.00042
F26 -0.00013 0.00045 -0.00009
F27 0.00080 -0.00008 -0.00043
F28 -0.00088 0.00026 0.00056
F29 -0.00118 0.00056 -0.00063
F30 -0.00010 -0.00019 0.00076
F31 -0.00121 0.00117 -0.00014
F32 -0.00040 0.00008 -0.00123
F33 -0.00011 0.00114 0.00048
F34 0.00030 0.00029 0.00126
F35 -0.00008 -0.00060 -0.00025
F36 -0.00045 0.00050 -0.00070
S1 0.00574 0.02148 0.00038
S2 0.04074 -0.04935 -0.01703
S3 -0.00209 -0.00260 -0.00531
S4 -0.03268 0.08794 -0.04616
S5 -0.00955 -0.06194 0.04885
S6 0.00198 0.01460 0.01168
Ca1 0.00029 0.00249 0.00176
Ca2 -0.00047 -0.00072 -0.00081
Ca3 0.00131 -0.00226 -0.00096
Ca4 0.00202 0.00132 0.00017
Ca5 -0.00176 -0.00013 0.00067
Ca6 -0.00030 -0.00313 0.00141
Sc1 -0.00182 -0.00144 0.00138
Sc2 -0.00136 -0.00198 -0.00011
Sc3 0.00110 0.00024 -0.00057
Sc4 0.00097 0.00214 -0.00060
Cr1 0.00311 -0.00103 -0.00264
Cr2 0.00020 -0.00003 -0.00009
Cr3 -0.00175 -0.00311 -0.00364
Cr4 -0.00230 0.00026 -0.00088

S4 moved by 0.00208 0.00369 0.01439; energy -67663.687928
F1 -0.00079 -0.00043 0.00072
F2 0.00030 0.00019 -0.00020
F3 -0.00236 -0.00438 0.00200
F4 0.00026 -0.00049 0.00039
F5 0.00039 0.00094 -0.00061
F6 -0.00013 0.00041 0.00110
F7 -0.00003 -0.00035 -0.00028
F8 0.00090 0.00055 -0.00007
F9 0.00066 -0.00027 0.00163
F10 -0.00039 -0.00125 0.00062
F11 -0.00022 0.00019 0.00083
F12 0.00195 0.00059 0.00087
F13 -0.00095 -0.00001 -0.00060
F14 -0.00099 -0.00109 0.00092
F15 0.00020 -0.00100 -0.00166
F16 0.00064 0.00103 -0.00110
F17 -0.00174 0.00095 0.00027
F18 0.00196 -0.00002 -0.00119
F19 -0.00010 0.00224 -0.00112
F20 -0.00088 0.00050 -0.00062
F21 0.00228 0.00027 -0.00053
F22 0.00098 -0.00069 0.00043
F23 -0.00028 -0.00123 0.00025
F24 0.00046 -0.00003 0.00011
F25 -0.00224 0.00067 0.00116
F26 -0.00001 0.00040 0.00008
F27 0.00042 0.00080 -0.00090
F28 -0.00119 0.00006 0.00139
F29 0.00150 0.00090 0.00040
F30 0.00017 0.00015 0.00059
F31 -0.00098 0.00024 -0.00015
F32 0.00042 0.00125 -0.00043
F33 -0.00024 0.00081 0.00079
F34 0.00004 -0.00046 0.00169
F35 0.00061 0.00010 -0.00055
F36 -0.00034 0.00104 -0.00053
S1 0.02508 0.02004 0.04921
S2 -0.03504 0.02070 0.02196
S3 -0.01556 0.00511 -0.00266
S4 0.02333 0.02756 -0.17280
S5 -0.00708 -0.06494 0.10918
S6 0.01346 -0.00377 -0.00483
Ca1 -0.00057 -0.00043 -0.00168
Ca2 -0.00041 0.00058 -0.00090
Ca3 0.00082 -0.00130 -0.00090
Ca4 -0.00049 -0.00024 -0.00027
Ca5 -0.00289 -0.00086 -0.00164
Ca6 0.00038 -0.00340 0.00192
Sc1 0.00057 -0.00242 -0.00173
Sc2 -0.00138 -0.00044 0.00182
Sc3 0.00151 -0.00082 -0.00061
Sc4 0.00078 0.00149 0.00063
Cr1 -0.00013 0.00202 -0.00194
Cr2 -0.00078 -0.00209 0.00124
Cr3 0.00030 0.00170 -0.00142
Cr4 -0.00194 -0.00105 -0.00035

S4 moved by -0.00208 -0.00369 -0.01439; energy -67663.687813
F1 -0.00079 -0.00061 0.00047
F2 0.00028 0.00064 -0.00052
F3 0.00220 0.00393 0.00025
F4 0.00040 0.00092 -0.00048
F5 0.00047 0.00050 0.00039
F6 -0.00010 0.00067 0.00081
F7 0.00016 -0.00120 0.00011
F8 0.00067 -0.00007 0.00030
F9 -0.00014 0.00084 0.00036
F10 -0.00133 -0.00087 0.00087
F11 -0.00025 -0.00060 0.00067
F12 -0.00051 -0.00161 0.00108
F13 -0.00094 0.00002 -0.00026
F14 0.00004 0.00024 -0.00009
F15 -0.00018 0.00022 0.00018
F16 0.00042 -0.00041 -0.00023
F17 -0.00127 -0.00105 0.00119
F18 0.00209 0.00073 0.00053
F19 0.00174 0.00012 -0.00116
F20 0.00091 -0.00164 0.00168
F21 0.00054 0.00163 -0.00094
F22 0.00044 0.00056 0.00008
F23 -0.00004 -0.00202 0.00032
F24 0.00058 0.00028 0.00013
F25 0.00286 -0.00148 -0.00129
F26 -0.00034 -0.00012 0.00003
F27 0.00086 -0.00040 -0.00003
F28 -0.00057 -0.00015 0.00032
F29 -0.00147 0.00015 -0.00095
F30 -0.00018 -0.00026 0.00099
F31 -0.00111 0.00084 -0.00050
F32 -0.00128 -0.00030 0.00044
F33 -0.00016 0.00068 -0.00011
F34 0.00026 0.00017 0.00102
F35 -0.00039 -0.00058 -0.00041
F36 -0.00036 0.00042 -0.00046
S1 -0.02956 -0.02157 -0.04670
S2 0.02970 -0.01951 -0.02726
S3 0.01385 0.00160 -0.00359
S4 -0.02021 -0.03011 0.18613
S5 0.01092 0.07000 -0.12079
S6 -0.00869 -0.00092 0.00874
Ca1 0.00122 0.00282 0.00134
Ca2 -0.00039 -0.00055 -0.00005
Ca3 0.00125 -0.00169 -0.00035
Ca4 0.00249 0.00143 -0.00022
Ca5 -0.00073 -0.00012 0.00430
Ca6 -0.00124 -0.00093 0.00070
Sc1 -0.00003 0.00120 0.00120
Sc2 -0.00189 -0.00099 0.00034
Sc3 0.00061 0.00132 -0.00123
Sc4 0.00143 0.00157 -0.00146
Cr1 0.00190 -0.00162 0.00012
Cr2 0.00060 -0.00079 -0.00162
Cr3 -0.00216 -0.00225 -0.00287
Cr4 -0.00237 0.00092 -0.00152

S5 moved by 0.01500 0.00000 0.00000; energy -67663.688073
F1 -0.00076 -0.00047 0.00050
F2 0.00017 0.00058 -0.00034
F3 0.00305 0.00158 0.00075
F4 0.00024 -0.00052 0.00139
F5 0.00053 0.00022 0.00028
F6 -0.00004 0.00059 0.00068
F7 0.00014 -0.00129 -0.00008
F8 0.00074 -0.00019 -0.00014
F9 -0.00017 0.00052 -0.00005
F10 -0.00042 -0.00107 0.00032
F11 -0.00044 -0.00062 0.00082
F12 -0.00076 -0.00194 0.00066
F13 -0.00100 -0.00001 -0.00051
F14 0.00047 0.00054 -0.00053
F15 0.00029 -0.00083 -0.00058
F16 0.00047 0.00045 -0.00130
F17 -0.00113 -0.00091 0.00225
F18 0.00286 0.00136 -0.00020
F19 0.00178 0.00009 -0.00155
F20 0.00012 -0.00048 0.00064
F21 -0.00008 0.00190 -0.00123
F22 0.00068 0.00040 0.00037
F23 -0.00026 -0.00207 -0.00013
F24 0.00059 0.00002 0.00023
F25 0.00061 -0.00123 -0.00049
F26 -0.00026 -0.00012 0.00015
F27 0.00111 0.00035 -0.00051
F28 -0.00095 -0.00023 0.00093
F29 -0.00051 0.00034 -0.00079
F30 -0.00050 -0.00047 0.00097
F31 -0.00111 0.00050 -0.00048
F32 0.00194 0.00587 0.00031
F33 -0.00015 0.00065 -0.00005
F34 0.00016 0.00003 0.00125
F35 -0.00017 -0.00067 -0.00106
F36 -0.00019 -0.00016 -0.00058
S1 0.05312 0.05722 0.04238
S2 0.01084 -0.01206 0.01496
S3 0.05069 0.00105 -0.00968
S4 0.01950 0.01202 -0.01298
S5 -0.13682 -0.05783 -0.05294
S6 -0.00092 -0.00726 0.01498
Ca1 -0.00106 0.00128 0.00044
Ca2 -0.00027 -0.00051 0.00018
Ca3 0.00115 -0.00146 -0.00042
Ca4 0.00092 0.00109 -0.00111
Ca5 -0.00034 0.00023 0.00611
Ca6 -0.00059 0.00090 0.00147
Sc1 -0.00044 0.00083 0.00066
Sc2 -0.00210 -0.00273 -0.00148
Sc3 0.00130 0.00064 -0.00043
Sc4 0.00094 0.00206 0.00047
Cr1 0.00139 0.00053 0.00031
Cr2 -0.00126 0.00191 -0.00036
Cr3 -0.00111 -0.00137 -0.00337
Cr4 -0.00176 0.00072 -0.00109

S5 moved by -0.01500 0.00000 0.00000; energy -67663.687988
F1 -0.00082 -0.00057 0.00068
F2 0.00042 0.00026 -0.00039
F3 -0.00326 -0.00193 0.00155
F4 0.00046 0.00092 -0.00152
F5 0.00033 0.00125 -0.00054
F6 -0.00020 0.00049 0.00124
F7 0.00000 -0.00026 -0.00008
F8 0.00084 0.00068 0.00036
F9 0.00068 0.00005 0.00205
F10 -0.00133 -0.00108 0.00117
F11 -0.00002 0.00022 0.00070
F12 0.00224 0.00093 0.00130
F13 -0.00090 0.00001 -0.00036
F14 -0.00143 -0.00139 0.00136
F15 -0.00028 0.00003 -0.00092
F16 0.00058 0.00018 -0.00006
F17 -0.00190 0.00081 -0.00079
F18 0.00118 -0.00068 -0.00047
F19 -0.00016 0.00228 -0.00071
F20 -0.00009 -0.00061 0.00042
F21 0.00291 0.00001 -0.00023
F22 0.00075 -0.00051 0.00015
F23 -0.00006 -0.00118 0.00070
F24 0.00043 0.00028 0.00002
F25 -0.00001 0.00047 0.00039
F26 -0.00007 0.00043 -0.00002
F27 0.00013 0.00007 -0.00043
F28 -0.00081 0.00014 0.00076
F29 0.00053 0.00067 0.00023
F30 0.00052 0.00037 0.00061
F31 -0.00099 0.00060 -0.00017
F32 -0.00279 -0.00467 -0.00030
F33 -0.00025 0.00086 0.00075
F34 0.00013 -0.00030 0.00145
F35 0.00040 0.00017 0.00011
F36 -0.00051 0.00166 -0.00041
S1 -0.05997 -0.06156 -0.04210
S2 -0.01613 0.01288 -0.02053
S3 -0.05345 0.00522 0.00320
S4 -0.01744 -0.00928 0.01660
S5 0.14460 0.06091 0.05374
S6 0.00627 0.00270 -0.01107
Ca1 0.00170 0.00114 -0.00071
Ca2 -0.00053 0.00052 -0.00113
Ca3 0.00092 -0.00157 -0.00081
Ca4 0.00104 0.00008 0.00058
Ca5 -0.00329 -0.00118 -0.00350
Ca6 -0.00025 -0.00532 0.00116
Sc1 0.00093 -0.00216 -0.00131
Sc2 -0.00119 0.00132 0.00368
Sc3 0.00083 -0.00017 -0.00137
Sc4 0.00126 0.00101 -0.00128
Cr1 0.00044 -0.00014 -0.00216
Cr2 0.00104 -0.00490 0.00009
Cr3 -0.00069 0.00071 -0.00098
Cr4 -0.00255 -0.00087 -0.00075

S5 moved by 0.00099 0.01497 -0.00001; energy -67663.687795
F1 -0.00073 -0.00041 0.00081
F2 0.00015 0.00089 -0.00023
F3 0.00075 0.00016 0.00139
F4 -0.00011 0.00436 -0.00066
F5 0.00060 -0.00026 0.00186
F6 -0.00020 0.00095 0.00117
F7 0.00053 -0.00188 0.00028
F8 0.00057 -0.00024 0.00064
F9 -0.00017 0.00089 0.00040
F10 -0.00107 -0.00079 0.00139
F11 -0.00008 -0.00084 0.00045
F12 0.00295 -0.00090 0.00305
F13 -0.00093 0.00027 0.00025
F14 0.00048 0.00090 -0.00025
F15 0.00010 -0.00131 -0.00120
F16 0.00087 -0.00024 -0.00033
F17 -0.00174 -0.00199 0.00104
F18 0.00231 0.00027 -0.00063
F19 0.00093 0.00000 -0.00027
F20 -0.00007 -0.00075 0.00071
F21 -0.00016 0.00234 -0.00158
F22 0.00074 -0.00016 0.00038
F23 -0.00030 -0.00216 0.00048
F24 0.00086 -0.00079 -0.00032
F25 0.00101 0.00204 0.00008
F26 -0.00054 -0.00047 -0.00057
F27 0.00184 -0.00090 0.00028
F28 -0.00102 -0.00024 0.00099
F29 -0.00083 0.00152 -0.00108
F30 -0.00108 -0.00074 0.00132
F31 -0.00114 0.00115 -0.00043
F32 0.00400 0.00876 0.00070
F33 -0.00019 0.00061 -0.00059
F34 0.00013 -0.00014 0.00147
F35 -0.00035 -0.00089 -0.00018
F36 -0.00047 -0.00111 -0.00073
S1 0.04706 0.09317 0.04163
S2 -0.00506 0.01214 -0.01855
S3 0.01289 -0.01540 -0.00919
S4 -0.00256 0.06412 -0.08274
S5 -0.06471 -0.16810 0.05109
S6 0.00340 -0.00340 0.01040
Ca1 0.00041 0.00246 -0.00039
Ca2 -0.00052 -0.00114 -0.00037
Ca3 0.00126 -0.00157 -0.00044
Ca4 0.00096 0.00286 -0.00005
Ca5 -0.00070 0.00153 0.00470
Ca6 0.00059 -0.00209 0.00229
Sc1 0.00018 0.00076 0.00800
Sc2 -0.00112 -0.00464 -0.00130
Sc3 0.00076 0.00151 -0.00252
Sc4 0.00029 0.00348 -0.00069
Cr1 0.00151 -0.00150 -0.00039
Cr2 0.00141 0.00511 -0.00607
Cr3 -0.00084 0.00078 -0.00309
Cr4 -0.00264 0.00195 -0.00243

S5 moved by -0.00099 -0.01497 0.00001; energy -67663.687785
F1 -0.00084 -0.00063 0.00037
F2 0.00044 -0.00003 -0.00051
F3 -0.00095 -0.00055 0.00089
F4 0.00077 -0.00375 0.00043
F5 0.00025 0.00170 -0.00206
F6 -0.00004 0.00013 0.00073
F7 -0.00039 0.00030 -0.00044
F8 0.00100 0.00070 -0.00042
F9 0.00068 -0.00031 0.00159
F10 -0.00067 -0.00135 0.00012
F11 -0.00039 0.00042 0.00107
F12 -0.00157 -0.00017 -0.00117
F13 -0.00097 -0.00026 -0.00111
F14 -0.00145 -0.00175 0.00108
F15 -0.00009 0.00047 -0.00029
F16 0.00019 0.00086 -0.00102
F17 -0.00128 0.00189 0.00045
F18 0.00173 0.00042 -0.00007
F19 0.00071 0.00236 -0.00202
F20 0.00010 -0.00034 0.00035
F21 0.00300 -0.00044 0.00011
F22 0.00068 0.00003 0.00014
F23 -0.00003 -0.00111 0.00007
F24 0.00018 0.00105 0.00055
F25 -0.00036 -0.00274 -0.00015
F26 0.00019 0.00075 0.00067
F27 -0.00054 0.00129 -0.00119
F28 -0.00074 0.00014 0.00070
F29 0.00081 -0.00047 0.00052
F30 0.00106 0.00063 0.00027
F31 -0.00096 -0.00004 -0.00022
F32 -0.00468 -0.00741 -0.00060
F33 -0.00021 0.00088 0.00125
F34 0.00017 -0.00014 0.00123
F35 0.00058 0.00039 -0.00079
F36 -0.00022 0.00255 -0.00023
S1 -0.05441 -0.09631 -0.04039
S2 -0.00028 -0.01124 0.01287
S3 -0.01504 0.02225 0.00300
S4 0.00439 -0.06167 0.09013
S5 0.07240 0.16898 -0.05507
S6 0.00204 -0.00112 -0.00653
Ca1 0.00023 -0.00001 0.00012
Ca2 -0.00029 0.00114 -0.00056
Ca3 0.00081 -0.00145 -0.00078
Ca4 0.00102 -0.00165 -0.00050
Ca5 -0.00294 -0.00253 -0.00205
Ca6 -0.00147 -0.00219 0.00030
Sc1 0.00032 -0.00199 -0.00832
Sc2 -0.00215 0.00316 0.00355
Sc3 0.00136 -0.00100 0.00070
Sc4 0.00193 -0.00036 -0.00010
Cr1 0.00031 0.00185 -0.00145
Cr2 -0.00153 -0.00793 0.00545
Cr3 -0.00098 -0.00140 -0.00124
Cr4 -0.00168 -0.00205 0.00055

S5 moved by 0.00208 0.00369 0.01439; energy -67663.687758
F1 -0.00078 -0.00044 0.00017
F2 0.00046 0.00102 -0.00132
F3 0.00330 0.00073 -0.00019
F4 -0.00078 -0.00131 0.00578
F5 0.00038 0.00083 0.00009
F6 0.00039 -0.00001 -0.00090
F7 0.00015 -0.00128 -0.00005
F8 0.00075 -0.00018 -0.00021
F9 -0.00029 0.00035 -0.00086
F10 -0.00065 -0.00046 0.00023
F11 -0.00053 -0.00059 0.00112
F12 -0.00121 -0.00242 -0.00028
F13 -0.00094 0.00017 -0.00053
F14 -0.00016 0.00027 -0.00167
F15 0.00046 -0.00064 0.00007
F16 0.00036 0.00046 -0.00133
F17 -0.00049 -0.00023 0.00316
F18 0.00288 -0.00017 -0.00014
F19 0.00122 0.00058 -0.00122
F20 0.00028 -0.00081 0.00071
F21 0.00061 0.00151 -0.00162
F22 0.00055 0.00069 0.00012
F23 -0.00027 -0.00200 -0.00031
F24 0.00079 -0.00056 0.00021
F25 0.00199 -0.00114 0.00003
F26 -0.00060 -0.00064 0.00026
F27 0.00090 0.00000 0.00013
F28 -0.00083 -0.00021 0.00067
F29 -0.00154 -0.00018 -0.00123
F30 -0.00016 -0.00002 0.00112
F31 -0.00105 0.00007 -0.00091
F32 0.00080 0.00528 0.00177
F33 -0.00018 0.00020 -0.00084
F34 0.00023 0.00009 0.00083
F35 -0.00010 -0.00072 -0.00141
F36 -0.00017 0.00052 0.00003
S1 0.03748 0.04833 0.04428
S2 0.03733 -0.01767 0.00698
S3 0.02885 -0.00082 -0.00719
S4 -0.01338 -0.03234 0.11267
S5 -0.08088 0.00962 -0.17416
S6 -0.01162 -0.01320 0.00588
Ca1 -0.00057 0.00114 0.00082
Ca2 -0.00028 -0.00055 0.00141
Ca3 0.00131 -0.00122 0.00036
Ca4 0.00142 0.00069 -0.00170
Ca5 -0.00060 0.00085 0.00588
Ca6 -0.00129 0.00186 0.00129
Sc1 0.00096 0.00548 0.00185
Sc2 -0.00387 -0.00107 0.00513
Sc3 0.00134 0.00022 0.00026
Sc4 0.00145 0.00299 0.00024
Cr1 0.00068 0.00067 0.00270
Cr2 0.00051 -0.00255 -0.00431
Cr3 -0.00216 -0.00161 -0.00251
Cr4 -0.00225 0.00039 -0.00140

S5 moved by -0.00208 -0.00369 -0.01439; energy -67663.687803
F1 -0.00080 -0.00060 0.00101
F2 0.00012 -0.00018 0.00058
F3 -0.00343 -0.00112 0.00246
F4 0.00150 0.00189 -0.00598
F5 0.00048 0.00061 -0.00030
F6 -0.00062 0.00109 0.00279
F7 -0.00001 -0.00031 -0.00011
F8 0.00083 0.00064 0.00043
F9 0.00079 0.00023 0.00280
F10 -0.00107 -0.00166 0.00127
F11 0.00006 0.00016 0.00040
F12 0.00250 0.00128 0.00215
F13 -0.00096 -0.00018 -0.00034
F14 -0.00079 -0.00111 0.00249
F15 -0.00044 -0.00018 -0.00153
F16 0.00070 0.00015 -0.00003
F17 -0.00252 0.00017 -0.00164
F18 0.00116 0.00089 -0.00060
F19 0.00047 0.00175 -0.00109
F20 -0.00023 -0.00031 0.00036
F21 0.00220 0.00042 0.00013
F22 0.00086 -0.00080 0.00040
F23 -0.00006 -0.00128 0.00086
F24 0.00025 0.00082 0.00004
F25 -0.00135 0.00040 -0.00009
F26 0.00025 0.00091 -0.00014
F27 0.00038 0.00039 -0.00104
F28 -0.00094 0.00011 0.00103
F29 0.00150 0.00120 0.00066
F30 0.00014 -0.00009 0.00046
F31 -0.00105 0.00102 0.00025
F32 -0.00171 -0.00431 -0.00184
F33 -0.00021 0.00128 0.00150
F34 0.00006 -0.00037 0.00186
F35 0.00032 0.00022 0.00042
F36 -0.00052 0.00092 -0.00100
S1 -0.04695 -0.05356 -0.04468
S2 -0.04202 0.01820 -0.01235
S3 -0.03099 0.00756 0.00082
S4 0.01586 0.03073 -0.10049
S5 0.08974 -0.00146 0.16692
S6 0.01681 0.00852 -0.00194
Ca1 0.00120 0.00129 -0.00108
Ca2 -0.00053 0.00056 -0.00233
Ca3 0.00077 -0.00179 -0.00158
Ca4 0.00057 0.00050 0.00114
Ca5 -0.00303 -0.00186 -0.00307
Ca6 0.00039 -0.00608 0.00125
Sc1 -0.00043 -0.00661 -0.00235
Sc2 0.00065 -0.00044 -0.00295
Sc3 0.00078 0.00030 -0.00207
Sc4 0.00080 0.00013 -0.00102
Cr1 0.00113 -0.00030 -0.00447
Cr2 -0.00068 -0.00029 0.00387
Cr3 0.00031 0.00097 -0.00180
Cr4 -0.00208 -0.00048 -0.00047

S6 moved by 0.01500 0.00000 0.00000; energy -67663.688174
F1 -0.00094 -0.00080 0.00080
F2 0.00037 -0.00008 0.00008
F3 0.00155 0.00053 0.00155
F4 0.00078 -0.00035 0.00005
F5 0.00051 0.00046 0.00025
F6 0.00017 0.00038 0.00101
F7 0.00015 -0.00071 -0.00009
F8 0.00066 0.00021 0.00027
F9 0.00008 0.00016 0.00091
F10 -0.00021 -0.00223 -0.00110
F11 -0.00010 -0.00047 0.00040
F12 0.00078 0.00087 0.00106
F13 -0.00099 -0.00017 -0.00038
F14 -0.00034 -0.00030 0.00023
F15 -0.00024 -0.00055 -0.00190
F16 0.00023 0.00041 -0.00047
F17 -0.00182 -0.00008 0.00057
F18 0.00351 0.00116 0.00025
F19 0.00088 0.00094 -0.00148
F20 0.00039 -0.00074 0.00062
F21 0.00140 0.00018 0.00117
F22 -0.00012 -0.00108 0.00040
F23 0.00010 -0.00136 0.00063
F24 0.00047 -0.00029 0.00010
F25 -0.00033 -0.00090 -0.00023
F26 -0.00041 -0.00020 0.00011
F27 0.00068 -0.00003 -0.00034
F28 -0.00080 -0.00056 0.00204
F29 -0.00062 0.00008 -0.00043
F30 -0.00007 -0.00030 0.00085
F31 -0.00086 -0.00034 -0.00022
F32 -0.00051 0.00006 -0.00019
F33 -0.00047 0.00065 0.00052
F34 0.00015 -0.00037 0.00163
F35 0.00023 0.00009 -0.00079
F36 -0.00046 0.00028 -0.00073
S1 0.00981 -0.00575 -0.02143
S2 0.04094 0.06370 -0.01469
S3 0.02085 0.00840 0.01375
S4 0.05292 -0.00189 0.00706
S5 -0.00124 0.00089 -0.01632
S6 -0.12382 -0.06317 0.02992
Ca1 -0.00160 -0.00100 -0.00014
Ca2 -0.00003 0.00073 -0.00102
Ca3 0.00072 -0.00034 -0.00128
Ca4 0.00133 0.00269 0.00057
Ca5 -0.00027 -0.00125 0.00102
Ca6 -0.00016 -0.00222 0.00193
Sc1 0.00308 0.00000 0.00029
Sc2 -0.00352 -0.00009 -0.00018
Sc3 0.00145 0.00053 -0.00229
Sc4 -0.00017 0.00026 0.00008
Cr1 -0.00128 0.00405 -0.00081
Cr2 -0.00012 -0.00036 -0.00024
Cr3 -0.00037 -0.00018 -0.00246
Cr4 -0.00212 0.00047 -0.00092

S6 moved by -0.01500 0.00000 0.00000; energy -67663.688084
F1 -0.00063 -0.00023 0.00038
F2 0.00021 0.00093 -0.00081
F3 -0.00175 -0.00089 0.00075
F4 -0.00014 0.00081 -0.00015
F5 0.00035 0.00100 -0.00049
F6 -0.00041 0.00070 0.00091
F7 -0.00002 -0.00084 -0.00007
F8 0.00092 0.00028 -0.00005
F9 0.00045 0.00041 0.00109
F10 -0.00145 0.00003 0.00260
F11 -0.00038 0.00007 0.00112
F12 0.00070 -0.00188 0.00087
F13 -0.00091 0.00018 -0.00049
F14 -0.00062 -0.00055 0.00059
F15 0.00026 -0.00025 0.00043
F16 0.00082 0.00022 -0.00090
F17 -0.00120 -0.00001 0.00093
F18 0.00053 -0.00048 -0.00093
F19 0.00074 0.00144 -0.00079
F20 -0.00038 -0.00033 0.00044
F21 0.00143 0.00172 -0.00266
F22 0.00154 0.00097 0.00011
F23 -0.00042 -0.00189 -0.00007
F24 0.00056 0.00060 0.00015
F25 0.00102 0.00015 0.00015
F26 0.00007 0.00052 0.00000
F27 0.00059 0.00044 -0.00059
F28 -0.00096 0.00047 -0.00035
F29 0.00056 0.00095 -0.00015
F30 0.00007 0.00021 0.00072
F31 -0.00125 0.00145 -0.00042
F32 -0.00035 0.00092 0.00020
F33 0.00008 0.00085 0.00017
F34 0.00015 0.00010 0.00105
F35 0.00000 -0.00058 -0.00017
F36 -0.00023 0.00120 -0.00025
S1 -0.01409 0.00443 0.02485
S2 -0.04792 -0.06609 0.01027
S3 -0.02248 -0.00189 -0.01887
S4 -0.05206 0.00393 -0.00238
S5 0.00595 -0.00094 0.01275
S6 0.13138 0.06249 -0.02827
Ca1 0.00221 0.00345 -0.00012
Ca2 -0.00077 -0.00073 0.00009
Ca3 0.00135 -0.00271 0.00006
Ca4 0.00063 -0.00157 -0.00112
Ca5 -0.00337 0.00030 0.00160
Ca6 -0.00070 -0.00210 0.00069
Sc1 -0.00257 -0.00125 -0.00083
Sc2 0.00026 -0.00136 0.00238
Sc3 0.00067 -0.00006 0.00050
Sc4 0.00239 0.00284 -0.00089
Cr1 0.00304 -0.00374 -0.00113
Cr2 -0.00004 -0.00256 -0.00015
Cr3 -0.00144 -0.00049 -0.00188
Cr4 -0.00220 -0.00064 -0.00093

S6 moved by 0.00099 0.01497 -0.00001; energy -67663.688067
F1 -0.00098 -0.00114 0.00047
F2 0.00033 0.00010 -0.00053
F3 0.00034 0.00031 -0.00032
F4 0.00025 0.00039 -0.00056
F5 0.00049 0.00055 0.00025
F6 0.00017 0.00014 -0.00026
F7 0.00018 -0.00077 -0.00003
F8 0.00065 0.00020 0.00030
F9 -0.00035 0.00028 -0.00003
F10 -0.00171 0.00149 -0.00032
F11 -0.00031 -0.00045 0.00084
F12 0.00077 0.00112 0.00101
F13 -0.00095 -0.00007 -0.00045
F14 -0.00047 -0.00059 0.00012
F15 0.00002 -0.00110 -0.00156
F16 0.00042 0.00022 -0.00025
F17 -0.00135 -0.00062 0.00107
F18 0.00266 0.00078 -0.00019
F19 0.00072 0.00151 -0.00133
F20 -0.00085 -0.00040 0.00036
F21 0.00126 0.00006 -0.00098
F22 0.00107 -0.00066 -0.00035
F23 0.00000 -0.00135 0.00074
F24 0.00083 -0.00118 0.00017
F25 -0.00014 0.00002 0.00016
F26 -0.00021 -0.00101 0.00036
F27 0.00063 0.00018 -0.00021
F28 -0.00087 -0.00112 0.00208
F29 -0.00040 0.00366 0.00486
F30 0.00000 -0.00006 0.00116
F31 -0.00116 -0.00050 -0.00072
F32 -0.00062 0.00099 0.00118
F33 -0.00009 0.00002 -0.00023
F34 0.00015 -0.00063 0.00141
F35 0.00029 0.00021 -0.00069
F36 -0.00028 0.00055 -0.00032
S1 0.00905 -0.00365 0.01284
S2 0.04300 0.11340 -0.00802
S3 -0.00873 0.02852 0.03039
S4 0.02732 -0.01724 0.00261
S5 -0.00274 -0.00075 -0.01305
S6 -0.06582 -0.12897 -0.03040
Ca1 -0.00167 -0.00031 -0.00217
Ca2 -0.00034 0.00084 0.00020
Ca3 0.00098 0.00038 -0.00011
Ca4 0.00087 0.00134 -0.00155
Ca5 -0.00115 -0.00105 0.00125
Ca6 -0.00011 -0.00151 0.00196
Sc1 -0.00150 0.00250 -0.00189
Sc2 -0.00179 0.00039 0.00238
Sc3 0.00146 0.00097 -0.00232
Sc4 0.00015 0.00056 0.00024
Cr1 0.00372 0.00313 0.00495
Cr2 -0.00006 -0.00172 -0.00106
Cr3 -0.00081 0.00190 -0.00214
Cr4 -0.00210 0.00010 -0.00133

S6 moved by -0.00099 -0.01497 0.00001; energy -67663.688107
F1 -0.00060 0.00010 0.00071
F2 0.00025 0.00075 -0.00021
F3 -0.00051 -0.00075 0.00269
F4 0.00039 0.00008 0.00045
F5 0.00037 0.00091 -0.00049
F6 -0.00041 0.00094 0.00215
F7 -0.00005 -0.00078 -0.00013
F8 0.00093 0.00029 -0.00008
F9 0.00086 0.00029 0.00202
F10 -0.00003 -0.00357 0.00186
F11 -0.00015 0.00005 0.00067
F12 0.00070 -0.00212 0.00093
F13 -0.00094 0.00008 -0.00041
F14 -0.00049 -0.00026 0.00070
F15 0.00001 0.00031 0.00008
F16 0.00064 0.00041 -0.00111
F17 -0.00168 0.00052 0.00040
F18 0.00137 -0.00011 -0.00049
F19 0.00090 0.00088 -0.00093
F20 0.00088 -0.00069 0.00069
F21 0.00157 0.00185 -0.00055
F22 0.00032 0.00050 0.00089
F23 -0.00033 -0.00190 -0.00018
F24 0.00021 0.00145 0.00008
F25 0.00080 -0.00069 -0.00021
F26 -0.00012 0.00128 -0.00023
F27 0.00064 0.00022 -0.00071
F28 -0.00089 0.00104 -0.00039
F29 0.00038 -0.00261 -0.00529
F30 0.00000 -0.00004 0.00042
F31 -0.00095 0.00159 0.00007
F32 -0.00025 0.00002 -0.00117
F33 -0.00029 0.00146 0.00091
F34 0.00014 0.00035 0.00130
F35 -0.00006 -0.00070 -0.00025
F36 -0.00042 0.00092 -0.00066
S1 -0.01347 0.00255 -0.00908
S2 -0.05342 -0.11781 0.00423
S3 0.00673 -0.02153 -0.03592
S4 -0.02601 0.01994 0.00221
S5 0.00770 0.00076 0.00963
S6 0.07662 0.12867 0.03076
Ca1 0.00233 0.00276 0.00189
Ca2 -0.00048 -0.00083 -0.00113
Ca3 0.00109 -0.00338 -0.00112
Ca4 0.00108 -0.00015 0.00105
Ca5 -0.00251 0.00011 0.00137
Ca6 -0.00074 -0.00283 0.00069
Sc1 0.00188 -0.00372 0.00129
Sc2 -0.00145 -0.00183 -0.00014
Sc3 0.00066 -0.00050 0.00052
Sc4 0.00206 0.00253 -0.00106
Cr1 -0.00179 -0.00281 -0.00669
Cr2 -0.00012 -0.00121 0.00068
Cr3 -0.00097 -0.00251 -0.00219
Cr4 -0.00221 -0.00025 -0.00053

S6 moved by 0.00208 0.00369 0.01439; energy -67663.687196
F1 -0.00077 -0.00071 0.00012
F2 0.00035 0.00040 -0.00126
F3 -0.00021 -0.00130 0.00291
F4 0.00010 0.00019 -0.00156
F5 0.00027 0.00122 -0.00100
F6 0.00059 -0.00072 -0.00162
F7 -0.00029 -0.00026 -0.00048
F8 0.00116 0.00050 -0.00044
F9 -0.00081 -0.00027 -0.00081
F10 -0.00139 -0.00174 0.00914
F11 -0.00050 0.00009 0.00134
F12 0.00070 -0.00222 -0.00100
F13 -0.00089 0.00006 -0.00121
F14 -0.00062 -0.00091 -0.00022
F15 -0.00008 -0.00070 -0.00015
F16 -0.00026 0.00084 -0.00109
F17 -0.00076 -0.00062 0.00172
F18 0.00119 0.00030 -0.00126
F19 0.00072 0.00201 -0.00109
F20 -0.00088 -0.00016 0.00021
F21 0.00092 0.00033 -0.00195
F22 0.00136 0.00025 -0.00060
F23 0.00005 -0.00127 -0.00044
F24 0.00067 -0.00051 0.00048
F25 -0.00152 -0.00150 0.00078
F26 -0.00027 -0.00024 0.00060
F27 0.00091 0.00118 -0.00071
F28 -0.00039 -0.00014 0.00105
F29 -0.00004 0.00597 0.00598
F30 -0.00024 0.00135 0.00042
F31 -0.00112 -0.00180 -0.00072
F32 -0.00058 0.00121 0.00240
F33 -0.00017 0.00025 0.00001
F34 0.00004 -0.00044 0.00120
F35 0.00023 -0.00015 -0.00253
F36 -0.00014 0.00147 0.00010
S1 -0.03580 0.01428 0.03066
S2 0.01597 0.04947 0.01454
S3 0.01363 0.00943 0.18154
S4 -0.00120 -0.01196 0.00034
S5 0.01296 0.00728 -0.00605
S6 -0.00361 -0.07344 -0.24259
Ca1 0.00092 -0.00402 0.00281
Ca2 -0.00034 0.00081 0.00148
Ca3 0.00085 -0.00054 0.00012
Ca4 0.00076 -0.00228 -0.00283
Ca5 -0.00252 -0.00008 0.00391
Ca6 -0.00141 -0.00126 0.00159
Sc1 -0.00007 0.00188 -0.00373
Sc2 -0.00100 0.00085 0.00540
Sc3 0.00117 -0.00051 0.00048
Sc4 0.00253 0.00201 0.00237
Cr1 0.00292 0.01095 0.00441
Cr2 0.00039 -0.00351 -0.00044
Cr3 -0.00100 0.00090 -0.00259
Cr4 -0.00233 -0.00225 0.00017

S6 moved by -0.00208 -0.00369 -0.01439; energy -67663.687075
F1 -0.00081 -0.00032 0.00106
F2 0.00023 0.00044 0.00052
F3 0.00003 0.00092 -0.00058
F4 0.00056 0.00027 0.00146
F5 0.00058 0.00023 0.00076
F6 -0.00081 0.00176 0.00346
F7 0.00042 -0.00130 0.00031
F8 0.00041 -0.00002 0.00065
F9 0.00130 0.00082 0.00275
F10 -0.00031 -0.00039 -0.00719
F11 0.00003 -0.00051 0.00016
F12 0.00073 0.00124 0.00295
F13 -0.00100 -0.00006 0.00034
F14 -0.00034 0.00006 0.00102
F15 0.00012 -0.00012 -0.00137
F16 0.00129 -0.00019 -0.00028
F17 -0.00228 0.00051 -0.00024
F18 0.00289 0.00037 0.00056
F19 0.00092 0.00033 -0.00123
F20 0.00094 -0.00097 0.00087
F21 0.00189 0.00158 0.00039
F22 0.00001 -0.00044 0.00115
F23 -0.00036 -0.00198 0.00098
F24 0.00037 0.00076 -0.00023
F25 0.00207 0.00072 -0.00082
F26 -0.00008 0.00050 -0.00046
F27 0.00035 -0.00078 -0.00022
F28 -0.00136 0.00006 0.00066
F29 0.00004 -0.00472 -0.00636
F30 0.00025 -0.00147 0.00117
F31 -0.00099 0.00281 0.00006
F32 -0.00026 -0.00021 -0.00239
F33 -0.00023 0.00123 0.00067
F34 0.00024 0.00015 0.00152
F35 0.00000 -0.00034 0.00151
F36 -0.00056 -0.00002 -0.00109
S1 0.03235 -0.01616 -0.02791
S2 -0.02119 -0.04872 -0.01988
S3 -0.01449 -0.00208 -0.20334
S4 0.00321 0.01452 0.00402
S5 -0.00858 -0.00719 0.00262
S6 0.00693 0.06820 0.26179
Ca1 -0.00029 0.00625 -0.00305
Ca2 -0.00047 -0.00078 -0.00240
Ca3 0.00120 -0.00243 -0.00138
Ca4 0.00120 0.00355 0.00235
Ca5 -0.00108 -0.00086 -0.00120
Ca6 0.00059 -0.00301 0.00106
Sc1 0.00054 -0.00307 0.00311
Sc2 -0.00226 -0.00229 -0.00312
Sc3 0.00096 0.00097 -0.00229
Sc4 -0.00040 0.00108 -0.00311
Cr1 -0.00104 -0.01016 -0.00613
Cr2 -0.00059 0.00061 0.00007
Cr3 -0.00079 -0.00151 -0.00177
Cr4 -0.00198 0.00213 -0.00203

Ca1 moved by 0.01500 0.00000 0.00000; energy -67663.688107
F1 -0.00434 -0.00002 0.00068
F2 0.00049 -0.00036 0.00002
F3 0.00999 -0.00460 -0.01579
F4 0.00024 0.00041 0.00017
F5 -0.00060 0.00090 -0.00068
F6 0.00051 0.00108 0.00091
F7 0.00311 -0.00238 0.00121
F8 -0.00040 0.00084 -0.00221
F9 0.00069 -0.00086 0.00119
F10 0.00412 -0.00082 0.00067
F11 -0.00001 -0.00037 0.00073
F12 0.00167 -0.00064 0.00050
F13 -0.00028 0.00083 -0.00179
F14 -0.00093 -0.00028 0.00026
F15 -0.00032 -0.00074 -0.00017
F16 0.04401 -0.00291 0.00747
F17 -0.00216 -0.00004 0.00255
F18 0.00241 0.00089 -0.00055
F19 -0.00177 0.00256 0.00027
F20 0.00231 -0.00023 0.00038
F21 0.00182 0.00088 -0.00096
F22 -0.00249 0.00055 0.00021
F23 0.00961 -0.00513 -0.00263
F24 -0.00025 0.00251 0.00064
F25 0.00051 -0.00027 0.00003
F26 -0.00043 0.00028 -0.00018
F27 0.00056 0.00031 -0.00056
F28 0.01129 0.01285 0.00552
F29 -0.00008 0.00093 -0.00042
F30 0.00028 0.00010 0.00065
F31 -0.00043 0.00074 -0.00033
F32 -0.00047 0.00069 0.00017
F33 -0.00078 0.00083 0.00032
F34 0.00316 0.00254 0.00099
F35 0.01110 0.00435 0.00052
F36 -0.00054 0.00082 -0.00030
S1 -0.00217 -0.00037 0.00197
S2 -0.00378 0.00187 -0.00344
S3 -0.00078 0.00373 -0.00421
S4 0.00535 0.00101 0.00073
S5 0.00091 0.00017 -0.00248
S6 0.00071 -0.00415 0.00334
Ca1 -0.13131 -0.00005 0.01441
Ca2 -0.00081 -0.00155 0.00024
Ca3 0.00214 0.00430 0.00243
Ca4 0.00142 0.00112 -0.00093
Ca5 0.00007 0.00215 0.00401
Ca6 0.00029 -0.00133 0.00065
Sc1 0.00147 -0.00183 -0.00011
Sc2 -0.00157 -0.00109 0.00075
Sc3 0.05083 -0.00341 0.00035
Sc4 -0.00815 -0.00489 -0.00830
Cr1 -0.00153 0.00008 -0.00112
Cr2 0.00006 -0.00166 -0.00063
Cr3 -0.00034 -0.01056 -0.00830
Cr4 -0.00424 0.00020 0.00109

Ca1 moved by -0.01500 0.00000 0.00000; energy -67663.688110
F1 0.00276 -0.00092 0.00051
F2 0.00009 0.00122 -0.00075
F3 -0.01027 0.00391 0.01770
F4 0.00040 0.00005 -0.00027
F5 0.00144 0.00059 0.00038
F6 -0.00078 0.00003 0.00105
F7 -0.00299 0.00082 -0.00137
F8 0.00200 -0.00034 0.00234
F9 -0.00012 0.00144 0.00084
F10 -0.00584 -0.00137 0.00092
F11 -0.00046 -0.00004 0.00076
F12 -0.00020 -0.00036 0.00146
F13 -0.00160 -0.00081 0.00091
F14 -0.00003 -0.00056 0.00056
F15 0.00033 -0.00006 -0.00133
F16 -0.03823 0.00237 -0.00721
F17 -0.00084 -0.00007 -0.00108
F18 0.00163 -0.00021 -0.00012
F19 0.00339 -0.00021 -0.00259
F20 -0.00230 -0.00087 0.00068
F21 0.00101 0.00103 -0.00050
F22 0.00395 -0.00064 0.00035
F23 -0.01100 0.00187 0.00413
F24 0.00129 -0.00224 -0.00040
F25 0.00014 -0.00046 -0.00014
F26 0.00009 0.00003 0.00030
F27 0.00071 0.00009 -0.00037
F28 -0.01424 -0.01428 -0.00367
F29 0.00004 0.00011 -0.00015
F30 -0.00028 -0.00019 0.00091
F31 -0.00167 0.00044 -0.00031
F32 -0.00038 0.00031 -0.00020
F33 0.00039 0.00069 0.00039
F34 -0.00285 -0.00284 0.00173
F35 -0.01094 -0.00482 -0.00135
F36 -0.00016 0.00065 -0.00070
S1 -0.00198 -0.00110 0.00155
S2 -0.00139 -0.00110 -0.00230
S3 -0.00117 0.00293 -0.00192
S4 -0.00365 0.00159 0.00374
S5 0.00368 -0.00018 -0.00093
S6 0.00452 -0.00038 0.00056
Ca1 0.12938 0.00572 -0.01760
Ca2 -0.00003 0.00151 -0.00122
Ca3 -0.00002 -0.00742 -0.00372
Ca4 0.00056 0.00006 0.00041
Ca5 -0.00377 -0.00309 -0.00140
Ca6 -0.00113 -0.00296 0.00203
Sc1 -0.00099 0.00053 -0.00044
Sc2 -0.00170 -0.00040 0.00142
Sc3 -0.04851 0.00346 -0.00175
Sc4 0.01054 0.00804 0.00745
Cr1 0.00331 0.00000 -0.00074
Cr2 -0.00024 -0.00127 0.00032
Cr3 -0.00159 0.01006 0.00397
Cr4 -0.00012 -0.00035 -0.00290

Ca1 moved by 0.00099 0.01497 -0.00001; energy -67663.688075
F1 -0.00214 -0.00471 0.00222
F2 -0.00067 -0.00607 0.00258
F3 -0.00643 0.01053 0.01800
F4 0.00059 -0.00249 -0.00098
F5 0.00093 -0.00128 0.00508
F6 0.00150 -0.00554 -0.00321
F7 -0.00135 0.00509 0.00077
F8 0.00000 0.00253 0.00340
F9 -0.00180 -0.00493 -0.00030
F10 -0.00063 0.04828 -0.02320
F11 -0.00011 0.00086 0.00096
F12 -0.00076 0.00083 -0.00356
F13 -0.00021 -0.00129 0.00434
F14 -0.00055 -0.00379 0.00037
F15 0.00084 0.00146 -0.00478
F16 -0.00892 0.01038 -0.00292
F17 -0.00013 0.00094 -0.00475
F18 0.00311 -0.00248 -0.00180
F19 0.00086 0.00324 -0.00273
F20 -0.00255 -0.00164 -0.00343
F21 0.00172 -0.00247 -0.00072
F22 0.00217 -0.00099 -0.00255
F23 0.00543 0.01345 0.00321
F24 0.00248 -0.00658 -0.00093
F25 -0.00437 -0.00392 0.00347
F26 -0.00120 -0.00333 0.00000
F27 0.00115 -0.00047 0.00039
F28 0.00980 0.02238 0.00631
F29 0.00529 -0.00358 0.00338
F30 -0.00060 -0.00072 0.00166
F31 -0.00124 -0.01201 -0.00043
F32 -0.00047 -0.00077 0.00206
F33 -0.00051 -0.00360 -0.00066
F34 0.00285 -0.01120 -0.00386
F35 0.00739 0.01618 0.00144
F36 -0.00032 0.00080 -0.00055
S1 -0.00227 -0.00084 0.00233
S2 -0.00167 0.00058 0.00010
S3 -0.00026 0.00447 -0.00279
S4 0.00180 -0.00004 0.00069
S5 0.00228 0.00124 -0.00217
S6 0.00024 -0.00381 -0.00265
Ca1 -0.01057 -0.13644 -0.00560
Ca2 -0.00052 0.01342 -0.00314
Ca3 0.00407 0.01464 0.00326
Ca4 0.00140 -0.00025 0.00384
Ca5 0.00349 0.00602 0.00848
Ca6 -0.00026 -0.00621 0.00475
Sc1 -0.00031 0.01098 -0.00371
Sc2 -0.00195 0.01152 0.00308
Sc3 0.00990 -0.00787 -0.02197
Sc4 -0.00954 -0.00855 0.01830
Cr1 0.00271 0.03636 -0.00686
Cr2 -0.00014 0.00192 -0.00426
Cr3 -0.00769 0.01177 0.01687
Cr4 -0.00164 -0.00200 -0.00688

Ca1 moved by -0.00099 -0.01497 0.00001; energy -67663.688059
F1 0.00053 0.00357 -0.00108
F2 0.00127 0.00692 -0.00333
F3 0.00645 -0.01093 -0.01630
F4 0.00006 0.00292 0.00085
F5 -0.00005 0.00268 -0.00526
F6 -0.00173 0.00656 0.00508
F7 0.00149 -0.00667 -0.00089
F8 0.00156 -0.00207 -0.00312
F9 0.00229 0.00545 0.00227
F10 -0.00111 -0.04597 0.02231
F11 -0.00036 -0.00126 0.00056
F12 0.00224 -0.00181 0.00549
F13 -0.00170 0.00126 -0.00526
F14 -0.00042 0.00294 0.00043
F15 -0.00081 -0.00226 0.00329
F16 0.01003 -0.00967 0.00160
F17 -0.00289 -0.00106 0.00626
F18 0.00094 0.00321 0.00109
F19 0.00074 -0.00082 0.00046
F20 0.00258 0.00053 0.00453
F21 0.00111 0.00437 -0.00077
F22 -0.00074 0.00085 0.00308
F23 -0.00566 -0.01669 -0.00269
F24 -0.00144 0.00683 0.00119
F25 0.00495 0.00315 -0.00351
F26 0.00086 0.00361 0.00014
F27 0.00012 0.00086 -0.00131
F28 -0.01327 -0.02403 -0.00459
F29 -0.00525 0.00458 -0.00389
F30 0.00059 0.00061 -0.00007
F31 -0.00085 0.01309 -0.00021
F32 -0.00038 0.00176 -0.00203
F33 0.00011 0.00509 0.00136
F34 -0.00263 0.01105 0.00668
F35 -0.00686 -0.01568 -0.00138
F36 -0.00038 0.00067 -0.00042
S1 -0.00189 -0.00063 0.00119
S2 -0.00348 0.00022 -0.00583
S3 -0.00167 0.00221 -0.00334
S4 -0.00008 0.00261 0.00379
S5 0.00232 -0.00124 -0.00125
S6 0.00494 -0.00078 0.00649
Ca1 0.01256 0.13439 0.00739
Ca2 -0.00024 -0.01342 0.00226
Ca3 -0.00209 -0.01767 -0.00451
Ca4 0.00057 0.00145 -0.00440
Ca5 -0.00706 -0.00701 -0.00576
Ca6 -0.00058 0.00188 -0.00215
Sc1 0.00080 -0.01222 0.00306
Sc2 -0.00134 -0.01294 -0.00079
Sc3 -0.00798 0.00874 0.02009
Sc4 0.01167 0.01143 -0.01914
Cr1 -0.00089 -0.03564 0.00486
Cr2 -0.00004 -0.00479 0.00386
Cr3 0.00595 -0.01222 -0.02140
Cr4 -0.00267 0.00195 0.00501

Ca1 moved by 0.00208 0.00369 0.01439; energy -67663.688098
F1 -0.00091 0.00417 0.00484
F2 -0.00026 -0.00071 0.00204
F3 -0.01580 0.01274 0.04892
F4 0.00049 0.00112 -0.00165
F5 0.00037 0.00408 -0.00365
F6 -0.00075 -0.00118 0.00430
F7 -0.00148 0.00456 -0.00876
F8 0.00049 0.00208 -0.00306
F9 0.00168 -0.00240 0.00542
F10 -0.00025 -0.01139 0.01267
F11 -0.00019 -0.00135 -0.00361
F12 -0.00363 -0.00315 -0.00638
F13 -0.00144 0.00335 -0.00044
F14 -0.00065 -0.00195 0.00058
F15 0.00187 -0.00036 -0.00989
F16 0.01885 0.00103 0.01035
F17 0.00011 -0.00087 -0.00651
F18 0.00357 -0.00728 -0.00229
F19 0.00332 -0.00145 -0.00545
F20 -0.00365 -0.00378 -0.00233
F21 0.00149 -0.00086 -0.00151
F22 0.00424 -0.00212 0.00057
F23 -0.00262 0.00684 0.01123
F24 0.00266 -0.00692 -0.00158
F25 -0.00022 -0.00008 0.00124
F26 -0.00033 -0.00092 -0.00061
F27 -0.00126 0.00212 -0.00222
F28 0.00120 0.01057 0.01451
F29 0.00082 0.00076 0.00105
F30 0.00156 0.00165 -0.00100
F31 -0.00097 -0.00052 0.00095
F32 -0.00027 0.00148 -0.00348
F33 -0.00028 0.00024 0.00237
F34 0.00060 -0.00631 0.00715
F35 0.00607 0.00883 0.00968
F36 -0.00050 0.00052 -0.00311
S1 -0.00228 -0.00105 0.00060
S2 -0.00250 0.00208 -0.00135
S3 -0.00246 0.00346 -0.00325
S4 0.00236 -0.00095 0.00057
S5 0.00269 0.00004 -0.00096
S6 0.00178 -0.00482 0.00441
Ca1 -0.00408 -0.03977 -0.12663
Ca2 -0.00142 0.00107 -0.00639
Ca3 0.00378 0.00360 -0.00602
Ca4 0.00129 0.00265 0.00855
Ca5 0.00398 0.01285 0.00587
Ca6 0.00068 -0.00033 0.01207
Sc1 -0.00120 0.00163 -0.00114
Sc2 -0.00170 0.00430 0.00084
Sc3 0.00631 -0.02348 -0.00938
Sc4 -0.01192 0.01485 0.03643
Cr1 -0.00029 -0.00185 -0.00982
Cr2 -0.00040 -0.00490 0.00633
Cr3 -0.00943 0.02682 0.00965
Cr4 0.00105 -0.00875 0.00926

Ca1 moved by -0.00208 -0.00369 -0.01439; energy -67663.688086
F1 -0.00070 -0.00527 -0.00366
F2 0.00084 0.00153 -0.00275
F3 0.01743 -0.01499 -0.05044
F4 0.00016 -0.00067 0.00157
F5 0.00050 -0.00266 0.00350
F6 0.00050 0.00227 -0.00234
F7 0.00162 -0.00604 0.00850
F8 0.00103 -0.00157 0.00334
F9 -0.00114 0.00297 -0.00337
F10 -0.00144 0.00933 -0.01092
F11 -0.00028 0.00096 0.00512
F12 0.00508 0.00214 0.00830
F13 -0.00046 -0.00333 -0.00038
F14 -0.00031 0.00109 0.00025
F15 -0.00184 -0.00044 0.00838
F16 -0.01729 -0.00062 -0.01179
F17 -0.00313 0.00078 0.00800
F18 0.00049 0.00792 0.00162
F19 -0.00170 0.00384 0.00319
F20 0.00370 0.00273 0.00340
F21 0.00135 0.00275 0.00006
F22 -0.00286 0.00203 -0.00008
F23 0.00166 -0.00992 -0.00993
F24 -0.00165 0.00726 0.00183
F25 0.00087 -0.00066 -0.00135
F26 -0.00001 0.00124 0.00071
F27 0.00251 -0.00172 0.00129
F28 -0.00309 -0.01075 -0.01266
F29 -0.00085 0.00028 -0.00164
F30 -0.00155 -0.00175 0.00258
F31 -0.00113 0.00167 -0.00160
F32 -0.00058 -0.00050 0.00347
F33 -0.00012 0.00125 -0.00170
F34 -0.00029 0.00606 -0.00456
F35 -0.00542 -0.00764 -0.00901
F36 -0.00020 0.00097 0.00213
S1 -0.00187 -0.00043 0.00290
S2 -0.00265 -0.00133 -0.00449
S3 0.00053 0.00321 -0.00290
S4 -0.00069 0.00357 0.00396
S5 0.00193 -0.00005 -0.00243
S6 0.00343 0.00029 -0.00054
Ca1 0.00269 0.04250 0.12764
Ca2 0.00062 -0.00103 0.00543
Ca3 -0.00172 -0.00659 0.00489
Ca4 0.00067 -0.00149 -0.00907
Ca5 -0.00755 -0.01374 -0.00328
Ca6 -0.00152 -0.00401 -0.00945
Sc1 0.00170 -0.00295 0.00063
Sc2 -0.00158 -0.00569 0.00129
Sc3 -0.00412 0.02405 0.00726
Sc4 0.01385 -0.01163 -0.03697
Cr1 0.00208 0.00200 0.00797
Cr2 0.00022 0.00199 -0.00674
Cr3 0.00774 -0.02775 -0.01405
Cr4 -0.00531 0.00851 -0.01113

Ca2 moved by 0.01500 0.00000 0.00000; energy -67663.688192
F1 0.01502 0.00496 -0.00353
F2 0.00256 -0.00780 0.00204
F3 0.00009 0.00061 0.00109
F4 -0.00244 0.00126 0.00145
F5 -0.00223 0.00177 -0.00242
F6 -0.00458 -0.00212 0.00091
F7 -0.00009 -0.00065 -0.00016
F8 0.00196 0.00033 -0.00127
F9 0.00630 -0.00159 0.00151
F10 -0.00115 -0.00415 0.00078
F11 -0.00026 -0.00001 0.00098
F12 0.00087 -0.00078 0.00099
F13 0.00547 0.00026 -0.00059
F14 0.00198 -0.00360 0.00227
F15 -0.00003 -0.00057 -0.00073
F16 0.00317 -0.00224 0.00039
F17 -0.00089 0.00006 -0.00047
F18 0.00047 -0.00248 0.00056
F19 0.00079 0.00096 -0.00136
F20 -0.00066 -0.00038 -0.00021
F21 0.00739 -0.00031 -0.00222
F22 0.00125 -0.00087 0.00199
F23 -0.00236 -0.00377 0.00011
F24 0.00301 -0.00207 0.00097
F25 0.00402 0.00018 -0.00160
F26 -0.00243 -0.00098 0.00157
F27 0.00106 -0.00015 -0.00062
F28 -0.00584 0.00017 0.00257
F29 -0.00450 0.00202 -0.00111
F30 -0.00044 0.00020 0.00108
F31 0.00107 -0.00462 -0.00162
F32 -0.00047 0.00080 0.00239
F33 0.01330 0.00050 -0.00142
F34 0.00940 -0.00558 0.00345
F35 0.00021 -0.00090 -0.00036
F36 -0.00041 0.00059 -0.00054
S1 -0.00194 -0.00065 0.00158
S2 -0.00263 0.00027 -0.00288
S3 -0.00148 0.00355 -0.00347
S4 0.00083 0.00136 0.00222
S5 0.00243 -0.00013 -0.00156
S6 0.00297 -0.00224 0.00193
Ca1 -0.00007 0.00108 -0.00112
Ca2 -0.11880 -0.00389 0.00562
Ca3 0.02710 -0.00570 0.00340
Ca4 0.00150 0.00131 -0.00072
Ca5 -0.00889 -0.00059 0.00161
Ca6 -0.00052 -0.00172 0.00189
Sc1 -0.00189 -0.00745 -0.01526
Sc2 0.04357 0.01410 -0.01026
Sc3 0.01021 0.01722 0.00515
Sc4 0.00198 0.00330 0.00019
Cr1 0.00320 0.01530 0.00478
Cr2 0.00143 -0.00223 -0.00014
Cr3 -0.00629 -0.00030 0.00257
Cr4 -0.00345 -0.00162 -0.00238

Ca2 moved by -0.01500 0.00000 0.00000; energy -67663.688206
F1 -0.01502 -0.00459 0.00453
F2 -0.00450 0.00895 -0.00247
F3 -0.00030 -0.00095 0.00121
F4 0.00310 -0.00084 -0.00163
F5 0.00308 -0.00034 0.00213
F6 0.00432 0.00330 0.00104
F7 0.00020 -0.00086 -0.00001
F8 -0.00035 0.00017 0.00148
F9 -0.00583 0.00207 0.00045
F10 -0.00060 0.00201 0.00072
F11 -0.00022 -0.00036 0.00057
F12 0.00059 -0.00021 0.00095
F13 -0.00734 -0.00021 -0.00024
F14 -0.00218 0.00209 -0.00092
F15 0.00006 -0.00023 -0.00077
F16 -0.00209 0.00286 -0.00176
F17 -0.00211 -0.00015 0.00193
F18 0.00355 0.00322 -0.00126
F19 0.00084 0.00142 -0.00093
F20 0.00066 -0.00073 0.00128
F21 -0.00484 0.00204 0.00098
F22 0.00022 0.00074 -0.00144
F23 0.00202 0.00050 0.00043
F24 -0.00196 0.00233 -0.00072
F25 -0.00342 -0.00093 0.00152
F26 0.00210 0.00129 -0.00143
F27 0.00024 0.00054 -0.00030
F28 0.00406 -0.00030 -0.00086
F29 0.00451 -0.00099 0.00058
F30 0.00040 -0.00032 0.00050
F31 -0.00359 0.00561 0.00060
F32 -0.00037 0.00019 -0.00238
F33 -0.01286 0.00070 0.00115
F34 -0.00906 0.00541 -0.00092
F35 0.00001 0.00041 -0.00060
F36 -0.00028 0.00088 -0.00044
S1 -0.00222 -0.00081 0.00194
S2 -0.00253 0.00052 -0.00289
S3 -0.00046 0.00312 -0.00266
S4 0.00088 0.00124 0.00226
S5 0.00217 0.00011 -0.00184
S6 0.00223 -0.00232 0.00192
Ca1 0.00072 0.00132 0.00084
Ca2 0.11771 0.00360 -0.00597
Ca3 -0.02504 0.00283 -0.00500
Ca4 0.00048 -0.00012 0.00017
Ca5 0.00523 -0.00030 0.00096
Ca6 -0.00033 -0.00261 0.00076
Sc1 0.00233 0.00617 0.01464
Sc2 -0.04691 -0.01603 0.01296
Sc3 -0.00813 -0.01654 -0.00688
Sc4 0.00023 -0.00026 -0.00098
Cr1 -0.00123 -0.01499 -0.00668
Cr2 -0.00161 -0.00065 -0.00015
Cr3 0.00439 -0.00039 -0.00678
Cr4 -0.00086 0.00138 0.00039

Ca2 moved by 0.00099 0.01497 -0.00001; energy -67663.688233
F1 0.01168 0.01421 -0.00178
F2 -0.00108 0.01668 -0.00515
F3 0.00053 -0.00423 0.00272
F4 -0.00052 0.00724 0.00497
F5 -0.00094 0.00256 -0.00564
F6 -0.00172 -0.00060 0.00012
F7 0.00251 -0.00685 -0.00010
F8 -0.00033 -0.00332 -0.00230
F9 -0.00602 -0.01010 -0.00569
F10 -0.00201 -0.00888 0.00059
F11 -0.00019 -0.00374 -0.00285
F12 0.00037 -0.00377 0.00288
F13 -0.00199 0.01150 0.00100
F14 0.00146 0.01066 -0.00073
F15 -0.00016 -0.00220 0.00059
F16 0.00191 -0.00597 0.00085
F17 -0.00276 -0.00145 0.00520
F18 0.00158 -0.00584 0.00230
F19 0.00251 -0.00326 0.00081
F20 0.00266 -0.00045 0.00323
F21 -0.00066 0.00984 -0.00299
F22 -0.00156 0.00016 0.00316
F23 -0.00301 -0.00777 -0.00090
F24 -0.00158 0.00706 -0.00001
F25 0.00295 0.00015 -0.00487
F26 0.00112 0.00405 -0.00199
F27 -0.00235 0.00211 -0.00306
F28 -0.00159 -0.00330 0.00275
F29 -0.00409 0.00126 -0.00418
F30 0.00295 0.00183 -0.00174
F31 -0.00368 0.01034 -0.00187
F32 -0.00033 0.00175 -0.00467
F33 -0.00116 0.01113 0.00094
F34 -0.00693 0.02299 -0.00808
F35 -0.00242 -0.00604 0.00017
F36 -0.00055 0.00093 -0.00120
S1 -0.00162 -0.00021 0.00227
S2 -0.00288 0.00010 -0.00349
S3 -0.00098 0.00288 -0.00372
S4 0.00052 0.00205 0.00268
S5 0.00179 -0.00112 -0.00192
S6 0.00336 -0.00149 0.00244
Ca1 -0.00125 0.01475 -0.00238
Ca2 -0.01241 -0.11341 0.02394
Ca3 0.00084 -0.01724 -0.00702
Ca4 0.00053 0.00074 -0.00075
Ca5 -0.00317 0.02272 -0.01247
Ca6 0.00030 0.00295 0.00016
Sc1 -0.00113 -0.00804 0.01412
Sc2 0.00315 -0.01434 -0.00814
Sc3 0.01219 0.02165 0.00583
Sc4 0.00153 0.01507 -0.00197
Cr1 0.01512 0.01047 0.01735
Cr2 0.00041 -0.00859 0.00542
Cr3 0.00273 0.00190 -0.02255
Cr4 -0.00343 0.01046 0.01769

Ca2 moved by -0.00099 -0.01497 0.00001; energy -67663.688243
F1 -0.01187 -0.01418 0.00289
F2 0.00162 -0.01591 0.00447
F3 -0.00073 0.00388 -0.00039
F4 0.00116 -0.00678 -0.00505
F5 0.00179 -0.00108 0.00538
F6 0.00153 0.00164 0.00178
F7 -0.00238 0.00530 -0.00008
F8 0.00191 0.00380 0.00250
F9 0.00660 0.01033 0.00772
F10 0.00028 0.00671 0.00093
F11 -0.00028 0.00334 0.00436
F12 0.00109 0.00278 -0.00096
F13 -0.00003 -0.01040 -0.00074
F14 -0.00196 -0.01200 0.00194
F15 0.00019 0.00140 -0.00210
F16 -0.00089 0.00657 -0.00222
F17 -0.00025 0.00136 -0.00372
F18 0.00247 0.00647 -0.00297
F19 -0.00090 0.00564 -0.00311
F20 -0.00262 -0.00064 -0.00217
F21 0.00320 -0.00850 0.00216
F22 0.00296 -0.00025 -0.00263
F23 0.00269 0.00452 0.00145
F24 0.00260 -0.00674 0.00024
F25 -0.00236 -0.00093 0.00482
F26 -0.00145 -0.00373 0.00208
F27 0.00360 -0.00169 0.00212
F28 -0.00015 0.00324 -0.00104
F29 0.00414 -0.00028 0.00365
F30 -0.00294 -0.00192 0.00330
F31 0.00144 -0.00942 0.00106
F32 -0.00052 -0.00077 0.00463
F33 0.00083 -0.00964 -0.00037
F34 0.00672 -0.02214 0.00938
F35 0.00267 0.00556 -0.00115
F36 -0.00015 0.00055 0.00021
S1 -0.00253 -0.00126 0.00125
S2 -0.00228 0.00068 -0.00227
S3 -0.00096 0.00379 -0.00242
S4 0.00118 0.00054 0.00180
S5 0.00281 0.00112 -0.00149
S6 0.00184 -0.00307 0.00141
Ca1 0.00185 -0.01228 0.00207
Ca2 0.01075 0.11165 -0.02547
Ca3 0.00125 0.01403 0.00585
Ca4 0.00144 0.00043 0.00024
Ca5 -0.00042 -0.02389 0.01531
Ca6 -0.00115 -0.00727 0.00251
Sc1 0.00164 0.00690 -0.01455
Sc2 -0.00647 0.01317 0.01027
Sc3 -0.00991 -0.02114 -0.00757
Sc4 0.00065 -0.01196 0.00121
Cr1 -0.01353 -0.00997 -0.01943
Cr2 -0.00059 0.00564 -0.00577
Cr3 -0.00457 -0.00260 0.01814
Cr4 -0.00089 -0.01059 -0.01944

Ca2 moved by 0.00208 0.00369 0.01439; energy -67663.688333
F1 0.00310 0.00490 0.01016
F2 0.00054 0.00004 0.01272
F3 -0.00080 0.00446 0.00172
F4 -0.00001 0.00014 -0.00271
F5 0.00046 -0.00050 -0.00074
F6 -0.00384 0.00240 0.01178
F7 0.00258 -0.00604 0.00010
F8 -0.00190 -0.00354 -0.00007
F9 0.00063 -0.00685 0.00921
F10 -0.00182 -0.00846 0.00099
F11 0.00017 -0.00490 -0.00587
F12 0.00022 -0.00100 0.00050
F13 -0.00252 0.00489 0.00721
F14 0.00096 0.00079 0.00943
F15 0.00033 -0.00044 -0.00306
F16 0.00227 -0.00173 0.00257
F17 -0.00067 0.00139 -0.00526
F18 0.00245 0.00336 -0.00067
F19 0.00091 0.00108 -0.00139
F20 -0.00203 0.00117 -0.00277
F21 0.00294 0.00296 0.01040
F22 0.00232 0.00253 -0.00103
F23 -0.00074 -0.00271 0.00219
F24 0.00069 0.00221 -0.00474
F25 0.00028 -0.00373 -0.00298
F26 0.00108 0.00227 -0.00508
F27 -0.00270 0.00001 -0.00422
F28 -0.00412 0.00169 0.00590
F29 -0.00004 -0.00268 -0.00237
F30 0.00301 0.00024 -0.00266
F31 -0.00425 -0.00494 0.00600
F32 -0.00020 0.00017 -0.01052
F33 -0.00689 0.00440 0.01089
F34 0.00585 -0.00947 0.01516
F35 -0.00035 -0.00091 0.00215
F36 -0.00070 -0.00164 -0.00366
S1 -0.00195 -0.00123 0.00037
S2 -0.00240 0.00037 -0.00382
S3 -0.00163 0.00243 -0.00244
S4 0.00090 0.00182 0.00183
S5 0.00282 -0.00025 0.00003
S6 0.00229 -0.00140 0.00391
Ca1 0.00058 0.00188 -0.00613
Ca2 -0.01208 -0.00540 -0.10089
Ca3 0.00840 -0.01395 -0.00661
Ca4 0.00037 -0.00091 0.00816
Ca5 -0.00274 -0.00749 -0.00655
Ca6 0.00090 0.00006 0.00593
Sc1 -0.00451 0.00948 0.02577
Sc2 -0.00148 -0.00998 -0.01062
Sc3 0.00725 0.00964 -0.01077
Sc4 0.00081 0.00381 -0.00136
Cr1 0.01064 0.02510 -0.00151
Cr2 0.00077 0.00063 0.01150
Cr3 -0.00289 -0.01352 0.01294
Cr4 -0.00304 0.01736 0.02099

Ca2 moved by -0.00208 -0.00369 -0.01439; energy -67663.688345
F1 -0.00463 -0.00580 -0.00902
F2 0.00008 0.00073 -0.01345
F3 0.00060 -0.00484 0.00057
F4 0.00064 0.00036 0.00266
F5 0.00040 0.00194 0.00056
F6 0.00363 -0.00135 -0.00994
F7 -0.00243 0.00444 -0.00025
F8 0.00345 0.00400 0.00031
F9 -0.00017 0.00729 -0.00737
F10 0.00008 0.00635 0.00050
F11 -0.00064 0.00448 0.00739
F12 0.00125 0.00000 0.00146
F13 0.00042 -0.00338 -0.00675
F14 -0.00167 -0.00191 -0.00846
F15 -0.00031 -0.00037 0.00158
F16 -0.00123 0.00238 -0.00393
F17 -0.00235 -0.00150 0.00674
F18 0.00160 -0.00273 0.00002
F19 0.00072 0.00128 -0.00087
F20 0.00206 -0.00228 0.00383
F21 -0.00033 -0.00143 -0.01147
F22 -0.00091 -0.00265 0.00153
F23 0.00043 -0.00052 -0.00162
F24 0.00032 -0.00195 0.00503
F25 0.00034 0.00301 0.00291
F26 -0.00142 -0.00198 0.00520
F27 0.00395 0.00037 0.00327
F28 0.00238 -0.00175 -0.00422
F29 0.00004 0.00371 0.00181
F30 -0.00300 -0.00035 0.00422
F31 0.00146 0.00574 -0.00757
F32 -0.00066 0.00083 0.01053
F33 0.00747 -0.00328 -0.01122
F34 -0.00579 0.00995 -0.01301
F35 0.00058 0.00041 -0.00310
F36 0.00001 0.00310 0.00268
S1 -0.00220 -0.00024 0.00315
S2 -0.00275 0.00042 -0.00194
S3 -0.00032 0.00424 -0.00370
S4 0.00081 0.00078 0.00266
S5 0.00178 0.00023 -0.00344
S6 0.00290 -0.00315 -0.00004
Ca1 0.00004 0.00052 0.00587
Ca2 0.01139 0.00441 0.10089
Ca3 -0.00642 0.01100 0.00554
Ca4 0.00160 0.00212 -0.00869
Ca5 -0.00088 0.00664 0.00910
Ca6 -0.00174 -0.00435 -0.00331
Sc1 0.00514 -0.01083 -0.02643
Sc2 -0.00175 0.00862 0.01260
Sc3 -0.00513 -0.00929 0.00882
Sc4 0.00137 -0.00067 0.00053
Cr1 -0.00891 -0.02494 -0.00026
Cr2 -0.00092 -0.00355 -0.01188
Cr3 0.00105 0.01301 -0.01725
Cr4 -0.00130 -0.01730 -0.02275

Ca3 moved by 0.01500 0.00000 0.00000; energy -67663.688242
F1 0.00882 0.00351 -0.00053
F2 0.00930 0.00220 0.00064
F3 -0.00248 -0.00185 0.00201
F4 0.00084 -0.00089 -0.00132
F5 0.00175 0.00031 0.00138
F6 0.00197 0.00139 -0.00034
F7 0.00004 -0.00049 -0.00019
F8 0.00027 0.00040 0.00083
F9 -0.00258 0.00105 -0.00019
F10 -0.00042 0.00285 0.00091
F11 0.00005 0.00019 0.00137
F12 0.00066 -0.00029 0.00084
F13 -0.00302 -0.00041 -0.00068
F14 0.00020 -0.00157 0.00174
F15 -0.00002 -0.00004 -0.00122
F16 -0.00211 0.00237 -0.00124
F17 -0.00476 -0.00021 0.00176
F18 0.00202 0.00179 -0.00098
F19 0.00081 0.00152 -0.00124
F20 0.00513 0.00051 -0.00130
F21 0.00055 0.00159 -0.00160
F22 0.00997 -0.01146 0.00723
F23 0.00145 -0.00033 -0.00018
F24 -0.00614 0.00270 -0.00041
F25 -0.00450 -0.00089 0.00195
F26 0.00611 0.00040 -0.00164
F27 0.00035 0.00020 -0.00046
F28 0.00919 0.00479 0.00038
F29 0.00556 -0.00177 0.00120
F30 0.00024 -0.00011 0.00062
F31 0.02190 -0.01445 -0.00120
F32 -0.00077 -0.00011 -0.00265
F33 0.00518 0.00089 -0.00495
F34 -0.00737 -0.00207 0.00703
F35 0.00015 0.00013 -0.00086
F36 -0.00057 0.00087 -0.00076
S1 -0.00216 -0.00091 0.00176
S2 -0.00266 0.00033 -0.00267
S3 -0.00084 0.00343 -0.00311
S4 0.00084 0.00103 0.00209
S5 0.00241 0.00022 -0.00150
S6 0.00228 -0.00232 0.00180
Ca1 0.00135 0.00423 0.00182
Ca2 0.02568 -0.00201 0.00416
Ca3 -0.11347 0.02531 -0.01311
Ca4 -0.00544 -0.00165 0.00542
Ca5 -0.00098 -0.00109 0.00194
Ca6 0.00003 -0.00268 0.00089
Sc1 0.01029 0.01490 0.01588
Sc2 -0.00737 -0.00396 0.00497
Sc3 -0.00671 -0.01487 -0.00781
Sc4 0.00069 0.00021 -0.00006
Cr1 -0.00135 -0.01739 -0.00252
Cr2 -0.00013 -0.00049 0.00056
Cr3 0.04164 0.00524 -0.01540
Cr4 -0.00166 -0.00024 -0.00107

Ca3 moved by -0.01500 0.00000 0.00000; energy -67663.688210
F1 -0.01121 -0.00436 0.00248
F2 -0.00866 -0.00148 -0.00117
F3 0.00230 0.00140 0.00029
F4 -0.00020 0.00134 0.00123
F5 -0.00090 0.00114 -0.00160
F6 -0.00219 -0.00033 0.00223
F7 0.00010 -0.00106 0.00003
F8 0.00130 0.00009 -0.00060
F9 0.00311 -0.00048 0.00218
F10 -0.00132 -0.00498 0.00058
F11 -0.00051 -0.00059 0.00014
F12 0.00081 -0.00070 0.00110
F13 0.00113 0.00040 -0.00022
F14 -0.00120 0.00073 -0.00094
F15 0.00003 -0.00076 -0.00027
F16 0.00313 -0.00174 -0.00015
F17 0.00173 0.00009 -0.00020
F18 0.00203 -0.00112 0.00031
F19 0.00081 0.00086 -0.00103
F20 -0.00476 -0.00140 0.00200
F21 0.00232 0.00030 0.00013
F22 -0.00968 0.01235 -0.00764
F23 -0.00177 -0.00288 0.00077
F24 0.00715 -0.00235 0.00074
F25 0.00511 0.00014 -0.00203
F26 -0.00658 -0.00016 0.00172
F27 0.00092 0.00020 -0.00047
F28 -0.01102 -0.00490 0.00137
F29 -0.00557 0.00279 -0.00174
F30 -0.00025 0.00001 0.00095
F31 -0.02289 0.01402 0.00059
F32 -0.00010 0.00109 0.00268
F33 -0.00673 -0.00026 0.00577
F34 0.00881 0.00200 -0.00416
F35 0.00009 -0.00062 -0.00010
F36 -0.00013 0.00061 -0.00021
S1 -0.00199 -0.00056 0.00177
S2 -0.00250 0.00046 -0.00309
S3 -0.00109 0.00324 -0.00303
S4 0.00087 0.00157 0.00239
S5 0.00219 -0.00023 -0.00191
S6 0.00291 -0.00224 0.00206
Ca1 -0.00081 -0.00179 -0.00206
Ca2 -0.02646 0.00184 -0.00477
Ca3 0.11583 -0.02732 0.01209
Ca4 0.00750 0.00279 -0.00588
Ca5 -0.00265 0.00012 0.00068
Ca6 -0.00088 -0.00163 0.00172
Sc1 -0.00964 -0.01634 -0.01664
Sc2 0.00414 0.00264 -0.00285
Sc3 0.00907 0.01535 0.00594
Sc4 0.00149 0.00286 -0.00075
Cr1 0.00313 0.01773 0.00069
Cr2 -0.00004 -0.00243 -0.00095
Cr3 -0.04343 -0.00558 0.01057
Cr4 -0.00266 0.00011 -0.00078

Ca3 moved by 0.00099 0.01497 -0.00001; energy -67663.688029
F1 0.00190 0.01387 0.00080
F2 -0.00093 0.00800 -0.00175
F3 -0.00128 -0.00214 0.00288
F4 -0.00023 0.00243 0.00273
F5 -0.00084 0.00433 -0.00633
F6 -0.00011 -0.00276 0.00620
F7 -0.00032 -0.00087 -0.00119
F8 0.00266 0.00005 -0.00346
F9 0.00228 -0.00347 0.00504
F10 -0.00135 -0.01327 0.00162
F11 -0.00008 0.00089 0.00087
F12 0.00055 -0.00161 0.00156
F13 -0.00039 0.00248 -0.00102
F14 -0.00143 -0.00094 0.00345
F15 -0.00014 -0.00072 -0.00021
F16 0.00304 -0.00234 -0.00158
F17 -0.00185 0.00001 0.00503
F18 0.00229 -0.00400 0.00189
F19 0.00153 -0.00090 -0.00086
F20 0.00315 0.00843 -0.00151
F21 0.00264 0.00013 0.00173
F22 -0.00700 0.01582 -0.00478
F23 -0.00183 -0.00786 -0.00432
F24 -0.00359 0.01264 -0.00141
F25 0.00103 -0.00359 -0.00277
F26 -0.00081 0.01217 -0.00371
F27 -0.00018 0.00111 -0.00138
F28 0.00674 0.03072 0.00612
F29 -0.00094 -0.00535 -0.00333
F30 0.00091 0.00087 -0.00041
F31 -0.02039 0.02193 0.00223
F32 -0.00099 -0.00022 -0.00755
F33 0.00194 0.01110 -0.00309
F34 -0.00152 0.01084 0.00019
F35 -0.00078 -0.00389 -0.00070
F36 -0.00062 0.00251 -0.00116
S1 -0.00172 -0.00082 0.00183
S2 -0.00315 0.00042 -0.00454
S3 -0.00104 0.00275 -0.00230
S4 -0.00021 0.00211 0.00238
S5 0.00237 -0.00005 -0.00139
S6 0.00376 -0.00047 0.00227
Ca1 0.00628 0.01722 0.00042
Ca2 -0.00296 -0.01540 -0.00861
Ca3 0.01929 -0.14125 -0.00223
Ca4 -0.00059 -0.00930 -0.00633
Ca5 -0.00205 0.00536 -0.00345
Ca6 -0.00034 -0.00170 0.00014
Sc1 0.01608 0.00903 0.02437
Sc2 -0.00118 0.00245 -0.01607
Sc3 -0.01385 0.00601 0.02749
Sc4 0.00228 0.00816 0.00102
Cr1 -0.00470 0.03051 -0.00136
Cr2 0.00038 -0.00560 0.00596
Cr3 0.00139 -0.01242 -0.01171
Cr4 -0.00293 -0.00341 0.00226

Ca3 moved by -0.00099 -0.01497 0.00001; energy -67663.688077
F1 -0.00344 -0.01477 0.00045
F2 0.00155 -0.00726 0.00120
F3 0.00103 0.00184 -0.00054
F4 0.00087 -0.00199 -0.00283
F5 0.00169 -0.00285 0.00608
F6 -0.00015 0.00386 -0.00436
F7 0.00044 -0.00067 0.00101
F8 -0.00107 0.00043 0.00366
F9 -0.00178 0.00402 -0.00306
F10 -0.00040 0.01112 -0.00011
F11 -0.00038 -0.00130 0.00062
F12 0.00091 0.00063 0.00037
F13 -0.00152 -0.00246 0.00017
F14 0.00047 0.00006 -0.00264
F15 0.00016 -0.00007 -0.00131
F16 -0.00198 0.00299 0.00019
F17 -0.00117 -0.00009 -0.00358
F18 0.00176 0.00466 -0.00257
F19 0.00010 0.00328 -0.00144
F20 -0.00292 -0.00939 0.00222
F21 0.00021 0.00174 -0.00319
F22 0.00781 -0.01564 0.00485
F23 0.00152 0.00461 0.00485
F24 0.00463 -0.01240 0.00166
F25 -0.00046 0.00282 0.00271
F26 0.00030 -0.01215 0.00345
F27 0.00145 -0.00071 0.00045
F28 -0.00805 -0.02789 -0.00300
F29 0.00099 0.00643 0.00284
F30 -0.00091 -0.00097 0.00199
F31 0.01999 -0.02233 -0.00288
F32 0.00014 0.00120 0.00756
F33 -0.00326 -0.01033 0.00380
F34 0.00197 -0.01103 0.00250
F35 0.00101 0.00340 -0.00028
F36 -0.00008 -0.00105 0.00017
S1 -0.00243 -0.00065 0.00169
S2 -0.00202 0.00034 -0.00123
S3 -0.00090 0.00392 -0.00383
S4 0.00191 0.00048 0.00211
S5 0.00224 0.00005 -0.00202
S6 0.00144 -0.00407 0.00159
Ca1 -0.00556 -0.01472 -0.00067
Ca2 0.00212 0.01556 0.00763
Ca3 -0.01798 0.13726 0.00029
Ca4 0.00259 0.01040 0.00593
Ca5 -0.00157 -0.00631 0.00608
Ca6 -0.00051 -0.00264 0.00253
Sc1 -0.01575 -0.01021 -0.02515
Sc2 -0.00206 -0.00371 0.01832
Sc3 0.01576 -0.00569 -0.02902
Sc4 -0.00009 -0.00508 -0.00177
Cr1 0.00672 -0.03028 -0.00049
Cr2 -0.00056 0.00270 -0.00632
Cr3 -0.00321 0.01162 0.00740
Cr4 -0.00139 0.00324 -0.00411

Ca3 moved by 0.00208 0.00369 0.01439; energy -67663.688076
F1 -0.00327 0.00058 0.01033
F2 0.00704 0.00719 0.01567
F3 -0.00180 0.00506 0.00677
F4 0.00107 -0.00166 -0.00550
F5 -0.00025 0.00190 -0.00984
F6 -0.00173 0.00449 0.00730
F7 -0.00033 -0.00144 -0.00223
F8 0.00281 -0.00123 -0.00475
F9 0.00139 -0.00008 0.00477
F10 -0.00091 -0.00452 0.00264
F11 0.00136 -0.00250 -0.00571
F12 -0.00036 -0.00041 -0.00103
F13 -0.00101 -0.00290 -0.00674
F14 0.00203 0.00280 0.00023
F15 0.00008 0.00115 -0.00617
F16 0.00453 -0.00362 0.00169
F17 -0.00246 0.00140 -0.00176
F18 0.00166 0.00469 -0.00242
F19 0.00133 0.00104 -0.00318
F20 0.00373 0.00104 0.01122
F21 -0.00155 0.00484 -0.00321
F22 0.00758 -0.00511 0.01441
F23 -0.00271 -0.00717 -0.00263
F24 -0.00169 0.00073 0.00061
F25 -0.00400 -0.00347 0.00232
F26 -0.00676 -0.00213 0.00658
F27 0.00006 0.00029 -0.00272
F28 0.00223 0.01618 0.01413
F29 0.00342 -0.00498 0.00303
F30 0.00058 -0.00002 -0.00203
F31 -0.00312 0.00573 0.00795
F32 -0.00164 -0.00131 -0.00849
F33 -0.00106 0.00499 0.01462
F34 -0.00265 -0.00046 0.01892
F35 -0.00001 -0.00122 -0.00114
F36 -0.00167 -0.00195 -0.00528
S1 -0.00211 -0.00113 0.00110
S2 -0.00229 -0.00051 -0.00324
S3 -0.00114 0.00296 -0.00260
S4 0.00086 0.00178 0.00186
S5 0.00252 0.00016 -0.00069
S6 0.00220 -0.00131 0.00271
Ca1 0.00486 0.00906 -0.00658
Ca2 0.00623 -0.01054 -0.00703
Ca3 -0.02007 -0.03373 -0.12810
Ca4 0.00630 -0.01046 0.02599
Ca5 -0.00169 -0.00214 0.00173
Ca6 -0.00007 -0.00237 0.00832
Sc1 0.02106 0.02458 -0.00090
Sc2 -0.00561 -0.02345 0.01592
Sc3 -0.01016 0.02541 0.01974
Sc4 0.00172 0.00251 0.00684
Cr1 -0.00073 0.00637 -0.01298
Cr2 0.00015 0.00109 0.01568
Cr3 -0.00091 -0.00966 -0.01774
Cr4 -0.00286 0.00347 0.01160

Ca3 moved by -0.00208 -0.00369 -0.01439; energy -67663.688104
F1 0.00108 -0.00133 -0.00840
F2 -0.00585 -0.00700 -0.01443
F3 0.00159 -0.00541 -0.00447
F4 -0.00042 0.00213 0.00539
F5 0.00112 -0.00046 0.00957
F6 0.00148 -0.00340 -0.00532
F7 0.00047 -0.00014 0.00207
F8 -0.00123 0.00170 0.00497
F9 -0.00086 0.00062 -0.00274
F10 -0.00084 0.00231 -0.00114
F11 -0.00184 0.00208 0.00724
F12 0.00182 -0.00059 0.00297
F13 -0.00091 0.00291 0.00588
F14 -0.00297 -0.00363 0.00061
F15 -0.00005 -0.00197 0.00470
F16 -0.00346 0.00423 -0.00303
F17 -0.00054 -0.00151 0.00320
F18 0.00239 -0.00399 0.00174
F19 0.00030 0.00133 0.00090
F20 -0.00339 -0.00181 -0.01089
F21 0.00436 -0.00292 0.00175
F22 -0.00667 0.00541 -0.01417
F23 0.00238 0.00391 0.00321
F24 0.00276 -0.00046 -0.00041
F25 0.00466 0.00272 -0.00244
F26 0.00605 0.00168 -0.00815
F27 0.00121 0.00012 0.00179
F28 -0.00387 -0.01487 -0.01191
F29 -0.00344 0.00604 -0.00363
F30 -0.00059 -0.00008 0.00361
F31 0.00093 -0.00461 -0.00849
F32 0.00080 0.00232 0.00846
F33 0.00061 -0.00356 -0.01406
F34 0.00308 0.00025 -0.01617
F35 0.00023 0.00072 0.00020
F36 0.00099 0.00342 0.00431
S1 -0.00204 -0.00034 0.00241
S2 -0.00287 0.00128 -0.00252
S3 -0.00080 0.00371 -0.00354
S4 0.00085 0.00081 0.00262
S5 0.00208 -0.00017 -0.00271
S6 0.00299 -0.00325 0.00115
Ca1 -0.00422 -0.00663 0.00625
Ca2 -0.00694 0.01048 0.00589
Ca3 0.02295 0.02946 0.12630
Ca4 -0.00441 0.01187 -0.02681
Ca5 -0.00193 0.00118 0.00085
Ca6 -0.00077 -0.00192 -0.00567
Sc1 -0.02087 -0.02608 0.00056
Sc2 0.00231 0.02181 -0.01368
Sc3 0.01210 -0.02465 -0.02149
Sc4 0.00048 0.00059 -0.00766
Cr1 0.00259 -0.00576 0.01117
Cr2 -0.00034 -0.00403 -0.01601
Cr3 -0.00093 0.00902 0.01359
Cr4 -0.00145 -0.00360 -0.01345

Ca4 moved by 0.01500 0.00000 0.00000; energy -67663.688374
F1 -0.00077 -0.00071 0.00089
F2 0.00047 0.00075 -0.00092
F3 -0.00296 0.00039 0.00194
F4 0.00064 -0.00222 -0.00160
F5 0.00031 0.00095 -0.00239
F6 0.00001 0.00051 0.00064
F7 0.00277 -0.00265 0.00161
F8 -0.00204 -0.00065 0.00105
F9 0.00014 0.00037 0.00089
F10 -0.00090 -0.00101 0.00066
F11 0.00731 0.00070 0.00447
F12 0.00057 -0.00157 0.00269
F13 -0.00112 0.00228 0.00281
F14 -0.00064 -0.00038 0.00029
F15 0.00806 -0.00378 0.00176
F16 0.00030 0.00036 -0.00045
F17 -0.00107 -0.00376 0.00555
F18 0.00227 0.00079 -0.00062
F19 0.00027 0.00177 -0.00209
F20 0.01759 0.00148 0.01624
F21 0.00158 0.00110 -0.00078
F22 0.00354 -0.00134 0.00161
F23 -0.00004 -0.00205 0.00003
F24 -0.00491 -0.00321 0.00439
F25 -0.00005 -0.00072 0.00012
F26 0.00629 0.00281 -0.00024
F27 -0.00341 0.00135 -0.00101
F28 -0.00022 -0.00041 0.00012
F29 0.00072 0.00050 -0.00019
F30 0.00455 0.00159 0.00091
F31 -0.00156 0.00130 -0.00078
F32 -0.00004 -0.00131 0.00138
F33 0.00049 0.00060 0.00094
F34 -0.00270 -0.00062 0.00259
F35 0.00076 -0.00027 -0.00074
F36 0.00936 -0.00134 0.00235
S1 -0.00199 -0.00064 0.00201
S2 -0.00278 0.00099 -0.00239
S3 -0.00084 0.00361 -0.00315
S4 0.00076 0.00027 0.00096
S5 0.00224 -0.00004 -0.00124
S6 0.00294 -0.00241 0.00170
Ca1 0.00074 0.00161 0.00003
Ca2 0.00011 -0.00049 -0.00106
Ca3 -0.00549 -0.00269 0.00615
Ca4 -0.09595 0.00486 -0.03349
Ca5 -0.00135 -0.00052 0.00126
Ca6 0.02456 -0.00321 0.01187
Sc1 -0.00396 0.00452 -0.00456
Sc2 -0.00211 -0.00079 0.00231
Sc3 0.00166 -0.00003 -0.00042
Sc4 -0.00414 0.00262 0.00341
Cr1 0.00097 -0.00050 -0.00063
Cr2 -0.00155 0.01163 0.00608
Cr3 0.04168 0.00059 -0.01788
Cr4 -0.00085 -0.01101 -0.01513

Ca4 moved by -0.01500 0.00000 0.00000; energy -67663.688347
F1 -0.00080 -0.00033 0.00030
F2 0.00011 0.00010 0.00019
F3 0.00276 -0.00082 0.00031
F4 0.00001 0.00267 0.00149
F5 0.00054 0.00051 0.00215
F6 -0.00024 0.00057 0.00127
F7 -0.00260 0.00107 -0.00178
F8 0.00362 0.00115 -0.00081
F9 0.00038 0.00020 0.00111
F10 -0.00083 -0.00115 0.00084
F11 -0.00662 -0.00148 -0.00374
F12 0.00094 0.00056 -0.00073
F13 -0.00078 -0.00227 -0.00366
F14 -0.00032 -0.00047 0.00053
F15 -0.00799 0.00298 -0.00329
F16 0.00074 0.00027 -0.00092
F17 -0.00372 0.00431 -0.00402
F18 0.00178 -0.00009 -0.00007
F19 0.00132 0.00060 -0.00019
F20 -0.01570 -0.00233 -0.01341
F21 0.00126 0.00081 -0.00069
F22 -0.00238 0.00130 -0.00086
F23 -0.00029 -0.00121 0.00052
F24 0.00590 0.00365 -0.00426
F25 0.00065 -0.00003 -0.00020
F26 -0.00667 -0.00223 0.00022
F27 0.00466 -0.00094 0.00008
F28 -0.00153 0.00032 0.00157
F29 -0.00071 0.00049 -0.00034
F30 -0.00453 -0.00168 0.00065
F31 -0.00053 -0.00019 0.00013
F32 -0.00084 0.00230 -0.00140
F33 -0.00091 0.00090 -0.00023
F34 0.00301 0.00037 0.00004
F35 -0.00051 -0.00022 -0.00023
F36 -0.01065 0.00234 -0.00398
S1 -0.00217 -0.00085 0.00151
S2 -0.00234 -0.00020 -0.00339
S3 -0.00110 0.00305 -0.00299
S4 0.00096 0.00232 0.00352
S5 0.00237 0.00003 -0.00216
S6 0.00224 -0.00214 0.00219
Ca1 -0.00012 0.00084 -0.00029
Ca2 -0.00091 0.00048 0.00012
Ca3 0.00745 -0.00037 -0.00747
Ca4 0.09742 -0.00426 0.03258
Ca5 -0.00227 -0.00045 0.00135
Ca6 -0.02542 -0.00097 -0.00963
Sc1 0.00472 -0.00578 0.00398
Sc2 -0.00117 -0.00067 -0.00010
Sc3 0.00048 0.00051 -0.00138
Sc4 0.00627 0.00045 -0.00407
Cr1 0.00083 0.00087 -0.00124
Cr2 0.00142 -0.01454 -0.00643
Cr3 -0.04349 -0.00115 0.01409
Cr4 -0.00351 0.01079 0.01317

Ca4 moved by 0.00099 0.01497 -0.00001; energy -67663.688377
F1 -0.00072 0.00085 0.00054
F2 0.00015 -0.00060 0.00078
F3 -0.00051 0.00218 -0.00003
F4 0.00048 -0.00518 -0.00208
F5 -0.00026 0.00209 -0.00485
F6 -0.00037 -0.00010 0.00266
F7 -0.00217 0.00564 -0.00167
F8 0.00186 0.00279 -0.00178
F9 0.00089 -0.00106 0.00288
F10 -0.00129 -0.00471 0.00000
F11 -0.00093 0.00987 0.00093
F12 -0.00096 -0.00002 0.00371
F13 -0.00078 -0.00066 -0.00250
F14 -0.00063 -0.00179 0.00152
F15 -0.00327 0.01626 -0.00874
F16 -0.00054 0.00162 -0.00201
F17 -0.00157 0.00920 -0.00210
F18 0.00218 -0.00295 0.00196
F19 0.00251 0.00103 0.00125
F20 0.00566 0.00686 0.00265
F21 0.00187 -0.00065 0.00063
F22 0.00012 0.00909 0.00007
F23 0.00073 0.00063 0.00075
F24 -0.00589 0.00663 0.00454
F25 -0.00382 -0.00485 0.00128
F26 -0.00854 0.03874 -0.02052
F27 -0.00118 -0.00052 -0.00190
F28 -0.00027 0.00180 -0.00034
F29 0.00341 -0.00489 0.00220
F30 0.00170 -0.00212 -0.00376
F31 -0.00022 -0.00096 0.00174
F32 -0.00274 -0.00562 -0.00213
F33 -0.00179 0.00143 0.00626
F34 0.00064 0.00198 -0.00078
F35 -0.00119 -0.00018 0.00163
F36 0.00509 0.01221 0.00334
S1 -0.00155 -0.00102 0.00257
S2 -0.00306 0.00021 0.00028
S3 -0.00140 0.00428 -0.00173
S4 -0.00194 0.00071 0.00183
S5 0.00281 0.00222 -0.00222
S6 0.00476 -0.00167 -0.00159
Ca1 0.00088 0.00032 0.00218
Ca2 0.00034 0.00010 -0.00223
Ca3 -0.00161 -0.01122 -0.00902
Ca4 -0.00044 -0.09486 0.03581
Ca5 -0.00188 0.00209 -0.00250
Ca6 -0.00452 -0.01616 -0.00286
Sc1 0.01803 0.02335 -0.01409
Sc2 -0.00212 0.00485 -0.00154
Sc3 0.00108 -0.00466 0.00388
Sc4 0.00458 -0.00249 -0.01628
Cr1 -0.00021 0.00732 -0.00498
Cr2 0.00519 0.01365 0.01319
Cr3 -0.00094 -0.01747 0.00287
Cr4 -0.00545 -0.00362 0.01031

Ca4 moved by -0.00099 -0.01497 0.00001; energy -67663.688343
F1 -0.00085 -0.00189 0.00066
F2 0.00043 0.00142 -0.00150
F3 0.00030 -0.00247 0.00235
F4 0.00017 0.00562 0.00199
F5 0.00113 -0.00066 0.00464
F6 0.00014 0.00118 -0.00076
F7 0.00230 -0.00720 0.00148
F8 -0.00029 -0.00232 0.00198
F9 -0.00038 0.00163 -0.00090
F10 -0.00046 0.00257 0.00148
F11 0.00054 -0.01032 0.00046
F12 0.00242 -0.00093 -0.00177
F13 -0.00111 0.00063 0.00162
F14 -0.00033 0.00094 -0.00070
F15 0.00302 -0.01661 0.00625
F16 0.00159 -0.00098 0.00064
F17 -0.00159 -0.00927 0.00359
F18 0.00186 0.00367 -0.00264
F19 -0.00090 0.00137 -0.00355
F20 -0.00567 -0.00806 -0.00162
F21 0.00096 0.00254 -0.00208
F22 0.00128 -0.00924 0.00049
F23 -0.00105 -0.00387 -0.00020
F24 0.00702 -0.00648 -0.00432
F25 0.00446 0.00409 -0.00138
F26 0.00838 -0.04130 0.02309
F27 0.00247 0.00088 0.00098
F28 -0.00149 -0.00187 0.00205
F29 -0.00341 0.00591 -0.00277
F30 -0.00173 0.00202 0.00542
F31 -0.00188 0.00202 -0.00240
F32 0.00193 0.00666 0.00218
F33 0.00140 0.00004 -0.00561
F34 -0.00035 -0.00228 0.00354
F35 0.00143 -0.00030 -0.00261
F36 -0.00635 -0.01115 -0.00494
S1 -0.00260 -0.00044 0.00096
S2 -0.00207 0.00072 -0.00595
S3 -0.00053 0.00240 -0.00440
S4 0.00362 0.00187 0.00267
S5 0.00180 -0.00222 -0.00120
S6 0.00046 -0.00286 0.00543
Ca1 -0.00024 0.00205 -0.00244
Ca2 -0.00114 -0.00004 0.00127
Ca3 0.00369 0.00835 0.00770
Ca4 0.00327 0.09886 -0.03723
Ca5 -0.00175 -0.00309 0.00512
Ca6 0.00371 0.01172 0.00562
Sc1 -0.01772 -0.02474 0.01373
Sc2 -0.00115 -0.00628 0.00373
Sc3 0.00103 0.00514 -0.00569
Sc4 -0.00241 0.00548 0.01555
Cr1 0.00204 -0.00693 0.00318
Cr2 -0.00549 -0.01650 -0.01372
Cr3 -0.00088 0.01684 -0.00736
Cr4 0.00118 0.00367 -0.01212

Ca4 moved by 0.00208 0.00369 0.01439; energy -67663.688094
F1 -0.00047 -0.00294 -0.00495
F2 0.00050 0.00207 -0.00501
F3 0.00077 -0.00635 -0.00176
F4 0.00074 -0.00617 -0.00354
F5 -0.00084 0.00070 -0.00636
F6 0.00058 0.00052 -0.00227
F7 0.00164 -0.00092 -0.00560
F8 0.00236 -0.00018 -0.00525
F9 -0.00060 0.00143 -0.00161
F10 -0.00085 -0.00038 -0.00033
F11 -0.00193 0.00141 0.00731
F12 0.00339 0.00433 -0.00116
F13 -0.00043 -0.00432 -0.00720
F14 -0.00104 0.00017 -0.00102
F15 0.00582 -0.00987 0.01658
F16 -0.00064 0.00003 -0.00430
F17 -0.00414 0.00084 0.01947
F18 0.00181 0.00606 -0.00199
F19 -0.00182 0.00456 -0.00469
F20 0.01955 0.00190 0.02457
F21 0.00173 0.00157 -0.00160
F22 0.00569 0.00169 0.00777
F23 -0.00155 -0.00379 -0.00462
F24 0.00044 0.00625 0.00369
F25 0.00182 0.00096 -0.00014
F26 0.00621 -0.00752 0.01587
F27 0.00029 -0.00280 -0.00072
F28 0.00037 -0.00317 -0.00577
F29 -0.00123 0.00252 -0.00134
F30 0.00050 -0.00430 -0.00087
F31 -0.00220 0.00426 -0.00223
F32 -0.00038 -0.00165 0.01080
F33 0.00142 0.00322 -0.00197
F34 0.00009 0.00127 -0.00448
F35 0.00244 0.00049 -0.00530
F36 0.00747 0.00014 0.01018
S1 -0.00192 -0.00049 0.00325
S2 -0.00340 0.00406 0.00006
S3 -0.00008 0.00426 -0.00219
S4 0.00004 0.00062 0.00208
S5 0.00161 0.00081 -0.00314
S6 0.00398 -0.00345 -0.00133
Ca1 -0.00013 0.00506 0.00832
Ca2 -0.00058 -0.00049 0.00762
Ca3 0.00505 -0.01042 0.02551
Ca4 -0.04315 0.01437 -0.13545
Ca5 -0.00185 -0.00513 0.00455
Ca6 0.01032 -0.01392 0.00086
Sc1 -0.00628 -0.01394 -0.00717
Sc2 -0.00227 -0.00219 0.00854
Sc3 0.00148 0.00455 0.01617
Sc4 -0.00231 -0.00954 0.02373
Cr1 0.00132 -0.00368 0.00341
Cr2 0.00308 0.02384 0.00546
Cr3 -0.00344 0.00208 -0.00439
Cr4 -0.00879 0.01152 0.01393

Ca4 moved by -0.00208 -0.00369 -0.01439; energy -67663.688095
F1 -0.00109 0.00191 0.00613
F2 0.00008 -0.00121 0.00427
F3 -0.00098 0.00598 0.00408
F4 -0.00009 0.00664 0.00344
F5 0.00171 0.00077 0.00612
F6 -0.00083 0.00056 0.00420
F7 -0.00157 -0.00063 0.00549
F8 -0.00078 0.00066 0.00545
F9 0.00112 -0.00086 0.00363
F10 -0.00089 -0.00179 0.00184
F11 0.00201 -0.00202 -0.00621
F12 -0.00195 -0.00534 0.00308
F13 -0.00147 0.00432 0.00632
F14 0.00008 -0.00102 0.00185
F15 -0.00621 0.01021 -0.01943
F16 0.00170 0.00060 0.00293
F17 0.00106 -0.00095 -0.01794
F18 0.00224 -0.00539 0.00130
F19 0.00346 -0.00220 0.00240
F20 -0.01753 -0.00288 -0.02206
F21 0.00110 0.00033 0.00013
F22 -0.00469 -0.00156 -0.00594
F23 0.00123 0.00053 0.00519
F24 0.00055 -0.00594 -0.00339
F25 -0.00124 -0.00173 0.00008
F26 -0.00660 0.00740 -0.01557
F27 0.00099 0.00321 -0.00022
F28 -0.00213 0.00307 0.00744
F29 0.00126 -0.00153 0.00081
F30 -0.00052 0.00425 0.00245
F31 0.00010 -0.00314 0.00160
F32 -0.00048 0.00265 -0.01087
F33 -0.00181 -0.00169 0.00271
F34 0.00019 -0.00155 0.00722
F35 -0.00222 -0.00099 0.00435
F36 -0.00934 0.00043 -0.01226
S1 -0.00224 -0.00099 0.00026
S2 -0.00175 -0.00317 -0.00580
S3 -0.00185 0.00240 -0.00394
S4 0.00167 0.00197 0.00240
S5 0.00299 -0.00082 -0.00026
S6 0.00122 -0.00110 0.00520
Ca1 0.00076 -0.00262 -0.00862
Ca2 -0.00022 0.00048 -0.00858
Ca3 -0.00292 0.00719 -0.02647
Ca4 0.04480 -0.01319 0.13463
Ca5 -0.00177 0.00417 -0.00194
Ca6 -0.01134 0.00968 0.00191
Sc1 0.00688 0.01280 0.00651
Sc2 -0.00101 0.00073 -0.00635
Sc3 0.00062 -0.00407 -0.01797
Sc4 0.00451 0.01276 -0.02463
Cr1 0.00049 0.00408 -0.00531
Cr2 -0.00334 -0.02692 -0.00581
Cr3 0.00161 -0.00277 -0.00017
Cr4 0.00462 -0.01169 -0.01572

Ca5 moved by 0.01500 0.00000 0.00000; energy -67663.688295
F1 -0.00081 -0.00104 0.00088
F2 -0.00155 0.00148 -0.00104
F3 0.00024 -0.00054 0.00034
F4 -0.00138 0.00013 -0.00005
F5 0.00020 0.00072 -0.00008
F6 -0.00778 0.00206 -0.00008
F7 -0.00045 -0.00282 0.00074
F8 0.00236 0.00139 -0.00007
F9 0.00620 -0.00197 0.00843
F10 -0.00176 -0.00108 -0.00148
F11 0.00023 -0.00041 0.00099
F12 0.00951 0.00091 -0.00015
F13 -0.00048 0.00022 -0.00037
F14 0.00170 0.00295 -0.00080
F15 -0.00326 -0.00020 -0.00058
F16 0.00283 -0.00025 -0.00047
F17 -0.00159 0.00016 0.00008
F18 -0.01542 0.00232 0.00110
F19 0.02048 -0.01997 0.00726
F20 -0.00001 -0.00046 0.00046
F21 0.01055 -0.01711 -0.00400
F22 0.00071 0.00000 0.00019
F23 -0.00496 -0.00049 0.00127
F24 0.00063 0.00022 0.00008
F25 0.00116 -0.00021 -0.00110
F26 -0.00026 0.00021 0.00000
F27 0.00095 -0.00004 -0.00042
F28 -0.00149 -0.00007 0.00119
F29 -0.00130 0.00054 -0.00085
F30 -0.00016 -0.00007 0.00088
F31 -0.00131 0.00163 -0.00079
F32 -0.00047 0.00027 -0.00015
F33 0.00015 0.00069 0.00145
F34 0.00028 -0.00004 0.00120
F35 0.01560 0.01276 0.01103
F36 -0.00053 0.00091 -0.00060
S1 -0.00320 -0.00210 0.00400
S2 -0.00276 -0.00017 -0.00276
S3 -0.00365 0.00340 -0.00418
S4 0.00088 0.00124 0.00114
S5 0.00377 0.00101 -0.00091
S6 0.00414 -0.00170 0.00081
Ca1 0.00225 0.00636 0.00425
Ca2 -0.00747 -0.00097 -0.00017
Ca3 0.00187 -0.00181 -0.00054
Ca4 0.00145 0.00049 -0.00034
Ca5 -0.10366 0.01616 -0.02493
Ca6 -0.00626 -0.00507 0.00639
Sc1 -0.00032 -0.00097 -0.00042
Sc2 0.03827 -0.00514 0.00296
Sc3 0.00056 -0.00169 -0.00208
Sc4 0.04574 0.01164 -0.01156
Cr1 0.00440 -0.00264 0.00694
Cr2 0.00033 -0.00122 -0.00013
Cr3 -0.00127 -0.00037 -0.00158
Cr4 -0.00366 0.00075 -0.00140

Ca5 moved by -0.01500 0.00000 0.00000; energy -67663.688350
F1 -0.00076 0.00002 0.00030
F2 0.00210 -0.00066 0.00033
F3 -0.00045 0.00017 0.00196
F4 0.00203 0.00029 -0.00009
F5 0.00066 0.00074 -0.00016
F6 0.00750 -0.00106 0.00216
F7 0.00056 0.00130 -0.00092
F8 -0.00077 -0.00090 0.00029
F9 -0.00567 0.00252 -0.00643
F10 -0.00001 -0.00109 0.00300
F11 -0.00070 0.00001 0.00053
F12 -0.00826 -0.00218 0.00234
F13 -0.00142 -0.00020 -0.00049
F14 -0.00213 -0.00306 0.00156
F15 0.00328 -0.00058 -0.00095
F16 -0.00177 0.00086 -0.00090
F17 -0.00142 -0.00026 0.00140
F18 0.01949 -0.00169 -0.00191
F19 -0.01759 0.02075 -0.00864
F20 0.00005 -0.00063 0.00061
F21 -0.00812 0.02001 0.00266
F22 0.00071 -0.00012 0.00033
F23 0.00463 -0.00270 -0.00070
F24 0.00040 0.00008 0.00017
F25 -0.00055 -0.00054 0.00100
F26 -0.00007 0.00010 0.00012
F27 0.00032 0.00044 -0.00051
F28 -0.00027 -0.00001 0.00052
F29 0.00128 0.00048 0.00030
F30 0.00016 -0.00002 0.00069
F31 -0.00082 -0.00052 0.00014
F32 -0.00039 0.00072 0.00014
F33 -0.00052 0.00082 -0.00076
F34 0.00001 -0.00023 0.00149
F35 -0.01662 -0.01469 -0.01255
F36 -0.00017 0.00057 -0.00039
S1 -0.00092 0.00063 -0.00051
S2 -0.00240 0.00095 -0.00301
S3 0.00172 0.00328 -0.00198
S4 0.00084 0.00136 0.00337
S5 0.00081 -0.00104 -0.00250
S6 0.00105 -0.00286 0.00304
Ca1 -0.00159 -0.00396 -0.00456
Ca2 0.00666 0.00086 -0.00075
Ca3 0.00020 -0.00122 -0.00071
Ca4 0.00053 0.00069 -0.00017
Ca5 0.09994 -0.01531 0.02678
Ca6 0.00535 0.00077 -0.00375
Sc1 0.00079 -0.00033 -0.00012
Sc2 -0.04146 0.00425 -0.00079
Sc3 0.00153 0.00213 0.00027
Sc4 -0.04355 -0.00911 0.01098
Cr1 -0.00229 0.00304 -0.00884
Cr2 -0.00050 -0.00169 -0.00021
Cr3 -0.00056 -0.00028 -0.00276
Cr4 -0.00065 -0.00091 -0.00045

Ca5 moved by 0.00099 0.01497 -0.00001; energy -67663.687967
F1 -0.00266 -0.00869 -0.00040
F2 0.00152 -0.00562 0.00382
F3 0.00035 -0.00185 -0.00095
F4 0.00095 -0.00622 -0.00698
F5 0.00115 -0.00332 0.00195
F6 -0.00064 0.00623 0.00618
F7 0.00151 -0.00847 0.00233
F8 -0.00054 -0.00600 0.00137
F9 0.00177 0.01344 -0.01011
F10 -0.00092 0.00607 -0.00290
F11 -0.00108 -0.00324 0.00179
F12 0.00163 0.00759 0.00280
F13 -0.00118 -0.00682 -0.00397
F14 -0.00012 0.01470 -0.00254
F15 -0.00058 -0.00163 0.00735
F16 0.00248 -0.00634 -0.00222
F17 -0.00156 -0.00030 0.00465
F18 0.00097 0.02310 -0.00405
F19 -0.01277 0.02392 -0.00763
F20 0.00007 -0.00114 0.00172
F21 -0.01001 0.04053 0.00417
F22 0.00108 -0.00099 0.00096
F23 -0.00160 -0.00893 -0.00270
F24 0.00113 -0.00207 0.00112
F25 -0.00072 -0.00015 0.00221
F26 -0.00078 -0.00172 0.00199
F27 0.00217 -0.00251 -0.00005
F28 -0.00074 -0.00405 -0.00121
F29 0.00176 0.00083 0.00158
F30 -0.00167 -0.00246 0.00131
F31 0.00001 0.00009 0.00194
F32 -0.00041 0.00013 0.00167
F33 -0.00128 -0.00022 0.00502
F34 0.00010 -0.00351 0.00421
F35 0.01128 0.01994 0.00816
F36 0.00021 -0.00338 -0.00001
S1 -0.00215 -0.00299 0.00155
S2 -0.00254 0.00110 -0.00315
S3 -0.00164 0.00368 -0.00040
S4 0.00106 0.00093 0.00187
S5 0.00309 0.00202 -0.00086
S6 0.00193 -0.00276 0.00251
Ca1 0.00303 0.00791 0.01194
Ca2 -0.00103 0.02337 -0.01388
Ca3 0.00049 0.00433 -0.00378
Ca4 0.00098 0.00319 -0.00576
Ca5 0.00789 -0.14974 0.03273
Ca6 -0.00384 0.00541 -0.01581
Sc1 0.00061 0.00082 -0.00699
Sc2 -0.00358 -0.00238 0.00665
Sc3 -0.00122 0.02075 0.00130
Sc4 0.01378 0.00034 -0.01440
Cr1 -0.00473 -0.00880 -0.00987
Cr2 -0.00021 0.00819 0.00112
Cr3 -0.00051 0.00367 -0.00528
Cr4 -0.00210 0.01402 -0.00205

Ca5 moved by -0.00099 -0.01497 0.00001; energy -67663.687995
F1 0.00107 0.00765 0.00160
F2 -0.00092 0.00646 -0.00453
F3 -0.00055 0.00147 0.00327
F4 -0.00031 0.00667 0.00684
F5 -0.00030 0.00479 -0.00221
F6 0.00037 -0.00508 -0.00421
F7 -0.00135 0.00689 -0.00251
F8 0.00211 0.00652 -0.00119
F9 -0.00141 -0.01286 0.01180
F10 -0.00083 -0.00827 0.00441
F11 0.00061 0.00282 -0.00030
F12 -0.00045 -0.00899 -0.00038
F13 -0.00071 0.00679 0.00308
F14 0.00020 -0.01395 0.00312
F15 0.00061 0.00081 -0.00883
F16 -0.00143 0.00702 0.00089
F17 -0.00147 0.00019 -0.00316
F18 0.00306 -0.02235 0.00336
F19 0.01568 -0.02242 0.00611
F20 -0.00003 0.00004 -0.00064
F21 0.01114 -0.03587 -0.00519
F22 0.00034 0.00087 -0.00043
F23 0.00123 0.00564 0.00326
F24 -0.00011 0.00237 -0.00088
F25 0.00135 -0.00058 -0.00232
F26 0.00045 0.00203 -0.00187
F27 -0.00091 0.00291 -0.00089
F28 -0.00103 0.00395 0.00293
F29 -0.00179 0.00021 -0.00216
F30 0.00168 0.00237 0.00025
F31 -0.00211 0.00107 -0.00257
F32 -0.00044 0.00088 -0.00170
F33 0.00088 0.00175 -0.00429
F34 0.00020 0.00322 -0.00147
F35 -0.01263 -0.02169 -0.00974
F36 -0.00091 0.00485 -0.00098
S1 -0.00196 0.00155 0.00191
S2 -0.00262 -0.00031 -0.00263
S3 -0.00029 0.00297 -0.00572
S4 0.00064 0.00168 0.00264
S5 0.00148 -0.00208 -0.00254
S6 0.00326 -0.00178 0.00136
Ca1 -0.00245 -0.00546 -0.01228
Ca2 0.00019 -0.02313 0.01270
Ca3 0.00159 -0.00738 0.00251
Ca4 0.00099 -0.00199 0.00524
Ca5 -0.01001 0.14667 -0.03066
Ca6 0.00305 -0.00970 0.01855
Sc1 -0.00013 -0.00217 0.00644
Sc2 0.00028 0.00076 -0.00445
Sc3 0.00342 -0.02030 -0.00311
Sc4 -0.01174 0.00290 0.01366
Cr1 0.00669 0.00914 0.00812
Cr2 0.00004 -0.01111 -0.00142
Cr3 -0.00131 -0.00431 0.00090
Cr4 -0.00224 -0.01416 0.00027

Ca5 moved by 0.00208 0.00369 0.01439; energy -67663.688300
F1 -0.00070 -0.00095 0.00118
F2 -0.00007 -0.00044 0.00282
F3 0.00018 -0.00008 -0.00148
F4 -0.00001 -0.00110 0.00119
F5 0.00080 -0.00043 0.00221
F6 -0.00422 0.00583 0.00641
F7 0.00038 -0.00074 0.00211
F8 0.00047 0.00112 0.00267
F9 0.00008 -0.00962 0.04280
F10 -0.00360 -0.00537 -0.00450
F11 0.00028 0.00140 0.00082
F12 0.00376 -0.00005 0.01316
F13 -0.00104 0.00013 0.00138
F14 0.00175 0.00228 0.00879
F15 -0.00039 0.00107 0.00074
F16 0.00254 -0.00445 0.00002
F17 -0.00149 0.00142 -0.00213
F18 0.00128 0.00167 0.00494
F19 0.00777 -0.00642 0.00903
F20 -0.00038 0.00050 -0.00079
F21 -0.00390 0.01617 0.00997
F22 0.00068 0.00101 -0.00102
F23 -0.00152 -0.00285 0.00414
F24 0.00008 0.00226 -0.00096
F25 0.00299 -0.00013 -0.00587
F26 0.00034 0.00193 -0.00194
F27 0.00077 -0.00050 -0.00022
F28 -0.00122 -0.00065 0.00040
F29 -0.00483 0.00092 -0.00540
F30 -0.00012 -0.00060 0.00102
F31 -0.00279 0.00611 -0.00166
F32 -0.00050 -0.00100 -0.00301
F33 0.00108 0.00325 -0.00111
F34 0.00053 0.00097 0.00007
F35 0.00775 0.01168 0.02068
F36 -0.00063 0.00147 -0.00071
S1 -0.00247 -0.00344 0.01146
S2 -0.00239 0.00069 -0.00365
S3 -0.00437 0.00548 -0.00230
S4 0.00082 0.00182 -0.00110
S5 0.00731 0.00357 0.00167
S6 0.00234 -0.00238 0.00454
Ca1 0.00380 0.01013 0.00591
Ca2 -0.00110 -0.00777 -0.00807
Ca3 0.00160 -0.00472 0.00018
Ca4 0.00100 -0.00244 0.00253
Ca5 -0.03608 -0.00331 -0.10357
Ca6 0.00213 -0.01162 0.00583
Sc1 -0.00111 -0.00390 0.01017
Sc2 0.00023 -0.00143 -0.01610
Sc3 -0.00110 0.00517 -0.00602
Sc4 0.00738 -0.00500 -0.02663
Cr1 0.01982 -0.00416 0.02172
Cr2 0.00005 0.00058 -0.00042
Cr3 -0.00137 -0.00326 0.00188
Cr4 -0.00239 0.00019 -0.00378

Ca5 moved by -0.00208 -0.00369 -0.01439; energy -67663.688259
F1 -0.00087 -0.00007 -0.00002
F2 0.00066 0.00133 -0.00361
F3 -0.00039 -0.00027 0.00377
F4 0.00065 0.00158 -0.00124
F5 0.00005 0.00188 -0.00244
F6 0.00405 -0.00480 -0.00462
F7 -0.00024 -0.00086 -0.00227
F8 0.00110 -0.00067 -0.00245
F9 -0.00019 0.01174 -0.04433
F10 0.00190 0.00323 0.00601
F11 -0.00076 -0.00182 0.00071
F12 -0.00254 -0.00134 -0.01075
F13 -0.00086 -0.00012 -0.00225
F14 -0.00266 -0.00306 -0.00799
F15 0.00041 -0.00188 -0.00215
F16 -0.00151 0.00513 -0.00143
F17 -0.00153 -0.00151 0.00365
F18 0.00272 -0.00095 -0.00556
F19 -0.00595 0.00857 -0.01133
F20 0.00042 -0.00159 0.00186
F21 0.00658 -0.01412 -0.01166
F22 0.00074 -0.00112 0.00154
F23 0.00119 -0.00044 -0.00364
F24 0.00095 -0.00198 0.00121
F25 -0.00238 -0.00064 0.00581
F26 -0.00068 -0.00165 0.00207
F27 0.00051 0.00089 -0.00069
F28 -0.00053 0.00056 0.00128
F29 0.00485 0.00007 0.00486
F30 0.00012 0.00049 0.00057
F31 0.00070 -0.00506 0.00100
F32 -0.00036 0.00197 0.00305
F33 -0.00149 -0.00178 0.00177
F34 -0.00024 -0.00123 0.00261
F35 -0.00835 -0.01294 -0.02182
F36 -0.00007 -0.00001 -0.00026
S1 -0.00145 0.00209 -0.00729
S2 -0.00276 0.00011 -0.00210
S3 0.00239 0.00124 -0.00382
S4 0.00089 0.00079 0.00559
S5 -0.00268 -0.00358 -0.00505
S6 0.00285 -0.00220 -0.00068
Ca1 -0.00322 -0.00778 -0.00612
Ca2 0.00031 0.00773 0.00729
Ca3 0.00046 0.00170 -0.00137
Ca4 0.00097 0.00362 -0.00311
Ca5 0.03399 0.00181 0.10912
Ca6 -0.00297 0.00725 -0.00331
Sc1 0.00162 0.00269 -0.01078
Sc2 -0.00349 -0.00012 0.01832
Sc3 0.00325 -0.00468 0.00430
Sc4 -0.00519 0.00823 0.02577
Cr1 -0.01819 0.00472 -0.02372
Cr2 -0.00022 -0.00348 0.00000
Cr3 -0.00045 0.00259 -0.00622
Cr4 -0.00193 -0.00029 0.00189

Ca6 moved by 0.01500 0.00000 0.00000; energy -67663.688076
F1 -0.00047 -0.00069 0.00020
F2 0.00001 0.00022 -0.00035
F3 0.00044 -0.00092 0.00052
F4 0.00018 0.00209 0.00122
F5 0.00116 0.00050 0.00193
F6 -0.00030 0.00054 0.00107
F7 -0.00763 0.00159 -0.00156
F8 0.00779 0.00252 0.00014
F9 0.00010 0.00041 0.00055
F10 -0.00095 -0.00100 0.00058
F11 0.01747 0.00927 -0.00877
F12 0.01902 -0.01291 0.00784
F13 -0.00107 -0.00305 -0.00433
F14 -0.00009 -0.00050 0.00049
F15 0.01456 0.00362 0.00667
F16 0.00089 0.00039 -0.00149
F17 0.00778 0.00192 0.01360
F18 -0.00080 -0.00053 0.00021
F19 0.01248 0.00429 -0.00844
F20 -0.00005 -0.00063 0.00267
F21 0.00100 0.00099 -0.00083
F22 0.00029 0.00007 -0.00071
F23 -0.00110 -0.00038 0.00166
F24 0.00121 0.00098 -0.00030
F25 0.00055 -0.00025 -0.00013
F26 -0.00097 0.00091 -0.00059
F27 0.00492 -0.00165 0.00030
F28 -0.00055 0.00009 0.00051
F29 -0.00027 0.00062 -0.00042
F30 -0.00481 -0.00196 0.00163
F31 -0.00108 0.00058 -0.00039
F32 -0.00041 0.00173 -0.00102
F33 -0.00017 0.00068 -0.00006
F34 0.00069 0.00029 -0.00025
F35 -0.00319 -0.00053 -0.00217
F36 0.00581 0.00460 0.00273
S1 -0.00213 0.00002 0.00200
S2 -0.00302 -0.00005 -0.00299
S3 -0.00083 0.00171 -0.00179
S4 0.00070 0.00118 0.00314
S5 0.00213 0.00105 -0.00284
S6 0.00287 -0.00198 0.00077
Ca1 0.00103 0.00131 0.00086
Ca2 -0.00050 0.00074 0.00073
Ca3 0.00149 -0.00146 -0.00033
Ca4 0.02598 -0.00527 0.00911
Ca5 -0.00757 -0.00355 0.00559
Ca6 -0.13435 -0.02049 -0.02074
Sc1 0.00022 -0.00143 0.00101
Sc2 -0.00092 -0.00020 0.00031
Sc3 -0.00339 -0.00053 -0.00007
Sc4 0.04619 0.00691 -0.01763
Cr1 0.00121 0.00008 -0.00066
Cr2 0.00003 -0.01312 -0.00486
Cr3 -0.00588 -0.00178 0.00220
Cr4 0.00448 0.02294 0.01344

Ca6 moved by -0.01500 0.00000 0.00000; energy -67663.688089
F1 -0.00110 -0.00035 0.00098
F2 0.00057 0.00061 -0.00037
F3 -0.00065 0.00056 0.00181
F4 0.00048 -0.00164 -0.00133
F5 -0.00027 0.00095 -0.00216
F6 0.00006 0.00053 0.00085
F7 0.00772 -0.00303 0.00146
F8 -0.00620 -0.00200 0.00018
F9 0.00041 0.00016 0.00145
F10 -0.00079 -0.00115 0.00093
F11 -0.01953 -0.01110 0.01092
F12 -0.01939 0.01327 -0.00706
F13 -0.00085 0.00306 0.00349
F14 -0.00087 -0.00035 0.00033
F15 -0.01159 -0.00380 -0.00797
F16 0.00015 0.00024 0.00011
F17 -0.01095 -0.00202 -0.01204
F18 0.00486 0.00116 -0.00086
F19 -0.01068 -0.00171 0.00585
F20 0.00003 -0.00047 -0.00165
F21 0.00183 0.00090 -0.00063
F22 0.00117 -0.00019 0.00123
F23 0.00082 -0.00286 -0.00107
F24 -0.00017 -0.00072 0.00055
F25 0.00006 -0.00050 0.00005
F26 0.00064 -0.00058 0.00069
F27 -0.00367 0.00206 -0.00123
F28 -0.00121 -0.00018 0.00118
F29 0.00028 0.00040 -0.00013
F30 0.00481 0.00187 -0.00006
F31 -0.00102 0.00051 -0.00025
F32 -0.00044 -0.00073 0.00101
F33 -0.00022 0.00082 0.00075
F34 -0.00041 -0.00058 0.00298
F35 0.00339 0.00003 0.00128
F36 -0.00608 -0.00361 -0.00356
S1 -0.00201 -0.00156 0.00154
S2 -0.00214 0.00082 -0.00278
S3 -0.00110 0.00498 -0.00435
S4 0.00100 0.00140 0.00135
S5 0.00246 -0.00104 -0.00059
S6 0.00233 -0.00257 0.00308
Ca1 -0.00039 0.00109 -0.00117
Ca2 -0.00031 -0.00072 -0.00169
Ca3 0.00058 -0.00156 -0.00090
Ca4 -0.02399 0.00628 -0.00923
Ca5 0.00403 0.00258 -0.00297
Ca6 0.13328 0.01594 0.02394
Sc1 0.00024 0.00016 -0.00158
Sc2 -0.00237 -0.00121 0.00188
Sc3 0.00544 0.00103 -0.00167
Sc4 -0.04395 -0.00359 0.01620
Cr1 0.00061 0.00031 -0.00120
Cr2 -0.00023 0.01020 0.00451
Cr3 0.00414 0.00119 -0.00671
Cr4 -0.00859 -0.02331 -0.01540

Ca6 moved by 0.00099 0.01497 -0.00001; energy -67663.688164
F1 -0.00081 -0.00225 -0.00121
F2 -0.00012 -0.00228 0.00031
F3 -0.00053 0.00290 0.00030
F4 0.00097 -0.00860 -0.00316
F5 0.00147 -0.00097 -0.00415
F6 -0.00026 -0.00045 0.00158
F7 -0.00504 0.00964 -0.00395
F8 0.00559 0.01742 0.01125
F9 0.00094 -0.00103 0.00283
F10 -0.00104 -0.00183 -0.00025
F11 0.01255 0.01840 -0.00611
F12 -0.00962 0.01621 -0.00524
F13 -0.00176 -0.00548 -0.00681
F14 -0.00104 -0.00336 0.00161
F15 0.00415 0.01201 -0.00267
F16 -0.00159 0.00313 -0.00442
F17 0.00019 0.00597 0.00521
F18 0.00151 -0.00314 0.00207
F19 0.00474 0.01421 -0.01434
F20 0.00065 0.00159 0.00250
F21 0.00239 -0.00229 0.00070
F22 0.00062 0.00148 0.00034
F23 0.00127 0.00459 0.00102
F24 0.00098 0.00054 0.00319
F25 -0.00095 -0.00264 0.00053
F26 -0.00069 -0.00106 0.00280
F27 0.00138 -0.00513 -0.00057
F28 0.00101 0.00103 -0.00169
F29 0.00142 -0.00168 0.00024
F30 -0.00187 -0.00453 0.00146
F31 -0.00101 -0.00146 0.00002
F32 -0.00053 -0.00470 0.00566
F33 -0.00017 -0.00008 0.00127
F34 0.00026 0.00007 0.00047
F35 0.00041 0.00231 0.00276
F36 -0.00030 0.00526 -0.00164
S1 -0.00219 0.01647 0.00004
S2 -0.00198 0.00039 -0.00314
S3 -0.00385 0.00244 -0.00273
S4 0.00090 0.00225 0.00075
S5 0.00543 -0.00006 0.00196
S6 0.00255 -0.00159 0.00260
Ca1 0.00117 -0.00288 0.00278
Ca2 0.00003 0.00514 0.00052
Ca3 0.00054 -0.00099 -0.00090
Ca4 0.00147 -0.01358 -0.00824
Ca5 -0.00512 0.00703 -0.00983
Ca6 -0.02676 -0.11901 0.01219
Sc1 0.00028 0.00676 -0.00617
Sc2 -0.00172 0.00931 -0.00059
Sc3 -0.00460 -0.00208 0.01680
Sc4 0.00650 -0.01789 -0.00972
Cr1 0.00064 0.00412 -0.00224
Cr2 -0.00454 0.02468 0.00225
Cr3 -0.00205 -0.00764 -0.00353
Cr4 0.01835 0.02330 0.01525

Ca6 moved by -0.00099 -0.01497 0.00001; energy -67663.688221
F1 -0.00077 0.00121 0.00240
F2 0.00070 0.00312 -0.00103
F3 0.00032 -0.00323 0.00202
F4 -0.00033 0.00907 0.00308
F5 -0.00062 0.00242 0.00396
F6 0.00002 0.00154 0.00033
F7 0.00522 -0.01129 0.00380
F8 -0.00430 -0.01788 -0.01232
F9 -0.00042 0.00160 -0.00083
F10 -0.00070 -0.00031 0.00173
F11 -0.01432 -0.01968 0.00802
F12 0.01048 -0.01696 0.00678
F13 -0.00013 0.00549 0.00598
F14 0.00008 0.00251 -0.00078
F15 -0.00394 -0.01282 0.00113
F16 0.00265 -0.00251 0.00306
F17 -0.00329 -0.00620 -0.00395
F18 0.00252 0.00391 -0.00275
F19 -0.00284 -0.01161 0.01137
F20 -0.00064 -0.00270 -0.00142
F21 0.00045 0.00420 -0.00215
F22 0.00083 -0.00160 0.00021
F23 -0.00161 -0.00788 -0.00048
F24 0.00006 -0.00030 -0.00296
F25 0.00156 0.00189 -0.00063
F26 0.00035 0.00133 -0.00268
F27 -0.00011 0.00558 -0.00034
F28 -0.00277 -0.00112 0.00339
F29 -0.00142 0.00270 -0.00080
F30 0.00188 0.00443 0.00011
F31 -0.00109 0.00254 -0.00067
F32 -0.00033 0.00568 -0.00570
F33 -0.00023 0.00157 -0.00059
F34 0.00002 -0.00037 0.00228
F35 -0.00017 -0.00280 -0.00376
F36 0.00032 -0.00485 0.00087
S1 -0.00194 -0.01687 0.00358
S2 -0.00318 0.00039 -0.00262
S3 0.00186 0.00426 -0.00341
S4 0.00081 0.00034 0.00371
S5 -0.00078 0.00009 -0.00534
S6 0.00264 -0.00296 0.00125
Ca1 -0.00055 0.00530 -0.00304
Ca2 -0.00084 -0.00512 -0.00149
Ca3 0.00153 -0.00201 -0.00036
Ca4 0.00042 0.01492 0.00765
Ca5 0.00147 -0.00805 0.01238
Ca6 0.02731 0.11627 -0.00732
Sc1 0.00022 -0.00800 0.00565
Sc2 -0.00156 -0.01081 0.00276
Sc3 0.00673 0.00263 -0.01867
Sc4 -0.00436 0.02090 0.00911
Cr1 0.00119 -0.00373 0.00041
Cr2 0.00450 -0.02773 -0.00261
Cr3 0.00029 0.00708 -0.00103
Cr4 -0.02303 -0.02360 -0.01734

Ca6 moved by 0.00208 0.00369 0.01439; energy -67663.687755
F1 -0.00141 -0.00438 -0.00303
F2 0.00063 0.00075 -0.00235
F3 0.00170 -0.00514 -0.00525
F4 0.00019 -0.00032 0.00169
F5 0.00269 -0.00382 0.00268
F6 0.00054 0.00100 -0.00137
F7 -0.00210 -0.00254 0.00181
F8 0.00230 0.01123 0.02441
F9 -0.00101 0.00163 -0.00233
F10 -0.00093 -0.00050 -0.00157
F11 -0.00123 0.00499 0.01439
F12 0.00966 -0.00394 0.01360
F13 -0.00220 -0.00380 -0.00239
F14 -0.00028 0.00086 0.00033
F15 0.00217 0.00040 0.01914
F16 -0.00150 -0.00007 -0.00629
F17 0.01667 0.00814 0.06649
F18 0.00239 0.00670 0.00029
F19 -0.00073 -0.00296 0.02189
F20 0.00327 0.00091 -0.00306
F21 0.00119 0.00250 -0.00018
F22 -0.00315 0.00092 -0.00493
F23 0.00217 -0.00345 -0.00481
F24 -0.00115 0.00693 -0.00207
F25 0.00163 0.00017 -0.00152
F26 -0.00001 0.00289 -0.00095
F27 0.00329 -0.00291 0.00251
F28 0.00178 -0.00220 -0.00473
F29 -0.00154 0.00107 -0.00185
F30 -0.00418 -0.00268 0.00406
F31 -0.00108 0.00203 -0.00175
F32 -0.00062 0.00007 0.00382
F33 -0.00021 0.00098 -0.00231
F34 0.00199 0.00205 -0.00765
F35 -0.00140 0.00086 -0.00383
F36 0.00095 0.00745 0.00987
S1 -0.00169 0.00239 0.00032
S2 -0.00224 0.00004 -0.00291
S3 -0.00223 0.00296 -0.00239
S4 0.00007 0.00148 0.00272
S5 0.00320 0.00108 -0.00121
S6 0.00322 -0.00150 0.00198
Ca1 -0.00006 0.00360 0.01070
Ca2 0.00023 0.00018 0.00479
Ca3 0.00057 -0.00252 0.00670
Ca4 0.01459 -0.00845 -0.00199
Ca5 0.00152 -0.01580 0.00731
Ca6 -0.04570 -0.02234 -0.17392
Sc1 0.00201 -0.00633 0.00198
Sc2 -0.00176 -0.00382 0.00179
Sc3 -0.00605 0.01389 0.02049
Sc4 -0.00461 -0.00500 -0.00788
Cr1 0.00134 -0.00154 0.00481
Cr2 -0.00177 0.00023 -0.01086
Cr3 -0.00653 -0.00649 0.03085
Cr4 0.01559 0.02210 -0.01605

Ca6 moved by -0.00208 -0.00369 -0.01439; energy -67663.687748
F1 -0.00016 0.00336 0.00420
F2 -0.00004 0.00011 0.00159
F3 -0.00189 0.00473 0.00751
F4 0.00046 0.00075 -0.00182
F5 -0.00186 0.00532 -0.00297
F6 -0.00077 0.00008 0.00327
F7 0.00228 0.00098 -0.00202
F8 -0.00115 -0.01284 -0.02651
F9 0.00152 -0.00106 0.00431
F10 -0.00081 -0.00167 0.00307
F11 0.00082 -0.00539 -0.01298
F12 -0.00862 0.00332 -0.01180
F13 0.00032 0.00379 0.00148
F14 -0.00069 -0.00170 0.00048
F15 -0.00212 -0.00121 -0.02064
F16 0.00255 0.00071 0.00494
F17 -0.01809 -0.00808 -0.05900
F18 0.00164 -0.00597 -0.00099
F19 0.00294 0.00622 -0.02544
F20 -0.00317 -0.00198 0.00411
F21 0.00165 -0.00059 -0.00130
F22 0.00453 -0.00102 0.00543
F23 -0.00254 0.00016 0.00536
F24 0.00216 -0.00655 0.00231
F25 -0.00102 -0.00091 0.00144
F26 -0.00033 -0.00257 0.00110
F27 -0.00203 0.00331 -0.00346
F28 -0.00354 0.00211 0.00642
F29 0.00154 -0.00005 0.00130
F30 0.00420 0.00257 -0.00251
F31 -0.00102 -0.00092 0.00110
F32 -0.00023 0.00092 -0.00378
F33 -0.00019 0.00053 0.00300
F34 -0.00169 -0.00230 0.01030
F35 0.00167 -0.00138 0.00281
F36 -0.00165 -0.00598 -0.01082
S1 -0.00246 -0.00385 0.00323
S2 -0.00292 0.00074 -0.00284
S3 0.00029 0.00374 -0.00375
S4 0.00162 0.00110 0.00177
S5 0.00141 -0.00102 -0.00224
S6 0.00198 -0.00306 0.00186
Ca1 0.00067 -0.00114 -0.01097
Ca2 -0.00104 -0.00020 -0.00569
Ca3 0.00150 -0.00054 -0.00791
Ca4 -0.01239 0.00952 0.00127
Ca5 -0.00516 0.01489 -0.00464
Ca6 0.04325 0.01874 0.17384
Sc1 -0.00150 0.00500 -0.00259
Sc2 -0.00152 0.00234 0.00047
Sc3 0.00825 -0.01354 -0.02237
Sc4 0.00683 0.00817 0.00739
Cr1 0.00048 0.00191 -0.00665
Cr2 0.00159 -0.00302 0.01060
Cr3 0.00468 0.00575 -0.03480
Cr4 -0.02006 -0.02231 0.01452

Sc1 moved by 0.01500 0.00000 0.00000; energy -67663.687200
F1 0.00000 -0.00121 -0.00016
F2 -0.00067 0.00084 -0.00081
F3 -0.00189 0.00567 0.00329
F4 0.00053 0.00043 -0.00023
F5 0.00055 0.00070 -0.00001
F6 -0.00538 0.00079 0.00169
F7 -0.00004 -0.00088 0.00012
F8 0.00060 0.00006 0.00026
F9 -0.00394 -0.00034 0.00486
F10 -0.00562 -0.00133 0.00094
F11 -0.00276 -0.00029 0.00172
F12 0.00034 -0.00074 0.00104
F13 -0.00105 0.00020 -0.00001
F14 0.00009 -0.00021 0.00018
F15 0.00086 -0.00145 0.00119
F16 0.00113 0.00005 -0.00017
F17 0.00072 0.00275 -0.00273
F18 0.00196 0.00040 -0.00051
F19 0.00121 0.00104 -0.00104
F20 -0.00990 -0.00321 -0.00093
F21 0.00086 0.00123 -0.00045
F22 0.00892 -0.00284 -0.00024
F23 -0.00029 -0.00170 0.00035
F24 0.03273 -0.01130 0.01169
F25 0.03883 0.02602 0.00825
F26 0.06040 0.02994 -0.01195
F27 0.00072 0.00057 -0.00150
F28 -0.00148 -0.00130 0.00051
F29 0.03916 -0.02532 0.00894
F30 0.00003 -0.00008 0.00242
F31 -0.01477 0.00218 0.00141
F32 0.01075 0.00028 -0.00488
F33 0.01906 0.00479 0.00648
F34 -0.00173 0.00054 0.00500
F35 -0.00038 -0.00039 -0.00003
F36 0.00271 0.00081 0.00013
S1 -0.00189 -0.00040 0.00267
S2 -0.00323 -0.00064 -0.00299
S3 -0.00157 0.00386 -0.00431
S4 0.00055 0.00342 0.00205
S5 0.00162 0.00000 -0.00087
S6 0.00542 -0.00417 0.00168
Ca1 0.00155 0.00054 -0.00166
Ca2 -0.00242 -0.00124 -0.00491
Ca3 0.01091 0.01387 0.01595
Ca4 -0.00339 0.01881 -0.01118
Ca5 -0.00236 -0.00008 -0.00013
Ca6 -0.00043 -0.00214 0.00315
Sc1 -0.25207 -0.02991 -0.01186
Sc2 -0.00113 -0.00075 0.00260
Sc3 0.00049 0.00114 -0.00106
Sc4 0.00159 0.00188 -0.00133
Cr1 0.07508 0.00194 -0.01042
Cr2 -0.00457 -0.00242 -0.00053
Cr3 0.00361 -0.03012 -0.00974
Cr4 0.00014 -0.00029 -0.00196

Sc1 moved by -0.01500 0.00000 0.00000; energy -67663.687201
F1 -0.00156 0.00022 0.00136
F2 0.00127 -0.00002 0.00005
F3 0.00166 -0.00597 -0.00096
F4 0.00012 -0.00004 0.00007
F5 0.00030 0.00079 -0.00030
F6 0.00517 0.00028 0.00013
F7 0.00016 -0.00064 -0.00029
F8 0.00098 0.00043 -0.00004
F9 0.00442 0.00092 -0.00296
F10 0.00389 -0.00075 0.00054
F11 0.00229 -0.00011 -0.00018
F12 0.00113 -0.00025 0.00090
F13 -0.00085 -0.00019 -0.00086
F14 -0.00104 -0.00067 0.00067
F15 -0.00083 0.00066 -0.00269
F16 -0.00010 0.00060 -0.00120
F17 -0.00374 -0.00283 0.00420
F18 0.00208 0.00029 -0.00018
F19 0.00041 0.00135 -0.00125
F20 0.00990 0.00210 0.00200
F21 0.00197 0.00065 -0.00102
F22 -0.00745 0.00273 0.00074
F23 -0.00003 -0.00153 0.00020
F24 -0.03302 0.01409 -0.01200
F25 -0.04326 -0.03045 -0.00762
F26 -0.05693 -0.02575 0.01072
F27 0.00049 -0.00016 0.00057
F28 -0.00027 0.00122 0.00118
F29 -0.03451 0.02312 -0.00749
F30 0.00002 -0.00001 -0.00085
F31 0.01274 -0.00113 -0.00228
F32 -0.01170 0.00081 0.00541
F33 -0.01958 -0.00361 -0.00642
F34 0.00198 -0.00084 -0.00229
F35 0.00062 -0.00009 -0.00095
F36 -0.00340 0.00073 -0.00112
S1 -0.00228 -0.00108 0.00086
S2 -0.00193 0.00145 -0.00276
S3 -0.00036 0.00283 -0.00183
S4 0.00115 -0.00085 0.00243
S5 0.00299 0.00005 -0.00253
S6 -0.00022 -0.00040 0.00216
Ca1 -0.00092 0.00183 0.00140
Ca2 0.00179 0.00126 0.00392
Ca3 -0.00902 -0.01671 -0.01702
Ca4 0.00529 -0.01758 0.01060
Ca5 -0.00126 -0.00088 0.00277
Ca6 -0.00041 -0.00221 -0.00050
Sc1 0.25084 0.02959 0.01018
Sc2 -0.00220 -0.00063 -0.00035
Sc3 0.00163 -0.00072 -0.00070
Sc4 0.00060 0.00116 0.00054
Cr1 -0.07339 -0.00203 0.00906
Cr2 0.00437 -0.00055 0.00048
Cr3 -0.00537 0.02940 0.00535
Cr4 -0.00445 0.00011 0.00010

Sc1 moved by 0.00099 0.01497 -0.00001; energy -67663.687034
F1 -0.00132 -0.00448 -0.00449
F2 0.00044 0.00511 -0.00512
F3 0.00335 -0.01526 -0.00251
F4 0.00029 0.00251 -0.00105
F5 -0.00007 0.00266 -0.00405
F6 -0.00406 0.00578 0.01160
F7 0.00059 -0.00240 0.00103
F8 0.00079 -0.00003 0.00065
F9 0.00353 0.00379 0.01124
F10 -0.00106 -0.00902 0.00379
F11 -0.00161 0.00041 0.00649
F12 0.00004 -0.00349 0.00176
F13 -0.00070 0.00004 -0.00169
F14 -0.00109 0.00310 -0.00148
F15 -0.00001 -0.00424 0.00437
F16 0.00150 -0.00264 -0.00037
F17 -0.00128 -0.00739 0.00841
F18 0.00205 -0.00072 -0.00024
F19 0.00167 -0.00140 0.00004
F20 0.00113 -0.00775 0.00124
F21 0.00131 0.00366 -0.00160
F22 -0.00082 -0.01089 -0.00155
F23 -0.00117 -0.00469 0.00027
F24 -0.03431 0.05708 -0.01575
F25 0.02455 0.03059 0.00321
F26 0.05245 0.05598 -0.01526
F27 -0.00136 0.00274 -0.00120
F28 -0.00099 -0.00481 -0.00179
F29 -0.01116 0.03032 -0.00427
F30 0.00218 0.00260 0.00069
F31 -0.00110 0.02026 -0.00149
F32 0.00033 0.01693 -0.00127
F33 0.00677 0.03878 0.04155
F34 0.00287 -0.00106 -0.00539
F35 -0.00104 -0.00249 0.00141
F36 0.00060 0.00626 0.00687
S1 -0.00120 -0.00245 -0.00020
S2 -0.00379 0.00052 -0.00604
S3 -0.00208 0.00221 -0.00122
S4 -0.00056 0.00242 0.00034
S5 0.00374 0.00129 0.00405
S6 0.00340 0.00069 0.00360
Ca1 -0.00079 0.01287 -0.00066
Ca2 -0.00731 -0.00715 0.01255
Ca3 0.01737 0.00806 0.02249
Ca4 0.00590 0.02556 -0.02181
Ca5 -0.00217 0.00108 -0.00259
Ca6 -0.00122 0.00526 -0.00627
Sc1 -0.04594 -0.27156 -0.01524
Sc2 -0.00035 -0.01004 0.00227
Sc3 0.00213 0.00719 0.00355
Sc4 0.00232 0.00772 -0.00478
Cr1 0.00411 -0.01417 -0.03487
Cr2 -0.00056 -0.01762 0.00894
Cr3 -0.01387 0.04636 0.00575
Cr4 -0.00227 -0.00407 -0.00392

Sc1 moved by -0.00099 -0.01497 0.00001; energy -67663.687083
F1 -0.00024 0.00348 0.00564
F2 0.00014 -0.00424 0.00438
F3 -0.00352 0.01487 0.00478
F4 0.00035 -0.00209 0.00094
F5 0.00092 -0.00116 0.00373
F6 0.00381 -0.00469 -0.00960
F7 -0.00046 0.00087 -0.00120
F8 0.00080 0.00053 -0.00043
F9 -0.00294 -0.00326 -0.00919
F10 -0.00067 0.00674 -0.00229
F11 0.00113 -0.00079 -0.00493
F12 0.00143 0.00250 0.00020
F13 -0.00120 -0.00003 0.00082
F14 0.00013 -0.00396 0.00234
F15 0.00003 0.00344 -0.00582
F16 -0.00046 0.00327 -0.00102
F17 -0.00172 0.00728 -0.00688
F18 0.00200 0.00138 -0.00042
F19 -0.00004 0.00377 -0.00231
F20 -0.00110 0.00667 -0.00017
F21 0.00153 -0.00176 0.00016
F22 0.00225 0.01069 0.00204
F23 0.00085 0.00144 0.00028
F24 0.03166 -0.05239 0.01478
F25 -0.02653 -0.03244 -0.00287
F26 -0.04869 -0.05287 0.01406
F27 0.00258 -0.00232 0.00024
F28 -0.00077 0.00472 0.00345
F29 0.01290 -0.02997 0.00443
F30 -0.00213 -0.00267 0.00086
F31 -0.00100 -0.01906 0.00083
F32 -0.00118 -0.01577 0.00137
F33 -0.00706 -0.03715 -0.03920
F34 -0.00255 0.00081 0.00802
F35 0.00126 0.00198 -0.00236
F36 -0.00129 -0.00469 -0.00779
S1 -0.00295 0.00097 0.00375
S2 -0.00134 0.00021 0.00030
S3 0.00015 0.00447 -0.00492
S4 0.00227 0.00028 0.00422
S5 0.00085 -0.00125 -0.00755
S6 0.00178 -0.00521 0.00025
Ca1 0.00141 -0.01040 0.00043
Ca2 0.00654 0.00706 -0.01352
Ca3 -0.01512 -0.01114 -0.02347
Ca4 -0.00381 -0.02426 0.02108
Ca5 -0.00146 -0.00201 0.00514
Ca6 0.00036 -0.00961 0.00885
Sc1 0.04678 0.26416 0.01415
Sc2 -0.00295 0.00860 -0.00015
Sc3 0.00000 -0.00675 -0.00528
Sc4 -0.00012 -0.00463 0.00394
Cr1 -0.00249 0.01467 0.03284
Cr2 0.00038 0.01459 -0.00899
Cr3 0.01177 -0.04674 -0.01004
Cr4 -0.00205 0.00384 0.00208

Sc1 moved by 0.00208 0.00369 0.01439; energy -67663.686933
F1 -0.00316 -0.01299 -0.00790
F2 0.00025 0.00034 -0.00688
F3 -0.00018 -0.00136 0.00332
F4 0.00155 -0.00994 -0.01199
F5 -0.00120 0.00599 -0.01705
F6 -0.00330 0.00189 -0.00348
F7 -0.00124 0.00293 -0.00260
F8 0.00229 0.00171 -0.00392
F9 0.00608 0.00663 -0.00299
F10 -0.00128 0.00525 0.00263
F11 -0.00067 0.00187 0.00077
F12 -0.00053 0.00021 -0.00182
F13 -0.00049 -0.00506 -0.00901
F14 -0.00306 0.00135 -0.00810
F15 0.00082 0.00097 -0.00239
F16 0.00004 -0.00007 -0.00168
F17 -0.00210 -0.00005 0.00527
F18 0.00191 0.00338 -0.00381
F19 0.00058 0.00273 -0.00402
F20 -0.00005 -0.00197 0.00502
F21 0.00213 0.00184 -0.00589
F22 0.00275 -0.00504 0.00606
F23 -0.00083 -0.00200 -0.00190
F24 0.00340 0.00870 0.01877
F25 0.00287 0.00634 0.01716
F26 0.00295 0.00267 0.02412
F27 -0.00663 0.00314 -0.00635
F28 -0.00074 -0.00409 -0.00127
F29 0.01719 -0.00502 0.02118
F30 0.00768 0.00334 -0.00483
F31 0.00053 0.00352 0.00121
F32 -0.00123 0.01970 0.05405
F33 0.01057 0.04088 0.10287
F34 0.00116 -0.00638 0.00615
F35 0.00144 0.00174 -0.00315
F36 -0.00023 0.01031 -0.00283
S1 -0.00173 -0.00362 0.00249
S2 -0.00222 0.00052 -0.00265
S3 -0.00205 0.00490 -0.00135
S4 -0.00021 0.00027 0.00079
S5 0.00354 0.00807 -0.00018
S6 0.00366 -0.00332 -0.00075
Ca1 0.00035 0.00075 -0.00055
Ca2 -0.01681 0.01290 0.02669
Ca3 0.02201 0.02560 -0.00185
Ca4 -0.00244 -0.00421 -0.00967
Ca5 -0.00212 -0.00652 0.01232
Ca6 0.00062 -0.00607 0.00329
Sc1 -0.05345 -0.08535 -0.26969
Sc2 0.00120 0.00195 0.02535
Sc3 0.00434 0.00601 0.01343
Sc4 0.00116 -0.00363 0.00719
Cr1 0.01238 -0.01672 -0.01197
Cr2 -0.00149 -0.01103 0.05808
Cr3 -0.00376 0.00322 -0.01821
Cr4 -0.00207 -0.00719 0.01245

Sc1 moved by -0.00208 -0.00369 -0.01439; energy -67663.686955
F1 0.00157 0.01189 0.00906
F2 0.00032 0.00050 0.00616
F3 -0.00005 0.00107 -0.00098
F4 -0.00091 0.01043 0.01192
F5 0.00206 -0.00456 0.01686
F6 0.00296 -0.00074 0.00553
F7 0.00138 -0.00451 0.00243
F8 -0.00072 -0.00125 0.00414
F9 -0.00538 -0.00597 0.00507
F10 -0.00046 -0.00749 -0.00110
F11 0.00021 -0.00231 0.00068
F12 0.00200 -0.00120 0.00375
F13 -0.00140 0.00504 0.00813
F14 0.00209 -0.00217 0.00887
F15 -0.00080 -0.00177 0.00085
F16 0.00104 0.00068 0.00034
F17 -0.00092 -0.00001 -0.00384
F18 0.00214 -0.00267 0.00312
F19 0.00104 -0.00035 0.00174
F20 0.00007 0.00092 -0.00393
F21 0.00071 0.00008 0.00442
F22 -0.00130 0.00495 -0.00547
F23 0.00050 -0.00126 0.00247
F24 -0.00207 -0.00875 -0.01843
F25 -0.00191 -0.00682 -0.01711
F26 -0.00397 -0.00292 -0.02371
F27 0.00795 -0.00278 0.00547
F28 -0.00104 0.00398 0.00299
F29 -0.01684 0.00578 -0.02188
F30 -0.00774 -0.00348 0.00645
F31 -0.00260 -0.00234 -0.00175
F32 0.00076 -0.02052 -0.06303
F33 -0.01005 -0.03415 -0.09178
F34 -0.00085 0.00606 -0.00334
F35 -0.00121 -0.00222 0.00221
F36 -0.00047 -0.00895 0.00185
S1 -0.00245 0.00217 0.00097
S2 -0.00295 0.00026 -0.00314
S3 0.00012 0.00174 -0.00480
S4 0.00193 0.00236 0.00371
S5 0.00109 -0.00812 -0.00318
S6 0.00151 -0.00118 0.00467
Ca1 0.00028 0.00170 0.00021
Ca2 0.01580 -0.01278 -0.02746
Ca3 -0.01966 -0.02840 0.00043
Ca4 0.00442 0.00527 0.00935
Ca5 -0.00152 0.00551 -0.00970
Ca6 -0.00147 0.00178 -0.00059
Sc1 0.05203 0.08143 0.26792
Sc2 -0.00441 -0.00347 -0.02316
Sc3 -0.00222 -0.00545 -0.01529
Sc4 0.00104 0.00673 -0.00799
Cr1 -0.01050 0.01708 0.00952
Cr2 0.00135 0.00819 -0.05904
Cr3 0.00197 -0.00419 0.01366
Cr4 -0.00225 0.00716 -0.01430

Sc2 moved by 0.01500 0.00000 0.00000; energy -67663.686581
F1 0.00058 0.00397 -0.00136
F2 0.02787 0.03054 -0.02096
F3 -0.00027 -0.00015 0.00131
F4 0.01395 -0.00290 -0.00812
F5 0.00187 0.00216 -0.00160
F6 0.01467 -0.00005 -0.00150
F7 0.00029 -0.00071 -0.00027
F8 0.00022 0.00010 0.00005
F9 -0.00686 0.00201 0.00307
F10 -0.00081 -0.00030 0.00067
F11 -0.00038 -0.00026 0.00053
F12 0.00064 0.00043 0.00064
F13 -0.00451 -0.00299 -0.00165
F14 0.10033 0.00566 0.01723
F15 0.00034 -0.00022 -0.00074
F16 -0.00027 0.00082 -0.00094
F17 -0.00159 -0.00008 0.00123
F18 0.01668 -0.01218 0.00394
F19 0.00028 0.00028 -0.00056
F20 -0.00004 -0.00062 0.00093
F21 0.09481 0.00233 0.01601
F22 0.00102 0.00002 0.00025
F23 0.00049 -0.00158 -0.00003
F24 -0.00010 0.00073 0.00006
F25 -0.00089 -0.00064 0.00066
F26 0.00054 0.00060 0.00008
F27 -0.00116 0.00158 -0.00034
F28 0.00019 -0.00081 0.00052
F29 0.00157 0.00007 0.00031
F30 0.00179 -0.00024 0.00016
F31 -0.00136 0.00161 0.00286
F32 -0.00031 0.00049 0.00106
F33 -0.00133 0.00158 -0.00531
F34 -0.00085 -0.00072 0.00237
F35 0.00031 0.00109 -0.00105
F36 -0.00029 0.00259 0.00023
S1 -0.00309 -0.00070 0.00240
S2 -0.00228 0.00116 -0.00325
S3 0.00279 0.00143 0.00003
S4 0.00046 0.00105 0.00262
S5 0.00188 0.00057 -0.00413
S6 0.00070 -0.00233 0.00287
Ca1 0.00037 0.00090 -0.00013
Ca2 0.04478 0.00210 -0.00760
Ca3 -0.00469 -0.00072 -0.00405
Ca4 0.00051 0.00013 -0.00075
Ca5 0.03804 -0.00542 -0.00131
Ca6 0.00031 -0.00231 0.00112
Sc1 0.00078 0.00063 0.00217
Sc2 -0.33215 -0.01585 0.01347
Sc3 -0.00049 -0.00261 0.00011
Sc4 -0.00303 0.00110 0.00036
Cr1 0.00084 -0.00422 -0.00773
Cr2 -0.00295 -0.00963 -0.00448
Cr3 -0.00006 -0.00054 -0.00324
Cr4 0.00002 0.00103 0.00175

Sc2 moved by -0.01500 0.00000 0.00000; energy -67663.686620
F1 -0.00225 -0.00512 0.00257
F2 -0.02768 -0.02922 0.01978
F3 0.00006 -0.00021 0.00099
F4 -0.01313 0.00325 0.00779
F5 -0.00105 -0.00064 0.00133
F6 -0.01492 0.00137 0.00373
F7 -0.00013 -0.00088 0.00011
F8 0.00134 0.00039 0.00016
F9 0.00751 -0.00136 -0.00086
F10 -0.00092 -0.00188 0.00081
F11 -0.00009 -0.00014 0.00098
F12 0.00089 -0.00139 0.00130
F13 0.00263 0.00287 0.00074
F14 -0.11387 -0.00775 -0.01877
F15 -0.00033 -0.00059 -0.00072
F16 0.00130 -0.00018 -0.00043
F17 -0.00143 -0.00001 0.00026
F18 -0.01290 0.01323 -0.00492
F19 0.00122 0.00213 -0.00176
F20 0.00009 -0.00047 0.00013
F21 -0.08070 -0.00125 -0.01600
F22 0.00039 -0.00013 0.00026
F23 -0.00082 -0.00168 0.00058
F24 0.00113 -0.00044 0.00020
F25 0.00154 -0.00012 -0.00075
F26 -0.00089 -0.00030 0.00005
F27 0.00237 -0.00118 -0.00061
F28 -0.00196 0.00075 0.00116
F29 -0.00158 0.00095 -0.00087
F30 -0.00173 0.00016 0.00140
F31 -0.00066 -0.00053 -0.00353
F32 -0.00055 0.00049 -0.00098
F33 0.00088 -0.00009 0.00612
F34 0.00118 0.00042 0.00035
F35 0.00003 -0.00156 0.00007
F36 -0.00041 -0.00105 -0.00118
S1 -0.00104 -0.00078 0.00106
S2 -0.00287 -0.00036 -0.00252
S3 -0.00476 0.00523 -0.00619
S4 0.00124 0.00154 0.00185
S5 0.00279 -0.00053 0.00074
S6 0.00449 -0.00223 0.00100
Ca1 0.00024 0.00152 -0.00013
Ca2 -0.04570 -0.00155 0.00610
Ca3 0.00683 -0.00236 0.00296
Ca4 0.00145 0.00104 0.00019
Ca5 -0.04169 0.00374 0.00395
Ca6 -0.00113 -0.00204 0.00152
Sc1 -0.00028 -0.00192 -0.00285
Sc2 0.33083 0.01562 -0.00948
Sc3 0.00272 0.00308 -0.00184
Sc4 0.00516 0.00230 -0.00116
Cr1 0.00066 0.00465 0.00599
Cr2 0.00283 0.00645 0.00394
Cr3 -0.00176 -0.00012 -0.00112
Cr4 -0.00436 -0.00112 -0.00352

Sc2 moved by 0.00099 0.01497 -0.00001; energy -67663.686878
F1 0.00319 -0.00949 0.00343
F2 0.02626 0.09174 -0.05025
F3 0.00055 -0.00337 0.00110
F4 -0.00440 0.02848 0.02989
F5 0.00302 -0.00930 -0.00114
F6 0.00719 0.03275 0.01328
F7 0.00475 -0.01517 0.00224
F8 0.00063 -0.00580 -0.00075
F9 0.00237 0.00407 -0.00188
F10 -0.00016 -0.00422 -0.00131
F11 -0.00046 -0.00494 -0.00098
F12 0.00771 -0.00599 0.00645
F13 -0.00371 -0.00640 -0.00506
F14 0.02135 0.02142 0.00203
F15 -0.00190 -0.00655 0.00730
F16 0.00467 -0.00580 0.00123
F17 -0.00193 -0.00183 0.00406
F18 0.00116 0.06116 -0.03475
F19 -0.00589 -0.00712 0.00230
F20 -0.00005 -0.00184 0.00279
F21 -0.00750 0.02542 -0.00446
F22 0.00194 -0.00162 0.00286
F23 -0.00485 -0.01251 -0.00313
F24 0.00022 0.00124 0.00011
F25 0.00625 0.00261 -0.00492
F26 0.00063 0.00172 0.00056
F27 0.00474 -0.00259 -0.00175
F28 -0.00216 -0.00711 0.00270
F29 -0.00465 0.00365 -0.00520
F30 -0.00366 -0.00339 -0.00101
F31 -0.00199 0.01484 0.00465
F32 0.00000 0.00226 -0.00846
F33 0.00078 0.00646 0.00371
F34 -0.00206 -0.00225 0.00787
F35 0.00402 -0.00936 -0.00492
F36 -0.00021 -0.00828 -0.00365
S1 -0.00189 0.00136 0.00066
S2 -0.00273 0.00066 -0.00377
S3 0.00000 -0.00038 -0.00203
S4 0.00080 0.00254 0.00223
S5 0.00026 -0.00372 -0.00096
S6 0.00311 -0.00121 0.00325
Ca1 -0.00002 0.01345 0.00192
Ca2 0.01768 -0.01479 -0.00892
Ca3 -0.00264 0.00180 -0.02481
Ca4 0.00089 0.00613 -0.00322
Ca5 -0.00384 -0.00187 0.00144
Ca6 0.00013 0.00786 -0.00451
Sc1 0.00021 -0.00988 0.00512
Sc2 -0.04074 -0.29141 0.03323
Sc3 -0.00254 0.03013 -0.00514
Sc4 -0.00328 0.06297 -0.00629
Cr1 -0.01424 -0.00953 0.02623
Cr2 -0.00327 0.02237 0.02649
Cr3 -0.00029 0.00350 -0.00878
Cr4 -0.00325 0.01713 0.00288

Sc2 moved by -0.00099 -0.01497 0.00001; energy -67663.686897
F1 -0.00468 0.00846 -0.00219
F2 -0.02299 -0.08504 0.04407
F3 -0.00076 0.00300 0.00122
F4 0.00461 -0.02706 -0.02761
F5 -0.00213 0.01066 0.00078
F6 -0.00719 -0.03266 -0.01328
F7 -0.00464 0.01366 -0.00243
F8 0.00097 0.00629 0.00095
F9 -0.00188 -0.00356 0.00384
F10 -0.00159 0.00202 0.00283
F11 -0.00001 0.00455 0.00248
F12 -0.00631 0.00501 -0.00455
F13 0.00177 0.00643 0.00419
F14 -0.02158 -0.02184 -0.00113
F15 0.00194 0.00577 -0.00886
F16 -0.00361 0.00642 -0.00257
F17 -0.00109 0.00173 -0.00259
F18 0.00343 -0.06778 0.03814
F19 0.00761 0.00954 -0.00462
F20 0.00009 0.00074 -0.00173
F21 0.00920 -0.02332 0.00286
F22 -0.00052 0.00151 -0.00233
F23 0.00453 0.00928 0.00371
F24 0.00080 -0.00092 0.00013
F25 -0.00561 -0.00335 0.00482
F26 -0.00095 -0.00140 -0.00045
F27 -0.00350 0.00302 0.00080
F28 0.00039 0.00703 -0.00097
F29 0.00464 -0.00263 0.00464
F30 0.00368 0.00331 0.00255
F31 -0.00013 -0.01372 -0.00529
F32 -0.00085 -0.00126 0.00844
F33 -0.00117 -0.00494 -0.00307
F34 0.00235 0.00201 -0.00519
F35 -0.00387 0.00893 0.00400
F36 -0.00049 0.00980 0.00266
S1 -0.00224 -0.00284 0.00287
S2 -0.00243 0.00012 -0.00199
S3 -0.00197 0.00708 -0.00416
S4 0.00090 0.00005 0.00226
S5 0.00436 0.00374 -0.00249
S6 0.00209 -0.00335 0.00061
Ca1 0.00065 -0.01103 -0.00227
Ca2 -0.01837 0.01447 0.00809
Ca3 0.00472 -0.00489 0.02349
Ca4 0.00108 -0.00496 0.00273
Ca5 0.00026 0.00126 0.00112
Ca6 -0.00098 -0.01218 0.00721
Sc1 0.00027 0.00858 -0.00563
Sc2 0.03465 0.29128 -0.03007
Sc3 0.00461 -0.02958 0.00326
Sc4 0.00554 -0.06042 0.00563
Cr1 0.01606 0.00997 -0.02808
Cr2 0.00305 -0.02550 -0.02665
Cr3 -0.00154 -0.00417 0.00444
Cr4 -0.00104 -0.01733 -0.00466

Sc2 moved by 0.00208 0.00369 0.01439; energy -67663.687327
F1 -0.00149 0.00748 0.00426
F2 -0.00910 -0.02841 0.03835
F3 -0.00006 0.00160 -0.00043
F4 -0.00865 0.02950 0.06506
F5 0.00221 -0.00746 0.01106
F6 0.00949 0.02747 0.03845
F7 0.00062 -0.00311 0.00183
F8 -0.00036 -0.00145 0.00298
F9 0.00541 -0.00181 0.00383
F10 -0.00039 -0.01291 -0.00339
F11 -0.00008 -0.00174 -0.00072
F12 0.00018 0.00027 0.00341
F13 -0.00135 0.00196 0.00647
F14 0.03942 0.00560 0.02029
F15 -0.00023 -0.00006 -0.00027
F16 0.00193 -0.00054 0.00067
F17 -0.00089 0.00099 -0.00330
F18 0.00309 -0.00554 0.01910
F19 0.00254 0.00040 0.00273
F20 -0.00047 0.00124 -0.00238
F21 0.01859 0.00405 0.01918
F22 0.00004 0.00218 -0.00216
F23 -0.00015 -0.00261 0.00341
F24 -0.00009 0.00307 -0.00309
F25 0.00908 -0.00053 -0.00987
F26 0.00018 0.00261 -0.00559
F27 0.00668 -0.00431 -0.00025
F28 -0.00180 0.00278 0.00210
F29 -0.00633 0.00033 -0.01007
F30 -0.00579 -0.00537 0.00040
F31 0.00225 0.00559 -0.00609
F32 0.00000 -0.00055 -0.01519
F33 -0.00374 0.00229 -0.00884
F34 0.00168 0.00373 -0.00198
F35 -0.00111 -0.00416 0.00574
F36 -0.00023 -0.00919 -0.00520
S1 -0.00182 -0.00064 -0.00043
S2 -0.00271 0.00075 -0.00490
S3 0.00136 0.00160 -0.00101
S4 0.00261 0.00263 0.00251
S5 -0.00076 -0.00303 0.00313
S6 0.00126 -0.00072 0.00649
Ca1 -0.00008 0.00605 -0.00025
Ca2 -0.00163 -0.01153 -0.01118
Ca3 0.00319 -0.01730 0.01162
Ca4 0.00206 -0.00069 0.00688
Ca5 0.00432 0.00390 -0.01773
Ca6 -0.00096 -0.00125 0.00099
Sc1 0.00171 -0.00166 0.02510
Sc2 -0.03957 -0.04608 -0.22799
Sc3 -0.00088 -0.00119 -0.01505
Sc4 0.00203 -0.00310 -0.01401
Cr1 -0.02430 0.01489 0.04467
Cr2 -0.00400 0.04164 0.02391
Cr3 -0.00163 -0.00615 0.00477
Cr4 -0.00112 0.00848 -0.00803

Sc2 moved by -0.00208 -0.00369 -0.01439; energy -67663.687314
F1 -0.00009 -0.00847 -0.00312
F2 0.00992 0.03003 -0.03888
F3 -0.00014 -0.00196 0.00272
F4 0.00773 -0.02439 -0.05858
F5 -0.00135 0.00885 -0.01121
F6 -0.00907 -0.03059 -0.04226
F7 -0.00047 0.00150 -0.00198
F8 0.00193 0.00192 -0.00274
F9 -0.00497 0.00237 -0.00193
F10 -0.00136 0.01081 0.00488
F11 -0.00040 0.00133 0.00226
F12 0.00134 -0.00129 -0.00142
F13 -0.00053 -0.00190 -0.00727
F14 -0.04065 -0.00627 -0.01888
F15 0.00023 -0.00077 -0.00116
F16 -0.00089 0.00119 -0.00205
F17 -0.00213 -0.00109 0.00480
F18 0.00086 0.00633 -0.02013
F19 -0.00095 0.00192 -0.00499
F20 0.00050 -0.00233 0.00344
F21 -0.01609 -0.00217 -0.02094
F22 0.00137 -0.00229 0.00266
F23 -0.00018 -0.00064 -0.00288
F24 0.00113 -0.00282 0.00334
F25 -0.00848 -0.00022 0.00980
F26 -0.00052 -0.00234 0.00572
F27 -0.00537 0.00468 -0.00066
F28 0.00004 -0.00285 -0.00043
F29 0.00634 0.00069 0.00957
F30 0.00576 0.00520 0.00119
F31 -0.00440 -0.00457 0.00544
F32 -0.00085 0.00153 0.01520
F33 0.00343 -0.00086 0.00955
F34 -0.00138 -0.00399 0.00460
F35 0.00134 0.00364 -0.00678
F36 -0.00046 0.01064 0.00422
S1 -0.00233 -0.00081 0.00393
S2 -0.00246 0.00003 -0.00086
S3 -0.00328 0.00507 -0.00515
S4 -0.00088 -0.00003 0.00201
S5 0.00532 0.00301 -0.00656
S6 0.00392 -0.00382 -0.00260
Ca1 0.00071 -0.00368 0.00004
Ca2 0.00071 0.01149 0.01055
Ca3 -0.00108 0.01440 -0.01274
Ca4 -0.00009 0.00190 -0.00744
Ca5 -0.00799 -0.00463 0.02045
Ca6 0.00011 -0.00305 0.00158
Sc1 -0.00125 0.00043 -0.02573
Sc2 0.03773 0.04271 0.22898
Sc3 0.00301 0.00160 0.01323
Sc4 0.00012 0.00654 0.01321
Cr1 0.02639 -0.01471 -0.04688
Cr2 0.00373 -0.04419 -0.02413
Cr3 -0.00020 0.00551 -0.00907
Cr4 -0.00318 -0.00857 0.00605

Sc3 moved by 0.01500 0.00000 0.00000; energy -67663.687059
F1 0.02301 0.02559 0.01065
F2 0.00052 0.00570 -0.00066
F3 -0.00379 -0.00080 -0.00090
F4 0.00049 0.00343 -0.00029
F5 0.02295 -0.01132 0.01063
F6 -0.00039 0.00082 0.00169
F7 -0.01195 0.00275 -0.00500
F8 0.01328 -0.00690 -0.00175
F9 -0.00031 0.00046 0.00080
F10 -0.00217 -0.00117 0.00094
F11 -0.00243 0.00146 0.00398
F12 -0.00262 0.00044 0.00053
F13 -0.01422 -0.00633 0.00812
F14 0.00114 -0.00177 0.00132
F15 0.00099 -0.00039 -0.00281
F16 0.09005 -0.05782 0.05328
F17 -0.00099 -0.00017 0.00095
F18 0.00185 -0.00097 -0.00026
F19 0.00720 0.00007 -0.00367
F20 -0.00144 -0.00028 0.00168
F21 -0.00021 0.00059 -0.00047
F22 0.00371 -0.00041 -0.00072
F23 0.02833 0.02427 -0.00463
F24 0.00070 -0.00052 -0.00027
F25 0.00026 -0.00035 -0.00022
F26 0.00020 0.00027 0.00024
F27 0.00555 -0.00185 0.00111
F28 0.05330 -0.00515 -0.04345
F29 0.00008 0.00041 -0.00043
F30 -0.00695 -0.00221 0.00208
F31 -0.00231 0.00102 -0.00038
F32 -0.00037 0.00140 -0.00510
F33 0.00063 -0.00122 -0.00243
F34 -0.00651 -0.00023 -0.00040
F35 -0.00870 0.00067 0.00233
F36 0.00142 -0.00208 -0.00202
S1 -0.00212 -0.00062 0.00166
S2 -0.00270 0.00004 -0.00302
S3 -0.00092 0.00318 -0.00276
S4 -0.00005 0.00133 0.00284
S5 0.00254 -0.00031 -0.00137
S6 0.00299 -0.00190 0.00189
Ca1 0.04999 0.00703 -0.00348
Ca2 0.00886 0.01044 0.00194
Ca3 -0.00696 -0.01586 -0.00737
Ca4 0.00156 0.00057 0.00010
Ca5 -0.00228 -0.00276 -0.00029
Ca6 -0.00483 -0.00757 -0.00414
Sc1 -0.00032 0.00047 0.00293
Sc2 -0.00328 -0.00416 0.00021
Sc3 -0.27107 0.02803 -0.02655
Sc4 0.01452 0.01640 0.01406
Cr1 0.00214 -0.00026 -0.00099
Cr2 -0.00364 -0.00694 0.02098
Cr3 0.00186 0.00183 0.00162
Cr4 0.02357 0.00363 -0.02273

Sc3 moved by -0.01500 0.00000 0.00000; energy -67663.687020
F1 -0.02445 -0.02716 -0.00974
F2 0.00014 -0.00481 -0.00008
F3 0.00358 0.00046 0.00327
F4 0.00017 -0.00305 0.00018
F5 -0.02179 0.01196 -0.00954
F6 0.00016 0.00024 0.00022
F7 0.01202 -0.00435 0.00465
F8 -0.01240 0.00773 0.00309
F9 0.00082 0.00009 0.00121
F10 0.00043 -0.00105 0.00059
F11 0.00194 -0.00188 -0.00250
F12 0.00406 -0.00145 0.00139
F13 0.01240 0.00656 -0.00925
F14 -0.00211 0.00087 -0.00049
F15 -0.00094 -0.00042 0.00128
F16 -0.09404 0.06339 -0.05925
F17 -0.00204 0.00008 0.00056
F18 0.00220 0.00161 -0.00042
F19 -0.00555 0.00230 0.00137
F20 0.00149 -0.00080 -0.00061
F21 0.00305 0.00130 -0.00099
F22 -0.00231 0.00031 0.00121
F23 -0.02752 -0.02516 0.00519
F24 0.00031 0.00084 0.00052
F25 0.00034 -0.00042 0.00015
F26 -0.00053 0.00004 -0.00012
F27 -0.00438 0.00228 -0.00205
F28 -0.05243 0.00470 0.04145
F29 -0.00005 0.00059 -0.00011
F30 0.00703 0.00213 -0.00051
F31 0.00021 0.00006 -0.00027
F32 -0.00049 -0.00043 0.00520
F33 -0.00104 0.00267 0.00306
F34 0.00676 0.00002 0.00316
F35 0.00895 -0.00125 -0.00332
F36 -0.00210 0.00361 0.00107
S1 -0.00204 -0.00085 0.00186
S2 -0.00246 0.00074 -0.00274
S3 -0.00102 0.00350 -0.00338
S4 0.00175 0.00127 0.00165
S5 0.00207 0.00032 -0.00204
S6 0.00221 -0.00265 0.00196
Ca1 -0.04936 -0.00432 0.00287
Ca2 -0.00946 -0.01047 -0.00295
Ca3 0.00881 0.01279 0.00622
Ca4 0.00039 0.00059 -0.00063
Ca5 -0.00131 0.00185 0.00292
Ca6 0.00401 0.00321 0.00675
Sc1 0.00082 -0.00173 -0.00350
Sc2 -0.00008 0.00282 0.00201
Sc3 0.27460 -0.03411 0.03143
Sc4 -0.01242 -0.01311 -0.01473
Cr1 -0.00032 0.00071 -0.00088
Cr2 0.00346 0.00411 -0.02169
Cr3 -0.00362 -0.00254 -0.00604
Cr4 -0.02774 -0.00377 0.02130

Sc3 moved by 0.00099 0.01497 -0.00001; energy -67663.686788
F1 0.02878 0.10838 0.03986
F2 0.00503 -0.01197 0.00289
F3 -0.00077 0.00744 0.00731
F4 0.00104 -0.00453 0.00283
F5 -0.01728 0.03113 -0.02269
F6 0.00034 -0.00533 -0.00051
F7 -0.00658 0.01392 -0.00837
F8 0.00212 0.02148 0.00065
F9 0.00090 -0.00523 0.00286
F10 -0.00158 -0.01008 0.00449
F11 0.00083 0.00387 0.00016
F12 -0.00247 -0.00260 -0.00319
F13 -0.00980 0.00821 0.01281
F14 -0.00118 -0.00980 0.00272
F15 0.00071 0.00156 -0.00906
F16 -0.04750 0.05287 -0.03547
F17 -0.00154 0.00174 -0.00380
F18 0.00246 -0.01374 0.00139
F19 0.00353 -0.00806 -0.00961
F20 0.00035 0.00155 -0.00232
F21 0.00291 -0.00635 0.00203
F22 -0.00111 0.00337 -0.00538
F23 0.01958 0.04685 -0.00636
F24 -0.00020 0.00155 -0.00088
F25 -0.00132 -0.00286 0.00055
F26 -0.00019 0.00019 -0.00241
F27 -0.00390 0.00334 0.00113
F28 0.00340 0.02919 0.00442
F29 0.00204 -0.00241 0.00035
F30 0.00533 0.00271 0.00173
F31 -0.00066 -0.00657 -0.00231
F32 -0.00050 -0.00174 0.00481
F33 -0.00129 -0.00724 -0.00783
F34 -0.00262 0.00423 -0.00614
F35 -0.00325 -0.00873 -0.00269
F36 -0.00119 0.00800 0.00086
S1 -0.00208 -0.00101 0.00255
S2 -0.00242 -0.00063 -0.00214
S3 -0.00126 0.00375 -0.00318
S4 0.00046 0.00132 0.00122
S5 0.00273 0.00121 -0.00210
S6 0.00291 -0.00155 0.00093
Ca1 0.00023 -0.00664 -0.02252
Ca2 0.01695 0.02091 0.00188
Ca3 -0.01446 0.00445 0.02524
Ca4 0.00076 -0.00429 0.00552
Ca5 -0.00378 0.02003 0.00132
Ca6 -0.00152 -0.00489 0.01592
Sc1 0.00114 0.00634 0.00391
Sc2 -0.00455 0.02902 -0.00764
Sc3 0.01445 -0.30739 0.01175
Sc4 0.01976 0.02298 0.03378
Cr1 0.00061 0.01500 -0.00271
Cr2 -0.00124 0.00099 -0.02851
Cr3 0.00109 -0.01118 0.00567
Cr4 -0.00401 -0.03275 -0.00573

Sc3 moved by -0.00099 -0.01497 0.00001; energy -67663.686750
F1 -0.03383 -0.11903 -0.04342
F2 -0.00457 0.01293 -0.00363
F3 0.00057 -0.00783 -0.00504
F4 -0.00039 0.00491 -0.00302
F5 0.01907 -0.03024 0.02413
F6 -0.00059 0.00643 0.00245
F7 0.00663 -0.01537 0.00816
F8 -0.00073 -0.02121 -0.00028
F9 -0.00036 0.00580 -0.00084
F10 -0.00016 0.00799 -0.00298
F11 -0.00131 -0.00425 0.00139
F12 0.00393 0.00164 0.00510
F13 0.00805 -0.00837 -0.01383
F14 0.00021 0.00900 -0.00192
F15 -0.00069 -0.00234 0.00753
F16 0.04639 -0.05193 0.03264
F17 -0.00148 -0.00184 0.00530
F18 0.00157 0.01446 -0.00210
F19 -0.00193 0.01036 0.00719
F20 -0.00032 -0.00266 0.00339
F21 -0.00008 0.00826 -0.00352
F22 0.00252 -0.00352 0.00592
F23 -0.01619 -0.04551 0.00713
F24 0.00124 -0.00128 0.00114
F25 0.00193 0.00211 -0.00061
F26 -0.00015 0.00010 0.00256
F27 0.00516 -0.00298 -0.00206
F28 -0.00565 -0.02928 -0.00221
F29 -0.00202 0.00343 -0.00088
F30 -0.00535 -0.00285 -0.00012
F31 -0.00144 0.00767 0.00169
F32 -0.00036 0.00271 -0.00472
F33 0.00090 0.00878 0.00861
F34 0.00297 -0.00458 0.00887
F35 0.00349 0.00829 0.00174
F36 0.00051 -0.00651 -0.00180
S1 -0.00208 -0.00047 0.00096
S2 -0.00273 0.00143 -0.00361
S3 -0.00068 0.00293 -0.00296
S4 0.00125 0.00126 0.00327
S5 0.00188 -0.00121 -0.00131
S6 0.00227 -0.00302 0.00292
Ca1 0.00051 0.00878 0.02219
Ca2 -0.01796 -0.02103 -0.00288
Ca3 0.01672 -0.00735 -0.02676
Ca4 0.00122 0.00547 -0.00607
Ca5 0.00009 -0.02097 0.00133
Ca6 0.00063 0.00044 -0.01326
Sc1 -0.00065 -0.00762 -0.00461
Sc2 0.00132 -0.03059 0.00998
Sc3 -0.01106 0.31350 -0.00942
Sc4 -0.01732 -0.01992 -0.03440
Cr1 0.00121 -0.01466 0.00079
Cr2 0.00110 -0.00372 0.02805
Cr3 -0.00292 0.01061 -0.01002
Cr4 -0.00013 0.03282 0.00381

Sc3 moved by 0.00208 0.00369 0.01439; energy -67663.686780
F1 0.02029 0.07048 0.04920
F2 0.00233 -0.00566 0.00945
F3 -0.00055 0.00045 -0.00409
F4 -0.00052 0.01106 0.00402
F5 0.02808 -0.02594 0.04939
F6 -0.00071 -0.00003 0.00386
F7 -0.00188 -0.00597 -0.00024
F8 -0.00180 0.01407 0.02422
F9 0.00068 -0.00116 0.00326
F10 -0.00146 0.00229 -0.00006
F11 0.00235 -0.00299 -0.00684
F12 0.00049 -0.00576 0.00081
F13 -0.00168 0.00987 0.01640
F14 0.00065 -0.00347 0.00369
F15 -0.00076 -0.00299 -0.00565
F16 0.04679 -0.02984 0.04798
F17 -0.00092 0.00006 -0.01063
F18 0.00184 -0.00629 0.00117
F19 0.00148 -0.00767 -0.00087
F20 -0.00173 -0.00095 -0.00645
F21 0.00100 -0.00066 0.00189
F22 -0.00219 -0.00193 -0.01081
F23 0.00330 0.01104 0.01976
F24 0.00132 -0.00403 -0.00371
F25 0.00085 -0.00071 -0.00155
F26 -0.00076 -0.00164 -0.00581
F27 0.00212 0.00444 -0.00426
F28 -0.03210 0.01410 0.06119
F29 -0.00030 -0.00003 -0.00145
F30 0.00093 0.00387 -0.00350
F31 -0.00013 -0.00460 -0.00058
F32 -0.00042 0.00302 -0.01501
F33 -0.00186 -0.00607 -0.00547
F34 0.00032 -0.00367 -0.00464
F35 -0.00530 -0.00019 0.00731
F36 -0.00261 -0.00204 -0.00975
S1 -0.00223 -0.00106 0.00060
S2 -0.00213 0.00105 -0.00275
S3 -0.00159 0.00305 -0.00414
S4 0.00158 0.00092 0.00234
S5 0.00288 -0.00133 -0.00026
S6 0.00139 -0.00332 0.00358
Ca1 0.00736 -0.02030 -0.00919
Ca2 0.01079 0.01251 -0.01175
Ca3 -0.01026 0.02570 0.01942
Ca4 0.00148 0.00398 0.01705
Ca5 -0.00348 0.00647 -0.00448
Ca6 -0.00047 0.01363 0.02129
Sc1 0.00022 0.00545 0.01448
Sc2 -0.00163 0.00210 -0.01444
Sc3 -0.05707 -0.05793 -0.29680
Sc4 0.01192 0.02554 0.00079
Cr1 0.00130 0.00274 -0.00164
Cr2 0.00271 -0.02353 0.03631
Cr3 0.00204 0.00394 0.01858
Cr4 -0.02178 -0.02006 0.00876

Sc3 moved by -0.00208 -0.00369 -0.01439; energy -67663.686800
F1 -0.02327 -0.07624 -0.04874
F2 -0.00175 0.00650 -0.01018
F3 0.00038 -0.00089 0.00630
F4 0.00116 -0.01056 -0.00408
F5 -0.02552 0.02474 -0.04690
F6 0.00047 0.00113 -0.00195
F7 0.00195 0.00434 0.00013
F8 0.00169 -0.01279 -0.02147
F9 -0.00017 0.00175 -0.00127
F10 -0.00028 -0.00436 0.00152
F11 -0.00280 0.00258 0.00835
F12 0.00101 0.00474 0.00117
F13 -0.00025 -0.00987 -0.01715
F14 -0.00161 0.00261 -0.00286
F15 0.00076 0.00215 0.00419
F16 -0.04774 0.03212 -0.04976
F17 -0.00209 -0.00017 0.01210
F18 0.00220 0.00698 -0.00184
F19 0.00011 0.00997 -0.00133
F20 0.00175 -0.00016 0.00750
F21 0.00183 0.00257 -0.00334
F22 0.00365 0.00185 0.01144
F23 -0.00328 -0.01391 -0.01913
F24 -0.00028 0.00434 0.00395
F25 -0.00022 -0.00003 0.00145
F26 0.00043 0.00197 0.00591
F27 -0.00083 -0.00401 0.00331
F28 0.03372 -0.01460 -0.06249
F29 0.00028 0.00106 0.00088
F30 -0.00093 -0.00395 0.00507
F31 -0.00198 0.00573 -0.00008
F32 -0.00044 -0.00200 0.01497
F33 0.00148 0.00759 0.00613
F34 0.00001 0.00338 0.00729
F35 0.00553 -0.00023 -0.00819
F36 0.00189 0.00355 0.00869
S1 -0.00193 -0.00042 0.00291
S2 -0.00303 -0.00027 -0.00301
S3 -0.00035 0.00361 -0.00199
S4 0.00012 0.00167 0.00216
S5 0.00172 0.00131 -0.00315
S6 0.00381 -0.00123 0.00029
Ca1 -0.00669 0.02269 0.00915
Ca2 -0.01160 -0.01250 0.01086
Ca3 0.01254 -0.02894 -0.02071
Ca4 0.00052 -0.00277 -0.01756
Ca5 -0.00015 -0.00748 0.00703
Ca6 -0.00042 -0.01776 -0.01851
Sc1 0.00026 -0.00679 -0.01499
Sc2 -0.00165 -0.00355 0.01658
Sc3 0.05886 0.06377 0.29347
Sc4 -0.00968 -0.02237 -0.00193
Cr1 0.00052 -0.00243 -0.00017
Cr2 -0.00280 0.02031 -0.03650
Cr3 -0.00399 -0.00454 -0.02289
Cr4 0.01727 0.01975 -0.01066

Sc4 moved by 0.01500 0.00000 0.00000; energy -67663.687036
F1 -0.00181 -0.00273 -0.00015
F2 0.00105 0.00053 -0.00060
F3 -0.00060 0.00075 0.00206
F4 0.00039 0.00049 0.00030
F5 0.00153 -0.00036 0.00157
F6 0.00236 -0.00063 -0.00033
F7 0.01505 -0.01517 0.00027
F8 -0.00879 -0.00215 0.00267
F9 -0.00060 -0.00185 0.00241
F10 0.00032 -0.00230 0.00422
F11 -0.00159 0.00172 -0.00231
F12 0.04031 0.00847 0.01790
F13 -0.00174 0.00188 0.00121
F14 -0.00184 0.00026 -0.00002
F15 0.02007 -0.00091 -0.00818
F16 -0.00658 0.00310 -0.00122
F17 -0.00318 -0.00031 0.00289
F18 0.01692 0.00068 -0.00175
F19 0.04030 0.00003 0.00252
F20 0.00046 -0.00049 0.00044
F21 0.00284 0.00025 -0.00067
F22 0.00046 -0.00004 0.00049
F23 0.01881 -0.00324 0.00307
F24 0.00041 -0.00028 0.00023
F25 -0.00019 -0.00071 0.00038
F26 -0.00026 -0.00096 0.00057
F27 -0.00190 0.00139 -0.00112
F28 0.00047 -0.00305 -0.00230
F29 0.00074 0.00023 0.00007
F30 0.00150 0.00103 0.00012
F31 -0.00082 -0.00053 -0.00029
F32 -0.00045 0.00010 0.00020
F33 -0.00046 0.00033 0.00022
F34 0.00019 -0.00032 0.00168
F35 0.04885 0.00856 -0.04243
F36 -0.00058 -0.00295 -0.00001
S1 -0.00076 0.00042 0.00055
S2 -0.00200 0.00134 -0.00286
S3 -0.00009 0.00404 -0.00417
S4 0.00100 0.00141 0.00183
S5 0.00216 -0.00081 -0.00112
S6 0.00132 -0.00316 0.00387
Ca1 -0.00910 -0.00882 -0.00963
Ca2 0.00046 0.00040 -0.00098
Ca3 0.00064 -0.00029 -0.00021
Ca4 -0.00425 0.00448 -0.00413
Ca5 0.04282 0.00967 -0.00127
Ca6 0.04468 0.00016 -0.01143
Sc1 0.00075 0.00057 -0.00061
Sc2 -0.00573 -0.00499 0.00382
Sc3 0.01465 0.01790 0.00383
Sc4 -0.27425 -0.00412 0.04334
Cr1 -0.00080 0.00416 -0.00331
Cr2 -0.00068 0.00074 -0.00043
Cr3 0.00001 -0.00043 -0.00330
Cr4 0.00772 -0.01350 0.00205

Sc4 moved by -0.01500 0.00000 0.00000; energy -67663.686998
F1 0.00023 0.00168 0.00132
F2 -0.00045 0.00033 -0.00016
F3 0.00040 -0.00112 0.00023
F4 0.00025 -0.00003 -0.00038
F5 -0.00071 0.00180 -0.00180
F6 -0.00259 0.00171 0.00218
F7 -0.01496 0.01313 -0.00038
F8 0.01046 0.00285 -0.00245
F9 0.00116 0.00238 -0.00034
F10 -0.00205 0.00016 -0.00273
F11 0.00121 -0.00204 0.00382
F12 -0.03312 -0.00800 -0.01322
F13 -0.00013 -0.00189 -0.00209
F14 0.00080 -0.00117 0.00083
F15 -0.02032 0.00000 0.00708
F16 0.00759 -0.00241 -0.00012
F17 0.00010 0.00022 -0.00143
F18 -0.01293 -0.00050 0.00094
F19 -0.04646 0.00367 -0.00513
F20 -0.00041 -0.00060 0.00063
F21 0.00008 0.00161 -0.00080
F22 0.00095 -0.00007 0.00003
F23 -0.01978 -0.00072 -0.00333
F24 0.00062 0.00057 0.00002
F25 0.00080 -0.00005 -0.00046
F26 -0.00009 0.00124 -0.00044
F27 0.00321 -0.00100 0.00021
F28 -0.00223 0.00292 0.00396
F29 -0.00073 0.00078 -0.00062
F30 -0.00150 -0.00114 0.00147
F31 -0.00128 0.00161 -0.00036
F32 -0.00040 0.00088 -0.00018
F33 0.00006 0.00116 0.00047
F34 0.00011 0.00004 0.00102
F35 -0.04655 -0.00837 0.03817
F36 -0.00017 0.00441 -0.00099
S1 -0.00338 -0.00195 0.00294
S2 -0.00315 -0.00054 -0.00290
S3 -0.00188 0.00262 -0.00199
S4 0.00071 0.00118 0.00262
S5 0.00248 0.00082 -0.00226
S6 0.00387 -0.00141 0.00000
Ca1 0.00960 0.01120 0.00942
Ca2 -0.00128 -0.00036 0.00004
Ca3 0.00144 -0.00272 -0.00100
Ca4 0.00617 -0.00323 0.00346
Ca5 -0.04647 -0.01000 0.00354
Ca6 -0.04545 -0.00476 0.01476
Sc1 -0.00024 -0.00182 0.00002
Sc2 0.00246 0.00333 -0.00150
Sc3 -0.01229 -0.01746 -0.00572
Sc4 0.27754 0.00527 -0.04291
Cr1 0.00257 -0.00376 0.00146
Cr2 0.00052 -0.00364 0.00003
Cr3 -0.00183 -0.00023 -0.00104
Cr4 -0.01236 0.01335 -0.00396

Sc4 moved by 0.00099 0.01497 -0.00001; energy -67663.687066
F1 -0.00197 -0.00898 -0.00312
F2 -0.00321 -0.01144 0.00669
F3 -0.00007 0.00077 -0.00108
F4 0.00212 -0.01461 -0.00882
F5 -0.00226 -0.00751 0.00257
F6 -0.00317 -0.00151 0.01354
F7 -0.00068 0.04641 0.00129
F8 0.00460 0.00193 0.00022
F9 0.00062 -0.00047 0.00495
F10 -0.00067 0.00352 0.00031
F11 0.00360 0.00357 0.00885
F12 0.01198 0.02571 0.00485
F13 0.00073 -0.01050 -0.00741
F14 0.00539 -0.00719 0.00378
F15 0.00311 0.01663 -0.00926
F16 -0.00325 0.00327 -0.00510
F17 -0.00218 0.00165 0.00197
F18 -0.00073 0.07248 0.01174
F19 -0.00983 0.02583 -0.00451
F20 0.00031 0.00012 0.00150
F21 -0.00558 -0.00817 0.00202
F22 0.00073 0.00017 0.00007
F23 0.00457 0.01752 0.00800
F24 0.00099 -0.00150 0.00152
F25 -0.00231 -0.00198 0.00226
F26 -0.00099 -0.00215 0.00258
F27 0.00883 -0.00746 0.00351
F28 0.00043 -0.00468 -0.00593
F29 0.00246 -0.00116 0.00199
F30 -0.00492 -0.00645 0.00445
F31 -0.00120 -0.00278 0.00118
F32 -0.00064 -0.00260 0.00576
F33 -0.00029 -0.00124 0.00208
F34 0.00016 -0.00224 0.00100
F35 0.01348 0.02413 -0.00920
F36 -0.00212 -0.00202 0.00369
S1 -0.00233 -0.00190 0.00231
S2 -0.00234 0.00114 -0.00285
S3 -0.00129 0.00591 -0.00376
S4 0.00198 0.00062 0.00220
S5 0.00281 0.00184 -0.00074
S6 0.00121 -0.00324 0.00297
Ca1 -0.00675 -0.00893 0.01640
Ca2 0.00144 0.01344 -0.00190
Ca3 -0.00031 0.00528 -0.00115
Ca4 0.00171 -0.00312 -0.01130
Ca5 0.01161 -0.00201 -0.00671
Ca6 0.00784 -0.02160 -0.00217
Sc1 0.00064 0.00560 -0.00733
Sc2 -0.00253 0.06106 -0.01962
Sc3 0.01661 0.02196 0.01686
Sc4 -0.02234 -0.27042 0.00814
Cr1 0.00392 0.00061 -0.01213
Cr2 0.00127 0.01847 -0.00596
Cr3 -0.00104 -0.00079 -0.00251
Cr4 -0.02997 0.03902 -0.01872

Sc4 moved by -0.00099 -0.01497 0.00001; energy -67663.687025
F1 0.00039 0.00791 0.00431
F2 0.00379 0.01225 -0.00736
F3 -0.00013 -0.00115 0.00337
F4 -0.00146 0.01502 0.00866
F5 0.00319 0.00900 -0.00279
F6 0.00289 0.00258 -0.01146
F7 0.00308 -0.05499 -0.00071
F8 -0.00308 -0.00153 -0.00001
F9 -0.00012 0.00109 -0.00297
F10 -0.00107 -0.00562 0.00114
F11 -0.00413 -0.00407 -0.00742
F12 -0.01026 -0.02683 -0.00277
F13 -0.00266 0.01051 0.00654
F14 -0.00627 0.00634 -0.00293
F15 -0.00300 -0.01732 0.00729
F16 0.00432 -0.00271 0.00375
F17 -0.00087 -0.00177 -0.00039
F18 0.00394 -0.06219 -0.01205
F19 0.01154 -0.02359 0.00223
F20 -0.00026 -0.00122 -0.00041
F21 0.00831 0.01003 -0.00344
F22 0.00070 -0.00029 0.00047
F23 -0.00571 -0.02172 -0.00882
F24 0.00004 0.00176 -0.00127
F25 0.00292 0.00124 -0.00234
F26 0.00065 0.00243 -0.00245
F27 -0.00756 0.00786 -0.00445
F28 -0.00219 0.00454 0.00763
F29 -0.00245 0.00218 -0.00254
F30 0.00492 0.00636 -0.00289
F31 -0.00091 0.00389 -0.00181
F32 -0.00021 0.00360 -0.00580
F33 -0.00010 0.00274 -0.00137
F34 0.00013 0.00194 0.00174
F35 -0.01362 -0.02493 0.00860
F36 0.00146 0.00341 -0.00474
S1 -0.00181 0.00039 0.00120
S2 -0.00282 -0.00034 -0.00292
S3 -0.00065 0.00078 -0.00240
S4 -0.00026 0.00196 0.00230
S5 0.00178 -0.00184 -0.00267
S6 0.00396 -0.00133 0.00091
Ca1 0.00738 0.01153 -0.01663
Ca2 -0.00223 -0.01341 0.00089
Ca3 0.00238 -0.00828 -0.00014
Ca4 0.00023 0.00448 0.01065
Ca5 -0.01500 0.00063 0.00933
Ca6 -0.00859 0.01757 0.00463
Sc1 -0.00015 -0.00686 0.00676
Sc2 -0.00082 -0.06186 0.02156
Sc3 -0.01461 -0.02131 -0.01887
Sc4 0.02358 0.27210 -0.00826
Cr1 -0.00205 -0.00031 0.01022
Cr2 -0.00148 -0.02139 0.00572
Cr3 -0.00077 0.00019 -0.00190
Cr4 0.02593 -0.03946 0.01702

Sc4 moved by 0.00208 0.00369 0.01439; energy -67663.687004
F1 -0.00288 -0.00926 -0.00258
F2 -0.00030 -0.00238 0.00228
F3 0.00180 -0.00427 -0.00687
F4 0.00034 -0.00074 0.00208
F5 0.00139 -0.00527 0.01012
F6 -0.00028 0.00645 0.00332
F7 0.00356 0.00283 0.01657
F8 -0.00295 0.00158 0.01034
F9 0.00061 0.00400 -0.00049
F10 -0.00047 0.00468 -0.00803
F11 -0.00195 0.00936 0.00526
F12 0.02572 0.00981 0.03964
F13 -0.00106 -0.00034 0.00313
F14 0.00157 -0.00005 0.00298
F15 -0.01415 -0.00022 0.08713
F16 0.00064 -0.00448 -0.00280
F17 0.00260 0.00198 -0.00924
F18 0.00258 0.01928 0.01824
F19 0.00354 0.00345 0.02562
F20 -0.00223 -0.00010 -0.00412
F21 -0.00053 0.00022 0.00283
F22 0.00051 0.00012 -0.00436
F23 0.00198 -0.00138 0.03220
F24 0.00044 0.00118 -0.00168
F25 0.00257 -0.00005 -0.00309
F26 0.00060 0.00386 -0.00403
F27 0.00251 -0.00082 0.00168
F28 -0.00099 -0.00926 -0.00717
F29 -0.00232 0.00126 -0.00339
F30 -0.00118 -0.00063 0.00298
F31 -0.00101 0.00252 -0.00137
F32 -0.00045 -0.00016 -0.00028
F33 -0.00022 0.00021 -0.00232
F34 0.00119 -0.00046 -0.00324
F35 -0.01989 0.00279 0.05551
F36 0.00137 0.01170 0.00188
S1 -0.00136 0.00044 0.00111
S2 -0.00271 -0.00017 -0.00443
S3 -0.00232 0.00362 -0.00397
S4 0.00056 0.00138 0.00327
S5 0.00325 0.00002 -0.00081
S6 0.00258 -0.00201 0.00494
Ca1 -0.00999 0.01592 0.03565
Ca2 0.00071 0.00177 -0.00147
Ca3 0.00099 0.00160 0.00619
Ca4 0.00412 -0.01549 0.02432
Ca5 -0.00391 -0.01247 -0.02226
Ca6 -0.00915 -0.01468 -0.00452
Sc1 -0.00050 -0.00310 0.00673
Sc2 -0.00163 0.00799 -0.01581
Sc3 0.02027 0.03945 -0.00466
Sc4 0.00301 -0.05966 -0.27479
Cr1 0.00076 -0.00813 0.00890
Cr2 0.00013 -0.00415 -0.01042
Cr3 -0.00256 0.00048 0.01128
Cr4 -0.00474 -0.00028 -0.01802

Sc4 moved by -0.00208 -0.00369 -0.01439; energy -67663.687000
F1 0.00132 0.00828 0.00375
F2 0.00090 0.00329 -0.00308
F3 -0.00202 0.00393 0.00921
F4 0.00030 0.00123 -0.00214
F5 -0.00055 0.00674 -0.01040
F6 0.00005 -0.00542 -0.00150
F7 -0.00361 -0.00391 -0.01678
F8 0.00457 -0.00113 -0.01015
F9 -0.00011 -0.00342 0.00242
F10 -0.00130 -0.00691 0.00955
F11 0.00144 -0.00968 -0.00367
F12 -0.02172 -0.01029 -0.03681
F13 -0.00082 0.00032 -0.00403
F14 -0.00255 -0.00075 -0.00219
F15 0.01171 -0.00170 -0.08146
F16 0.00042 0.00512 0.00140
F17 -0.00558 -0.00207 0.01073
F18 0.00138 -0.01832 -0.01929
F19 -0.00204 -0.00105 -0.02793
F20 0.00225 -0.00099 0.00518
F21 0.00339 0.00174 -0.00430
F22 0.00091 -0.00023 0.00487
F23 -0.00432 -0.00443 -0.03523
F24 0.00058 -0.00087 0.00193
F25 -0.00195 -0.00070 0.00300
F26 -0.00093 -0.00353 0.00413
F27 -0.00120 0.00120 -0.00258
F28 -0.00074 0.00923 0.00887
F29 0.00232 -0.00025 0.00283
F30 0.00115 0.00051 -0.00139
F31 -0.00109 -0.00143 0.00070
F32 -0.00040 0.00115 0.00031
F33 -0.00017 0.00129 0.00299
F34 -0.00090 0.00021 0.00591
F35 0.02277 -0.00270 -0.05936
F36 -0.00204 -0.01015 -0.00283
S1 -0.00277 -0.00193 0.00239
S2 -0.00245 0.00092 -0.00134
S3 0.00037 0.00303 -0.00216
S4 0.00113 0.00121 0.00125
S5 0.00135 -0.00001 -0.00262
S6 0.00263 -0.00253 -0.00108
Ca1 0.01086 -0.01363 -0.03626
Ca2 -0.00153 -0.00181 0.00059
Ca3 0.00108 -0.00468 -0.00739
Ca4 -0.00214 0.01649 -0.02464
Ca5 0.00026 0.01134 0.02501
Ca6 0.00825 0.01035 0.00684
Sc1 0.00098 0.00180 -0.00729
Sc2 -0.00166 -0.00975 0.01817
Sc3 -0.01837 -0.03927 0.00299
Sc4 -0.00103 0.06520 0.27313
Cr1 0.00108 0.00858 -0.01069
Cr2 -0.00030 0.00121 0.01001
Cr3 0.00074 -0.00117 -0.01561
Cr4 0.00028 0.00028 0.01601

Cr1 moved by 0.01500 0.00000 0.00000; energy -67663.686457
F1 -0.00169 -0.00078 0.00054
F2 0.00342 0.00436 -0.00154
F3 0.00022 -0.00095 0.00091
F4 -0.00042 0.00288 0.00339
F5 0.00028 0.00106 -0.00029
F6 0.05412 0.00556 -0.02954
F7 0.00029 -0.00077 -0.00010
F8 0.00076 0.00043 0.00004
F9 0.09856 0.00052 0.04692
F10 0.02821 0.00804 0.00129
F11 -0.00001 -0.00016 0.00063
F12 0.00187 0.00023 -0.00005
F13 -0.00075 -0.00057 -0.00112
F14 -0.00949 -0.00183 -0.00110
F15 -0.00008 -0.00043 -0.00110
F16 0.00041 0.00104 -0.00084
F17 -0.00170 -0.00018 0.00092
F18 0.00259 -0.00287 0.00390
F19 -0.00161 0.00219 -0.00194
F20 0.00059 -0.00051 0.00076
F21 0.00815 -0.00116 -0.00352
F22 0.00028 0.00003 0.00052
F23 -0.00038 -0.00206 0.00090
F24 -0.00234 -0.00029 0.00032
F25 0.03756 -0.00871 -0.02861
F26 -0.00303 0.00420 -0.00178
F27 0.00032 0.00024 -0.00031
F28 -0.00114 -0.00022 0.00084
F29 0.04284 0.00914 0.01664
F30 0.00028 0.00016 0.00060
F31 0.03224 0.01200 0.00178
F32 -0.00358 0.00035 0.00009
F33 -0.01157 0.00127 0.00274
F34 0.00023 -0.00064 0.00189
F35 0.00536 0.00163 -0.00161
F36 -0.00059 0.00109 -0.00048
S1 -0.00225 -0.00120 0.00077
S2 -0.00214 0.00127 -0.00257
S3 -0.00062 0.00243 -0.00224
S4 0.00098 -0.00096 0.00175
S5 0.00278 0.00058 -0.00217
S6 0.00046 0.00062 0.00357
Ca1 -0.00211 0.00319 -0.00154
Ca2 0.00176 0.01425 0.00576
Ca3 -0.00113 -0.00710 -0.00058
Ca4 0.00106 -0.00054 0.00045
Ca5 0.00152 -0.00641 0.02219
Ca6 -0.00012 -0.00246 0.00179
Sc1 0.07441 -0.00217 0.00114
Sc2 -0.00154 -0.01594 -0.02148
Sc3 0.00229 -0.00015 -0.00057
Sc4 -0.00058 0.00465 -0.00113
Cr1 -0.35194 -0.02292 -0.01305
Cr2 0.00051 -0.00272 -0.00079
Cr3 -0.00078 0.00152 -0.00253
Cr4 -0.00259 -0.00023 -0.00048

Cr1 moved by -0.01500 0.00000 0.00000; energy -67663.686442
F1 0.00011 -0.00027 0.00063
F2 -0.00286 -0.00350 0.00083
F3 -0.00041 0.00057 0.00137
F4 0.00106 -0.00241 -0.00346
F5 0.00058 0.00039 0.00006
F6 -0.05594 -0.00398 0.03500
F7 -0.00016 -0.00078 -0.00006
F8 0.00081 0.00005 0.00019
F9 -0.09080 0.00000 -0.03848
F10 -0.02977 -0.00924 0.00017
F11 -0.00046 -0.00024 0.00089
F12 -0.00040 -0.00122 0.00200
F13 -0.00114 0.00057 0.00026
F14 0.00849 0.00099 0.00191
F15 0.00010 -0.00037 -0.00039
F16 0.00066 -0.00041 -0.00052
F17 -0.00131 0.00009 0.00056
F18 0.00146 0.00354 -0.00456
F19 0.00323 0.00019 -0.00035
F20 -0.00056 -0.00058 0.00030
F21 -0.00529 0.00305 0.00205
F22 0.00114 -0.00015 -0.00001
F23 0.00005 -0.00118 -0.00033
F24 0.00338 0.00058 -0.00006
F25 -0.03286 0.00834 0.02450
F26 0.00272 -0.00394 0.00191
F27 0.00095 0.00016 -0.00062
F28 -0.00063 0.00013 0.00086
F29 -0.05003 -0.00761 -0.02151
F30 -0.00028 -0.00026 0.00098
F31 -0.03466 -0.01192 -0.00248
F32 0.00273 0.00063 -0.00008
F33 0.01119 0.00009 -0.00201
F34 0.00010 0.00041 0.00080
F35 -0.00511 -0.00212 0.00068
F36 -0.00010 0.00038 -0.00050
S1 -0.00191 -0.00026 0.00277
S2 -0.00302 -0.00048 -0.00318
S3 -0.00133 0.00426 -0.00392
S4 0.00071 0.00354 0.00275
S5 0.00182 -0.00057 -0.00126
S6 0.00477 -0.00519 0.00032
Ca1 0.00273 -0.00071 0.00123
Ca2 -0.00267 -0.01416 -0.00667
Ca3 0.00334 0.00407 -0.00064
Ca4 0.00091 0.00173 -0.00098
Ca5 -0.00516 0.00544 -0.01950
Ca6 -0.00072 -0.00186 0.00084
Sc1 -0.07408 0.00103 -0.00213
Sc2 -0.00171 0.01446 0.02359
Sc3 -0.00016 0.00062 -0.00124
Sc4 0.00279 -0.00156 0.00031
Cr1 0.35135 0.02192 0.00991
Cr2 -0.00069 -0.00019 0.00040
Cr3 -0.00107 -0.00217 -0.00178
Cr4 -0.00173 0.00009 -0.00139

Cr1 moved by 0.00099 0.01497 -0.00001; energy -67663.685297
F1 -0.00183 -0.00792 -0.00277
F2 0.00499 0.00033 -0.01297
F3 0.00264 -0.01202 -0.00331
F4 0.00059 0.00108 -0.00231
F5 0.00077 -0.00100 0.00041
F6 0.00171 0.03316 0.00258
F7 0.00120 -0.00403 0.00155
F8 0.00028 -0.00133 0.00103
F9 0.00270 0.03874 -0.00022
F10 0.00988 0.15230 0.00410
F11 -0.00061 -0.00131 0.00208
F12 0.00132 -0.00112 0.00237
F13 -0.00104 -0.00339 -0.00358
F14 -0.00027 0.00285 -0.00188
F15 -0.00033 -0.00212 0.00159
F16 0.00595 -0.00540 0.00247
F17 -0.00190 -0.00275 0.00406
F18 0.00128 0.00574 -0.00287
F19 0.00031 0.00130 -0.00051
F20 -0.00020 -0.00554 0.00380
F21 0.00051 0.00479 -0.00541
F22 0.00210 -0.00442 0.00237
F23 -0.00316 -0.00579 0.00334
F24 -0.00214 -0.00410 0.00357
F25 0.00357 0.03182 -0.00036
F26 0.00432 -0.00036 0.00552
F27 0.00095 0.00018 -0.00023
F28 -0.00314 -0.00845 -0.00061
F29 -0.00028 0.03269 -0.00125
F30 -0.00028 -0.00005 0.00113
F31 0.02175 0.18544 -0.00432
F32 -0.00043 0.00272 0.00399
F33 -0.00124 0.00228 0.00263
F34 -0.00383 -0.01130 0.00388
F35 -0.00031 -0.00020 0.01097
F36 -0.00012 0.00001 0.00076
S1 -0.00235 -0.00075 0.00016
S2 -0.00333 0.00061 -0.00552
S3 -0.00290 0.00161 -0.00455
S4 0.00028 0.00237 0.00387
S5 0.00266 -0.00166 -0.00085
S6 0.00634 0.00063 0.01176
Ca1 0.00019 0.03718 -0.01143
Ca2 0.01494 0.01016 0.02151
Ca3 -0.01670 0.02978 0.00013
Ca4 0.00030 0.00768 -0.00601
Ca5 -0.00443 -0.00958 0.00064
Ca6 -0.00052 0.00176 -0.00144
Sc1 0.00712 -0.01553 -0.01427
Sc2 -0.00607 -0.01133 0.01797
Sc3 0.00067 0.01506 -0.00190
Sc4 0.00492 0.00198 -0.00973
Cr1 -0.04518 -0.50397 -0.01108
Cr2 -0.00018 -0.00213 -0.00155
Cr3 0.00124 0.01923 -0.00792
Cr4 -0.00257 0.00404 -0.00143

Cr1 moved by -0.00099 -0.01497 0.00001; energy -67663.685293
F1 0.00026 0.00690 0.00394
F2 -0.00436 0.00055 0.01210
F3 -0.00285 0.01169 0.00564
F4 0.00005 -0.00059 0.00225
F5 0.00008 0.00247 -0.00068
F6 -0.00159 -0.03193 -0.00103
F7 -0.00108 0.00248 -0.00172
F8 0.00130 0.00182 -0.00083
F9 -0.00277 -0.03818 0.00184
F10 -0.01311 -0.17265 -0.00305
F11 0.00014 0.00091 -0.00057
F12 0.00014 0.00011 -0.00043
F13 -0.00086 0.00340 0.00270
F14 -0.00071 -0.00364 0.00275
F15 0.00036 0.00131 -0.00309
F16 -0.00492 0.00606 -0.00386
F17 -0.00112 0.00265 -0.00255
F18 0.00277 -0.00511 0.00224
F19 0.00133 0.00104 -0.00176
F20 0.00024 0.00444 -0.00272
F21 0.00234 -0.00284 0.00398
F22 -0.00068 0.00431 -0.00185
F23 0.00285 0.00255 -0.00281
F24 0.00309 0.00449 -0.00329
F25 -0.00307 -0.03238 0.00053
F26 -0.00455 0.00075 -0.00538
F27 0.00030 0.00023 -0.00071
F28 0.00140 0.00836 0.00228
F29 0.00054 -0.03163 0.00087
F30 0.00029 -0.00004 0.00043
F31 -0.02174 -0.16540 0.00377
F32 -0.00042 -0.00172 -0.00408
F33 0.00083 -0.00068 -0.00189
F34 0.00412 0.01103 -0.00118
F35 0.00052 -0.00033 -0.01208
F36 -0.00058 0.00148 -0.00174
S1 -0.00180 -0.00072 0.00337
S2 -0.00183 0.00016 -0.00022
S3 0.00098 0.00508 -0.00160
S4 0.00142 0.00022 0.00061
S5 0.00194 0.00167 -0.00256
S6 -0.00116 -0.00518 -0.00788
Ca1 0.00042 -0.03508 0.01126
Ca2 -0.01559 -0.01016 -0.02227
Ca3 0.01862 -0.03260 -0.00135
Ca4 0.00166 -0.00651 0.00546
Ca5 0.00081 0.00877 0.00182
Ca6 -0.00033 -0.00607 0.00407
Sc1 -0.00665 0.01377 0.01377
Sc2 0.00275 0.00960 -0.01593
Sc3 0.00146 -0.01462 0.00016
Sc4 -0.00276 0.00117 0.00899
Cr1 0.04648 0.50354 0.00986
Cr2 0.00000 -0.00083 0.00125
Cr3 -0.00303 -0.01991 0.00352
Cr4 -0.00174 -0.00421 -0.00040

Cr1 moved by 0.00208 0.00369 0.01439; energy -67663.686278
F1 -0.00149 -0.00371 0.00136
F2 0.00036 -0.00828 -0.00007
F3 0.00005 -0.00164 0.00256
F4 0.00188 -0.00644 -0.01024
F5 0.00048 0.00088 -0.00347
F6 -0.03902 0.00691 0.07860
F7 -0.00072 0.00154 -0.00157
F8 0.00121 0.00065 -0.00119
F9 0.06920 0.00887 0.07526
F10 0.00579 0.04009 0.02866
F11 0.00014 -0.00034 -0.00174
F12 -0.00085 0.00038 -0.00380
F13 -0.00123 -0.00328 -0.00388
F14 0.00158 -0.00444 -0.00490
F15 0.00061 0.00040 -0.00569
F16 0.00181 0.00028 0.00110
F17 -0.00184 -0.00021 -0.00001
F18 0.00232 0.00627 -0.00873
F19 0.00000 0.00418 -0.00547
F20 0.00046 -0.00096 0.00235
F21 -0.00054 -0.00214 -0.01055
F22 0.00122 -0.00038 0.00248
F23 0.00021 0.00047 0.00165
F24 -0.00281 0.00981 0.00189
F25 -0.01454 0.01237 0.05871
F26 0.00303 0.01037 -0.00084
F27 -0.00017 0.00082 -0.00260
F28 -0.00199 -0.00178 0.00269
F29 0.02848 0.01061 0.04334
F30 0.00077 0.00059 -0.00146
F31 0.01077 0.04532 0.02902
F32 -0.00012 0.00185 -0.01048
F33 -0.00294 0.00501 0.01658
F34 -0.00119 -0.00402 0.00637
F35 0.00300 0.00842 -0.00198
F36 -0.00062 0.00074 -0.00256
S1 -0.00210 -0.00223 -0.00082
S2 -0.00258 -0.00099 -0.00566
S3 -0.00247 0.00152 -0.00197
S4 -0.00009 0.00301 0.00123
S5 0.00363 0.00010 0.00176
S6 0.00342 0.00437 0.00837
Ca1 -0.00020 0.00477 -0.01056
Ca2 0.00918 0.02164 -0.00022
Ca3 -0.00510 0.00513 -0.01222
Ca4 0.00112 -0.00174 0.00375
Ca5 0.00559 -0.01265 0.02773
Ca6 -0.00015 -0.00252 0.00672
Sc1 0.00158 -0.03641 -0.00470
Sc2 -0.00939 0.02143 0.04251
Sc3 0.00106 0.00218 -0.00142
Sc4 -0.00046 -0.00859 0.01005
Cr1 -0.06480 -0.13674 -0.34633
Cr2 -0.00038 0.00028 0.01281
Cr3 0.00082 -0.00116 -0.00875
Cr4 -0.00180 -0.00060 0.00629

Cr1 moved by -0.00208 -0.00369 -0.01439; energy -67663.686334
F1 -0.00009 0.00268 -0.00016
F2 0.00024 0.00907 -0.00065
F3 -0.00025 0.00128 -0.00028
F4 -0.00123 0.00689 0.01015
F5 0.00037 0.00057 0.00323
F6 0.03416 -0.00507 -0.07034
F7 0.00085 -0.00308 0.00140
F8 0.00037 -0.00017 0.00142
F9 -0.06253 -0.00858 -0.06916
F10 -0.00751 -0.04259 -0.02656
F11 -0.00061 -0.00006 0.00324
F12 0.00232 -0.00136 0.00573
F13 -0.00067 0.00327 0.00302
F14 -0.00254 0.00360 0.00574
F15 -0.00058 -0.00119 0.00419
F16 -0.00074 0.00035 -0.00246
F17 -0.00117 0.00013 0.00148
F18 0.00174 -0.00558 0.00806
F19 0.00162 -0.00179 0.00319
F20 -0.00043 -0.00012 -0.00130
F21 0.00339 0.00400 0.00901
F22 0.00020 0.00028 -0.00197
F23 -0.00053 -0.00371 -0.00107
F24 0.00382 -0.00947 -0.00167
F25 0.01825 -0.01276 -0.06113
F26 -0.00334 -0.01006 0.00093
F27 0.00143 -0.00042 0.00167
F28 0.00022 0.00170 -0.00098
F29 -0.03209 -0.00921 -0.04545
F30 -0.00076 -0.00069 0.00303
F31 -0.01295 -0.04409 -0.03015
F32 -0.00072 -0.00087 0.01042
F33 0.00255 -0.00351 -0.01585
F34 0.00152 0.00380 -0.00366
F35 -0.00276 -0.00884 0.00103
F36 -0.00007 0.00074 0.00157
S1 -0.00206 0.00075 0.00432
S2 -0.00259 0.00179 -0.00008
S3 0.00054 0.00518 -0.00419
S4 0.00181 -0.00042 0.00326
S5 0.00097 -0.00009 -0.00516
S6 0.00179 -0.00895 -0.00450
Ca1 0.00082 -0.00229 0.01023
Ca2 -0.00990 -0.02148 -0.00081
Ca3 0.00724 -0.00825 0.01095
Ca4 0.00085 0.00291 -0.00425
Ca5 -0.00907 0.01161 -0.02502
Ca6 -0.00070 -0.00181 -0.00408
Sc1 -0.00124 0.03508 0.00422
Sc2 0.00590 -0.02283 -0.04018
Sc3 0.00106 -0.00169 -0.00041
Sc4 0.00263 0.01163 -0.01084
Cr1 0.06563 0.13600 0.33771
Cr2 0.00019 -0.00318 -0.01314
Cr3 -0.00266 0.00046 0.00444
Cr4 -0.00252 0.00046 -0.00815

Cr2 moved by 0.01500 0.00000 0.00000; energy -67663.685924
F1 -0.00037 -0.00008 0.00033
F2 0.00062 0.00059 0.00066
F3 -0.00019 0.00001 0.00129
F4 0.02651 -0.00272 -0.00078
F5 0.02710 0.00191 -0.00520
F6 -0.00002 0.00071 0.00121
F7 -0.00456 0.00000 0.00016
F8 -0.00428 0.00080 -0.00087
F9 0.00018 0.00032 0.00111
F10 -0.00092 -0.00104 0.00075
F11 -0.00728 -0.00090 0.00125
F12 0.00032 -0.00049 0.00083
F13 -0.00823 0.00042 -0.00072
F14 0.00037 -0.00105 0.00037
F15 0.00062 0.00013 -0.00116
F16 0.00110 0.00020 -0.00096
F17 -0.00130 0.00001 0.00081
F18 0.00208 0.00068 -0.00041
F19 0.00116 0.00145 -0.00125
F20 -0.00033 -0.00068 0.00056
F21 0.00074 0.00173 -0.00033
F22 0.00107 -0.00016 0.00025
F23 0.00006 -0.00167 0.00038
F24 0.00115 0.00076 0.00150
F25 0.00048 -0.00045 0.00042
F26 0.00098 -0.00009 -0.00222
F27 0.11502 0.02439 -0.01014
F28 -0.00081 -0.00004 0.00080
F29 0.00022 0.00063 -0.00039
F30 0.13621 -0.01394 0.02254
F31 -0.00128 0.00062 -0.00019
F32 0.02511 -0.00012 -0.00052
F33 0.00028 0.00070 0.00019
F34 -0.00002 -0.00018 0.00159
F35 -0.00005 -0.00033 -0.00035
F36 0.03179 -0.00416 0.00062
S1 -0.00176 0.00029 0.00177
S2 -0.00241 0.00024 -0.00268
S3 -0.00104 0.00190 -0.00316
S4 0.00128 0.00098 0.00155
S5 0.00117 0.00157 -0.00132
S6 0.00256 -0.00225 0.00246
Ca1 0.00046 0.00115 -0.00046
Ca2 0.00112 0.00038 0.00005
Ca3 0.00098 -0.00104 -0.00047
Ca4 -0.00057 0.00605 0.00189
Ca5 -0.00139 -0.00064 0.00142
Ca6 -0.00022 -0.00671 0.00073
Sc1 -0.00423 -0.00084 -0.00116
Sc2 -0.00456 -0.00367 -0.00170
Sc3 -0.00239 -0.00074 0.00277
Sc4 0.00047 0.00297 -0.00045
Cr1 0.00151 0.00006 -0.00127
Cr2 -0.42182 -0.00318 -0.00348
Cr3 -0.00069 -0.00132 -0.00287
Cr4 0.08824 -0.00320 -0.00580

Cr2 moved by -0.01500 0.00000 0.00000; energy -67663.685928
F1 -0.00125 -0.00097 0.00084
F2 0.00000 0.00026 -0.00141
F3 -0.00002 -0.00038 0.00101
F4 -0.02588 0.00355 0.00079
F5 -0.02643 -0.00066 0.00569
F6 -0.00021 0.00034 0.00066
F7 0.00471 -0.00159 -0.00031
F8 0.00581 -0.00035 0.00113
F9 0.00034 0.00025 0.00089
F10 -0.00082 -0.00112 0.00074
F11 0.00680 0.00037 0.00027
F12 0.00115 -0.00051 0.00112
F13 0.00634 -0.00047 -0.00004
F14 -0.00136 0.00020 0.00045
F15 -0.00057 -0.00090 -0.00035
F16 -0.00011 0.00046 -0.00042
F17 -0.00174 -0.00009 0.00070
F18 0.00197 -0.00004 -0.00027
F19 0.00046 0.00093 -0.00103
F20 0.00037 -0.00042 0.00050
F21 0.00213 0.00019 -0.00112
F22 0.00035 0.00005 0.00026
F23 -0.00037 -0.00156 0.00018
F24 -0.00015 -0.00045 -0.00126
F25 0.00011 -0.00031 -0.00051
F26 -0.00127 0.00040 0.00232
F27 -0.13000 -0.02439 0.00869
F28 -0.00094 -0.00004 0.00087
F29 -0.00019 0.00038 -0.00016
F30 -0.11953 0.01458 -0.02019
F31 -0.00081 0.00047 -0.00046
F32 -0.02592 0.00132 -0.00006
F33 -0.00067 0.00082 0.00054
F34 0.00031 -0.00009 0.00111
F35 0.00028 -0.00016 -0.00060
F36 -0.03239 0.00483 -0.00190
S1 -0.00239 -0.00176 0.00173
S2 -0.00274 0.00056 -0.00310
S3 -0.00092 0.00476 -0.00299
S4 0.00042 0.00161 0.00295
S5 0.00347 -0.00154 -0.00210
S6 0.00264 -0.00231 0.00144
Ca1 0.00016 0.00127 0.00019
Ca2 -0.00192 -0.00041 -0.00106
Ca3 0.00108 -0.00199 -0.00074
Ca4 0.00240 -0.00484 -0.00242
Ca5 -0.00223 -0.00033 0.00118
Ca6 -0.00050 0.00239 0.00193
Sc1 0.00471 -0.00050 0.00044
Sc2 0.00121 0.00232 0.00403
Sc3 0.00471 0.00111 -0.00447
Sc4 0.00168 0.00014 -0.00036
Cr1 0.00030 0.00033 -0.00056
Cr2 0.42126 0.00006 0.00299
Cr3 -0.00111 0.00067 -0.00148
Cr4 -0.09254 0.00352 0.00368

Cr2 moved by 0.00099 0.01497 -0.00001; energy -67663.686131
F1 0.00086 0.00503 0.00293
F2 0.00237 0.00728 -0.00711
F3 0.00041 -0.00318 0.00115
F4 0.00115 0.08320 0.01390
F5 0.00719 0.03705 -0.03339
F6 0.00147 -0.00335 -0.00559
F7 -0.00459 -0.00375 0.00292
F8 0.00693 0.00044 0.00462
F9 0.00020 -0.00041 0.00042
F10 -0.00080 -0.00299 0.00212
F11 0.00008 0.00053 0.00198
F12 0.00081 -0.00631 0.00247
F13 -0.00132 0.00577 0.00292
F14 -0.00572 -0.00329 -0.00413
F15 -0.00282 -0.01030 0.00265
F16 0.00330 -0.00155 0.00251
F17 0.00114 -0.00534 -0.00612
F18 0.00302 -0.01244 0.00063
F19 0.00165 -0.00467 0.00140
F20 -0.00147 -0.00142 -0.00244
F21 0.00618 -0.00162 -0.00321
F22 0.00036 -0.00069 -0.00182
F23 -0.00107 -0.00420 0.00259
F24 -0.00023 0.00445 -0.00402
F25 0.00042 0.00069 0.00050
F26 0.00164 0.00663 -0.00554
F27 0.01173 0.03423 -0.00466
F28 -0.00241 0.00043 0.00380
F29 -0.00006 0.00164 -0.00031
F30 0.01234 0.02798 -0.00113
F31 -0.00107 0.00250 -0.00156
F32 0.00018 0.03995 -0.02583
F33 0.00025 0.00354 0.00043
F34 0.00064 0.00151 -0.00088
F35 -0.00128 -0.00352 0.00111
F36 -0.00464 0.13813 0.03775
S1 -0.00198 -0.00259 0.00307
S2 -0.00256 -0.00054 -0.00210
S3 -0.00252 0.00489 -0.00363
S4 -0.00089 -0.00002 0.00211
S5 0.00562 0.00639 -0.00495
S6 0.00369 -0.00260 -0.00024
Ca1 0.00013 0.00456 -0.00457
Ca2 -0.00109 -0.00700 0.00366
Ca3 0.00199 -0.00570 0.00300
Ca4 0.01400 0.01520 0.02081
Ca5 -0.00155 0.00913 0.00090
Ca6 -0.01209 0.02458 -0.00227
Sc1 -0.00099 -0.01674 -0.00621
Sc2 -0.00981 0.02351 0.04030
Sc3 -0.00466 0.00281 -0.02333
Sc4 0.00326 0.02141 -0.00862
Cr1 -0.00031 -0.00036 0.00115
Cr2 -0.02968 -0.39232 -0.00436
Cr3 -0.00250 0.00182 0.00568
Cr4 0.00534 -0.01838 -0.00148

Cr2 moved by -0.00099 -0.01497 0.00001; energy -67663.686197
F1 -0.00244 -0.00609 -0.00178
F2 -0.00179 -0.00647 0.00641
F3 -0.00061 0.00283 0.00113
F4 0.00021 -0.09239 -0.01898
F5 -0.00636 -0.03569 0.03209
F6 -0.00171 0.00442 0.00752
F7 0.00460 0.00231 -0.00306
F8 -0.00523 0.00016 -0.00436
F9 0.00032 0.00097 0.00159
F10 -0.00094 0.00083 -0.00063
F11 -0.00055 -0.00085 -0.00041
F12 0.00067 0.00533 -0.00052
F13 -0.00058 -0.00578 -0.00386
F14 0.00477 0.00244 0.00498
F15 0.00283 0.00948 -0.00414
F16 -0.00231 0.00222 -0.00390
F17 -0.00416 0.00525 0.00759
F18 0.00103 0.01312 -0.00129
F19 -0.00002 0.00704 -0.00366
F20 0.00151 0.00033 0.00349
F21 -0.00335 0.00351 0.00178
F22 0.00105 0.00059 0.00232
F23 0.00076 0.00099 -0.00201
F24 0.00126 -0.00411 0.00426
F25 0.00016 -0.00147 -0.00055
F26 -0.00197 -0.00628 0.00565
F27 -0.00964 -0.03336 0.00371
F28 0.00067 -0.00050 -0.00214
F29 0.00010 -0.00064 -0.00022
F30 -0.01316 -0.02797 0.00257
F31 -0.00104 -0.00141 0.00092
F32 -0.00098 -0.03867 0.02674
F33 -0.00064 -0.00202 0.00030
F34 -0.00035 -0.00178 0.00356
F35 0.00151 0.00304 -0.00206
F36 0.00327 -0.12289 -0.03337
S1 -0.00217 0.00112 0.00042
S2 -0.00260 0.00132 -0.00367
S3 0.00058 0.00178 -0.00250
S4 0.00261 0.00263 0.00238
S5 -0.00103 -0.00641 0.00155
S6 0.00150 -0.00195 0.00412
Ca1 0.00050 -0.00217 0.00432
Ca2 0.00029 0.00706 -0.00460
Ca3 0.00007 0.00267 -0.00421
Ca4 -0.01194 -0.01395 -0.02120
Ca5 -0.00208 -0.01010 0.00168
Ca6 0.01115 -0.02878 0.00491
Sc1 0.00148 0.01538 0.00544
Sc2 0.00658 -0.02506 -0.03833
Sc3 0.00686 -0.00250 0.02162
Sc4 -0.00104 -0.01834 0.00774
Cr1 0.00213 0.00078 -0.00304
Cr2 0.02935 0.38494 0.00392
Cr3 0.00067 -0.00251 -0.00998
Cr4 -0.00962 0.01755 -0.00022

Cr2 moved by 0.00208 0.00369 0.01439; energy -67663.685983
F1 -0.00367 -0.00457 -0.00818
F2 0.00308 -0.00173 -0.00889
F3 0.00078 -0.00335 -0.00236
F4 0.00363 0.04056 0.03555
F5 -0.01014 -0.01019 0.09833
F6 0.00221 -0.00353 -0.00809
F7 0.00153 0.00295 0.00398
F8 -0.00643 0.00570 0.00866
F9 -0.00118 0.00012 -0.00341
F10 -0.00080 0.00141 -0.00113
F11 -0.00146 0.00173 0.00746
F12 0.00294 -0.00097 0.00428
F13 -0.00148 0.00308 0.00372
F14 -0.00449 -0.00495 -0.00306
F15 -0.00250 -0.00596 0.00589
F16 -0.00726 0.00562 -0.00549
F17 0.00027 -0.00319 -0.00162
F18 0.00265 -0.00686 0.00132
F19 0.00018 0.00072 0.00210
F20 -0.00131 -0.00208 -0.00238
F21 0.00540 -0.00292 -0.00140
F22 0.00003 -0.00171 -0.00365
F23 0.00298 0.00426 0.00018
F24 0.00425 -0.00832 -0.00629
F25 0.00773 0.00330 -0.00678
F26 -0.00423 -0.00517 -0.00900
F27 0.02170 0.00859 0.02433
F28 0.00255 0.00009 -0.00637
F29 -0.00677 0.00386 -0.00639
F30 0.02228 0.00042 0.03220
F31 -0.00089 -0.00087 -0.00456
F32 0.00368 -0.02038 0.09255
F33 -0.00063 -0.00470 -0.01249
F34 0.00104 0.00022 -0.00524
F35 0.00007 0.00038 -0.00009
F36 0.00361 0.06688 0.05214
S1 -0.00221 0.00152 0.00295
S2 -0.00306 0.00037 -0.00209
S3 -0.00066 0.00336 -0.00507
S4 0.00053 0.00083 0.00358
S5 0.00278 -0.00373 -0.00511
S6 0.00282 -0.00319 0.00141
Ca1 -0.00017 -0.00184 0.00634
Ca2 -0.00039 0.00371 0.01093
Ca3 0.00200 0.00339 0.01453
Ca4 0.01002 0.01746 0.00668
Ca5 -0.00166 0.00307 0.00071
Ca6 -0.00776 0.00646 -0.01041
Sc1 -0.00109 0.00398 0.05476
Sc2 -0.00803 0.03060 0.02844
Sc3 0.01967 -0.02765 0.03473
Sc4 0.00133 0.00098 -0.01115
Cr1 0.00011 -0.00128 0.01295
Cr2 -0.06230 -0.10146 -0.39552
Cr3 -0.00320 0.00861 0.00914
Cr4 0.01207 -0.00363 -0.02364

Cr2 moved by -0.00208 -0.00369 -0.01439; energy -67663.685995
F1 0.00210 0.00348 0.00939
F2 -0.00252 0.00263 0.00820
F3 -0.00098 0.00296 0.00466
F4 -0.00263 -0.04446 -0.03743
F5 0.01175 0.01565 -0.10847
F6 -0.00244 0.00461 0.00997
F7 -0.00147 -0.00441 -0.00421
F8 0.00811 -0.00521 -0.00854
F9 0.00169 0.00046 0.00540
F10 -0.00094 -0.00355 0.00263
F11 0.00097 -0.00209 -0.00589
F12 -0.00147 -0.00001 -0.00235
F13 -0.00041 -0.00316 -0.00470
F14 0.00352 0.00413 0.00388
F15 0.00253 0.00519 -0.00739
F16 0.00828 -0.00498 0.00410
F17 -0.00330 0.00309 0.00316
F18 0.00140 0.00758 -0.00201
F19 0.00144 0.00168 -0.00439
F20 0.00135 0.00097 0.00346
F21 -0.00256 0.00483 -0.00007
F22 0.00139 0.00158 0.00417
F23 -0.00331 -0.00751 0.00036
F24 -0.00320 0.00856 0.00648
F25 -0.00711 -0.00404 0.00668
F26 0.00387 0.00544 0.00902
F27 -0.02002 -0.00797 -0.02517
F28 -0.00430 -0.00020 0.00805
F29 0.00677 -0.00283 0.00583
F30 -0.02268 -0.00055 -0.03110
F31 -0.00121 0.00198 0.00391
F32 -0.00460 0.01794 -0.08278
F33 0.00025 0.00622 0.01319
F34 -0.00075 -0.00050 0.00794
F35 0.00017 -0.00086 -0.00088
F36 -0.00456 -0.06107 -0.05234
S1 -0.00196 -0.00299 0.00056
S2 -0.00210 0.00042 -0.00366
S3 -0.00128 0.00333 -0.00107
S4 0.00118 0.00175 0.00092
S5 0.00185 0.00378 0.00168
S6 0.00238 -0.00137 0.00243
Ca1 0.00079 0.00426 -0.00659
Ca2 -0.00043 -0.00369 -0.01186
Ca3 0.00008 -0.00638 -0.01576
Ca4 -0.00803 -0.01614 -0.00730
Ca5 -0.00197 -0.00407 0.00193
Ca6 0.00693 -0.01085 0.01304
Sc1 0.00154 -0.00540 -0.05499
Sc2 0.00479 -0.03229 -0.02621
Sc3 -0.01756 0.02833 -0.03662
Sc4 0.00087 0.00203 0.01039
Cr1 0.00171 0.00163 -0.01478
Cr2 0.06131 0.09805 0.39640
Cr3 0.00137 -0.00919 -0.01350
Cr4 -0.01642 0.00319 0.02225

Cr3 moved by 0.01500 0.00000 0.00000; energy -67663.685859
F1 -0.00040 -0.00024 -0.00321
F2 -0.00101 -0.00031 0.00046
F3 0.03314 -0.02334 -0.00428
F4 0.00020 0.00078 0.00053
F5 0.00022 0.00064 0.00034
F6 -0.00047 0.00043 0.00113
F7 -0.00031 -0.00039 -0.00007
F8 0.00133 0.00105 0.00054
F9 0.00076 0.00006 0.00103
F10 -0.00109 -0.00007 0.00047
F11 0.00018 -0.00135 -0.00329
F12 0.00134 -0.00069 0.00122
F13 -0.00046 0.00022 0.00046
F14 -0.00013 -0.00065 0.00049
F15 -0.00149 -0.00057 0.00065
F16 0.00270 -0.00056 -0.00119
F17 0.03656 0.00713 -0.01908
F18 0.00195 -0.00009 -0.00008
F19 0.00053 0.00076 -0.00035
F20 0.10455 0.00607 0.01959
F21 0.00125 0.00051 -0.00028
F22 0.12233 0.01476 0.02143
F23 -0.00087 -0.00152 0.00104
F24 0.02579 -0.00534 -0.00349
F25 0.00197 0.00102 -0.00114
F26 -0.00980 0.00125 0.00185
F27 0.00138 -0.00001 -0.00018
F28 -0.00763 0.00006 0.00260
F29 -0.00190 0.00141 -0.00110
F30 -0.00077 -0.00027 0.00102
F31 -0.00180 -0.00366 0.00055
F32 -0.00074 0.00118 0.00134
F33 -0.00025 0.00423 -0.00233
F34 0.03880 0.00331 -0.02416
F35 0.00011 0.00009 0.00033
F36 -0.00115 0.00241 0.00117
S1 -0.00176 -0.00073 0.00182
S2 -0.00109 -0.00021 -0.00323
S3 -0.00142 0.00308 -0.00244
S4 0.00099 0.00211 0.00329
S5 0.00209 0.00008 -0.00298
S6 0.00315 -0.00223 0.00172
Ca1 0.00098 -0.00570 -0.00746
Ca2 -0.00577 0.00405 -0.00282
Ca3 0.04358 -0.00215 -0.00642
Ca4 0.04357 -0.00228 -0.00852
Ca5 -0.00217 -0.00006 0.00077
Ca6 -0.00541 -0.00299 -0.00354
Sc1 0.00460 -0.01380 -0.00057
Sc2 -0.00079 -0.00016 0.00009
Sc3 0.00378 0.00210 0.00141
Sc4 0.00202 0.00135 -0.00221
Cr1 0.00106 0.00230 0.00032
Cr2 0.00012 -0.00306 -0.00218
Cr3 -0.42961 0.00916 0.03911
Cr4 -0.00255 0.00079 -0.00022

Cr3 moved by -0.01500 0.00000 0.00000; energy -67663.685891
F1 -0.00115 -0.00079 0.00432
F2 0.00156 0.00115 -0.00119
F3 -0.03299 0.02266 0.00651
F4 0.00045 -0.00033 -0.00063
F5 0.00064 0.00082 -0.00059
F6 0.00023 0.00065 0.00079
F7 0.00045 -0.00116 -0.00009
F8 0.00025 -0.00058 -0.00033
F9 -0.00024 0.00051 0.00097
F10 -0.00065 -0.00204 0.00102
F11 -0.00069 0.00096 0.00487
F12 0.00012 -0.00030 0.00072
F13 -0.00143 -0.00021 -0.00131
F14 -0.00083 -0.00021 0.00033
F15 0.00155 -0.00024 -0.00215
F16 -0.00160 0.00117 -0.00016
F17 -0.03961 -0.00710 0.02005
F18 0.00209 0.00078 -0.00059
F19 0.00110 0.00162 -0.00193
F20 -0.11875 -0.00845 -0.02221
F21 0.00157 0.00139 -0.00118
F22 -0.10617 -0.01384 -0.01848
F23 0.00053 -0.00175 -0.00049
F24 -0.02477 0.00587 0.00385
F25 -0.00136 -0.00178 0.00106
F26 0.00953 -0.00079 -0.00171
F27 -0.00012 0.00041 -0.00075
F28 0.00585 -0.00020 -0.00100
F29 0.00193 -0.00039 0.00056
F30 0.00077 0.00017 0.00055
F31 -0.00035 0.00478 -0.00122
F32 -0.00009 -0.00020 -0.00135
F33 -0.00007 -0.00267 0.00303
F34 -0.03832 -0.00377 0.02739
F35 0.00013 -0.00057 -0.00127
F36 0.00047 -0.00095 -0.00216
S1 -0.00239 -0.00074 0.00170
S2 -0.00406 0.00097 -0.00254
S3 -0.00052 0.00359 -0.00368
S4 0.00068 0.00047 0.00119
S5 0.00251 -0.00009 -0.00043
S6 0.00207 -0.00231 0.00211
Ca1 -0.00026 0.00808 0.00710
Ca2 0.00491 -0.00398 0.00181
Ca3 -0.04150 -0.00113 0.00555
Ca4 -0.04160 0.00343 0.00756
Ca5 -0.00146 -0.00091 0.00184
Ca6 0.00462 -0.00132 0.00628
Sc1 -0.00439 0.01252 -0.00006
Sc2 -0.00249 -0.00129 0.00211
Sc3 -0.00169 -0.00157 -0.00313
Sc4 0.00018 0.00174 0.00141
Cr1 0.00077 -0.00195 -0.00218
Cr2 -0.00030 0.00015 0.00183
Cr3 0.42684 -0.00934 -0.04208
Cr4 -0.00176 -0.00096 -0.00167

Cr3 moved by 0.00099 0.01497 -0.00001; energy -67663.685916
F1 0.00141 0.00594 0.00297
F2 -0.00100 -0.00059 0.00293
F3 -0.02256 0.17309 0.03085
F4 0.00020 -0.00177 0.00078
F5 -0.00009 0.00263 -0.00333
F6 -0.00078 -0.00085 0.00404
F7 -0.00100 0.00182 -0.00153
F8 0.00186 0.00208 -0.00162
F9 0.00107 -0.00288 0.00415
F10 -0.00082 -0.01433 0.00078
F11 -0.00006 0.00219 -0.00235
F12 0.00150 0.00014 0.00174
F13 -0.00079 0.00155 0.00066
F14 -0.00014 -0.00205 0.00283
F15 -0.00131 0.00136 -0.00007
F16 -0.00540 0.00311 -0.00839
F17 0.00818 0.03995 -0.02924
F18 0.00216 -0.00206 0.00143
F19 0.00069 0.00086 -0.00044
F20 0.01580 0.03141 0.00223
F21 0.00175 -0.00076 0.00171
F22 0.01541 0.03486 0.00268
F23 0.00130 -0.00096 -0.00227
F24 0.00622 0.08349 0.02649
F25 -0.00460 -0.00946 0.00213
F26 0.00689 0.00383 -0.00147
F27 -0.00004 0.00008 -0.00189
F28 0.00084 0.00622 -0.00118
F29 0.00725 -0.00606 0.00207
F30 0.00077 -0.00006 -0.00037
F31 -0.00449 -0.00750 0.00453
F32 0.00135 -0.00494 -0.00984
F33 0.00497 -0.00156 0.00890
F34 0.01010 0.03911 -0.02872
F35 -0.00020 -0.00303 -0.00250
F36 -0.00019 0.00354 -0.00377
S1 -0.00186 -0.00071 0.00295
S2 -0.00289 -0.00040 -0.00473
S3 -0.00034 0.00350 -0.00393
S4 0.00158 0.00406 0.00359
S5 0.00124 0.00117 -0.00330
S6 0.00279 -0.00008 0.00259
Ca1 -0.00997 0.01345 0.02609
Ca2 -0.00073 0.00259 -0.01500
Ca3 0.00925 -0.01380 -0.00836
Ca4 0.00466 -0.01675 0.00610
Ca5 -0.00188 0.00353 -0.00278
Ca6 -0.00223 -0.00949 -0.00325
Sc1 -0.02905 0.04687 -0.00464
Sc2 -0.00179 0.00319 -0.00599
Sc3 0.00343 -0.01072 0.00616
Sc4 0.00105 0.00103 0.00050
Cr1 0.00275 0.01975 -0.00692
Cr2 -0.00106 0.00069 0.00849
Cr3 -0.01903 -0.42287 -0.00584
Cr4 -0.00195 -0.00344 0.00332

Cr3 moved by -0.00099 -0.01497 0.00001; energy -67663.685951
F1 -0.00297 -0.00697 -0.00174
F2 0.00156 0.00138 -0.00364
F3 0.01854 -0.15772 -0.02381
F4 0.00044 0.00221 -0.00087
F5 0.00095 -0.00119 0.00311
F6 0.00055 0.00193 -0.00215
F7 0.00113 -0.00337 0.00136
F8 -0.00028 -0.00161 0.00183
F9 -0.00056 0.00345 -0.00217
F10 -0.00091 0.01218 0.00071
F11 -0.00040 -0.00264 0.00384
F12 -0.00004 -0.00111 0.00018
F13 -0.00110 -0.00155 -0.00151
F14 -0.00082 0.00118 -0.00201
F15 0.00136 -0.00214 -0.00149
F16 0.00641 -0.00245 0.00696
F17 -0.01104 -0.04033 0.03003
F18 0.00189 0.00276 -0.00211
F19 0.00093 0.00154 -0.00185
F20 -0.01530 -0.03227 -0.00111
F21 0.00109 0.00265 -0.00317
F22 -0.01444 -0.03530 -0.00226
F23 -0.00162 -0.00227 0.00282
F24 -0.00327 -0.09428 -0.02992
F25 0.00520 0.00873 -0.00222
F26 -0.00729 -0.00359 0.00160
F27 0.00132 0.00031 0.00098
F28 -0.00260 -0.00625 0.00290
F29 -0.00722 0.00707 -0.00261
F30 -0.00078 -0.00005 0.00195
F31 0.00246 0.00862 -0.00525
F32 -0.00221 0.00593 0.00987
F33 -0.00544 0.00307 -0.00828
F34 -0.00988 -0.03902 0.03180
F35 0.00044 0.00254 0.00152
F36 -0.00053 -0.00211 0.00279
S1 -0.00230 -0.00075 0.00059
S2 -0.00223 0.00115 -0.00101
S3 -0.00159 0.00318 -0.00222
S4 0.00011 -0.00147 0.00094
S5 0.00334 -0.00116 -0.00015
S6 0.00241 -0.00447 0.00128
Ca1 0.01050 -0.01099 -0.02617
Ca2 -0.00010 -0.00244 0.01408
Ca3 -0.00718 0.01103 0.00705
Ca4 -0.00272 0.01806 -0.00647
Ca5 -0.00174 -0.00451 0.00541
Ca6 0.00141 0.00516 0.00600
Sc1 0.02972 -0.04842 0.00401
Sc2 -0.00148 -0.00459 0.00819
Sc3 -0.00128 0.01112 -0.00797
Sc4 0.00113 0.00202 -0.00125
Cr1 -0.00096 -0.01942 0.00511
Cr2 0.00089 -0.00357 -0.00889
Cr3 0.01905 0.41742 0.00060
Cr4 -0.00236 0.00332 -0.00519

Cr3 moved by 0.00208 0.00369 0.01439; energy -67663.685850
F1 -0.00515 -0.00056 -0.00527
F2 0.00306 0.00550 -0.00489
F3 -0.00778 0.07131 0.04599
F4 0.00072 -0.00264 -0.00351
F5 -0.00073 0.00254 -0.00830
F6 -0.00027 0.00127 0.00156
F7 -0.00037 -0.00089 -0.00357
F8 0.00225 -0.00197 -0.00717
F9 0.00055 0.00113 0.00168
F10 -0.00048 -0.00570 0.00241
F11 -0.00273 -0.00595 -0.00918
F12 -0.00128 0.00177 -0.00292
F13 -0.00081 -0.00395 -0.00981
F14 -0.00159 0.00176 -0.00130
F15 0.00408 0.00197 -0.00977
F16 -0.00370 -0.00259 -0.00728
F17 -0.01903 -0.01799 0.09753
F18 0.00200 0.00314 -0.00206
F19 0.00141 0.00276 -0.00540
F20 0.04229 0.00899 0.04614
F21 0.00175 0.00303 -0.00290
F22 0.03971 0.01200 0.04433
F23 -0.00145 -0.00538 -0.00449
F24 0.00655 0.03533 0.04235
F25 -0.00361 -0.00382 0.00363
F26 0.00105 -0.00140 0.00607
F27 0.00000 -0.00061 -0.00265
F28 0.00476 -0.00256 -0.00289
F29 0.00513 -0.00159 0.00360
F30 0.00059 -0.00088 -0.00114
F31 0.00049 0.00824 0.00406
F32 0.00031 -0.00174 -0.00241
F33 -0.00060 0.00781 0.01057
F34 -0.02391 -0.01151 0.12822
F35 0.00105 -0.00217 -0.00481
F36 0.00162 -0.00698 -0.00727
S1 -0.00204 0.00063 0.00200
S2 -0.00338 0.00022 -0.00466
S3 0.00036 0.00321 -0.00291
S4 0.00210 0.00339 0.00293
S5 0.00087 -0.00052 -0.00222
S6 0.00244 -0.00169 0.00169
Ca1 -0.00805 0.02227 0.01326
Ca2 0.00334 -0.01880 0.01523
Ca3 -0.00421 -0.01300 -0.01507
Ca4 -0.00822 0.00190 -0.00102
Ca5 -0.00131 -0.00244 0.00497
Ca6 0.00282 -0.00549 0.03207
Sc1 -0.01373 0.01762 -0.01837
Sc2 -0.00259 -0.00599 0.00791
Sc3 0.00571 0.00508 0.01949
Sc4 0.00012 0.00119 0.01326
Cr1 0.00102 -0.00019 -0.00742
Cr2 -0.00096 0.00642 0.01121
Cr3 -0.01802 -0.10852 -0.41706
Cr4 -0.00197 0.00705 0.01554

Cr3 moved by -0.00208 -0.00369 -0.01439; energy -67663.685920
F1 0.00351 -0.00045 0.00641
F2 -0.00248 -0.00465 0.00418
F3 0.00670 -0.06871 -0.04367
F4 -0.00007 0.00310 0.00340
F5 0.00158 -0.00107 0.00803
F6 0.00003 -0.00018 0.00037
F7 0.00050 -0.00066 0.00341
F8 -0.00067 0.00245 0.00739
F9 -0.00002 -0.00057 0.00034
F10 -0.00127 0.00355 -0.00089
F11 0.00232 0.00558 0.01077
F12 0.00274 -0.00278 0.00486
F13 -0.00108 0.00397 0.00893
F14 0.00063 -0.00260 0.00212
F15 -0.00405 -0.00278 0.00825
F16 0.00472 0.00317 0.00586
F17 0.01910 0.02082 -0.10424
F18 0.00204 -0.00246 0.00138
F19 0.00021 -0.00040 0.00312
F20 -0.04396 -0.01013 -0.04503
F21 0.00109 -0.00113 0.00143
F22 -0.03738 -0.01221 -0.04419
F23 0.00112 0.00212 0.00505
F24 -0.00499 -0.03777 -0.04250
F25 0.00420 0.00305 -0.00370
F26 -0.00138 0.00167 -0.00598
F27 0.00126 0.00103 0.00172
F28 -0.00650 0.00247 0.00461
F29 -0.00509 0.00260 -0.00413
F30 -0.00059 0.00079 0.00271
F31 -0.00256 -0.00713 -0.00469
F32 -0.00116 0.00273 0.00235
F33 0.00019 -0.00628 -0.00982
F34 0.02074 0.00816 -0.11601
F35 -0.00081 0.00167 0.00385
F36 -0.00236 0.00850 0.00632
S1 -0.00211 -0.00212 0.00153
S2 -0.00175 0.00054 -0.00109
S3 -0.00231 0.00346 -0.00322
S4 -0.00041 -0.00081 0.00156
S5 0.00373 0.00051 -0.00117
S6 0.00276 -0.00286 0.00217
Ca1 0.00860 -0.01967 -0.01360
Ca2 -0.00417 0.01868 -0.01612
Ca3 0.00627 0.00998 0.01364
Ca4 0.01024 -0.00068 0.00068
Ca5 -0.00232 0.00149 -0.00236
Ca6 -0.00362 0.00128 -0.02961
Sc1 0.01416 -0.01881 0.01776
Sc2 -0.00068 0.00453 -0.00571
Sc3 -0.00349 -0.00458 -0.02121
Sc4 0.00208 0.00192 -0.01405
Cr1 0.00079 0.00058 0.00552
Cr2 0.00079 -0.00940 -0.01154
Cr3 0.01773 0.10772 0.41220
Cr4 -0.00235 -0.00724 -0.01741

Cr4 moved by 0.01500 0.00000 0.00000; energy -67663.686132
F1 -0.00006 0.00162 0.00160
F2 0.00022 0.00070 -0.00103
F3 0.00016 -0.00047 0.00114
F4 -0.00473 0.00049 0.00011
F5 -0.01645 0.00251 -0.00260
F6 -0.00014 0.00072 0.00060
F7 0.07062 -0.03983 0.02748
F8 0.06581 0.03786 -0.02320
F9 0.00039 0.00047 0.00078
F10 -0.00079 -0.00100 0.00050
F11 0.03272 0.00218 0.00120
F12 0.00615 0.00053 0.00244
F13 0.02801 0.00320 0.00422
F14 -0.00097 0.00039 0.00049
F15 -0.00387 0.00170 0.00296
F16 0.00277 -0.00111 0.00388
F17 -0.00214 -0.00013 -0.00055
F18 0.00157 0.00498 -0.00059
F19 -0.00416 -0.00166 -0.00063
F20 0.00047 -0.00049 0.00077
F21 0.00191 0.00092 -0.00108
F22 0.00042 0.00005 0.00056
F23 -0.00756 -0.00304 -0.00373
F24 0.00007 0.00020 -0.00045
F25 0.00037 -0.00026 -0.00038
F26 -0.00085 0.00017 0.00144
F27 0.05074 -0.04664 0.02763
F28 -0.00411 -0.00034 0.00238
F29 -0.00014 0.00051 -0.00018
F30 0.05971 0.04795 -0.03993
F31 -0.00094 0.00082 -0.00040
F32 -0.00539 0.00060 -0.00005
F33 -0.00035 0.00112 0.00073
F34 0.00037 0.00001 0.00138
F35 0.00280 0.00167 -0.00320
F36 -0.01448 0.00107 -0.00229
S1 -0.00219 -0.00158 0.00161
S2 -0.00264 0.00050 -0.00296
S3 -0.00089 0.00377 -0.00294
S4 0.00076 0.00145 0.00244
S5 0.00270 -0.00051 -0.00172
S6 0.00264 -0.00223 0.00172
Ca1 -0.00174 0.00186 0.00330
Ca2 -0.00171 -0.00115 -0.00087
Ca3 0.00154 -0.00232 -0.00122
Ca4 0.00238 -0.00280 -0.00656
Ca5 -0.00332 -0.00031 0.00124
Ca6 0.00605 0.01823 0.01378
Sc1 0.00254 -0.00090 -0.00044
Sc2 0.00056 -0.00200 0.00217
Sc3 0.02667 -0.00333 -0.02415
Sc4 0.01114 -0.02715 0.00289
Cr1 0.00048 -0.00019 -0.00039
Cr2 0.09031 -0.00033 0.00152
Cr3 -0.00132 -0.00009 -0.00198
Cr4 -0.39190 0.00159 0.01050

Cr4 moved by -0.01500 0.00000 0.00000; energy -67663.686204
F1 -0.00147 -0.00264 -0.00040
F2 0.00035 0.00015 0.00032
F3 -0.00037 0.00010 0.00116
F4 0.00537 0.00001 -0.00022
F5 0.01736 -0.00102 0.00244
F6 -0.00009 0.00036 0.00131
F7 -0.07358 0.04307 -0.03004
F8 -0.05949 -0.03325 0.02038
F9 0.00013 0.00009 0.00121
F10 -0.00095 -0.00115 0.00100
F11 -0.03324 -0.00293 -0.00021
F12 -0.00467 -0.00151 -0.00051
F13 -0.02978 -0.00253 -0.00403
F14 0.00002 -0.00124 0.00034
F15 0.00388 -0.00254 -0.00444
F16 -0.00168 0.00173 -0.00523
F17 -0.00087 0.00002 0.00203
F18 0.00247 -0.00425 -0.00009
F19 0.00578 0.00404 -0.00165
F20 -0.00044 -0.00061 0.00032
F21 0.00091 0.00097 -0.00038
F22 0.00100 -0.00016 -0.00004
F23 0.00722 -0.00024 0.00426
F24 0.00097 0.00008 0.00068
F25 0.00024 -0.00049 0.00030
F26 0.00050 0.00013 -0.00133
F27 -0.04515 0.04285 -0.02591
F28 0.00234 0.00026 -0.00066
F29 0.00015 0.00051 -0.00038
F30 -0.06428 -0.05250 0.04527
F31 -0.00116 0.00027 -0.00026
F32 0.00453 0.00041 0.00003
F33 -0.00004 0.00037 -0.00005
F34 -0.00008 -0.00028 0.00129
F35 -0.00256 -0.00217 0.00223
F36 0.01376 0.00041 0.00120
S1 -0.00196 0.00011 0.00190
S2 -0.00252 0.00029 -0.00281
S3 -0.00104 0.00290 -0.00319
S4 0.00095 0.00115 0.00204
S5 0.00190 0.00050 -0.00169
S6 0.00255 -0.00233 0.00214
Ca1 0.00238 0.00055 -0.00358
Ca2 0.00089 0.00123 -0.00001
Ca3 0.00054 -0.00071 -0.00002
Ca4 -0.00029 0.00403 0.00607
Ca5 -0.00031 -0.00065 0.00138
Ca6 -0.00702 -0.02237 -0.01108
Sc1 -0.00205 -0.00038 -0.00009
Sc2 -0.00382 0.00051 0.00001
Sc3 -0.02463 0.00396 0.02208
Sc4 -0.00893 0.03022 -0.00372
Cr1 0.00134 0.00058 -0.00146
Cr2 -0.09048 -0.00335 -0.00134
Cr3 -0.00053 -0.00056 -0.00236
Cr4 0.38614 -0.00204 -0.01427

Cr4 moved by 0.00099 0.01497 -0.00001; energy -67663.685745
F1 0.00495 0.00587 -0.00282
F2 -0.00233 -0.00192 -0.00288
F3 -0.00027 0.00013 0.00170
F4 0.00062 -0.00742 -0.00411
F5 -0.00370 0.01623 -0.01261
F6 0.00016 -0.00218 -0.00017
F7 -0.04679 0.06944 -0.02893
F8 0.03651 0.06558 -0.01342
F9 0.00054 -0.00213 0.00204
F10 -0.00093 -0.00398 0.00246
F11 0.00492 0.05724 0.03830
F12 -0.00100 -0.01228 0.00177
F13 0.00425 0.07801 0.06809
F14 -0.00035 -0.00514 -0.00023
F15 0.00301 -0.00406 -0.00537
F16 -0.00015 0.00344 0.00318
F17 -0.00242 -0.00006 -0.00582
F18 0.00291 -0.01311 0.00146
F19 0.00189 -0.00521 0.00091
F20 -0.00072 -0.00058 -0.00406
F21 0.00092 -0.00593 -0.00153
F22 0.00039 0.00064 -0.00177
F23 0.00402 -0.00059 0.00849
F24 -0.00091 0.00395 -0.00045
F25 -0.00028 -0.00099 0.00119
F26 0.00125 0.00448 -0.00096
F27 -0.02818 0.06993 -0.02708
F28 -0.00247 0.00359 0.00307
F29 0.00075 -0.00009 0.00049
F30 0.04577 0.07531 -0.04038
F31 -0.00155 -0.00040 -0.00143
F32 -0.00113 -0.00060 0.01085
F33 0.00058 0.00092 -0.00081
F34 0.00016 0.00213 -0.00409
F35 -0.00171 -0.00513 0.00457
F36 -0.00268 0.01988 0.00045
S1 -0.00240 -0.00169 0.00249
S2 -0.00263 -0.00082 -0.00202
S3 -0.00123 0.00472 -0.00259
S4 0.00030 0.00102 0.00139
S5 0.00313 0.00192 -0.00186
S6 0.00315 -0.00214 -0.00047
Ca1 0.00045 -0.00076 -0.00841
Ca2 -0.00197 0.01058 0.01497
Ca3 0.00089 -0.00487 0.00389
Ca4 -0.00978 -0.00258 0.01371
Ca5 -0.00107 0.01356 -0.00218
Ca6 0.02324 0.02118 0.01638
Sc1 0.00020 -0.00459 -0.00674
Sc2 -0.00044 0.01636 0.00547
Sc3 0.00641 -0.03304 -0.01513
Sc4 -0.01173 0.03977 -0.00890
Cr1 0.00073 0.00431 -0.00249
Cr2 0.00250 -0.01912 0.00143
Cr3 -0.00007 -0.00375 0.00603
Cr4 -0.02553 -0.44500 -0.00511

Cr4 moved by -0.00099 -0.01497 0.00001; energy -67663.685764
F1 -0.00652 -0.00693 0.00399
F2 0.00292 0.00275 0.00217
F3 0.00007 -0.00050 0.00060
F4 0.00005 0.00782 0.00397
F5 0.00458 -0.01478 0.01236
F6 -0.00040 0.00326 0.00210
F7 0.04261 -0.06702 0.02634
F8 -0.03130 -0.06284 0.01159
F9 -0.00002 0.00270 -0.00003
F10 -0.00081 0.00184 -0.00096
F11 -0.00537 -0.05507 -0.03297
F12 0.00248 0.01118 0.00019
F13 -0.00608 -0.07977 -0.07375
F14 -0.00062 0.00430 0.00107
F15 -0.00297 0.00325 0.00388
F16 0.00118 -0.00278 -0.00456
F17 -0.00060 -0.00002 0.00728
F18 0.00114 0.01383 -0.00214
F19 -0.00029 0.00761 -0.00318
F20 0.00075 -0.00051 0.00514
F21 0.00194 0.00786 0.00009
F22 0.00103 -0.00075 0.00229
F23 -0.00432 -0.00263 -0.00794
F24 0.00194 -0.00366 0.00070
F25 0.00089 0.00023 -0.00127
F26 -0.00159 -0.00418 0.00109
F27 0.03282 -0.07161 0.02809
F28 0.00072 -0.00368 -0.00140
F29 -0.00074 0.00110 -0.00103
F30 -0.04994 -0.07774 0.04501
F31 -0.00056 0.00149 0.00079
F32 0.00027 0.00158 -0.01080
F33 -0.00097 0.00057 0.00151
F34 0.00013 -0.00241 0.00678
F35 0.00196 0.00464 -0.00552
F36 0.00198 -0.01837 -0.00144
S1 -0.00175 0.00021 0.00101
S2 -0.00252 0.00161 -0.00376
S3 -0.00072 0.00197 -0.00357
S4 0.00140 0.00157 0.00310
S5 0.00148 -0.00191 -0.00154
S6 0.00204 -0.00241 0.00435
Ca1 0.00017 0.00315 0.00814
Ca2 0.00117 -0.01052 -0.01598
Ca3 0.00118 0.00186 -0.00512
Ca4 0.01177 0.00373 -0.01422
Ca5 -0.00253 -0.01452 0.00477
Ca6 -0.02379 -0.02535 -0.01356
Sc1 0.00030 0.00333 0.00614
Sc2 -0.00288 -0.01780 -0.00330
Sc3 -0.00436 0.03352 0.01345
Sc4 0.01373 -0.03669 0.00797
Cr1 0.00109 -0.00391 0.00062
Cr2 -0.00274 0.01616 -0.00176
Cr3 -0.00176 0.00309 -0.01036
Cr4 0.02252 0.44214 0.00357

Cr4 moved by 0.00208 0.00369 0.01439; energy -67663.685807
F1 0.00602 -0.00129 -0.00698
F2 -0.00396 -0.00500 -0.00174
F3 0.00045 -0.00240 -0.00297
F4 -0.00109 0.00584 0.00773
F5 -0.00113 -0.00323 0.01350
F6 0.00042 -0.00068 -0.00127
F7 0.02534 -0.01274 0.04215
F8 -0.00713 0.00544 0.04307
F9 -0.00053 -0.00069 -0.00092
F10 -0.00100 0.00025 -0.00108
F11 0.00509 0.04763 0.09541
F12 0.00394 -0.00360 0.00807
F13 0.00808 0.08250 0.14936
F14 0.00107 -0.00377 0.00149
F15 -0.00025 -0.00345 0.00773
F16 0.00203 0.00444 -0.00476
F17 -0.00216 -0.00205 -0.00486
F18 0.00200 -0.00032 0.00180
F19 -0.00047 0.00116 0.00336
F20 -0.00213 -0.00187 -0.00750
F21 0.00004 -0.00410 0.00090
F22 0.00039 -0.00049 -0.00473
F23 0.00107 0.00217 0.00112
F24 -0.00060 -0.00026 -0.00431
F25 0.00219 0.00063 -0.00293
F26 0.00233 0.00266 -0.00658
F27 0.02236 -0.01778 0.03953
F28 -0.00049 0.00047 -0.00385
F29 -0.00190 0.00147 -0.00288
F30 -0.01153 -0.01139 0.04080
F31 -0.00194 -0.00088 -0.00363
F32 -0.00060 0.00204 -0.00229
F33 0.00095 -0.00177 -0.00687
F34 0.00053 0.00122 -0.00937
F35 -0.00004 0.00216 0.00093
F36 -0.00223 0.00199 0.00312
S1 -0.00192 -0.00075 0.00158
S2 -0.00270 0.00033 -0.00292
S3 -0.00111 0.00340 -0.00377
S4 0.00068 0.00121 0.00266
S5 0.00239 -0.00101 -0.00183
S6 0.00274 -0.00262 0.00250
Ca1 0.00199 -0.00499 0.00966
Ca2 -0.00225 0.02033 0.02070
Ca3 0.00092 0.00063 0.01218
Ca4 -0.01514 0.01113 0.01622
Ca5 -0.00227 0.00189 -0.00203
Ca6 0.02007 0.02086 -0.01464
Sc1 -0.00047 -0.00450 0.01232
Sc2 0.00144 0.00676 -0.00593
Sc3 -0.01553 -0.01149 0.00644
Sc4 0.00207 -0.01001 -0.01506
Cr1 0.00125 0.00062 0.00606
Cr2 0.00706 -0.00596 -0.02176
Cr3 -0.00004 0.00293 0.01520
Cr4 -0.04415 -0.11307 -0.41815

Cr4 moved by -0.00208 -0.00369 -0.01439; energy -67663.685811
F1 -0.00766 0.00022 0.00819
F2 0.00458 0.00590 0.00100
F3 -0.00065 0.00201 0.00527
F4 0.00176 -0.00546 -0.00791
F5 0.00204 0.00466 -0.01386
F6 -0.00065 0.00177 0.00317
F7 -0.02540 0.01177 -0.04191
F8 0.00859 -0.00514 -0.04267
F9 0.00104 0.00127 0.00291
F10 -0.00074 -0.00240 0.00258
F11 -0.00546 -0.04091 -0.08526
F12 -0.00245 0.00263 -0.00610
F13 -0.00981 -0.09270 -0.16478
F14 -0.00204 0.00294 -0.00068
F15 0.00028 0.00264 -0.00917
F16 -0.00103 -0.00386 0.00339
F17 -0.00087 0.00193 0.00638
F18 0.00204 0.00108 -0.00249
F19 0.00208 0.00126 -0.00563
F20 0.00217 0.00075 0.00857
F21 0.00281 0.00604 -0.00238
F22 0.00103 0.00037 0.00525
F23 -0.00141 -0.00544 -0.00065
F24 0.00161 0.00057 0.00454
F25 -0.00158 -0.00137 0.00285
F26 -0.00264 -0.00234 0.00668
F27 -0.02040 0.01754 -0.04062
F28 -0.00124 -0.00058 0.00554
F29 0.00190 -0.00044 0.00234
F30 0.01144 0.01122 -0.03971
F31 -0.00017 0.00200 0.00298
F32 -0.00026 -0.00104 0.00241
F33 -0.00134 0.00329 0.00758
F34 -0.00024 -0.00149 0.01211
F35 0.00029 -0.00264 -0.00192
F36 0.00149 -0.00043 -0.00403
S1 -0.00224 -0.00072 0.00195
S2 -0.00246 0.00046 -0.00284
S3 -0.00082 0.00328 -0.00236
S4 0.00102 0.00139 0.00183
S5 0.00222 0.00102 -0.00159
S6 0.00245 -0.00194 0.00134
Ca1 -0.00140 0.00749 -0.00994
Ca2 0.00147 -0.02048 -0.02176
Ca3 0.00114 -0.00366 -0.01342
Ca4 0.01699 -0.00985 -0.01671
Ca5 -0.00135 -0.00291 0.00467
Ca6 -0.02080 -0.02506 0.01708
Sc1 0.00096 0.00315 -0.01295
Sc2 -0.00475 -0.00826 0.00823
Sc3 0.01780 0.01219 -0.00801
Sc4 0.00015 0.01287 0.01426
Cr1 0.00057 -0.00027 -0.00790
Cr2 -0.00720 0.00300 0.02153
Cr3 -0.00176 -0.00354 -0.01957
Cr4 0.03909 0.11622 0.42220
```

The force constants are Φ(iα, jβ) = −ΔF(jβ)/Δu(iα), with the forces at rest taken off. In the first cell the force on F1 changes by -0.10238 eV/Å along its shift, so its spring that way is 0.10238/0.015 = 6.826 eV/Å² from this one sense. The two senses are averaged, and symmetry supplies the other atoms.

An exact Φ is symmetric, and each row sums to zero over the atoms, since moving the whole crystal costs nothing. The raw one is asymmetric by 0.00059 eV/Å² in root mean square and 0.02 at most, and its sums miss zero by up to 0.0068. Both faults were taken out. That repair, weighted by the masses and applied to a mode's eigenvector, measures the mode's noise, which is taken as no less than the root-mean-square asymmetry divided by the mode's mean mass, weighted by the squared displacements. For the lowest mode its size is 2.35e-05 eV/Å²/amu, which is worth 521.47 × √2.35e-05 = 2.5 cm⁻¹. A mode whose frequency is under its own noise can't be told from zero.

Each site's own block of Φ gives the springs that hold it when all other atoms stand still, and the frequencies at which it would rattle alone:

| Site | Atoms | Principal springs (eV/Å²) | Lone frequencies (cm⁻¹) |
| --- | --- | --- | --- |
| F1 | 1 | 2.85 6.02 14.41 | 202 294 454 |
| F2 | 1 | 4.05 4.97 13.28 | 241 267 436 |
| F3 | 1 | 2.61 5.68 16.99 | 193 285 493 |
| F4 | 1 | 2.53 4.85 14.81 | 190 263 460 |
| F5 | 1 | 3.38 5.39 18.22 | 220 278 511 |
| F6 | 1 | 3.31 5.07 15.14 | 218 269 466 |
| F7 | 1 | 2.84 5.35 17.99 | 202 277 507 |
| F8 | 1 | 4.55 8.31 12.37 | 255 345 421 |
| F9 | 1 | 2.80 5.38 15.17 | 200 278 466 |
| F10 | 1 | 1.77 4.36 17.57 | 159 250 501 |
| F11 | 1 | 3.48 5.84 11.45 | 223 289 405 |
| F12 | 1 | 3.96 4.50 10.55 | 238 254 389 |
| F13 | 1 | 2.31 2.67 17.53 | 182 196 501 |
| F14 | 1 | 2.64 3.12 13.91 | 195 211 446 |
| F15 | 1 | 3.34 5.17 12.33 | 219 272 420 |
| F16 | 1 | 1.74 2.07 17.46 | 158 172 500 |
| F17 | 1 | 3.44 4.21 17.44 | 222 246 500 |
| F18 | 1 | 3.22 3.49 15.21 | 215 224 467 |
| F19 | 1 | 4.60 6.16 10.85 | 257 297 394 |
| F20 | 1 | 3.46 4.14 15.59 | 222 243 472 |
| F21 | 1 | 3.45 5.48 13.02 | 222 280 432 |
| F22 | 1 | 4.04 4.27 14.44 | 240 247 455 |
| F23 | 1 | 3.84 6.71 11.44 | 235 310 405 |
| F24 | 1 | 3.30 5.43 15.14 | 217 279 465 |
| F25 | 1 | 2.81 5.90 11.66 | 201 291 409 |
| F26 | 1 | 3.71 5.22 13.50 | 230 273 440 |
| F27 | 1 | 2.88 7.46 18.39 | 203 327 513 |
| F28 | 1 | 1.72 9.04 11.53 | 157 360 406 |
| F29 | 1 | 2.69 4.92 12.69 | 196 265 426 |
| F30 | 1 | 2.84 7.66 20.34 | 202 331 540 |
| F31 | 1 | 3.93 5.18 18.90 | 237 272 520 |
| F32 | 1 | 2.64 4.91 15.47 | 194 265 471 |
| F33 | 1 | 3.30 4.26 12.77 | 217 247 428 |
| F34 | 1 | 4.11 4.86 15.66 | 243 264 473 |
| F35 | 1 | 2.62 8.01 11.16 | 194 339 400 |
| F36 | 1 | 3.30 4.37 15.41 | 217 250 470 |
| S1 | 1 | 4.69 11.84 14.57 | 199 317 352 |
| S2 | 1 | 4.35 11.03 13.09 | 192 306 333 |
| S3 | 1 | 3.39 12.35 16.37 | 170 324 373 |
| S4 | 1 | 3.24 12.28 15.27 | 166 323 360 |
| S5 | 1 | 3.22 13.97 15.50 | 165 344 363 |
| S6 | 1 | 3.60 12.61 17.87 | 175 327 389 |
| Ca1 | 1 | 7.54 9.12 9.92 | 226 249 259 |
| Ca2 | 1 | 5.87 7.74 9.26 | 200 229 251 |
| Ca3 | 1 | 6.34 8.84 10.59 | 207 245 268 |
| Ca4 | 1 | 4.55 6.17 11.95 | 176 205 285 |
| Ca5 | 1 | 5.37 7.12 11.98 | 191 220 285 |
| Ca6 | 1 | 6.61 9.48 12.67 | 212 254 293 |
| Sc1 | 1 | 15.22 17.53 20.12 | 303 326 349 |
| Sc2 | 1 | 15.44 19.75 22.81 | 306 346 371 |
| Sc3 | 1 | 16.57 19.82 23.13 | 317 346 374 |
| Sc4 | 1 | 16.04 18.05 21.96 | 311 330 364 |
| Cr1 | 1 | 22.66 24.00 33.83 | 344 354 421 |
| Cr2 | 1 | 25.91 27.39 28.18 | 368 378 384 |
| Cr3 | 1 | 26.08 27.99 31.69 | 369 383 407 |
| Cr4 | 1 | 25.74 29.13 29.93 | 367 390 396 |

### The modes

Dividing Φ by the square roots of the two masses gives the dynamical matrix, whose eigenvalues are the squared frequencies. Three are the crystal's rigid translations, which leaves 165 optical modes. The matrix was first split by the point group's representations, so that each mode has a label however close two frequencies lie. By symmetry the optical modes are 165A, allowed in both Raman and infrared spectra.

For the highest mode the eigenvalue is 1.4700 eV/Å²/amu, and 521.47 × √1.4700 = 632.2 cm⁻¹. These are transverse frequencies, without the field of a long polar wave. The number of atoms that take part is the inverse of the sum of the squares of their shares of the kinetic energy.

| Mode | cm⁻¹ | THz | Symmetry | Allowed in | Atoms taking part | Kinetic energy and motion |
| --- | --- | --- | --- | --- | --- | --- |
| 1 | 43.6 | 1.31 | A | Raman and infrared | 7.9 | S 85% |
| 2 | 56.8 | 1.70 | A | Raman and infrared | 18.1 | S 51%, F 30% |
| 3 | 58.9 | 1.77 | A | Raman and infrared | 20.2 | F 52%, Ca 17% |
| 4 | 64.2 | 1.92 | A | Raman and infrared | 10.4 | S 56%, F 25% |
| 5 | 66.9 | 2.00 | A | Raman and infrared | 31.2 | F 49%, S 18%, Cr 17% |
| 6 | 76.9 | 2.31 | A | Raman and infrared | 15.4 | S 43%, F 33%, Ca 15% |
| 7 | 78.9 | 2.36 | A | Raman and infrared | 24.1 | F 59% |
| 8 | 87.6 | 2.63 | A | Raman and infrared | 25.9 | F 63% |
| 9 | 88.8 | 2.66 | A | Raman and infrared | 26.2 | F 61%, S 24% |
| 10 | 89.7 | 2.69 | A | Raman and infrared | 18.9 | F 53%, S 33% |
| 11 | 93.4 | 2.80 | A | Raman and infrared | 30.3 | F 65%, S 15% |
| 12 | 95.5 | 2.86 | A | Raman and infrared | 34.2 | F 50%, S 20%, Ca 16% |
| 13 | 96.0 | 2.88 | A | Raman and infrared | 28.0 | F 65% |
| 14 | 98.8 | 2.96 | A | Raman and infrared | 30.6 | F 48%, S 27% |
| 15 | 100.8 | 3.02 | A | Raman and infrared | 27.3 | F 58%, S 16%, Ca 16% |
| 16 | 102.6 | 3.08 | A | Raman and infrared | 20.6 | F 40%, S 38% |
| 17 | 107.4 | 3.22 | A | Raman and infrared | 24.7 | F 51%, S 25% |
| 18 | 110.4 | 3.31 | A | Raman and infrared | 30.5 | F 63%, Ca 17% |
| 19 | 113.5 | 3.40 | A | Raman and infrared | 21.4 | F 76% |
| 20 | 114.4 | 3.43 | A | Raman and infrared | 27.1 | F 70% |
| 21 | 117.1 | 3.51 | A | Raman and infrared | 31.2 | F 50%, Ca 17%, S 16% |
| 22 | 122.1 | 3.66 | A | Raman and infrared | 29.5 | F 71% |
| 23 | 124.0 | 3.72 | A | Raman and infrared | 21.1 | F 67%, Ca 16% |
| 24 | 125.6 | 3.77 | A | Raman and infrared | 22.2 | F 65%, Ca 18% |
| 25 | 132.4 | 3.97 | A | Raman and infrared | 24.1 | F 75% |
| 26 | 135.5 | 4.06 | A | Raman and infrared | 22.0 | F 81% |
| 27 | 137.9 | 4.13 | A | Raman and infrared | 21.6 | F 75%, Ca 16% |
| 28 | 141.4 | 4.24 | A | Raman and infrared | 24.1 | F 65% |
| 29 | 143.4 | 4.30 | A | Raman and infrared | 30.4 | F 64%, Ca 22% |
| 30 | 146.0 | 4.38 | A | Raman and infrared | 27.6 | F 70%, Ca 16% |
| 31 | 147.9 | 4.44 | A | Raman and infrared | 25.8 | F 75% |
| 32 | 150.1 | 4.50 | A | Raman and infrared | 27.4 | F 71%, Ca 16% |
| 33 | 153.9 | 4.61 | A | Raman and infrared | 30.8 | F 62%, Ca 20% |
| 34 | 156.7 | 4.70 | A | Raman and infrared | 26.3 | F 75% |
| 35 | 157.4 | 4.72 | A | Raman and infrared | 22.3 | F 71% |
| 36 | 160.9 | 4.82 | A | Raman and infrared | 8.6 | S 78%, F 15% |
| 37 | 161.5 | 4.84 | A | Raman and infrared | 25.8 | F 76% |
| 38 | 162.4 | 4.87 | A | Raman and infrared | 30.6 | F 66% |
| 39 | 165.1 | 4.95 | A | Raman and infrared | 13.6 | S 50%, F 32% |
| 40 | 168.1 | 5.04 | A | Raman and infrared | 12.9 | F 54%, Ca 38% |
| 41 | 170.2 | 5.10 | A | Raman and infrared | 28.4 | F 59%, S 19% |
| 42 | 171.5 | 5.14 | A | Raman and infrared | 29.9 | F 57%, S 18%, Ca 16% |
| 43 | 175.3 | 5.25 | A | Raman and infrared | 30.1 | F 61%, Ca 29% |
| 44 | 178.1 | 5.34 | A | Raman and infrared | 27.2 | F 63% |
| 45 | 180.5 | 5.41 | A | Raman and infrared | 20.0 | F 57%, Ca 32% |
| 46 | 181.3 | 5.44 | A | Raman and infrared | 26.1 | F 59%, Ca 23% |
| 47 | 183.4 | 5.50 | A | Raman and infrared | 21.7 | F 61%, Ca 24% |
| 48 | 185.3 | 5.56 | A | Raman and infrared | 32.6 | F 68%, Ca 17% |
| 49 | 191.0 | 5.72 | A | Raman and infrared | 33.1 | F 63%, Ca 19% |
| 50 | 192.4 | 5.77 | A | Raman and infrared | 25.6 | F 78% |
| 51 | 193.5 | 5.80 | A | Raman and infrared | 24.5 | F 78% |
| 52 | 193.9 | 5.81 | A | Raman and infrared | 23.2 | F 70%, Ca 17% |
| 53 | 197.0 | 5.91 | A | Raman and infrared | 22.6 | F 60%, Ca 24% |
| 54 | 201.5 | 6.04 | A | Raman and infrared | 33.0 | F 72% |
| 55 | 203.7 | 6.11 | A | Raman and infrared | 29.6 | F 66% |
| 56 | 205.0 | 6.14 | A | Raman and infrared | 28.2 | F 62%, S 15% |
| 57 | 206.9 | 6.20 | A | Raman and infrared | 28.6 | F 43%, S 25%, Ca 22% |
| 58 | 208.9 | 6.26 | A | Raman and infrared | 32.6 | F 59%, Ca 17% |
| 59 | 211.4 | 6.34 | A | Raman and infrared | 31.0 | F 69% |
| 60 | 212.1 | 6.36 | A | Raman and infrared | 24.7 | F 64% |
| 61 | 215.8 | 6.47 | A | Raman and infrared | 26.0 | F 79% |
| 62 | 216.9 | 6.50 | A | Raman and infrared | 28.0 | F 67%, Ca 20% |
| 63 | 218.5 | 6.55 | A | Raman and infrared | 34.4 | F 59%, Ca 17% |
| 64 | 220.6 | 6.61 | A | Raman and infrared | 22.2 | S 40%, F 38%, Ca 18% |
| 65 | 222.6 | 6.67 | A | Raman and infrared | 25.6 | F 67%, Ca 21% |
| 66 | 224.7 | 6.74 | A | Raman and infrared | 32.1 | F 71% |
| 67 | 228.1 | 6.84 | A | Raman and infrared | 26.0 | F 79% |
| 68 | 231.1 | 6.93 | A | Raman and infrared | 25.3 | F 75% |
| 69 | 232.0 | 6.96 | A | Raman and infrared | 19.8 | F 73%, Ca 17% |
| 70 | 237.0 | 7.10 | A | Raman and infrared | 25.7 | F 72% |
| 71 | 238.8 | 7.16 | A | Raman and infrared | 25.8 | F 71%, Ca 17% |
| 72 | 239.4 | 7.18 | A | Raman and infrared | 28.5 | F 62%, Ca 24% |
| 73 | 242.2 | 7.26 | A | Raman and infrared | 24.7 | F 68%, Ca 21% |
| 74 | 243.8 | 7.31 | A | Raman and infrared | 22.3 | F 72% |
| 75 | 245.8 | 7.37 | A | Raman and infrared | 25.8 | F 74%, Ca 17% |
| 76 | 246.5 | 7.39 | A | Raman and infrared | 23.5 | F 71%, Ca 21% |
| 77 | 248.8 | 7.46 | A | Raman and infrared | 28.8 | F 76% |
| 78 | 254.2 | 7.62 | A | Raman and infrared | 27.6 | F 71% |
| 79 | 256.4 | 7.69 | A | Raman and infrared | 23.5 | F 74%, Ca 16% |
| 80 | 262.8 | 7.88 | A | Raman and infrared | 21.2 | F 78%, Ca 15% |
| 81 | 266.0 | 7.97 | A | Raman and infrared | 19.7 | F 76% |
| 82 | 267.1 | 8.01 | A | Raman and infrared | 22.6 | F 75% |
| 83 | 271.9 | 8.15 | A | Raman and infrared | 23.5 | F 63%, Ca 22% |
| 84 | 273.6 | 8.20 | A | Raman and infrared | 29.3 | F 67%, Ca 24% |
| 85 | 275.5 | 8.26 | A | Raman and infrared | 26.1 | F 59%, Ca 24% |
| 86 | 276.5 | 8.29 | A | Raman and infrared | 27.9 | F 79% |
| 87 | 280.2 | 8.40 | A | Raman and infrared | 18.1 | F 41%, S 38%, Ca 15% |
| 88 | 280.8 | 8.42 | A | Raman and infrared | 20.6 | F 44%, S 40% |
| 89 | 282.0 | 8.45 | A | Raman and infrared | 32.3 | F 59%, Ca 24% |
| 90 | 284.0 | 8.51 | A | Raman and infrared | 18.1 | F 75%, Ca 18% |
| 91 | 285.9 | 8.57 | A | Raman and infrared | 26.1 | F 68%, Ca 23% |
| 92 | 291.3 | 8.73 | A | Raman and infrared | 10.0 | S 66%, F 25% |
| 93 | 296.4 | 8.89 | A | Raman and infrared | 27.1 | F 75% |
| 94 | 297.1 | 8.91 | A | Raman and infrared | 28.0 | F 60%, Ca 22% |
| 95 | 298.5 | 8.95 | A | Raman and infrared | 28.5 | F 70% |
| 96 | 302.0 | 9.05 | A | Raman and infrared | 23.9 | F 73%, Ca 16% |
| 97 | 304.6 | 9.13 | A | Raman and infrared | 24.5 | F 76% |
| 98 | 307.4 | 9.21 | A | Raman and infrared | 26.5 | F 78% |
| 99 | 308.4 | 9.25 | A | Raman and infrared | 31.7 | F 72% |
| 100 | 311.6 | 9.34 | A | Raman and infrared | 31.1 | F 69%, Ca 15% |
| 101 | 316.6 | 9.49 | A | Raman and infrared | 17.7 | F 77% |
| 102 | 319.0 | 9.56 | A | Raman and infrared | 21.4 | F 82% |
| 103 | 320.6 | 9.61 | A | Raman and infrared | 26.5 | F 77% |
| 104 | 322.9 | 9.68 | A | Raman and infrared | 23.8 | F 80% |
| 105 | 326.0 | 9.77 | A | Raman and infrared | 19.2 | F 78% |
| 106 | 328.2 | 9.84 | A | Raman and infrared | 28.1 | F 80% |
| 107 | 333.2 | 9.99 | A | Raman and infrared | 22.0 | F 74% |
| 108 | 333.9 | 10.01 | A | Raman and infrared | 21.9 | F 78% |
| 109 | 339.2 | 10.17 | A | Raman and infrared | 22.7 | F 73% |
| 110 | 340.4 | 10.21 | A | Raman and infrared | 19.5 | F 72%, Ca 16% |
| 111 | 346.4 | 10.38 | A | Raman and infrared | 23.2 | F 72% |
| 112 | 355.1 | 10.65 | A | Raman and infrared | 11.4 | F 53%, Sc 29%, Ca 15% |
| 113 | 358.5 | 10.75 | A | Raman and infrared | 26.1 | F 71% |
| 114 | 359.8 | 10.79 | A | Raman and infrared | 13.0 | F 56%, Sc 31% |
| 115 | 361.8 | 10.85 | A | Raman and infrared | 24.0 | F 64% |
| 116 | 370.7 | 11.11 | A | Raman and infrared | 26.9 | F 64%, Sc 16% |
| 117 | 377.0 | 11.30 | A | Raman and infrared | 24.2 | F 64% |
| 118 | 377.3 | 11.31 | A | Raman and infrared | 17.5 | F 75% |
| 119 | 382.0 | 11.45 | A | Raman and infrared | 11.3 | S 64%, F 29% |
| 120 | 386.7 | 11.59 | A | Raman and infrared | 18.6 | F 70%, Sc 15% |
| 121 | 389.1 | 11.67 | A | Raman and infrared | 29.0 | F 64% |
| 122 | 396.2 | 11.88 | A | Raman and infrared | 16.4 | F 77% |
| 123 | 401.0 | 12.02 | A | Raman and infrared | 17.3 | F 74% |
| 124 | 407.0 | 12.20 | A | Raman and infrared | 19.0 | F 73% |
| 125 | 412.5 | 12.37 | A | Raman and infrared | 9.9 | F 84%; stretches Sc–F and Cr–F |
| 126 | 416.3 | 12.48 | A | Raman and infrared | 17.9 | F 81% |
| 127 | 418.6 | 12.55 | A | Raman and infrared | 4.4 | S 95% |
| 128 | 420.8 | 12.62 | A | Raman and infrared | 13.6 | F 76%, Cr 19% |
| 129 | 423.7 | 12.70 | A | Raman and infrared | 13.7 | F 71%, Sc 21%; stretches Sc–F |
| 130 | 434.2 | 13.02 | A | Raman and infrared | 8.7 | F 78% |
| 131 | 435.7 | 13.06 | A | Raman and infrared | 20.6 | F 67%; stretches Sc–F |
| 132 | 436.9 | 13.10 | A | Raman and infrared | 21.4 | F 71%, Sc 17%; stretches Sc–F |
| 133 | 441.9 | 13.25 | A | Raman and infrared | 15.6 | F 78%; stretches Sc–F and Cr–F |
| 134 | 443.1 | 13.28 | A | Raman and infrared | 7.1 | S 80%, F 17% |
| 135 | 447.4 | 13.41 | A | Raman and infrared | 12.3 | F 80%; stretches Sc–F |
| 136 | 457.0 | 13.70 | A | Raman and infrared | 15.7 | F 75%, Sc 19%; stretches Sc–F |
| 137 | 464.0 | 13.91 | A | Raman and infrared | 13.9 | F 62%, S 17%; stretches Sc–F and Cr–F |
| 138 | 467.3 | 14.01 | A | Raman and infrared | 12.9 | S 61%, F 31% |
| 139 | 468.6 | 14.05 | A | Raman and infrared | 12.0 | F 59%; stretches Sc–F and Cr–F |
| 140 | 469.8 | 14.09 | A | Raman and infrared | 10.4 | F 73%; stretches Sc–F |
| 141 | 476.1 | 14.27 | A | Raman and infrared | 10.8 | F 61%, Sc 27%; stretches Sc–F |
| 142 | 481.1 | 14.42 | A | Raman and infrared | 20.4 | F 74%, Cr 18%; stretches Cr–F and Sc–F |
| 143 | 484.8 | 14.53 | A | Raman and infrared | 16.8 | F 63%, Cr 26%; stretches Cr–F and Sc–F |
| 144 | 490.0 | 14.69 | A | Raman and infrared | 6.4 | F 78%, Cr 16%; stretches Cr–F |
| 145 | 491.1 | 14.72 | A | Raman and infrared | 10.1 | F 60%, Sc 24%, Cr 15%; stretches Sc–F and Cr–F |
| 146 | 500.3 | 15.00 | A | Raman and infrared | 3.4 | S 97% |
| 147 | 501.2 | 15.03 | A | Raman and infrared | 15.5 | F 73%, Cr 19%; stretches Cr–F and Sc–F |
| 148 | 504.0 | 15.11 | A | Raman and infrared | 14.0 | F 70%, Cr 26%; stretches Cr–F |
| 149 | 518.1 | 15.53 | A | Raman and infrared | 4.8 | S 77%, F 16% |
| 150 | 520.4 | 15.60 | A | Raman and infrared | 16.8 | F 57%, S 21%, Cr 16%; stretches Cr–F |
| 151 | 521.6 | 15.64 | A | Raman and infrared | 8.6 | F 66%, Cr 22%; stretches Cr–F |
| 152 | 526.3 | 15.78 | A | Raman and infrared | 13.6 | F 72%, Cr 19%; stretches Cr–F |
| 153 | 535.4 | 16.05 | A | Raman and infrared | 13.4 | F 68%, Cr 25%; stretches Cr–F |
| 154 | 537.8 | 16.12 | A | Raman and infrared | 10.3 | F 70%, Cr 23%; stretches Cr–F |
| 155 | 549.0 | 16.46 | A | Raman and infrared | 9.0 | F 77%, Cr 16%; stretches Cr–F |
| 156 | 556.7 | 16.69 | A | Raman and infrared | 13.5 | F 75%, Cr 18%; stretches Cr–F |
| 157 | 565.9 | 16.96 | A | Raman and infrared | 16.0 | F 83%; stretches Cr–F and Sc–F |
| 158 | 570.2 | 17.10 | A | Raman and infrared | 14.5 | F 86%; stretches Sc–F and Cr–F |
| 159 | 582.1 | 17.45 | A | Raman and infrared | 10.1 | F 89%; stretches Cr–F |
| 160 | 585.1 | 17.54 | A | Raman and infrared | 8.6 | F 87%; stretches Cr–F and Sc–F |
| 161 | 589.9 | 17.68 | A | Raman and infrared | 13.0 | F 82%; stretches Cr–F |
| 162 | 590.8 | 17.71 | A | Raman and infrared | 13.0 | F 80%; stretches Sc–F and Cr–F |
| 163 | 608.8 | 18.25 | A | Raman and infrared | 11.2 | F 73%, Cr 21%; stretches Cr–F |
| 164 | 620.5 | 18.60 | A | Raman and infrared | 10.5 | F 67%, Cr 26%; stretches Cr–F |
| 165 | 632.2 | 18.95 | A | Raman and infrared | 6.3 | F 82%; stretches Cr–F |

The eigenvectors of the lowest and highest modes follow, weighted by mass and of unit length, with one partner of any degenerate set:

| Atom | 44 cm⁻¹ (A) | 57 cm⁻¹ (A) | 59 cm⁻¹ (A) | 620 cm⁻¹ (A) | 632 cm⁻¹ (A) |
| --- | --- | --- | --- | --- | --- |
| F1 | 0.050 -0.008 -0.006 | -0.001 0.023 -0.075 | -0.053 0.150 0.050 | 0.037 0.096 0.033 | -0.040 -0.103 -0.039 |
| F2 | 0.051 0.001 0.007 | -0.007 0.012 -0.044 | -0.068 -0.009 0.001 | -0.040 -0.086 0.096 | 0.002 -0.002 0.001 |
| F3 | -0.032 -0.010 0.010 | -0.054 -0.040 -0.029 | 0.025 0.016 -0.056 | -0.031 0.169 0.056 | 0.019 -0.086 -0.046 |
| F4 | 0.033 -0.008 -0.006 | -0.053 -0.030 0.043 | 0.020 -0.015 0.017 | -0.010 0.080 0.082 | -0.014 0.139 0.095 |
| F5 | 0.042 -0.003 0.000 | -0.058 -0.035 -0.057 | 0.020 0.008 0.033 | 0.019 -0.061 0.182 | 0.056 -0.173 0.332 |
| F6 | 0.054 -0.007 -0.004 | -0.010 0.062 0.000 | -0.039 -0.036 0.035 | 0.037 -0.056 -0.079 | -0.003 0.025 0.020 |
| F7 | 0.048 -0.010 -0.024 | -0.046 0.002 -0.099 | -0.044 -0.019 0.022 | -0.044 0.079 -0.016 | 0.035 -0.055 0.040 |
| F8 | 0.051 0.002 0.004 | -0.032 0.028 -0.091 | -0.080 -0.115 -0.085 | -0.021 0.030 0.052 | -0.016 -0.022 0.029 |
| F9 | 0.058 -0.015 -0.019 | -0.034 0.156 0.117 | -0.008 0.034 -0.008 | -0.050 -0.035 -0.040 | -0.003 0.014 -0.010 |
| F10 | 0.050 0.002 -0.037 | 0.066 0.039 0.084 | 0.009 0.018 0.009 | -0.009 -0.186 0.004 | 0.004 0.087 -0.018 |
| F11 | 0.033 0.000 -0.004 | -0.036 -0.003 -0.088 | 0.004 -0.053 -0.023 | 0.007 0.034 0.036 | -0.004 0.009 0.042 |
| F12 | 0.029 -0.034 -0.022 | -0.016 -0.007 0.026 | 0.037 0.008 0.006 | -0.021 -0.005 -0.001 | 0.033 0.017 0.023 |
| F13 | 0.076 -0.003 -0.002 | -0.019 0.040 -0.110 | -0.281 -0.143 0.051 | -0.001 0.131 0.200 | -0.005 -0.080 -0.081 |
| F14 | 0.044 -0.009 -0.007 | -0.005 0.027 0.058 | -0.006 0.065 0.005 | -0.011 -0.033 0.022 | 0.021 0.015 0.004 |
| F15 | 0.036 -0.007 -0.004 | -0.009 -0.009 -0.047 | 0.027 -0.034 -0.016 | -0.004 0.007 -0.017 | -0.005 0.001 0.052 |
| F16 | 0.031 -0.009 -0.001 | 0.050 0.009 -0.132 | 0.249 0.165 -0.078 | -0.137 0.098 -0.077 | 0.005 -0.012 -0.001 |
| F17 | 0.042 0.016 0.008 | -0.001 -0.024 -0.050 | -0.010 -0.022 -0.042 | 0.025 0.044 -0.177 | -0.002 -0.008 0.058 |
| F18 | 0.017 -0.006 -0.006 | 0.105 0.029 -0.037 | -0.130 -0.015 0.035 | 0.002 -0.126 0.047 | -0.004 0.105 -0.017 |
| F19 | 0.031 0.004 0.019 | -0.003 0.097 -0.011 | 0.016 -0.164 -0.037 | 0.034 -0.010 0.007 | -0.031 0.021 0.009 |
| F20 | 0.028 0.014 -0.010 | 0.013 -0.045 -0.069 | -0.023 0.014 -0.014 | -0.048 0.016 -0.056 | 0.013 -0.005 0.007 |
| F21 | 0.042 -0.020 -0.006 | -0.003 0.149 0.101 | -0.013 -0.085 -0.021 | 0.022 -0.035 0.024 | -0.026 0.019 0.003 |
| F22 | 0.020 0.002 0.023 | 0.006 -0.001 -0.052 | -0.010 0.006 -0.034 | 0.003 0.026 -0.032 | -0.011 -0.009 -0.006 |
| F23 | 0.019 0.009 0.001 | -0.041 0.067 -0.056 | 0.179 0.079 -0.099 | 0.052 0.070 0.026 | -0.005 0.000 -0.010 |
| F24 | 0.047 0.011 -0.012 | 0.035 -0.021 -0.048 | -0.044 -0.002 -0.008 | 0.032 -0.042 -0.024 | 0.003 -0.026 -0.008 |
| F25 | 0.031 0.039 -0.019 | 0.076 -0.018 0.075 | -0.077 0.043 0.008 | -0.031 -0.032 0.009 | 0.026 0.016 -0.024 |
| F26 | 0.045 0.012 -0.004 | 0.027 -0.010 -0.062 | -0.040 -0.017 -0.002 | -0.019 -0.008 -0.034 | -0.006 -0.017 0.000 |
| F27 | 0.051 0.007 0.013 | -0.042 0.019 -0.071 | -0.053 -0.085 -0.068 | 0.094 -0.021 0.033 | 0.367 -0.147 0.105 |
| F28 | 0.047 0.000 0.015 | 0.059 -0.009 0.006 | 0.149 -0.014 0.020 | 0.017 0.057 -0.002 | 0.022 -0.030 -0.039 |
| F29 | 0.051 0.017 -0.001 | 0.057 0.003 -0.025 | -0.072 0.001 0.066 | 0.019 -0.039 0.003 | -0.029 0.021 -0.023 |
| F30 | 0.053 -0.015 -0.018 | -0.035 -0.001 -0.102 | -0.062 0.014 0.126 | -0.129 -0.041 0.046 | -0.501 -0.198 0.138 |
| F31 | 0.046 0.002 0.012 | -0.004 0.034 -0.063 | -0.065 0.021 0.029 | -0.012 -0.475 -0.030 | 0.005 0.096 -0.001 |
| F32 | 0.066 -0.026 -0.003 | -0.024 0.009 -0.044 | -0.108 -0.015 0.029 | 0.004 -0.008 -0.059 | 0.010 0.022 -0.167 |
| F33 | 0.046 0.002 -0.005 | 0.037 -0.003 -0.040 | -0.037 0.073 0.012 | 0.003 -0.066 -0.107 | -0.001 0.000 -0.019 |
| F34 | 0.032 -0.011 -0.002 | 0.015 -0.024 -0.053 | 0.019 0.011 -0.030 | 0.044 0.104 -0.135 | -0.002 -0.019 -0.004 |
| F35 | 0.023 0.013 -0.015 | 0.050 -0.010 0.016 | 0.125 0.036 0.024 | -0.021 -0.016 -0.004 | 0.013 0.019 -0.003 |
| F36 | 0.056 -0.010 0.008 | -0.021 0.005 -0.074 | -0.082 -0.028 0.008 | -0.001 -0.009 -0.003 | 0.009 -0.215 -0.052 |
| S1 | -0.285 -0.026 0.042 | 0.044 -0.092 0.241 | 0.004 -0.164 0.062 | 0.000 0.003 0.005 | 0.002 0.008 -0.002 |
| S2 | -0.403 0.020 0.058 | -0.017 -0.139 0.274 | -0.003 0.159 0.116 | 0.004 -0.004 0.006 | -0.002 0.004 -0.004 |
| S3 | -0.372 -0.146 -0.014 | -0.001 -0.168 0.245 | -0.003 -0.125 -0.027 | 0.004 0.001 0.001 | 0.003 -0.005 -0.007 |
| S4 | -0.360 0.128 0.034 | 0.021 -0.072 0.287 | 0.022 0.193 0.040 | -0.001 0.000 0.001 | 0.004 0.004 -0.003 |
| S5 | -0.377 0.098 0.030 | 0.017 -0.088 0.278 | -0.008 -0.034 -0.064 | -0.002 -0.001 -0.005 | -0.007 -0.018 0.004 |
| S6 | -0.378 -0.036 -0.017 | 0.008 -0.168 0.241 | 0.007 0.110 -0.027 | -0.004 -0.003 -0.011 | -0.002 0.000 0.015 |
| Ca1 | 0.043 0.026 0.013 | 0.035 0.007 -0.005 | 0.270 0.026 -0.016 | 0.015 -0.054 -0.007 | -0.001 0.003 0.038 |
| Ca2 | 0.070 -0.008 -0.003 | 0.018 -0.020 -0.069 | -0.044 0.063 0.021 | -0.015 0.017 -0.023 | 0.007 0.009 0.005 |
| Ca3 | 0.069 0.007 0.003 | 0.015 0.027 -0.065 | -0.058 0.044 0.006 | -0.003 -0.003 0.038 | -0.001 0.016 0.007 |
| Ca4 | 0.045 0.026 0.007 | -0.005 -0.020 -0.086 | -0.011 -0.037 -0.025 | 0.011 -0.016 0.050 | 0.010 0.026 -0.016 |
| Ca5 | 0.072 -0.015 -0.021 | -0.118 0.149 0.184 | 0.224 -0.003 -0.048 | 0.002 0.046 -0.012 | -0.001 -0.039 -0.001 |
| Ca6 | 0.058 -0.013 0.011 | -0.005 -0.036 -0.077 | 0.017 -0.156 -0.073 | 0.003 -0.006 0.016 | -0.018 0.000 -0.045 |
| Sc1 | 0.076 0.018 -0.013 | 0.076 -0.014 -0.056 | -0.081 0.010 0.043 | -0.003 0.097 0.096 | 0.005 -0.002 0.077 |
| Sc2 | 0.068 -0.009 -0.009 | 0.002 0.083 0.010 | 0.005 -0.018 0.030 | 0.018 0.119 -0.099 | 0.012 -0.080 -0.046 |
| Sc3 | 0.053 -0.011 0.002 | 0.006 0.027 -0.093 | 0.258 0.147 -0.005 | 0.022 -0.151 -0.034 | -0.039 0.135 -0.033 |
| Sc4 | 0.047 -0.009 -0.008 | -0.025 0.039 -0.063 | 0.104 0.022 -0.009 | -0.002 0.000 -0.003 | 0.003 -0.051 -0.039 |
| Cr1 | 0.083 0.004 -0.015 | 0.041 0.069 0.050 | -0.071 0.030 0.049 | 0.038 0.394 0.054 | -0.007 -0.109 0.023 |
| Cr2 | 0.088 -0.015 -0.002 | -0.067 -0.007 -0.078 | -0.090 -0.050 0.035 | 0.005 -0.003 -0.101 | 0.036 0.107 -0.076 |
| Cr3 | 0.041 0.007 0.004 | 0.005 -0.042 -0.083 | -0.021 0.007 -0.062 | -0.012 -0.145 0.164 | -0.006 0.073 0.002 |
| Cr4 | 0.082 -0.002 -0.005 | -0.061 0.020 -0.160 | -0.130 -0.125 -0.012 | 0.037 -0.079 -0.172 | 0.037 0.271 -0.139 |

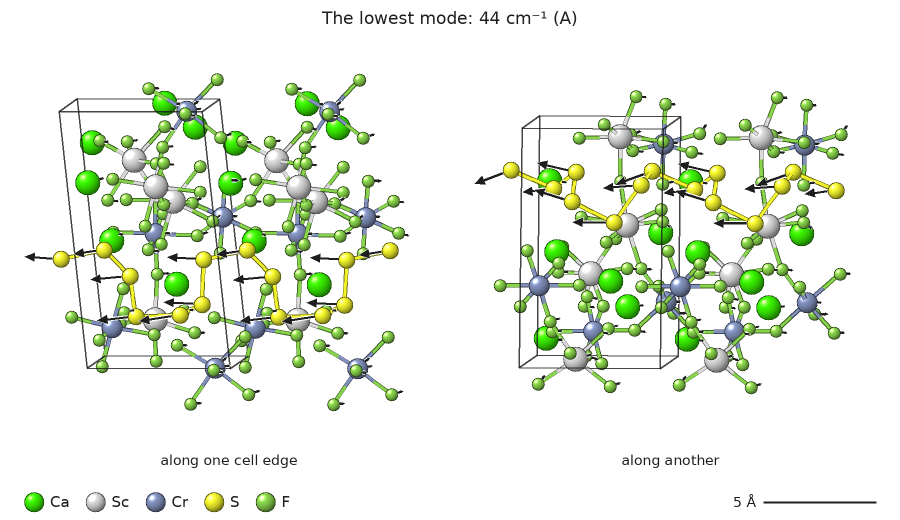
The lowest mode of polymorph F1 of Ca3Sc2Cr2S3F18, at 44 cm⁻¹ (A). Its kinetic energy and motion: S 85%. The arrows give the atoms' displacements, much enlarged and seen along two edges of the cell. Those under 15% of the largest are left out.

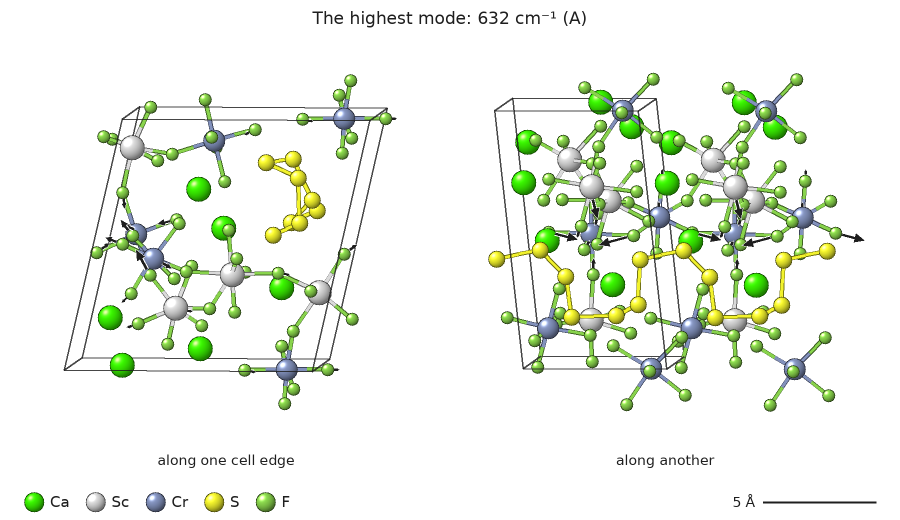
The highest mode of polymorph F1 of Ca3Sc2Cr2S3F18, at 632 cm⁻¹ (A). Its kinetic energy and motion: F 82%; stretches Cr–F. The arrows give the atoms' displacements, much enlarged and seen along two edges of the cell. Those under 15% of the largest are left out.

### Convergence and error bars

To test the settings, a mode was frozen in, by 0.03 Å for the atom that moves most, in both senses. The table has its normal coordinate Q in Å √amu, and the returned forces projected on it, in eV/(Å √amu). The frequency is 521.47 times the root of (F₋ − F₊)/2Q.

| Mode | k-mesh | Cutoff (eV) | Q | F₊ | F₋ | cm⁻¹ |
| --- | --- | --- | --- | --- | --- | --- |
| 59 cm⁻¹ (A) | 4×2×2 | 500 | 0.40959 | -0.005390 | 0.005088 | 58.98 |
| 59 cm⁻¹ (A) | 6×3×3 | 500 | 0.40959 | -0.005392 | 0.005089 | 58.99 |
| 59 cm⁻¹ (A) | 4×2×2 | 650 | 0.40959 | -0.005374 | 0.005118 | 59.02 |
| 632 cm⁻¹ (A) | 4×2×2 | 500 | 0.23513 | -0.342344 | 0.350237 | 632.85 |
| 632 cm⁻¹ (A) | 6×3×3 | 500 | 0.23513 | -0.342345 | 0.350239 | 632.85 |
| 632 cm⁻¹ (A) | 4×2×2 | 650 | 0.23513 | -0.342260 | 0.350288 | 632.84 |

So the mode at 59 cm⁻¹ (A) moves by 0.01 for the finer mesh, 0.04 for the higher cutoff, 0.05 for freezing the mode in place of single atoms and 0.14 for the noise in the force constants, which add in quadrature to ±0.2 cm⁻¹.

So the mode at 632 cm⁻¹ (A) moves by 0.00 for the finer mesh, 0.01 for the higher cutoff, 0.60 for freezing the mode in place of single atoms and 0.04 for the noise in the force constants, which add in quadrature to ±0.7 cm⁻¹.

The error bars are numerical, and rounded up. They leave out the functional's own error, which is usually the larger, and all effects of temperature.

### Against the learned potential

The search for structures calculated the same modes in its learned interatomic potential, which is neither PET-MAD nor PET-OMat, and returned the frequencies in the last column.

| Place | DFT (cm⁻¹) | Potential (cm⁻¹) |
| --- | --- | --- |
| 1 | 44 | 42 |
| 2 | 57 | 58 |
| 3 | 59 | 62 |
| 4 | 64 | 67 |
| 5 | 67 | 68 |
| 6 | 77 | 77 |
| 7 | 79 | 81 |
| 8 | 88 | 89 |
| 9 | 89 | 91 |
| 10 | 90 | 92 |
| 11 | 93 | 95 |
| 12 | 95 | 97 |
| 13 | 96 | 98 |
| 14 | 99 | 100 |
| 15 | 101 | 102 |
| 16 | 103 | 104 |
| 17 | 107 | 108 |
| 18 | 110 | 113 |
| 19 | 113 | 117 |
| 20 | 114 | 119 |
| 21 | 117 | 119 |
| 22 | 122 | 125 |
| 23 | 124 | 128 |
| 24 | 126 | 130 |
| 25 | 132 | 136 |
| 26 | 136 | 139 |
| 27 | 138 | 141 |
| 28 | 141 | 144 |
| 29 | 143 | 146 |
| 30 | 146 | 148 |
| 31 | 148 | 149 |
| 32 | 150 | 153 |
| 33 | 154 | 155 |
| 34 | 157 | 159 |
| 35 | 157 | 160 |
| 36 | 161 | 162 |
| 37 | 161 | 163 |
| 38 | 162 | 165 |
| 39 | 165 | 165 |
| 40 | 168 | 169 |
| 41 | 170 | 172 |
| 42 | 172 | 174 |
| 43 | 175 | 177 |
| 44 | 178 | 181 |
| 45 | 181 | 182 |
| 46 | 181 | 185 |
| 47 | 183 | 186 |
| 48 | 185 | 188 |
| 49 | 191 | 194 |
| 50 | 192 | 195 |
| 51 | 194 | 196 |
| 52 | 194 | 197 |
| 53 | 197 | 201 |
| 54 | 201 | 204 |
| 55 | 204 | 206 |
| 56 | 205 | 208 |
| 57 | 207 | 210 |
| 58 | 209 | 212 |
| 59 | 211 | 215 |
| 60 | 212 | 217 |
| 61 | 216 | 220 |
| 62 | 217 | 221 |
| 63 | 218 | 222 |
| 64 | 221 | 223 |
| 65 | 223 | 225 |
| 66 | 225 | 227 |
| 67 | 228 | 232 |
| 68 | 231 | 234 |
| 69 | 232 | 235 |
| 70 | 237 | 240 |
| 71 | 239 | 243 |
| 72 | 239 | 243 |
| 73 | 242 | 245 |
| 74 | 244 | 248 |
| 75 | 246 | 250 |
| 76 | 247 | 251 |
| 77 | 249 | 254 |
| 78 | 254 | 259 |
| 79 | 256 | 262 |
| 80 | 263 | 267 |
| 81 | 266 | 270 |
| 82 | 267 | 273 |
| 83 | 272 | 276 |
| 84 | 274 | 278 |
| 85 | 275 | 279 |
| 86 | 276 | 281 |
| 87 | 280 | 283 |
| 88 | 281 | 286 |
| 89 | 282 | 287 |
| 90 | 284 | 288 |
| 91 | 286 | 290 |
| 92 | 291 | 297 |
| 93 | 296 | 302 |
| 94 | 297 | 302 |
| 95 | 299 | 303 |
| 96 | 302 | 307 |
| 97 | 305 | 311 |
| 98 | 307 | 314 |
| 99 | 308 | 315 |
| 100 | 312 | 318 |
| 101 | 317 | 323 |
| 102 | 319 | 325 |
| 103 | 321 | 328 |
| 104 | 323 | 329 |
| 105 | 326 | 333 |
| 106 | 328 | 334 |
| 107 | 333 | 339 |
| 108 | 334 | 342 |
| 109 | 339 | 345 |
| 110 | 340 | 347 |
| 111 | 346 | 351 |
| 112 | 355 | 362 |
| 113 | 358 | 364 |
| 114 | 360 | 365 |
| 115 | 362 | 369 |
| 116 | 371 | 378 |
| 117 | 377 | 381 |
| 118 | 377 | 384 |
| 119 | 382 | 393 |
| 120 | 387 | 395 |
| 121 | 389 | 401 |
| 122 | 396 | 408 |
| 123 | 401 | 412 |
| 124 | 407 | 416 |
| 125 | 413 | 421 |
| 126 | 416 | 425 |
| 127 | 419 | 430 |
| 128 | 421 | 432 |
| 129 | 424 | 442 |
| 130 | 434 | 443 |
| 131 | 436 | 447 |
| 132 | 437 | 450 |
| 133 | 442 | 455 |
| 134 | 443 | 458 |
| 135 | 447 | 464 |
| 136 | 457 | 471 |
| 137 | 464 | 474 |
| 138 | 467 | 477 |
| 139 | 469 | 479 |
| 140 | 470 | 485 |
| 141 | 476 | 486 |
| 142 | 481 | 488 |
| 143 | 485 | 491 |
| 144 | 490 | 499 |
| 145 | 491 | 502 |
| 146 | 500 | 508 |
| 147 | 501 | 509 |
| 148 | 504 | 511 |
| 149 | 518 | 523 |
| 150 | 520 | 528 |
| 151 | 522 | 529 |
| 152 | 526 | 536 |
| 153 | 535 | 543 |
| 154 | 538 | 546 |
| 155 | 549 | 555 |
| 156 | 557 | 566 |
| 157 | 566 | 573 |
| 158 | 570 | 578 |
| 159 | 582 | 587 |
| 160 | 585 | 590 |
| 161 | 590 | 593 |
| 162 | 591 | 598 |
| 163 | 609 | 619 |
| 164 | 620 | 631 |
| 165 | 632 | 637 |

Paired in order of frequency, the learned potential's 165 optical modes differ from DFT's by 6 cm⁻¹ in root mean square, and by 19 at most. Above 100 cm⁻¹ the potential is 1.7% higher at the median. Its lowest is 42 cm⁻¹ and its highest 637. Each method is on its own relaxed cell.

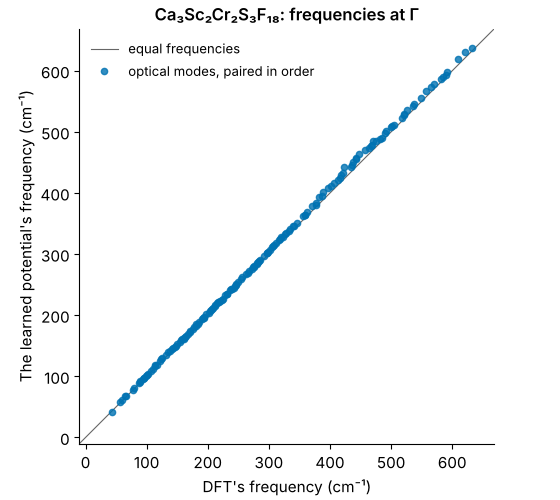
The optical frequencies at Γ of polymorph F1 of Ca3Sc2Cr2S3F18, in the learned potential against DFT, paired in order of frequency and not by symmetry. An imaginary frequency is drawn as negative.

```
Our DFT code, r²SCAN+rVV10+U with spin, the search for a lower electronic state: 56 atoms (P1 at rest), 3×2×2 k-points, 500 eV, 42 s on one NVIDIA GB200 GPU
Our DFT code, r²SCAN+rVV10+U with spin, a relaxation of the cell and the atoms: 56 atoms (P1 at rest), 4×2×2 k-points, 500 eV, 53 s on one NVIDIA GB200 GPU
Our DFT code, r²SCAN+rVV10+U with spin, the forces and stress at rest: 56 atoms (P1 at rest), 4×2×2 k-points, 500 eV, 10 s on one NVIDIA GB200 GPU
Our DFT code, r²SCAN+rVV10+U with spin, the forces of a displaced cell: 56 atoms (P1 at rest), 4×2×2 k-points, 500 eV, 10 s (median of 336 runs) on one NVIDIA GB200 GPU
Our DFT code, r²SCAN+rVV10+U with spin, the forces of a frozen mode: 56 atoms (P1 at rest), 4×2×2 k-points, 500 eV, 10 s (median of 4 runs) on one NVIDIA GB200 GPU
Our DFT code, r²SCAN+rVV10+U with spin, the forces of a frozen mode: 56 atoms (P1 at rest), 6×3×3 k-points, 500 eV, 21 s (median of 4 runs) on one NVIDIA GB200 GPU
Our DFT code, r²SCAN+rVV10+U with spin, the forces of a frozen mode: 56 atoms (P1 at rest), 4×2×2 k-points, 650 eV, 13 s (median of 4 runs) on one NVIDIA GB200 GPU
```

### Limits

Only Γ was calculated, so these modes say nothing of distortions that enlarge the cell. They are harmonic, at 0 K.

## Permittivity and Born charges: polymorph F1 of Ca3Sc2Cr2S3F18

The state of this polymorph that was run is F1-1.

### The electrons' response

A steady field polarises the electrons while the nuclei stay where they are. Density-functional perturbation theory gives that response, local fields included, here in HSE06 in our DFT code, starting from a mesh of 4×2×2 k-points. The cell is the one that was relaxed for the vibrations, in r²SCAN+rVV10 with a Hubbard U of 3.11 eV on Cr, and the axes are its Cartesian ones. The gap in this run is 3.31 eV.

It printed the following, with the sites numbered from 0 in the order F1, F2, F3, F4, F5, F6, F7, F8, F9, F10, F11, F12, F13, F14, F15, F16, F17, F18, F19, F20, F21, F22, F23, F24, F25, F26, F27, F28, F29, F30, F31, F32, F33, F34, F35, F36, S1, S2, S3, S4, S5, S6, Ca1, Ca2, Ca3, Ca4, Ca5, Ca6, Sc1, Sc2, Sc3, Sc4, Cr1, Cr2, Cr3, Cr4.

```
  ε∞ (high-frequency dielectric tensor):
        2.830339    -0.006350     0.011722
       -0.006351     2.350639    -0.009052
        0.011720    -0.009052     2.438243
  Born effective charges Z* (e; rows j = field, columns β = displacement):
    site 0:
        -1.02798   -0.31866    0.01704
        -0.26277   -1.51452   -0.32797
         0.03001   -0.35747   -1.07307
    site 1:
        -1.01313   -0.06130    0.08622
        -0.12622   -1.26730    0.46427
         0.14457    0.47262   -1.34040
    site 2:
        -0.92319    0.25663    0.14359
         0.32150   -1.63168   -0.34373
         0.13532   -0.11985   -1.05990
    site 3:
        -0.65103    0.16305    0.15890
         0.13239   -1.78330   -0.66549
         0.15293   -0.50194   -1.41016
    site 4:
        -0.73808    0.16880   -0.27569
         0.12366   -0.88926    0.53542
        -0.24565    0.59946   -1.90531
    site 5:
        -0.85570    0.14438    0.47900
         0.11242   -0.80816   -0.33774
         0.46226   -0.45540   -1.93410
    site 6:
        -1.07437    0.64453   -0.23164
         0.58176   -1.74164    0.28129
        -0.18531    0.23528   -0.70463
    site 7:
        -1.23132   -0.28340    0.45718
        -0.23058   -0.98344   -0.08333
         0.37951   -0.10239   -1.22137
    site 8:
        -1.15156    0.00777   -0.50539
         0.01243   -0.78201    0.11066
        -0.51740    0.12488   -1.54926
    site 9:
        -0.62482   -0.11817   -0.03174
        -0.09846   -2.04117    0.05151
        -0.09680   -0.11447   -1.08681
    site 10:
        -1.01110   -0.09938    0.16864
        -0.07733   -1.11706   -0.43341
         0.14550   -0.46334   -1.19540
    site 11:
        -1.67856   -0.18608   -0.39810
        -0.22128   -1.06144    0.01101
        -0.48651   -0.12560   -1.05559
    site 12:
        -0.72014   -0.02458    0.05852
        -0.02956   -1.13997   -0.63063
         0.05858   -0.60878   -1.46664
    site 13:
        -1.86009   -0.15297   -0.20801
        -0.07505   -0.97617    0.13603
        -0.14525    0.18784   -0.97155
    site 14:
        -1.14275    0.01921    0.24642
        -0.00938   -0.93305    0.18366
         0.18719    0.13131   -1.50182
    site 15:
        -1.57284    0.45218   -0.42610
         0.49447   -0.94755    0.24101
        -0.52728    0.26287   -1.10076
    site 16:
        -0.93017    0.01346    0.17650
         0.00643   -0.80648    0.20707
         0.18253    0.18291   -1.65878
    site 17:
        -0.85509    0.05946    0.05602
         0.12514   -2.08287    0.28671
         0.03087    0.34648   -0.96889
    site 18:
        -1.62530    0.27236    0.04143
         0.25686   -1.07133    0.08551
         0.10610   -0.00466   -1.03693
    site 19:
        -1.84482   -0.08031   -0.31115
        -0.06631   -0.81335    0.08915
        -0.29567    0.14481   -0.96337
    site 20:
        -1.58874    0.18311   -0.01175
         0.14191   -1.03422    0.18627
        -0.09407    0.20490   -1.13396
    site 21:
        -1.72253    0.03787   -0.12090
         0.02787   -0.84872    0.10106
        -0.11616    0.18263   -0.93077
    site 22:
        -1.20132   -0.48012   -0.08398
        -0.48135   -1.32422   -0.29690
        -0.10627   -0.41140   -1.24298
    site 23:
        -0.89235    0.57421    0.02665
         0.49623   -1.96181   -0.09141
         0.01003   -0.00323   -0.67168
    site 24:
        -1.66871   -0.37858    0.53881
        -0.41812   -0.98612   -0.03468
         0.67812   -0.02212   -1.07423
    site 25:
        -1.09645   -0.39531    0.05434
        -0.36018   -1.37823    0.22248
         0.05990    0.24776   -1.07193
    site 26:
        -1.94176    0.46990   -0.32733
         0.42086   -0.82645    0.20160
        -0.29273    0.21597   -0.57142
    site 27:
        -1.20181   -0.17571    0.37733
        -0.15944   -1.12601   -0.12550
         0.45458   -0.15221   -1.35978
    site 28:
        -1.80073    0.44176   -0.60756
         0.50491   -0.97454    0.03953
        -0.67965   -0.00956   -0.99259
    site 29:
        -1.94783   -0.46705    0.33429
        -0.41697   -0.78858    0.19274
         0.29403    0.20528   -0.60203
    site 30:
        -0.87407    0.05996   -0.07186
         0.04690   -1.73764   -0.05453
        -0.06448   -0.05867   -0.75936
    site 31:
        -0.56839   -0.11062   -0.00450
        -0.04453   -1.02071    0.07381
         0.03031    0.08661   -2.23470
    site 32:
        -1.02020   -0.08179    0.07686
        -0.08569   -0.98712   -0.30390
         0.08037   -0.38578   -1.58293
    site 33:
        -0.92852   -0.05144    0.16442
        -0.09627   -0.95402    0.40229
         0.18831    0.41333   -1.63105
    site 34:
        -1.11761   -0.22492    0.21237
        -0.27618   -1.06937   -0.11559
         0.25234   -0.16357   -1.45845
    site 35:
        -0.81020    0.05863   -0.11570
         0.04264   -1.67727   -0.34252
        -0.11009   -0.36615   -0.84986
    site 36:
        -0.19747    0.09081   -0.13398
         0.00526   -0.25861    0.02092
        -0.09828   -0.19472   -0.45287
    site 37:
        -0.24466   -0.05846    0.07190
        -0.06340   -0.17518   -0.14297
         0.02620    0.05474   -0.24752
    site 38:
         0.38104   -0.28893   -0.10640
        -0.13982    0.06071    0.10212
        -0.20448   -0.11528   -0.00334
    site 39:
         0.50534   -0.21967   -0.10286
        -0.18453    0.08352   -0.09837
         0.08273    0.09321   -0.07478
    site 40:
         0.06680    0.23932    0.22644
         0.17781    0.34034    0.08231
         0.22726   -0.09246    0.49068
    site 41:
         0.09549    0.29021   -0.10526
         0.20269    0.26679   -0.08520
        -0.12172    0.07506    0.59256
    site 42:
         2.34623    0.04129   -0.02515
        -0.11193    2.49285    0.04957
        -0.00708    0.10161    2.95206
    site 43:
         2.47267    0.11575   -0.00850
         0.20850    2.50467   -0.00900
        -0.07851   -0.06080    2.69840
    site 44:
         2.47166   -0.09145    0.10567
        -0.18889    2.46965   -0.07456
         0.07699   -0.05093    2.52174
    site 45:
         2.39690    0.03029    0.04000
         0.03235    2.46298    0.04422
         0.01984   -0.18656    2.47492
    site 46:
         2.37607   -0.00052    0.35681
         0.07085    2.41661   -0.20007
         0.25814   -0.25850    2.80799
    site 47:
         2.30607    0.06164    0.11226
         0.03543    2.59512   -0.04630
         0.18034    0.29999    2.18496
    site 48:
         3.76995   -0.03145    0.13508
        -0.00325    3.82158    0.12869
        -0.06472    0.20410    3.63936
    site 49:
         3.63352   -0.03345   -0.15518
        -0.06801    3.61780   -0.07411
        -0.07938   -0.06502    3.97864
    site 50:
         3.46152   -0.01320   -0.01435
        -0.02289    3.47359   -0.05787
         0.13833    0.03166    3.93048
    site 51:
         3.81399   -0.09828   -0.13494
         0.01695    3.78815    0.18989
        -0.14769    0.15290    3.47180
    site 52:
         3.22852    0.05596   -0.03256
         0.02607    3.31801    0.17841
         0.06659    0.40191    3.34412
    site 53:
         3.32935   -0.08677    0.03682
        -0.02916    3.34822    0.02448
        -0.04595   -0.03429    3.28062
    site 54:
         3.33569   -0.23725   -0.28003
        -0.09643    3.22801   -0.01656
        -0.26360   -0.24135    2.92972
    site 55:
         3.36459   -0.10271   -0.12887
        -0.18030    3.23197    0.06867
        -0.06504    0.06636    2.85291
  Z* charge neutrality: 7.760e-4 e pre-enforcement
```

The principal values of the electronic permittivity ε∞ are 2.350, 2.439 and 2.831, with a mean of 2.540. Their square roots, 1.533, 1.562 and 1.682, are the refractive indices well below the gap and above the vibrations.

The log of the vibrations tells of the spins and the U.

With spin, this code has no perturbation theory for an electric field in r²SCAN, so that is in the hybrid HSE06, without a U, on the same structure and in the same spin order.

### Born charges

A Born charge Z*(αβ) is the dipole along α that appears for each Å that the atom moves along β, which is also the force along β in a field along α. The charges have to sum to zero over the cell. Our DFT code's raw ones missed that by 0.00078 e, which it took off itself. The printed tensors come to the following in e, for one atom of each site:

| Site | Atoms | Mean | Principal values of the symmetric part |
| --- | --- | --- | --- |
| F1 | 1 | -1.205 | -1.78 -1.07 -0.76 |
| F2 | 1 | -1.207 | -1.80 -0.99 -0.83 |
| F3 | 1 | -1.205 | -1.83 -0.98 -0.80 |
| F4 | 1 | -1.281 | -2.24 -0.99 -0.62 |
| F5 | 1 | -1.178 | -2.22 -0.69 -0.62 |
| F6 | 1 | -1.199 | -2.23 -0.70 -0.66 |
| F7 | 1 | -1.174 | -2.18 -0.73 -0.61 |
| F8 | 1 | -1.145 | -1.67 -1.14 -0.63 |
| F9 | 1 | -1.161 | -1.91 -0.85 -0.73 |
| F10 | 1 | -1.251 | -2.05 -1.09 -0.61 |
| F11 | 1 | -1.108 | -1.61 -1.08 -0.63 |
| F12 | 1 | -1.265 | -1.96 -1.02 -0.82 |
| F13 | 1 | -1.109 | -1.94 -0.75 -0.63 |
| F14 | 1 | -1.269 | -1.90 -1.13 -0.77 |
| F15 | 1 | -1.193 | -1.63 -1.07 -0.88 |
| F16 | 1 | -1.207 | -2.11 -0.81 -0.69 |
| F17 | 1 | -1.132 | -1.74 -0.91 -0.75 |
| F18 | 1 | -1.302 | -2.17 -0.94 -0.80 |
| F19 | 1 | -1.245 | -1.74 -1.07 -0.93 |
| F20 | 1 | -1.207 | -1.94 -0.98 -0.70 |
| F21 | 1 | -1.252 | -1.65 -1.23 -0.87 |
| F22 | 1 | -1.167 | -1.74 -1.02 -0.74 |
| F23 | 1 | -1.256 | -1.91 -1.14 -0.72 |
| F24 | 1 | -1.175 | -2.19 -0.67 -0.67 |
| F25 | 1 | -1.243 | -2.14 -1.04 -0.55 |
| F26 | 1 | -1.182 | -1.72 -1.03 -0.80 |
| F27 | 1 | -1.113 | -2.18 -0.71 -0.45 |
| F28 | 1 | -1.229 | -1.70 -1.25 -0.74 |
| F29 | 1 | -1.256 | -2.29 -0.97 -0.51 |
| F30 | 1 | -1.113 | -2.18 -0.68 -0.47 |
| F31 | 1 | -1.124 | -1.74 -0.91 -0.72 |
| F32 | 1 | -1.275 | -2.24 -1.03 -0.56 |
| F33 | 1 | -1.197 | -1.74 -1.07 -0.78 |
| F34 | 1 | -1.171 | -1.86 -0.89 -0.76 |
| F35 | 1 | -1.215 | -1.58 -1.32 -0.75 |
| F36 | 1 | -1.112 | -1.81 -0.90 -0.63 |
| S1 | 1 | -0.303 | -0.51 -0.28 -0.11 |
| S2 | 1 | -0.222 | -0.30 -0.26 -0.11 |
| S3 | 1 | 0.146 | -0.12 0.03 0.52 |
| S4 | 1 | 0.171 | -0.08 0.00 0.59 |
| S5 | 1 | 0.299 | -0.12 0.40 0.62 |
| S6 | 1 | 0.318 | -0.09 0.42 0.63 |
| Ca1 | 1 | 2.597 | 2.34 2.49 2.96 |
| Ca2 | 1 | 2.559 | 2.33 2.62 2.73 |
| Ca3 | 1 | 2.488 | 2.33 2.45 2.68 |
| Ca4 | 1 | 2.445 | 2.35 2.44 2.54 |
| Ca5 | 1 | 2.534 | 2.14 2.44 3.03 |
| Ca6 | 1 | 2.362 | 2.07 2.36 2.65 |
| Sc1 | 1 | 3.744 | 3.53 3.78 3.92 |
| Sc2 | 1 | 3.743 | 3.54 3.67 4.02 |
| Sc3 | 1 | 3.622 | 3.44 3.48 3.94 |
| Sc4 | 1 | 3.691 | 3.37 3.76 3.95 |
| Cr1 | 1 | 3.297 | 3.04 3.23 3.63 |
| Cr2 | 1 | 3.319 | 3.27 3.29 3.40 |
| Cr3 | 1 | 3.164 | 2.72 3.26 3.51 |
| Cr4 | 1 | 3.150 | 2.83 3.14 3.48 |

The mean Born charges are -1.20 on F (nominally -1), +0.07 on S (nominally -2), +2.50 on Ca (nominally +2), +3.70 on Sc (nominally +3) and +3.23 on Cr (nominally +6). A Born charge differs from the ion's own charge because electrons shift along the bonds as their lengths change. The nominal charges are only those assumed for the formula, and needn't be the ions' own.

### The lattice's part

In a slow field the ions move too, along the modes that were calculated for the vibrations at Γ. A mode with the mass-weighted eigenvector e has the dipole p(α) = Σ Z*(αβ) e(β)/√m, summed over the atoms, and adds 4π(e²/4πε₀) p(α) p(β)/(V ω²) to the permittivity, where e²/4πε₀ = 14.400 eV Å.

For the mode that adds most, at 59 cm⁻¹ (A), |p|² is 0.04830 e²/amu, ω² is 0.01277 eV/Å²/amu and V is 813.84 Å³. So it adds 4π × 14.400 × 0.04830/(813.84 × 0.01277) = 0.841 to the trace, or 0.280 to the mean. All the real modes that carry a dipole follow.

| cm⁻¹ | Symmetry | Dipole p (e/√amu) | Δε xx | yy | zz | yz | xz | xy | Mean |
| --- | --- | --- | --- | --- | --- | --- | --- | --- | --- |
| 43.6 | A | -0.0210 0.0192 0.0133 | 0.014 | 0.012 | 0.006 | 0.008 | -0.009 | -0.013 | 0.010 |
| 56.8 | A | -0.0397 -0.0266 0.0303 | 0.030 | 0.013 | 0.017 | -0.015 | -0.023 | 0.020 | 0.020 |
| 58.9 | A | 0.2191 0.0084 -0.0148 | 0.836 | 0.001 | 0.004 | -0.002 | -0.056 | 0.032 | 0.280 |
| 64.2 | A | -0.0916 -0.0171 -0.0223 | 0.123 | 0.004 | 0.007 | 0.006 | 0.030 | 0.023 | 0.045 |
| 66.9 | A | 0.0451 0.0264 0.0318 | 0.027 | 0.009 | 0.014 | 0.011 | 0.019 | 0.016 | 0.017 |
| 76.9 | A | -0.0700 -0.0112 0.0054 | 0.050 | 0.001 | 0.000 | -0.001 | -0.004 | 0.008 | 0.017 |
| 78.9 | A | 0.0440 0.0092 0.0534 | 0.019 | 0.001 | 0.028 | 0.005 | 0.023 | 0.004 | 0.016 |
| 87.6 | A | -0.0024 0.0815 -0.0233 | 0.000 | 0.052 | 0.004 | -0.015 | 0.000 | -0.002 | 0.019 |
| 88.8 | A | -0.0333 0.0081 -0.0519 | 0.008 | 0.001 | 0.021 | -0.003 | 0.013 | -0.002 | 0.010 |
| 89.7 | A | -0.0181 0.0139 0.0927 | 0.002 | 0.001 | 0.065 | 0.010 | -0.013 | -0.002 | 0.023 |
| 93.4 | A | 0.0012 0.0284 0.0612 | 0.000 | 0.006 | 0.026 | 0.012 | 0.001 | 0.000 | 0.011 |
| 95.5 | A | 0.1067 -0.0083 0.0216 | 0.076 | 0.000 | 0.003 | -0.001 | 0.015 | -0.006 | 0.026 |
| 96.0 | A | 0.0306 0.0671 0.0191 | 0.006 | 0.030 | 0.002 | 0.008 | 0.004 | 0.013 | 0.013 |
| 98.8 | A | -0.0102 -0.0151 -0.0347 | 0.001 | 0.001 | 0.007 | 0.003 | 0.002 | 0.001 | 0.003 |
| 100.8 | A | -0.0665 0.0571 0.0281 | 0.026 | 0.019 | 0.005 | 0.010 | -0.011 | -0.023 | 0.017 |
| 102.6 | A | 0.0399 -0.0019 -0.0064 | 0.009 | 0.000 | 0.000 | 0.000 | -0.001 | 0.000 | 0.003 |
| 107.4 | A | 0.1031 -0.0274 -0.0645 | 0.056 | 0.004 | 0.022 | 0.009 | -0.035 | -0.015 | 0.027 |
| 110.4 | A | -0.0739 -0.0779 -0.0209 | 0.027 | 0.030 | 0.002 | 0.008 | 0.008 | 0.029 | 0.020 |
| 113.5 | A | -0.0063 -0.0454 -0.0438 | 0.000 | 0.010 | 0.009 | 0.009 | 0.001 | 0.001 | 0.006 |
| 114.4 | A | 0.1619 0.0276 -0.0579 | 0.121 | 0.004 | 0.016 | -0.007 | -0.043 | 0.021 | 0.047 |
| 117.1 | A | 0.0417 0.0317 0.0283 | 0.008 | 0.004 | 0.004 | 0.004 | 0.005 | 0.006 | 0.005 |
| 122.1 | A | -0.0218 -0.0661 0.0859 | 0.002 | 0.018 | 0.030 | -0.023 | -0.008 | 0.006 | 0.017 |
| 124.0 | A | 0.1380 0.0975 -0.0104 | 0.075 | 0.037 | 0.000 | -0.004 | -0.006 | 0.053 | 0.038 |
| 125.6 | A | -0.0238 -0.1421 -0.0718 | 0.002 | 0.077 | 0.020 | 0.039 | 0.007 | 0.013 | 0.033 |
| 132.4 | A | 0.0337 0.0731 -0.0001 | 0.004 | 0.018 | 0.000 | 0.000 | 0.000 | 0.008 | 0.007 |
| 135.5 | A | 0.0601 0.0992 -0.0790 | 0.012 | 0.032 | 0.021 | -0.026 | -0.016 | 0.020 | 0.022 |
| 137.9 | A | -0.1320 -0.0992 0.0812 | 0.055 | 0.031 | 0.021 | -0.026 | -0.034 | 0.042 | 0.036 |
| 141.4 | A | 0.0264 -0.0126 -0.1246 | 0.002 | 0.000 | 0.047 | 0.005 | -0.010 | -0.001 | 0.017 |
| 143.4 | A | -0.0956 -0.1208 0.0196 | 0.027 | 0.043 | 0.001 | -0.007 | -0.006 | 0.034 | 0.024 |
| 146.0 | A | 0.0207 0.0602 -0.1735 | 0.001 | 0.010 | 0.085 | -0.030 | -0.010 | 0.004 | 0.032 |
| 147.9 | A | -0.0090 -0.0540 -0.0302 | 0.000 | 0.008 | 0.003 | 0.005 | 0.001 | 0.001 | 0.004 |
| 150.1 | A | -0.1069 -0.0905 0.0300 | 0.031 | 0.022 | 0.002 | -0.007 | -0.009 | 0.026 | 0.018 |
| 153.9 | A | -0.0095 0.0444 0.0212 | 0.000 | 0.005 | 0.001 | 0.002 | -0.001 | -0.001 | 0.002 |
| 156.7 | A | 0.0523 0.1260 -0.0957 | 0.007 | 0.039 | 0.023 | -0.030 | -0.012 | 0.016 | 0.023 |
| 157.4 | A | 0.0728 -0.0477 -0.0849 | 0.013 | 0.006 | 0.018 | 0.010 | -0.015 | -0.008 | 0.012 |
| 160.9 | A | -0.0477 0.0777 -0.0288 | 0.005 | 0.014 | 0.002 | -0.005 | 0.003 | -0.009 | 0.007 |
| 161.5 | A | 0.1806 -0.0237 0.0906 | 0.076 | 0.001 | 0.019 | -0.005 | 0.038 | -0.010 | 0.032 |
| 162.4 | A | 0.0185 -0.1006 -0.0483 | 0.001 | 0.023 | 0.005 | 0.011 | -0.002 | -0.004 | 0.010 |
| 165.1 | A | -0.1015 -0.2130 -0.1150 | 0.023 | 0.101 | 0.029 | 0.054 | 0.026 | 0.048 | 0.051 |
| 168.1 | A | -0.0720 0.1323 0.1619 | 0.011 | 0.037 | 0.056 | 0.046 | -0.025 | -0.020 | 0.035 |
| 170.2 | A | 0.1439 -0.0100 0.0202 | 0.043 | 0.000 | 0.001 | 0.000 | 0.006 | -0.003 | 0.015 |
| 171.5 | A | -0.0849 -0.1091 -0.0731 | 0.015 | 0.024 | 0.011 | 0.016 | 0.013 | 0.019 | 0.017 |
| 175.3 | A | -0.0410 -0.0501 -0.0976 | 0.003 | 0.005 | 0.019 | 0.010 | 0.008 | 0.004 | 0.009 |
| 178.1 | A | 0.0375 0.0829 0.1007 | 0.003 | 0.013 | 0.019 | 0.016 | 0.007 | 0.006 | 0.012 |
| 180.5 | A | 0.1051 0.0669 0.0618 | 0.020 | 0.008 | 0.007 | 0.008 | 0.012 | 0.013 | 0.012 |
| 181.3 | A | -0.0473 -0.1426 0.0679 | 0.004 | 0.037 | 0.008 | -0.018 | -0.006 | 0.012 | 0.017 |
| 183.4 | A | -0.1143 0.0610 0.1557 | 0.023 | 0.007 | 0.044 | 0.017 | -0.032 | -0.013 | 0.025 |
| 185.3 | A | 0.0218 -0.0013 0.0026 | 0.001 | 0.000 | 0.000 | 0.000 | 0.000 | 0.000 | 0.000 |
| 191.0 | A | 0.1688 -0.0109 0.0662 | 0.047 | 0.000 | 0.007 | -0.001 | 0.019 | -0.003 | 0.018 |
| 192.4 | A | 0.0597 -0.0488 -0.0106 | 0.006 | 0.004 | 0.000 | 0.001 | -0.001 | -0.005 | 0.003 |
| 193.5 | A | 0.0573 0.1121 0.1817 | 0.005 | 0.020 | 0.053 | 0.033 | 0.017 | 0.010 | 0.026 |
| 193.9 | A | -0.2236 0.0103 0.0528 | 0.080 | 0.000 | 0.004 | 0.001 | -0.019 | -0.004 | 0.028 |
| 197.0 | A | -0.1741 0.0781 -0.1851 | 0.047 | 0.009 | 0.053 | -0.023 | 0.050 | -0.021 | 0.037 |
| 201.5 | A | -0.0154 0.0636 -0.1991 | 0.000 | 0.006 | 0.059 | -0.019 | 0.005 | -0.001 | 0.022 |
| 203.7 | A | -0.0120 0.0744 0.0594 | 0.000 | 0.008 | 0.005 | 0.006 | -0.001 | -0.001 | 0.004 |
| 205.0 | A | -0.1782 -0.0102 -0.0617 | 0.046 | 0.000 | 0.005 | 0.001 | 0.016 | 0.003 | 0.017 |
| 206.9 | A | 0.1909 0.2233 0.0665 | 0.051 | 0.070 | 0.006 | 0.021 | 0.018 | 0.060 | 0.043 |
| 208.9 | A | -0.2253 -0.0156 0.2145 | 0.070 | 0.000 | 0.064 | -0.005 | -0.067 | 0.005 | 0.045 |
| 211.4 | A | -0.0423 0.0495 -0.0639 | 0.002 | 0.003 | 0.006 | -0.004 | 0.004 | -0.003 | 0.004 |
| 212.1 | A | -0.0717 0.0865 -0.0465 | 0.007 | 0.010 | 0.003 | -0.005 | 0.004 | -0.008 | 0.007 |
| 215.8 | A | 0.0574 -0.2356 -0.0817 | 0.004 | 0.072 | 0.009 | 0.025 | -0.006 | -0.018 | 0.028 |
| 216.9 | A | 0.2596 0.2050 0.0183 | 0.087 | 0.054 | 0.000 | 0.005 | 0.006 | 0.068 | 0.047 |
| 218.5 | A | 0.0360 0.2172 0.1203 | 0.002 | 0.060 | 0.018 | 0.033 | 0.005 | 0.010 | 0.027 |
| 220.6 | A | 0.0429 -0.0874 -0.0596 | 0.002 | 0.009 | 0.004 | 0.006 | -0.003 | -0.005 | 0.005 |
| 222.6 | A | 0.0372 0.0811 -0.0478 | 0.002 | 0.008 | 0.003 | -0.005 | -0.002 | 0.004 | 0.004 |
| 224.7 | A | -0.1061 -0.0261 0.0683 | 0.013 | 0.001 | 0.006 | -0.002 | -0.009 | 0.003 | 0.007 |
| 228.1 | A | 0.0176 0.3914 -0.0823 | 0.000 | 0.178 | 0.008 | -0.037 | -0.002 | 0.008 | 0.062 |
| 231.1 | A | -0.2274 0.0588 0.1509 | 0.059 | 0.004 | 0.026 | 0.010 | -0.039 | -0.015 | 0.029 |
| 232.0 | A | 0.1254 -0.1365 -0.2902 | 0.018 | 0.021 | 0.095 | 0.044 | -0.041 | -0.019 | 0.044 |
| 237.0 | A | -0.1672 0.1492 0.0288 | 0.030 | 0.024 | 0.001 | 0.005 | -0.005 | -0.027 | 0.018 |
| 238.8 | A | -0.1274 -0.0250 0.3968 | 0.017 | 0.001 | 0.167 | -0.011 | -0.054 | 0.003 | 0.062 |
| 239.4 | A | 0.0971 -0.1349 0.1889 | 0.010 | 0.019 | 0.038 | -0.027 | 0.019 | -0.014 | 0.022 |
| 242.2 | A | -0.0883 0.0722 -0.0416 | 0.008 | 0.005 | 0.002 | -0.003 | 0.004 | -0.007 | 0.005 |
| 243.8 | A | -0.1975 -0.1065 -0.1487 | 0.040 | 0.012 | 0.022 | 0.016 | 0.030 | 0.021 | 0.025 |
| 245.8 | A | -0.1349 -0.0899 0.4718 | 0.018 | 0.008 | 0.223 | -0.042 | -0.064 | 0.012 | 0.083 |
| 246.5 | A | -0.3184 0.2971 0.0950 | 0.101 | 0.088 | 0.009 | 0.028 | -0.030 | -0.094 | 0.066 |
| 248.8 | A | -0.3033 -0.0285 -0.1300 | 0.090 | 0.001 | 0.017 | 0.004 | 0.038 | 0.008 | 0.036 |
| 254.2 | A | -0.1832 0.2989 0.1764 | 0.031 | 0.084 | 0.029 | 0.049 | -0.030 | -0.051 | 0.048 |
| 256.4 | A | 0.1037 -0.1500 0.0001 | 0.010 | 0.021 | 0.000 | 0.000 | 0.000 | -0.014 | 0.010 |
| 262.8 | A | 0.4586 -0.0228 -0.2985 | 0.184 | 0.000 | 0.078 | 0.006 | -0.120 | -0.009 | 0.088 |
| 266.0 | A | 0.0551 -0.2893 0.3537 | 0.003 | 0.072 | 0.107 | -0.087 | 0.017 | -0.014 | 0.060 |
| 267.1 | A | -0.1643 0.0469 -0.2158 | 0.023 | 0.002 | 0.039 | -0.009 | 0.030 | -0.007 | 0.021 |
| 271.9 | A | 0.2289 -0.0351 0.1842 | 0.043 | 0.001 | 0.028 | -0.005 | 0.034 | -0.007 | 0.024 |
| 273.6 | A | 0.3090 -0.1587 0.0492 | 0.077 | 0.020 | 0.002 | -0.006 | 0.012 | -0.040 | 0.033 |
| 275.5 | A | -0.0115 -0.3509 0.0100 | 0.000 | 0.098 | 0.000 | -0.003 | 0.000 | 0.003 | 0.033 |
| 276.5 | A | -0.2287 -0.0640 -0.2303 | 0.041 | 0.003 | 0.042 | 0.012 | 0.042 | 0.012 | 0.029 |
| 280.2 | A | 0.1525 -0.2132 -0.1193 | 0.018 | 0.035 | 0.011 | 0.020 | -0.014 | -0.025 | 0.021 |
| 280.8 | A | 0.2529 -0.2105 -0.0437 | 0.049 | 0.034 | 0.001 | 0.007 | -0.008 | -0.041 | 0.028 |
| 282.0 | A | 0.1387 0.0108 -0.0766 | 0.015 | 0.000 | 0.004 | -0.001 | -0.008 | 0.001 | 0.006 |
| 284.0 | A | -0.0943 -0.0902 -0.3955 | 0.007 | 0.006 | 0.117 | 0.027 | 0.028 | 0.006 | 0.043 |
| 285.9 | A | 0.0240 0.0231 0.2206 | 0.000 | 0.000 | 0.036 | 0.004 | 0.004 | 0.000 | 0.012 |
| 291.3 | A | -0.1609 -0.1782 -0.0837 | 0.018 | 0.023 | 0.005 | 0.011 | 0.010 | 0.020 | 0.015 |
| 296.4 | A | -0.0805 -0.0559 0.0713 | 0.004 | 0.002 | 0.004 | -0.003 | -0.004 | 0.003 | 0.003 |
| 297.1 | A | -0.1990 -0.0891 -0.0819 | 0.027 | 0.005 | 0.005 | 0.005 | 0.011 | 0.012 | 0.012 |
| 298.5 | A | 0.0525 0.0643 -0.0019 | 0.002 | 0.003 | 0.000 | 0.000 | 0.000 | 0.002 | 0.002 |
| 302.0 | A | -0.0697 -0.1829 -0.3334 | 0.003 | 0.022 | 0.074 | 0.040 | 0.015 | 0.008 | 0.033 |
| 304.6 | A | 0.0583 0.4122 0.0190 | 0.002 | 0.111 | 0.000 | 0.005 | 0.001 | 0.016 | 0.038 |
| 307.4 | A | 0.1676 -0.1458 -0.1342 | 0.018 | 0.014 | 0.012 | 0.013 | -0.014 | -0.016 | 0.014 |
| 308.4 | A | -0.0316 0.0020 -0.0501 | 0.001 | 0.000 | 0.002 | 0.000 | 0.001 | 0.000 | 0.001 |
| 311.6 | A | 0.0082 -0.5366 0.1219 | 0.000 | 0.179 | 0.009 | -0.041 | 0.001 | -0.003 | 0.063 |
| 316.6 | A | 0.0585 0.0297 -0.0175 | 0.002 | 0.001 | 0.000 | 0.000 | -0.001 | 0.001 | 0.001 |
| 319.0 | A | 0.0882 -0.0972 -0.3090 | 0.005 | 0.006 | 0.057 | 0.018 | -0.016 | -0.005 | 0.022 |
| 320.6 | A | 0.3003 0.0167 0.0119 | 0.053 | 0.000 | 0.000 | 0.000 | 0.002 | 0.003 | 0.018 |
| 322.9 | A | 0.1715 -0.1043 -0.0624 | 0.017 | 0.006 | 0.002 | 0.004 | -0.006 | -0.010 | 0.009 |
| 326.0 | A | 0.2022 0.2941 -0.0650 | 0.023 | 0.049 | 0.002 | -0.011 | -0.007 | 0.034 | 0.025 |
| 328.2 | A | 0.2966 0.1720 -0.0519 | 0.049 | 0.017 | 0.002 | -0.005 | -0.009 | 0.029 | 0.023 |
| 333.2 | A | -0.0804 -0.0390 -0.0412 | 0.004 | 0.001 | 0.001 | 0.001 | 0.002 | 0.002 | 0.002 |
| 333.9 | A | 0.2364 0.1060 -0.3717 | 0.030 | 0.006 | 0.075 | -0.021 | -0.048 | 0.014 | 0.037 |
| 339.2 | A | 0.1067 -0.5267 -0.2653 | 0.006 | 0.146 | 0.037 | 0.073 | -0.015 | -0.030 | 0.063 |
| 340.4 | A | -0.0826 0.0652 0.1973 | 0.004 | 0.002 | 0.020 | 0.007 | -0.008 | -0.003 | 0.009 |
| 346.4 | A | 0.1262 0.0874 0.1870 | 0.008 | 0.004 | 0.018 | 0.008 | 0.012 | 0.006 | 0.010 |
| 355.1 | A | -0.4344 -0.1834 -0.3781 | 0.090 | 0.016 | 0.069 | 0.033 | 0.079 | 0.038 | 0.058 |
| 358.5 | A | -0.0826 -0.1488 -0.0122 | 0.003 | 0.010 | 0.000 | 0.001 | 0.000 | 0.006 | 0.005 |
| 359.8 | A | -0.2068 -0.4528 0.0470 | 0.020 | 0.096 | 0.001 | -0.010 | -0.005 | 0.044 | 0.039 |
| 361.8 | A | -0.0834 -0.2786 0.2519 | 0.003 | 0.036 | 0.029 | -0.032 | -0.010 | 0.011 | 0.023 |
| 370.7 | A | 0.0043 0.0597 0.0639 | 0.000 | 0.002 | 0.002 | 0.002 | 0.000 | 0.000 | 0.001 |
| 377.0 | A | -0.1475 -0.0736 0.4039 | 0.009 | 0.002 | 0.069 | -0.013 | -0.025 | 0.005 | 0.027 |
| 377.3 | A | -0.3302 -0.0396 -0.0633 | 0.046 | 0.001 | 0.002 | 0.001 | 0.009 | 0.006 | 0.016 |
| 382.0 | A | 0.1087 0.1668 0.0393 | 0.005 | 0.012 | 0.001 | 0.003 | 0.002 | 0.008 | 0.006 |
| 386.7 | A | -0.3397 0.2749 -0.2896 | 0.047 | 0.031 | 0.034 | -0.032 | 0.040 | -0.038 | 0.037 |
| 389.1 | A | -0.0930 -0.2173 0.1250 | 0.003 | 0.019 | 0.006 | -0.011 | -0.005 | 0.008 | 0.010 |
| 396.2 | A | 0.0380 -0.1671 -0.1863 | 0.001 | 0.011 | 0.013 | 0.012 | -0.003 | -0.002 | 0.008 |
| 401.0 | A | -0.0229 0.0398 0.0224 | 0.000 | 0.001 | 0.000 | 0.000 | 0.000 | 0.000 | 0.000 |
| 407.0 | A | -0.0107 -0.1132 0.1682 | 0.000 | 0.005 | 0.010 | -0.007 | -0.001 | 0.000 | 0.005 |
| 412.5 | A | -0.4154 0.2191 0.1486 | 0.061 | 0.017 | 0.008 | 0.012 | -0.022 | -0.032 | 0.029 |
| 416.3 | A | -0.4375 -0.0458 -0.1551 | 0.067 | 0.001 | 0.008 | 0.002 | 0.024 | 0.007 | 0.025 |
| 418.6 | A | 0.1802 -0.0485 0.0135 | 0.011 | 0.001 | 0.000 | 0.000 | 0.001 | -0.003 | 0.004 |
| 420.8 | A | 0.2702 0.0023 -0.1302 | 0.025 | 0.000 | 0.006 | 0.000 | -0.012 | 0.000 | 0.010 |
| 423.7 | A | 0.0170 -0.3577 0.3508 | 0.000 | 0.043 | 0.041 | -0.042 | 0.002 | -0.002 | 0.028 |
| 434.2 | A | -0.2501 -0.0343 0.6963 | 0.020 | 0.000 | 0.156 | -0.008 | -0.056 | 0.003 | 0.059 |
| 435.7 | A | 0.0459 0.4350 -0.0121 | 0.001 | 0.060 | 0.000 | -0.002 | 0.000 | 0.006 | 0.020 |
| 436.9 | A | 0.4690 -0.0418 0.1168 | 0.070 | 0.001 | 0.004 | -0.002 | 0.017 | -0.006 | 0.025 |
| 441.9 | A | -0.1908 0.2184 0.3493 | 0.011 | 0.015 | 0.038 | 0.024 | -0.021 | -0.013 | 0.021 |
| 443.1 | A | 0.1705 0.1894 -0.0071 | 0.009 | 0.011 | 0.000 | 0.000 | 0.000 | 0.010 | 0.007 |
| 447.4 | A | -0.4987 -0.0020 -0.6137 | 0.075 | 0.000 | 0.114 | 0.000 | 0.092 | 0.000 | 0.063 |
| 457.0 | A | -0.2099 -0.3006 0.0812 | 0.013 | 0.026 | 0.002 | -0.007 | -0.005 | 0.018 | 0.014 |
| 464.0 | A | 0.2317 -0.3647 -0.2608 | 0.015 | 0.037 | 0.019 | 0.027 | -0.017 | -0.024 | 0.024 |
| 467.3 | A | 0.0632 -0.1465 0.2705 | 0.001 | 0.006 | 0.020 | -0.011 | 0.005 | -0.003 | 0.009 |
| 468.6 | A | 0.5256 -0.2853 -0.0769 | 0.076 | 0.022 | 0.002 | 0.006 | -0.011 | -0.041 | 0.033 |
| 469.8 | A | -0.3566 -0.2062 0.5383 | 0.035 | 0.012 | 0.079 | -0.030 | -0.053 | 0.020 | 0.042 |
| 476.1 | A | -0.0662 0.0326 0.3449 | 0.001 | 0.000 | 0.032 | 0.003 | -0.006 | -0.001 | 0.011 |
| 481.1 | A | 0.0961 0.2583 -0.0423 | 0.002 | 0.017 | 0.000 | -0.003 | -0.001 | 0.006 | 0.007 |
| 484.8 | A | -0.5003 0.2661 -0.2597 | 0.064 | 0.018 | 0.017 | -0.018 | 0.033 | -0.034 | 0.033 |
| 490.0 | A | -0.5419 -0.0990 -0.3017 | 0.074 | 0.002 | 0.023 | 0.008 | 0.041 | 0.014 | 0.033 |
| 491.1 | A | -0.5112 -0.2095 0.0166 | 0.066 | 0.011 | 0.000 | -0.001 | -0.002 | 0.027 | 0.026 |
| 500.3 | A | 0.0251 0.1150 0.1043 | 0.000 | 0.003 | 0.003 | 0.003 | 0.001 | 0.001 | 0.002 |
| 501.2 | A | 0.2102 -0.3665 0.4276 | 0.011 | 0.032 | 0.044 | -0.038 | 0.022 | -0.019 | 0.029 |
| 504.0 | A | -0.1118 -0.5013 -0.6338 | 0.003 | 0.060 | 0.096 | 0.076 | 0.017 | 0.013 | 0.053 |
| 518.1 | A | 0.1024 -0.1442 -0.3445 | 0.002 | 0.005 | 0.027 | 0.011 | -0.008 | -0.003 | 0.011 |
| 520.4 | A | -0.2463 0.0767 0.5646 | 0.014 | 0.001 | 0.071 | 0.010 | -0.031 | -0.004 | 0.029 |
| 521.6 | A | 0.4448 0.1023 0.1512 | 0.044 | 0.002 | 0.005 | 0.003 | 0.015 | 0.010 | 0.017 |
| 526.3 | A | 0.3151 -0.4001 0.2120 | 0.022 | 0.035 | 0.010 | -0.019 | 0.015 | -0.028 | 0.022 |
| 535.4 | A | -0.3634 0.0157 -0.2574 | 0.028 | 0.000 | 0.014 | -0.001 | 0.020 | -0.001 | 0.014 |
| 537.8 | A | -0.5597 -0.5254 0.3094 | 0.065 | 0.058 | 0.020 | -0.034 | -0.036 | 0.061 | 0.048 |
| 549.0 | A | -0.4315 0.5575 -0.0733 | 0.037 | 0.062 | 0.001 | -0.008 | 0.006 | -0.048 | 0.034 |
| 556.7 | A | -0.0339 -0.1996 0.4213 | 0.000 | 0.008 | 0.035 | -0.016 | -0.003 | 0.001 | 0.014 |
| 565.9 | A | 0.1108 -0.7341 -0.1512 | 0.002 | 0.102 | 0.004 | 0.021 | -0.003 | -0.015 | 0.036 |
| 570.2 | A | 0.0014 -0.0893 0.0825 | 0.000 | 0.001 | 0.001 | -0.001 | 0.000 | 0.000 | 0.001 |
| 582.1 | A | 0.0340 0.0117 0.0008 | 0.000 | 0.000 | 0.000 | 0.000 | 0.000 | 0.000 | 0.000 |
| 585.1 | A | 0.2588 -0.5077 -0.2186 | 0.012 | 0.046 | 0.008 | 0.020 | -0.010 | -0.023 | 0.022 |
| 589.9 | A | 0.0958 -0.1574 0.2379 | 0.002 | 0.004 | 0.010 | -0.007 | 0.004 | -0.003 | 0.005 |
| 590.8 | A | -0.1682 -0.3235 -0.1172 | 0.005 | 0.018 | 0.002 | 0.007 | 0.003 | 0.009 | 0.008 |
| 608.8 | A | 0.1913 0.1305 0.3150 | 0.006 | 0.003 | 0.016 | 0.007 | 0.010 | 0.004 | 0.008 |
| 620.5 | A | 0.1477 0.2667 -0.0264 | 0.003 | 0.011 | 0.000 | -0.001 | -0.001 | 0.006 | 0.005 |
| 632.2 | A | 0.0488 0.4013 -0.2888 | 0.000 | 0.024 | 0.013 | -0.018 | -0.002 | 0.003 | 0.012 |

With ε∞, the static permittivity is:

```
 7.554   0.235  -0.216
 0.235   5.862   0.198
-0.216   0.198   6.110
```

Its principal values are 5.70, 6.22 and 7.61, with a mean of 6.51, of which the lattice gives 61%. It is the value at fixed cell shape, harmonic and at 0 K.

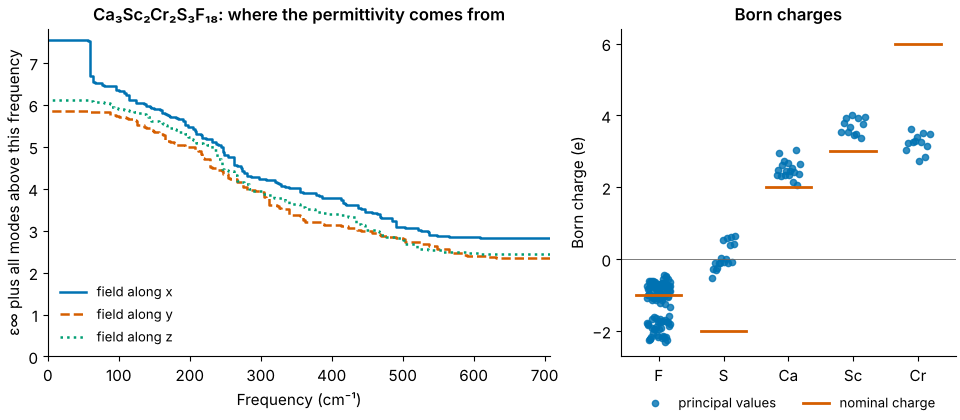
Left: the diagonal entries of the permittivity of polymorph F1 of Ca3Sc2Cr2S3F18, as ε∞ plus what each real polar mode adds, summed from the highest mode down, so that they reach the static values at zero frequency. Right: the three principal values of the Born charge of each site, by element.

### Longitudinal modes

A long longitudinal wave of polarisation carries its own field, which stiffens it. For a wave along the unit vector q, the dynamical matrix gains 4π(e²/4πε₀) (q·p)(q·p)′/(V q·ε∞·q) between any two polar modes. The table has the polar modes' frequencies in cm⁻¹, in order, without that field and for waves along each axis. A row needn't be one mode throughout, since the field mixes them.

| No field | q along x | q along y | q along z |
| --- | --- | --- | --- |
| 43.6 | 43.6 | 43.6 | 43.6 |
| 56.8 | 56.9 | 56.9 | 56.9 |
| 58.9 | 61.7 | 58.9 | 58.9 |
| 64.2 | 65.2 | 64.2 | 64.2 |
| 66.9 | 67.2 | 66.9 | 66.9 |
| 76.9 | 77.2 | 76.9 | 76.9 |
| 78.9 | 79.0 | 78.9 | 79.0 |
| 87.6 | 87.6 | 87.9 | 87.6 |
| 88.8 | 88.8 | 88.8 | 88.9 |
| 89.7 | 89.7 | 89.7 | 90.2 |
| 93.4 | 93.4 | 93.5 | 93.7 |
| 95.5 | 95.9 | 95.5 | 95.5 |
| 96.0 | 96.2 | 96.3 | 96.1 |
| 98.8 | 98.8 | 98.8 | 98.9 |
| 100.8 | 100.9 | 100.9 | 100.8 |
| 102.6 | 102.6 | 102.6 | 102.6 |
| 107.4 | 107.8 | 107.5 | 107.6 |
| 110.4 | 110.6 | 110.7 | 110.4 |
| 113.5 | 113.5 | 113.6 | 113.6 |
| 114.4 | 115.4 | 114.4 | 114.5 |
| 117.1 | 117.2 | 117.1 | 117.1 |
| 122.1 | 122.1 | 122.2 | 122.3 |
| 124.0 | 124.8 | 124.3 | 124.0 |
| 125.6 | 125.6 | 126.4 | 125.8 |
| 132.4 | 132.4 | 132.5 | 132.4 |
| 135.5 | 135.6 | 135.8 | 135.7 |
| 137.9 | 138.5 | 138.3 | 138.1 |
| 141.4 | 141.4 | 141.4 | 141.8 |
| 143.4 | 143.7 | 143.9 | 143.4 |
| 146.0 | 146.0 | 146.1 | 146.9 |
| 147.9 | 147.9 | 148.0 | 148.0 |
| 150.1 | 150.4 | 150.3 | 150.1 |
| 153.9 | 153.9 | 154.0 | 153.9 |
| 156.7 | 156.8 | 157.1 | 156.9 |
| 157.4 | 157.6 | 157.5 | 157.7 |
| 160.9 | 160.9 | 161.0 | 160.9 |
| 161.5 | 162.2 | 161.5 | 161.7 |
| 162.4 | 162.4 | 162.6 | 162.5 |
| 165.1 | 165.4 | 166.2 | 165.4 |
| 168.1 | 168.2 | 168.8 | 168.8 |
| 170.2 | 170.7 | 170.2 | 170.2 |
| 171.5 | 171.8 | 172.0 | 171.7 |
| 175.3 | 175.3 | 175.3 | 175.5 |
| 178.1 | 178.1 | 178.3 | 178.3 |
| 180.5 | 180.7 | 180.6 | 180.6 |
| 181.3 | 181.4 | 182.0 | 181.4 |
| 183.4 | 183.7 | 183.6 | 184.0 |
| 185.3 | 185.4 | 185.3 | 185.3 |
| 191.0 | 191.4 | 191.0 | 191.0 |
| 192.4 | 192.5 | 192.5 | 192.4 |
| 193.5 | 193.5 | 193.8 | 193.8 |
| 193.9 | 194.9 | 193.9 | 194.2 |
| 197.0 | 197.8 | 197.2 | 197.7 |
| 201.5 | 201.5 | 201.5 | 202.3 |
| 203.7 | 203.7 | 203.8 | 203.8 |
| 205.0 | 205.4 | 205.0 | 205.0 |
| 206.9 | 207.4 | 207.7 | 207.0 |
| 208.9 | 210.2 | 208.9 | 209.9 |
| 211.4 | 211.4 | 211.4 | 211.5 |
| 212.1 | 212.3 | 212.2 | 212.2 |
| 215.8 | 215.8 | 216.2 | 215.9 |
| 216.9 | 218.3 | 217.5 | 216.9 |
| 218.5 | 218.7 | 219.7 | 218.7 |
| 220.6 | 220.7 | 220.9 | 220.7 |
| 222.6 | 222.6 | 222.8 | 222.6 |
| 224.7 | 224.9 | 224.7 | 224.8 |
| 228.1 | 228.1 | 230.6 | 228.1 |
| 231.1 | 231.6 | 231.3 | 231.3 |
| 232.0 | 232.6 | 233.1 | 233.1 |
| 237.0 | 237.4 | 237.5 | 237.0 |
| 238.8 | 239.0 | 238.8 | 239.2 |
| 239.4 | 239.6 | 239.9 | 241.0 |
| 242.2 | 242.3 | 242.3 | 242.3 |
| 243.8 | 244.1 | 243.9 | 243.9 |
| 245.8 | 245.9 | 245.9 | 246.5 |
| 246.5 | 247.5 | 248.4 | 248.5 |
| 248.8 | 251.2 | 248.9 | 251.4 |
| 254.2 | 254.9 | 255.6 | 255.3 |
| 256.4 | 256.6 | 257.7 | 256.4 |
| 262.8 | 265.6 | 262.8 | 263.7 |
| 266.0 | 266.1 | 267.0 | 266.8 |
| 267.1 | 268.1 | 267.7 | 269.9 |
| 271.9 | 272.4 | 271.9 | 273.0 |
| 273.6 | 275.2 | 273.8 | 273.7 |
| 275.5 | 275.5 | 276.4 | 275.5 |
| 276.5 | 278.2 | 277.6 | 277.8 |
| 280.2 | 280.4 | 280.5 | 280.5 |
| 280.8 | 281.7 | 282.0 | 280.8 |
| 282.0 | 283.7 | 283.0 | 282.1 |
| 284.0 | 285.9 | 284.6 | 285.4 |
| 285.9 | 286.8 | 286.0 | 290.4 |
| 291.3 | 292.3 | 291.9 | 292.2 |
| 296.4 | 296.5 | 296.4 | 296.5 |
| 297.1 | 298.3 | 297.2 | 297.3 |
| 298.5 | 299.0 | 298.6 | 298.5 |
| 302.0 | 302.2 | 302.3 | 304.6 |
| 304.6 | 304.7 | 306.3 | 305.1 |
| 307.4 | 308.1 | 307.8 | 308.1 |
| 308.4 | 308.5 | 308.4 | 308.7 |
| 311.6 | 311.6 | 316.5 | 312.1 |
| 316.6 | 316.6 | 317.9 | 316.6 |
| 319.0 | 319.0 | 319.7 | 320.6 |
| 320.6 | 321.7 | 320.6 | 321.3 |
| 322.9 | 323.6 | 323.2 | 323.1 |
| 326.0 | 326.5 | 327.3 | 326.1 |
| 328.2 | 330.4 | 329.8 | 328.2 |
| 333.2 | 333.3 | 333.2 | 333.2 |
| 333.9 | 336.0 | 334.1 | 336.0 |
| 339.2 | 339.6 | 340.4 | 339.9 |
| 340.4 | 340.7 | 345.6 | 342.7 |
| 346.4 | 346.7 | 347.5 | 347.4 |
| 355.1 | 357.7 | 355.6 | 358.0 |
| 358.5 | 358.7 | 358.6 | 358.5 |
| 359.8 | 361.3 | 361.2 | 359.8 |
| 361.8 | 362.6 | 370.1 | 364.1 |
| 370.7 | 370.7 | 372.0 | 370.8 |
| 377.0 | 377.0 | 377.2 | 377.3 |
| 377.3 | 379.4 | 377.4 | 380.3 |
| 382.0 | 382.3 | 382.7 | 382.1 |
| 386.7 | 388.6 | 388.0 | 388.3 |
| 389.1 | 390.0 | 392.2 | 390.2 |
| 396.2 | 396.2 | 397.6 | 397.1 |
| 401.0 | 401.0 | 401.0 | 401.0 |
| 407.0 | 407.0 | 407.3 | 407.5 |
| 412.5 | 413.7 | 413.6 | 412.8 |
| 416.3 | 418.0 | 416.4 | 416.6 |
| 418.6 | 419.5 | 418.6 | 418.6 |
| 420.8 | 423.3 | 420.8 | 421.0 |
| 423.7 | 423.7 | 426.1 | 424.9 |
| 434.2 | 434.6 | 434.2 | 435.7 |
| 435.7 | 435.7 | 436.9 | 436.8 |
| 436.9 | 439.5 | 438.9 | 438.6 |
| 441.9 | 442.3 | 442.5 | 443.1 |
| 443.1 | 443.6 | 445.5 | 443.4 |
| 447.4 | 452.0 | 447.4 | 455.3 |
| 457.0 | 457.8 | 458.4 | 457.3 |
| 464.0 | 464.5 | 465.7 | 464.7 |
| 467.3 | 467.4 | 467.6 | 467.8 |
| 468.6 | 469.4 | 469.4 | 468.6 |
| 469.8 | 474.6 | 473.1 | 474.0 |
| 476.1 | 476.2 | 476.1 | 480.6 |
| 481.1 | 481.2 | 482.2 | 481.3 |
| 484.8 | 486.5 | 486.5 | 486.5 |
| 490.0 | 490.6 | 490.1 | 491.1 |
| 491.1 | 500.1 | 492.1 | 492.1 |
| 500.3 | 500.4 | 500.4 | 500.4 |
| 501.2 | 503.6 | 502.1 | 502.1 |
| 504.0 | 508.4 | 511.2 | 512.3 |
| 518.1 | 518.2 | 518.5 | 518.7 |
| 520.4 | 520.6 | 520.5 | 521.5 |
| 521.6 | 524.5 | 521.8 | 525.8 |
| 526.3 | 529.5 | 529.0 | 533.1 |
| 535.4 | 536.1 | 535.4 | 536.7 |
| 537.8 | 545.9 | 541.8 | 548.5 |
| 549.0 | 556.7 | 554.2 | 550.7 |
| 556.7 | 565.2 | 557.8 | 565.0 |
| 565.9 | 570.2 | 570.2 | 569.9 |
| 570.2 | 575.4 | 578.2 | 577.9 |
| 582.1 | 582.2 | 582.1 | 582.1 |
| 585.1 | 588.4 | 589.0 | 587.2 |
| 589.9 | 590.2 | 590.2 | 590.7 |
| 590.8 | 597.7 | 607.4 | 598.8 |
| 608.8 | 612.0 | 613.5 | 618.5 |
| 620.5 | 622.3 | 624.9 | 620.7 |
| 632.2 | 632.4 | 654.0 | 641.0 |

The Lyddane–Sachs–Teller relation checks the bookkeeping: the product of the squared frequencies with the field, over that without it, has to equal ε(0)/ε∞ along q. Along x the product is 2.669, and 7.554/2.830 = 2.669. Along y the product is 2.494, and 5.862/2.351 = 2.494. Along z the product is 2.506, and 6.110/2.438 = 2.506.

Over all directions the highest polar vibration reaches 655 cm⁻¹, against 632 without the field.

### Error bars

The response was calculated again on the same structure on a mesh of 3×2×2, to see how much rests on the k-points. That run printed:

```
  ε∞ (high-frequency dielectric tensor):
        2.823694    -0.006413     0.011481
       -0.006414     2.350575    -0.009091
        0.011480    -0.009091     2.438114
  Born effective charges Z* (e; rows j = field, columns β = displacement):
    site 0:
        -1.02799   -0.31866    0.01707
        -0.26277   -1.51451   -0.32796
         0.03001   -0.35748   -1.07306
    site 1:
        -1.01312   -0.06134    0.08626
        -0.12622   -1.26731    0.46428
         0.14456    0.47260   -1.34037
    site 2:
        -0.92265    0.25670    0.14352
         0.32151   -1.63170   -0.34369
         0.13539   -0.11994   -1.05992
    site 3:
        -0.65110    0.16311    0.15876
         0.13240   -1.78330   -0.66547
         0.15296   -0.50199   -1.41015
    site 4:
        -0.73808    0.16880   -0.27569
         0.12367   -0.88926    0.53542
        -0.24565    0.59946   -1.90531
    site 5:
        -0.85572    0.14439    0.47906
         0.11242   -0.80816   -0.33772
         0.46225   -0.45539   -1.93406
    site 6:
        -1.07437    0.64458   -0.23165
         0.58175   -1.74160    0.28129
        -0.18532    0.23532   -0.70463
    site 7:
        -1.23133   -0.28339    0.45719
        -0.23058   -0.98343   -0.08333
         0.37950   -0.10238   -1.22136
    site 8:
        -1.15153    0.00776   -0.50531
         0.01244   -0.78202    0.11068
        -0.51740    0.12486   -1.54922
    site 9:
        -0.62492   -0.11804   -0.03166
        -0.09846   -2.04116    0.05151
        -0.09682   -0.11442   -1.08680
    site 10:
        -1.01109   -0.09938    0.16861
        -0.07733   -1.11706   -0.43342
         0.14550   -0.46333   -1.19541
    site 11:
        -1.67855   -0.18617   -0.39810
        -0.22126   -1.06146    0.01102
        -0.48652   -0.12563   -1.05560
    site 12:
        -0.72014   -0.02458    0.05854
        -0.02956   -1.13997   -0.63063
         0.05858   -0.60878   -1.46663
    site 13:
        -1.86010   -0.15297   -0.20798
        -0.07505   -0.97617    0.13603
        -0.14524    0.18783   -0.97153
    site 14:
        -1.14269    0.01914    0.24633
        -0.00936   -0.93305    0.18362
         0.18720    0.13131   -1.50186
    site 15:
        -1.57281    0.45219   -0.42608
         0.49447   -0.94755    0.24102
        -0.52726    0.26287   -1.10074
    site 16:
        -0.93014    0.01350    0.17643
         0.00643   -0.80650    0.20706
         0.18253    0.18292   -1.65881
    site 17:
        -0.85489    0.05945    0.05605
         0.12515   -2.08291    0.28672
         0.03087    0.34647   -0.96886
    site 18:
        -1.62521    0.27227    0.04134
         0.25689   -1.07134    0.08551
         0.10613   -0.00466   -1.03695
    site 19:
        -1.84482   -0.08040   -0.31115
        -0.06631   -0.81336    0.08914
        -0.29568    0.14481   -0.96338
    site 20:
        -1.58873    0.18310   -0.01165
         0.14191   -1.03423    0.18627
        -0.09406    0.20490   -1.13395
    site 21:
        -1.72252    0.03783   -0.12091
         0.02787   -0.84872    0.10105
        -0.11615    0.18261   -0.93079
    site 22:
        -1.20129   -0.48008   -0.08392
        -0.48134   -1.32420   -0.29687
        -0.10626   -0.41138   -1.24294
    site 23:
        -0.89235    0.57417    0.02663
         0.49623   -1.96182   -0.09142
         0.01004   -0.00324   -0.67169
    site 24:
        -1.66862   -0.37845    0.53881
        -0.41812   -0.98612   -0.03468
         0.67813   -0.02208   -1.07420
    site 25:
        -1.09644   -0.39529    0.05433
        -0.36018   -1.37822    0.22248
         0.05990    0.24776   -1.07194
    site 26:
        -1.94179    0.46989   -0.32733
         0.42085   -0.82645    0.20159
        -0.29273    0.21598   -0.57143
    site 27:
        -1.20184   -0.17571    0.37739
        -0.15944   -1.12601   -0.12548
         0.45457   -0.15222   -1.35974
    site 28:
        -1.80075    0.44172   -0.60757
         0.50491   -0.97455    0.03954
        -0.67966   -0.00958   -0.99260
    site 29:
        -1.94782   -0.46704    0.33427
        -0.41697   -0.78858    0.19273
         0.29403    0.20528   -0.60204
    site 30:
        -0.87407    0.05997   -0.07184
         0.04690   -1.73763   -0.05452
        -0.06449   -0.05867   -0.75935
    site 31:
        -0.56844   -0.11051   -0.00453
        -0.04453   -1.02069    0.07378
         0.03032    0.08663   -2.23473
    site 32:
        -1.02020   -0.08178    0.07689
        -0.08569   -0.98712   -0.30389
         0.08037   -0.38578   -1.58292
    site 33:
        -0.92852   -0.05145    0.16445
        -0.09627   -0.95402    0.40229
         0.18831    0.41331   -1.63103
    site 34:
        -1.11761   -0.22490    0.21244
        -0.27619   -1.06936   -0.11555
         0.25233   -0.16355   -1.45840
    site 35:
        -0.81022    0.05865   -0.11572
         0.04264   -1.67725   -0.34253
        -0.11009   -0.36614   -0.84987
    site 36:
        -0.19675    0.08991   -0.13444
         0.00543   -0.25874    0.02075
        -0.09873   -0.19485   -0.45301
    site 37:
        -0.24205   -0.05894    0.07171
        -0.06331   -0.17541   -0.14283
         0.02656    0.05490   -0.24745
    site 38:
         0.37831   -0.28740   -0.10448
        -0.13980    0.06082    0.10215
        -0.20376   -0.11551   -0.00333
    site 39:
         0.50255   -0.21696   -0.10426
        -0.18448    0.08352   -0.09845
         0.08234    0.09335   -0.07490
    site 40:
         0.06782    0.23889    0.22456
         0.17762    0.34031    0.08244
         0.22705   -0.09196    0.49092
    site 41:
         0.09602    0.28757   -0.10300
         0.20251    0.26708   -0.08530
        -0.12182    0.07467    0.59256
    site 42:
         2.34615    0.04128   -0.02533
        -0.11194    2.49284    0.04953
        -0.00710    0.10159    2.95195
    site 43:
         2.47268    0.11578   -0.00858
         0.20850    2.50467   -0.00902
        -0.07851   -0.06079    2.69836
    site 44:
         2.47167   -0.09141    0.10562
        -0.18889    2.46965   -0.07457
         0.07699   -0.05091    2.52172
    site 45:
         2.39694    0.03028    0.04007
         0.03235    2.46298    0.04426
         0.01984   -0.18657    2.47496
    site 46:
         2.37614   -0.00053    0.35670
         0.07087    2.41665   -0.20010
         0.25815   -0.25850    2.80793
    site 47:
         2.30614    0.06161    0.11230
         0.03544    2.59513   -0.04626
         0.18034    0.29998    2.18499
    site 48:
         3.76989   -0.03141    0.13508
        -0.00325    3.82155    0.12869
        -0.06475    0.20408    3.63937
    site 49:
         3.63336   -0.03338   -0.15527
        -0.06802    3.61782   -0.07414
        -0.07940   -0.06497    3.97855
    site 50:
         3.46154   -0.01323   -0.01443
        -0.02289    3.47356   -0.05790
         0.13833    0.03165    3.93043
    site 51:
         3.81376   -0.09828   -0.13494
         0.01687    3.78816    0.18988
        -0.14774    0.15286    3.47178
    site 52:
         3.22860    0.05589   -0.03263
         0.02608    3.31801    0.17837
         0.06663    0.40188    3.34408
    site 53:
         3.32942   -0.08683    0.03689
        -0.02916    3.34821    0.02451
        -0.04596   -0.03429    3.28066
    site 54:
         3.33568   -0.23722   -0.27998
        -0.09643    3.22803   -0.01656
        -0.26361   -0.24125    2.92978
    site 55:
         3.36461   -0.10272   -0.12886
        -0.18029    3.23194    0.06868
        -0.06503    0.06634    2.85292
  Z* charge neutrality: 7.925e-4 e pre-enforcement
```

Its mean ε∞ is 2.5375, and its Born charges differ from the first run's by at most 0.003 e. Our DFT code warns that this run's mesh is coarse for a field.

The mean of ε∞ is 2.54 ± 0.01. Worked out again, it changes by 0.002 with the field's response from the other k-mesh.

The mean static permittivity is 6.51 ± 0.02. Worked out again, it changes by 0.012 with every frequency raised by 0.10%, as the tests moved the first frozen mode, with its noise added in quadrature; by 0.002 with the field's response from the other k-mesh. In quadrature those give 0.012.

The error bars are numerical, and rounded up. They leave out the functional's own error, which is usually the larger, and all effects of temperature.

```
Our DFT code, HSE06 with spin, ε∞ and the Born charges: 56 atoms (P1 at rest), 3×2×2 k-points, 500 eV, 3.6 min on one NVIDIA GB200 GPU
Our DFT code, HSE06 with spin, ε∞ and the Born charges on the finer mesh: 56 atoms (P1 at rest), 4×2×2 k-points, 500 eV, 4.9 min on one NVIDIA GB200 GPU
```

### Limits

The static value is harmonic, at 0 K and fixed cell shape, and leaves out any conduction by ions or electrons.

